# Simulated properties of KEr3Te3Br18Cl4, polymorph F1 (part 3 of 5)

The nominal charges in KEr3Te3Br18Cl4 are K +1, Er +3, Te +4, Br -1 and Cl -1. A structure search gave the polymorphs and their orderings their names. “The learned potential” is the interatomic potential of that search. PET-MAD and PET-OMat are open learned potentials, and are named wherever they're used. Our DFT code, like VASP, is a plane-wave DFT code. These logs supplement a report on the compound, whose other calculations supply the inputs that aren't derived here.

F1-117, an ordering of polymorph F1, as relaxed in r²SCAN+rVV10 with no U, in fractional coordinates:
P1; a 6.845, b 17.045, c 17.491, α 87.7, β 78.8, γ 78.6
K 0.249 0.520 0.147
K 0.020 0.990 0.640
Er 0.998 0.167 0.167
Er 0.420 0.346 0.666
Er 0.916 0.604 0.430
Er 0.754 0.899 0.930
Er 0.170 0.995 0.005
Er 0.421 0.516 0.507
Te 0.406 0.255 0.267
Te 0.916 0.254 0.764
Te 0.513 0.711 0.246
Te 0.480 0.786 0.740
Te 0.628 0.946 0.488
Te 0.823 0.554 0.989
Br 0.494 0.928 0.075
Br 0.072 0.846 0.006
Br 0.140 0.115 0.768
Br 0.808 0.772 0.188
Br 0.837 0.724 0.685
Br 0.491 0.394 0.273
Br 0.025 0.883 0.792
Br 0.313 0.100 0.239
Br 0.671 0.410 0.740
Br 0.925 0.017 0.153
Br 0.355 0.782 0.614
Br 0.375 0.715 0.121
Br 0.708 0.247 0.899
Br 0.192 0.258 0.402
Br 0.747 0.952 0.342
Br 0.270 0.034 0.472
Br 0.549 0.467 0.979
Br 0.936 0.550 0.843
Br 0.737 0.552 0.170
Br 0.537 0.949 0.668
Br 0.749 0.181 0.317
Br 0.187 0.327 0.816
Br 0.725 0.077 0.513
Br 0.052 0.424 0.014
Br 0.105 0.637 0.002
Br 0.987 0.863 0.504
Br 0.649 0.740 0.405
Br 0.630 0.762 0.905
Br 0.666 0.242 0.110
Br 0.158 0.273 0.608
Br 0.655 0.193 0.690
Br 0.082 0.318 0.194
Br 0.359 0.659 0.786
Br 0.266 0.838 0.291
Br 0.224 0.152 0.018
Br 0.634 0.358 0.518
Cl 0.143 0.464 0.452
Cl 0.850 0.040 0.945
Cl 0.438 0.980 0.876
Cl 0.674 0.526 0.377
Cl 0.677 0.579 0.565
Cl 0.173 0.652 0.503
Cl 0.155 0.616 0.300
Cl 0.229 0.490 0.649
K has 7 or 9 Br/Cl at 3.09–3.84 Å (uncounted ones from 3.82); Er has 6 Br/Cl at 2.56–2.84 Å; Te has 3 to 6 Br at 2.48–2.96 Å.
By those neighbours, the K polyhedra share corners with one another and form chains; the Er polyhedra share edges with one another and form chains; no two Te share an anion. All the bonds between cations and anions together form isolated groups and sheets.

F1-1, one ordering of polymorph F1, as relaxed in r²SCAN+rVV10 with no U, in fractional coordinates:
P1; a 6.824, b 16.909, c 17.570, α 87.8, β 79.4, γ 78.4
K 0.256 0.518 0.142
K 0.021 0.986 0.641
Er 0.011 0.163 0.166
Er 0.421 0.341 0.666
Er 0.903 0.608 0.434
Er 0.758 0.897 0.934
Er 0.178 0.990 0.005
Er 0.415 0.515 0.505
Te 0.420 0.253 0.266
Te 0.919 0.251 0.766
Te 0.512 0.720 0.242
Te 0.479 0.785 0.742
Te 0.626 0.946 0.488
Te 0.820 0.559 0.988
Br 0.138 0.110 0.772
Br 0.808 0.782 0.187
Br 0.837 0.723 0.687
Br 0.501 0.394 0.272
Br 0.025 0.881 0.796
Br 0.329 0.097 0.238
Br 0.673 0.408 0.738
Br 0.153 0.624 0.296
Br 0.943 0.011 0.154
Br 0.200 0.494 0.654
Br 0.346 0.780 0.617
Br 0.376 0.724 0.117
Br 0.711 0.248 0.900
Br 0.210 0.257 0.400
Br 0.740 0.954 0.343
Br 0.264 0.034 0.473
Br 0.542 0.472 0.973
Br 0.943 0.550 0.844
Br 0.734 0.558 0.168
Br 0.538 0.947 0.668
Br 0.766 0.180 0.316
Br 0.195 0.323 0.816
Br 0.720 0.077 0.515
Br 0.043 0.427 0.015
Br 0.099 0.643 0.003
Br 0.989 0.862 0.503
Br 0.635 0.745 0.409
Br 0.628 0.760 0.909
Br 0.675 0.239 0.109
Br 0.160 0.266 0.610
Br 0.656 0.188 0.692
Br 0.093 0.317 0.193
Br 0.366 0.656 0.787
Br 0.269 0.849 0.287
Br 0.232 0.149 0.018
Br 0.627 0.356 0.519
Cl 0.137 0.465 0.449
Cl 0.850 0.040 0.949
Cl 0.497 0.926 0.065
Cl 0.443 0.976 0.877
Cl 0.666 0.529 0.377
Cl 0.671 0.578 0.565
Cl 0.167 0.653 0.505
Cl 0.068 0.851 0.004
K has 9 Br at 3.19–3.83 Å; Er has 6 Br/Cl at 2.59–2.84 Å; Te has 3 to 6 Br at 2.49–2.96 Å (uncounted ones from 3.05).
By those neighbours, the K polyhedra share corners with one another and form chains; the Er polyhedra share edges with one another and form chains; no two Te share an anion. All the bonds between cations and anions together form sheets.

F1-771, an ordering of polymorph F1, as relaxed in r²SCAN+rVV10 with no U, in fractional coordinates:
P1; a 6.869, b 17.048, c 17.539, α 87.2, β 79.0, γ 78.8
K 0.596 0.487 0.142
K 0.338 0.015 0.636
Er 0.814 0.838 0.172
Er 0.934 0.653 0.665
Er 0.663 0.394 0.436
Er 0.302 0.101 0.933
Er 0.804 0.004 0.016
Er 0.084 0.485 0.508
Te 0.318 0.747 0.266
Te 0.345 0.744 0.760
Te 0.234 0.289 0.243
Te 0.783 0.210 0.741
Te 0.879 0.056 0.484
Te 0.177 0.447 0.989
Br 0.199 0.948 0.955
Br 0.414 0.074 0.079
Br 0.685 0.014 0.873
Br 0.909 0.153 0.007
Br 0.120 0.884 0.764
Br 0.990 0.229 0.188
Br 0.483 0.274 0.685
Br 0.226 0.609 0.274
Br 0.178 0.112 0.794
Br 0.610 0.588 0.736
Br 0.542 0.383 0.298
Br 0.035 0.218 0.617
Br 0.487 0.286 0.117
Br 0.431 0.749 0.893
Br 0.408 0.742 0.399
Br 0.906 0.050 0.338
Br 0.249 0.968 0.470
Br 0.463 0.534 0.975
Br 0.211 0.449 0.843
Br 0.086 0.451 0.169
Br 0.797 0.051 0.663
Br 0.929 0.820 0.320
Br 0.022 0.672 0.813
Br 0.753 0.926 0.510
Br 0.927 0.577 0.010
Br 0.883 0.364 0.004
Br 0.505 0.140 0.499
Br 0.950 0.259 0.409
Br 0.453 0.236 0.906
Br 0.201 0.765 0.112
Br 0.251 0.726 0.606
Br 0.678 0.806 0.686
Br 0.709 0.684 0.193
Br 0.855 0.335 0.790
Br 0.432 0.161 0.287
Br 0.866 0.642 0.517
Cl 0.417 0.535 0.453
Cl 0.957 0.472 0.379
Cl 0.771 0.422 0.568
Cl 0.332 0.348 0.508
Cl 0.450 0.893 0.240
Cl 0.885 0.982 0.156
Cl 0.138 0.509 0.649
Cl 0.733 0.857 0.034
K has 8 or 9 Br at 3.18–3.78 Å; Er has 6 Br/Cl at 2.57–2.85 Å; Te has 3 to 6 Br/Cl at 2.49–2.95 Å.
By those neighbours, the K polyhedra share corners with one another and form chains; the Er polyhedra share edges with one another and form chains; no two Te share an anion. All the bonds between cations and anions together form sheets.

A calculation below may use another cell or other axes, or relax the structure again.

## The vibrations under pressure: polymorph F1 of KEr3Te3Br18Cl4

### Ordering F1-1 (Cc)

It stands for 34% of the polymorph at 300 K. Its modes are its own, so what follows isn't averaged with other orderings.

The modes are from r²SCAN+rVV10, in our DFT code. The log of the vibrations tells of the 4f electrons.

Pressure shortens bonds and usually raises their frequencies, and a mode that falls instead may point to a coming distortion. The elastic constants and the atoms' shifts under strain, from strained cells, gave the cell and the atoms for a small pressure of each sign. Each of those cells then had its force constants calculated as the relaxed one had, by displacements of 0.015 Å in r²SCAN+rVV10, in our DFT code.

### The squeezed cell

Its vectors, as rows in Å, are:

```
 6.7950   0.0021   0.0104
 3.3923  16.4444  -0.0008
 3.2523   0.0073  17.2218
```

It returned this stress in GPa, positive in tension:

```
-0.1284   0.0000  -0.0005
 0.0000  -0.1303   0.0000
-0.0005   0.0000  -0.1293
```

So its pressure is +0.1295 GPa from the relaxed cell's -0.0002, at a volume -1.20% from it. The largest force left on an atom is 2.8 meV/Å. Its displaced cells returned these forces in eV/Å, with the shifts in Å:

```
at rest
Cl1 -0.00099 0.00029 0.00093
Cl2 -0.00099 -0.00029 0.00093
Cl3 -0.00063 -0.00030 -0.00187
Cl4 0.00118 -0.00102 0.00167
Cl5 0.00118 0.00102 0.00167
Cl6 -0.00063 0.00030 -0.00187
Cl7 0.00126 -0.00060 0.00000
Cl8 0.00126 0.00061 0.00001
K1 0.00052 0.00041 -0.00091
K2 0.00052 -0.00041 -0.00091
Br1 -0.00100 0.00157 -0.00007
Br2 -0.00076 -0.00022 0.00064
Br3 -0.00076 0.00022 0.00064
Br4 -0.00100 -0.00157 -0.00006
Br5 -0.00061 -0.00007 0.00051
Br6 -0.00001 0.00093 -0.00023
Br7 -0.00001 -0.00093 -0.00023
Br8 -0.00060 0.00007 0.00051
Br9 0.00047 0.00060 -0.00033
Br10 0.00047 -0.00060 -0.00033
Br11 -0.00031 0.00126 0.00028
Br12 -0.00030 -0.00126 0.00028
Br13 0.00035 -0.00072 -0.00139
Br14 0.00035 0.00072 -0.00139
Br15 0.00083 -0.00120 0.00168
Br16 0.00044 -0.00072 0.00095
Br17 0.00044 0.00072 0.00095
Br18 0.00083 0.00120 0.00168
Br19 0.00069 0.00128 0.00059
Br20 0.00069 -0.00127 0.00060
Br21 0.00062 0.00069 -0.00141
Br22 0.00062 -0.00069 -0.00141
Br23 -0.00080 0.00026 0.00049
Br24 -0.00080 -0.00026 0.00049
Br25 -0.00101 -0.00041 -0.00084
Br26 -0.00101 0.00041 -0.00084
Br27 -0.00063 -0.00019 -0.00129
Br28 -0.00063 0.00018 -0.00129
Br29 -0.00009 -0.00002 0.00047
Br30 -0.00009 0.00002 0.00047
Br31 0.00006 0.00151 0.00051
Br32 0.00006 -0.00151 0.00051
Br33 0.00017 -0.00004 0.00006
Br34 0.00017 0.00004 0.00006
Br35 -0.00028 -0.00102 -0.00001
Br36 -0.00028 0.00101 -0.00001
Te1 -0.00124 -0.00020 -0.00026
Te2 -0.00125 0.00019 -0.00027
Te3 0.00113 -0.00050 -0.00011
Te4 0.00113 0.00050 -0.00011
Te5 0.00049 0.00016 -0.00094
Te6 0.00049 -0.00016 -0.00094
Er1 -0.00056 0.00055 0.00182
Er2 -0.00056 -0.00055 0.00182
Er3 0.00184 -0.00200 -0.00040
Er4 0.00184 0.00200 -0.00040
Er5 -0.00114 0.00016 -0.00055
Er6 -0.00114 -0.00016 -0.00055

Cl1 moved by 0.01500 0.00000 0.00002
Cl1 -0.08654 -0.00707 -0.02862
Cl2 -0.00093 -0.00038 0.00103
Cl3 -0.00062 -0.00035 -0.00168
Cl4 0.00119 -0.00107 0.00181
Cl5 0.01490 0.00066 -0.00011
Cl6 0.01676 0.00329 -0.00375
Cl7 -0.00169 0.00599 0.00036
Cl8 0.00132 0.00050 0.00015
K1 0.00056 0.00021 -0.00135
K2 0.00052 -0.00028 -0.00076
Br1 -0.00090 0.00126 -0.00003
Br2 -0.00100 -0.00039 0.00086
Br3 -0.00099 0.00038 0.00079
Br4 -0.00047 -0.00282 -0.00268
Br5 -0.00072 -0.00004 0.00066
Br6 0.00004 0.00094 -0.00013
Br7 0.00036 -0.00118 0.00013
Br8 -0.00265 -0.00065 0.00160
Br9 0.00045 0.00056 -0.00024
Br10 0.00041 -0.00116 0.00370
Br11 -0.00044 0.00113 0.00028
Br12 -0.00022 -0.00133 0.00077
Br13 0.00023 -0.00075 -0.00110
Br14 -0.00033 0.00181 -0.00057
Br15 0.00082 -0.00126 0.00132
Br16 0.00047 -0.00074 0.00087
Br17 0.00053 0.00084 0.00107
Br18 0.00082 0.00118 0.00216
Br19 0.00063 0.00158 0.00121
Br20 0.00071 -0.00120 0.00028
Br21 0.00051 0.00074 -0.00140
Br22 0.00045 -0.00086 -0.00109
Br23 -0.00101 0.00005 0.00040
Br24 -0.00078 -0.00022 0.00059
Br25 -0.00079 -0.00028 -0.00071
Br26 -0.00124 0.00046 -0.00093
Br27 0.00388 -0.00494 0.00002
Br28 -0.00058 0.00019 -0.00110
Br29 -0.00010 -0.00013 0.00058
Br30 -0.00035 -0.00024 0.00051
Br31 0.00022 0.00112 0.00071
Br32 0.00006 -0.00144 0.00049
Br33 0.00023 0.00012 -0.00005
Br34 0.00025 -0.00002 0.00031
Br35 -0.00032 -0.00105 0.00013
Br36 0.00374 -0.00271 0.00247
Te1 -0.00045 0.00004 -0.00108
Te2 -0.00133 0.00096 -0.00092
Te3 0.00158 -0.00049 -0.00185
Te4 0.00147 0.00008 -0.00021
Te5 0.00093 0.00091 0.00009
Te6 0.00026 -0.00044 -0.00224
Er1 -0.00069 0.00056 0.00158
Er2 -0.00029 0.00124 0.00000
Er3 0.00590 -0.01070 0.00348
Er4 0.00183 0.00207 -0.00085
Er5 -0.00118 0.00037 -0.00094
Er6 0.04459 0.01494 0.02395

Cl1 moved by -0.01500 0.00000 -0.00002
Cl1 0.08139 0.00548 0.02864
Cl2 -0.00104 -0.00020 0.00083
Cl3 -0.00064 -0.00025 -0.00206
Cl4 0.00117 -0.00097 0.00153
Cl5 -0.01270 0.00151 0.00333
Cl6 -0.01788 -0.00254 0.00011
Cl7 0.00414 -0.00724 -0.00038
Cl8 0.00120 0.00071 -0.00014
K1 0.00049 0.00060 -0.00049
K2 0.00052 -0.00053 -0.00106
Br1 -0.00110 0.00189 -0.00010
Br2 -0.00052 -0.00005 0.00043
Br3 -0.00053 0.00007 0.00050
Br4 -0.00154 -0.00032 0.00254
Br5 -0.00049 -0.00010 0.00036
Br6 -0.00006 0.00092 -0.00032
Br7 -0.00038 -0.00068 -0.00059
Br8 0.00144 0.00074 -0.00054
Br9 0.00050 0.00064 -0.00042
Br10 0.00048 -0.00005 -0.00435
Br11 -0.00017 0.00139 0.00028
Br12 -0.00039 -0.00119 -0.00020
Br13 0.00048 -0.00068 -0.00168
Br14 0.00104 -0.00035 -0.00219
Br15 0.00085 -0.00114 0.00203
Br16 0.00040 -0.00069 0.00103
Br17 0.00035 0.00060 0.00083
Br18 0.00084 0.00122 0.00119
Br19 0.00075 0.00097 -0.00003
Br20 0.00067 -0.00135 0.00091
Br21 0.00072 0.00064 -0.00142
Br22 0.00079 -0.00051 -0.00172
Br23 -0.00059 0.00047 0.00058
Br24 -0.00082 -0.00030 0.00039
Br25 -0.00123 -0.00055 -0.00097
Br26 -0.00079 0.00036 -0.00074
Br27 -0.00514 0.00453 -0.00261
Br28 -0.00068 0.00018 -0.00149
Br29 -0.00009 0.00008 0.00037
Br30 0.00016 0.00029 0.00042
Br31 -0.00010 0.00189 0.00031
Br32 0.00007 -0.00157 0.00053
Br33 0.00011 -0.00020 0.00018
Br34 0.00008 0.00011 -0.00019
Br35 -0.00024 -0.00099 -0.00014
Br36 -0.00423 0.00464 -0.00241
Te1 -0.00204 -0.00046 0.00053
Te2 -0.00117 -0.00057 0.00039
Te3 0.00069 -0.00051 0.00163
Te4 0.00079 0.00090 -0.00003
Te5 0.00006 -0.00060 -0.00197
Te6 0.00073 0.00012 0.00035
Er1 -0.00043 0.00054 0.00206
Er2 -0.00080 -0.00233 0.00362
Er3 -0.00246 0.00734 -0.00430
Er4 0.00185 0.00193 0.00004
Er5 -0.00110 -0.00005 -0.00017
Er6 -0.04339 -0.01380 -0.02324

Cl1 moved by 0.00303 0.01469 0.00000
Cl1 -0.02381 -0.10143 -0.01793
Cl2 -0.00089 0.00009 0.00099
Cl3 -0.00082 -0.00002 -0.00184
Cl4 0.00100 -0.00078 0.00177
Cl5 0.00114 -0.00133 0.00062
Cl6 -0.00015 0.00143 0.00027
Cl7 0.00705 0.01216 0.00519
Cl8 0.00135 0.00096 -0.00001
K1 0.00048 0.00130 -0.00089
K2 0.00048 -0.00085 -0.00108
Br1 -0.00105 0.00190 -0.00019
Br2 -0.00056 -0.00006 0.00034
Br3 -0.00100 0.00043 0.00057
Br4 -0.00155 -0.00030 0.00194
Br5 -0.00088 0.00018 0.00079
Br6 0.00040 0.00169 0.00032
Br7 -0.00024 -0.00106 -0.00052
Br8 0.00029 0.00316 -0.00515
Br9 0.00064 0.00122 -0.00011
Br10 0.00019 -0.00240 0.00012
Br11 -0.00005 0.00096 0.00072
Br12 -0.00036 -0.00120 -0.00043
Br13 0.00051 -0.00064 -0.00188
Br14 0.00014 0.00757 0.00269
Br15 0.00087 -0.00100 0.00167
Br16 -0.00026 0.00001 0.00084
Br17 0.00017 0.00041 0.00090
Br18 0.00080 0.00115 0.00157
Br19 0.00079 0.00054 0.00002
Br20 0.00075 -0.00091 0.00070
Br21 0.00024 0.00081 -0.00115
Br22 0.00065 -0.00070 -0.00167
Br23 -0.00056 0.00097 0.00059
Br24 -0.00063 -0.00066 0.00041
Br25 -0.00136 -0.00072 -0.00091
Br26 -0.00195 0.00111 -0.00091
Br27 -0.00480 0.00589 -0.00330
Br28 -0.00041 0.00031 -0.00104
Br29 -0.00063 0.00039 0.00125
Br30 0.00002 0.00020 -0.00058
Br31 0.00000 0.00167 0.00040
Br32 0.00035 -0.00133 0.00070
Br33 0.00011 -0.00014 0.00020
Br34 0.00006 -0.00002 -0.00019
Br35 -0.00029 -0.00056 0.00033
Br36 -0.00168 0.00038 -0.00215
Te1 -0.00051 -0.00206 -0.00411
Te2 -0.00159 -0.00023 0.00113
Te3 0.00069 -0.00009 0.00257
Te4 0.00124 0.00024 -0.00123
Te5 0.00166 -0.00242 -0.00120
Te6 0.00087 0.00086 -0.00039
Er1 -0.00056 -0.00057 0.00105
Er2 -0.00050 0.00000 0.00435
Er3 -0.01196 0.04867 -0.00099
Er4 0.00185 0.00120 -0.00068
Er5 -0.00107 -0.00094 -0.00085
Er6 0.03535 0.02457 0.01638

Cl1 moved by -0.00303 -0.01469 0.00000
Cl1 0.02222 0.09951 0.01958
Cl2 -0.00108 -0.00067 0.00087
Cl3 -0.00044 -0.00058 -0.00190
Cl4 0.00135 -0.00126 0.00157
Cl5 0.00121 0.00335 0.00274
Cl6 -0.00116 -0.00088 -0.00403
Cl7 -0.00436 -0.01295 -0.00500
Cl8 0.00117 0.00025 0.00002
K1 0.00057 -0.00050 -0.00094
K2 0.00056 0.00003 -0.00075
Br1 -0.00096 0.00125 0.00006
Br2 -0.00096 -0.00039 0.00095
Br3 -0.00051 0.00001 0.00071
Br4 -0.00044 -0.00280 -0.00206
Br5 -0.00033 -0.00033 0.00022
Br6 -0.00043 0.00016 -0.00079
Br7 0.00021 -0.00078 0.00007
Br8 -0.00152 -0.00298 0.00610
Br9 0.00031 -0.00002 -0.00056
Br10 0.00073 0.00123 -0.00086
Br11 -0.00056 0.00155 -0.00015
Br12 -0.00025 -0.00131 0.00099
Br13 0.00019 -0.00079 -0.00089
Br14 0.00056 -0.00645 -0.00561
Br15 0.00080 -0.00140 0.00168
Br16 0.00114 -0.00145 0.00106
Br17 0.00070 0.00104 0.00100
Br18 0.00087 0.00126 0.00178
Br19 0.00060 0.00201 0.00116
Br20 0.00063 -0.00164 0.00049
Br21 0.00100 0.00056 -0.00168
Br22 0.00059 -0.00067 -0.00114
Br23 -0.00104 -0.00046 0.00040
Br24 -0.00098 0.00015 0.00058
Br25 -0.00066 -0.00011 -0.00077
Br26 -0.00007 -0.00030 -0.00076
Br27 0.00351 -0.00619 0.00070
Br28 -0.00085 0.00006 -0.00155
Br29 0.00045 -0.00044 -0.00032
Br30 -0.00021 -0.00016 0.00155
Br31 0.00012 0.00135 0.00061
Br32 -0.00023 -0.00168 0.00032
Br33 0.00023 0.00005 -0.00007
Br34 0.00027 0.00010 0.00032
Br35 -0.00027 -0.00148 -0.00035
Br36 0.00113 0.00167 0.00216
Te1 -0.00202 0.00163 0.00365
Te2 -0.00089 0.00060 -0.00167
Te3 0.00158 -0.00088 -0.00279
Te4 0.00101 0.00077 0.00101
Te5 -0.00068 0.00275 -0.00070
Te6 0.00012 -0.00119 -0.00149
Er1 -0.00056 0.00168 0.00260
Er2 -0.00061 -0.00115 -0.00072
Er3 0.01411 -0.05021 -0.00011
Er4 0.00184 0.00281 -0.00011
Er5 -0.00121 0.00127 -0.00025
Er6 -0.03649 -0.02499 -0.01693

Cl1 moved by 0.00278 0.00001 0.01474
Cl1 -0.04535 -0.01410 -0.03860
Cl2 -0.00087 -0.00034 0.00112
Cl3 -0.00065 -0.00032 -0.00154
Cl4 0.00116 -0.00105 0.00194
Cl5 0.00736 -0.00011 -0.00088
Cl6 0.00372 0.00490 -0.00071
Cl7 0.00119 0.00616 -0.00182
Cl8 0.00137 0.00051 0.00024
K1 0.00048 0.00020 -0.00174
K2 0.00054 -0.00031 -0.00074
Br1 -0.00085 0.00107 0.00001
Br2 -0.00106 -0.00056 0.00091
Br3 -0.00104 0.00034 0.00083
Br4 -0.00265 0.00130 0.00360
Br5 -0.00084 0.00002 0.00084
Br6 0.00028 0.00128 -0.00003
Br7 0.00056 -0.00151 0.00007
Br8 -0.00218 -0.00577 0.00516
Br9 0.00047 0.00070 -0.00013
Br10 0.00376 -0.00128 0.00748
Br11 -0.00035 0.00122 0.00043
Br12 -0.00044 -0.00138 0.00066
Br13 0.00014 -0.00076 -0.00095
Br14 0.00046 0.00286 -0.00129
Br15 0.00088 -0.00119 0.00113
Br16 0.00037 -0.00065 0.00081
Br17 0.00051 0.00083 0.00116
Br18 0.00083 0.00117 0.00247
Br19 0.00067 0.00153 0.00148
Br20 0.00075 -0.00110 0.00017
Br21 0.00040 0.00084 -0.00140
Br22 0.00040 -0.00092 -0.00111
Br23 -0.00097 0.00013 0.00039
Br24 -0.00073 -0.00029 0.00064
Br25 -0.00075 -0.00029 -0.00063
Br26 -0.00134 0.00053 -0.00098
Br27 0.00118 -0.00233 -0.00054
Br28 -0.00048 0.00021 -0.00091
Br29 -0.00017 0.00020 0.00082
Br30 -0.00047 -0.00042 0.00066
Br31 0.00024 0.00104 0.00066
Br32 0.00010 -0.00138 0.00045
Br33 0.00030 0.00025 -0.00008
Br34 0.00014 -0.00018 0.00020
Br35 -0.00035 -0.00096 0.00029
Br36 0.00198 -0.00126 0.00067
Te1 -0.00183 -0.00236 -0.00036
Te2 -0.00124 0.00140 -0.00127
Te3 0.00283 0.00035 -0.00118
Te4 0.00131 -0.00025 -0.00060
Te5 0.00097 0.00044 0.00037
Te6 0.00022 -0.00035 -0.00305
Er1 -0.00063 0.00027 0.00131
Er2 -0.00112 0.00258 0.00083
Er3 0.00251 -0.00349 0.00677
Er4 0.00183 0.00195 -0.00121
Er5 -0.00119 0.00025 -0.00126
Er6 0.02766 0.01040 0.01845

Cl1 moved by -0.00278 -0.00001 -0.01474
Cl1 0.04191 0.01436 0.04031
Cl2 -0.00110 -0.00024 0.00074
Cl3 -0.00061 -0.00027 -0.00219
Cl4 0.00120 -0.00099 0.00140
Cl5 -0.00508 0.00219 0.00423
Cl6 -0.00497 -0.00429 -0.00301
Cl7 0.00132 -0.00737 0.00177
Cl8 0.00115 0.00070 -0.00023
K1 0.00057 0.00061 -0.00009
K2 0.00050 -0.00050 -0.00108
Br1 -0.00115 0.00207 -0.00014
Br2 -0.00046 0.00012 0.00038
Br3 -0.00048 0.00010 0.00046
Br4 0.00073 -0.00452 -0.00384
Br5 -0.00037 -0.00017 0.00018
Br6 -0.00030 0.00058 -0.00043
Br7 -0.00058 -0.00034 -0.00053
Br8 0.00100 0.00605 -0.00422
Br9 0.00047 0.00049 -0.00053
Br10 -0.00271 0.00012 -0.00790
Br11 -0.00027 0.00130 0.00013
Br12 -0.00017 -0.00114 -0.00009
Br13 0.00057 -0.00067 -0.00183
Br14 0.00026 -0.00142 -0.00148
Br15 0.00079 -0.00121 0.00222
Br16 0.00051 -0.00080 0.00109
Br17 0.00037 0.00062 0.00074
Br18 0.00083 0.00123 0.00088
Br19 0.00071 0.00103 -0.00030
Br20 0.00063 -0.00144 0.00101
Br21 0.00084 0.00053 -0.00142
Br22 0.00083 -0.00045 -0.00171
Br23 -0.00063 0.00039 0.00059
Br24 -0.00087 -0.00022 0.00034
Br25 -0.00127 -0.00053 -0.00105
Br26 -0.00068 0.00028 -0.00070
Br27 -0.00239 0.00189 -0.00204
Br28 -0.00078 0.00016 -0.00168
Br29 -0.00002 -0.00025 0.00011
Br30 0.00028 0.00047 0.00028
Br31 -0.00012 0.00197 0.00035
Br32 0.00002 -0.00164 0.00056
Br33 0.00004 -0.00034 0.00021
Br34 0.00020 0.00027 -0.00007
Br35 -0.00021 -0.00108 -0.00030
Br36 -0.00251 0.00328 -0.00069
Te1 -0.00065 0.00198 -0.00017
Te2 -0.00125 -0.00102 0.00075
Te3 -0.00060 -0.00136 0.00094
Te4 0.00094 0.00125 0.00039
Te5 0.00001 -0.00011 -0.00225
Te6 0.00077 0.00003 0.00116
Er1 -0.00049 0.00084 0.00234
Er2 0.00000 -0.00367 0.00283
Er3 0.00119 -0.00068 -0.00754
Er4 0.00185 0.00206 0.00042
Er5 -0.00109 0.00007 0.00016
Er6 -0.02870 -0.01032 -0.01950

Cl3 moved by 0.01500 0.00000 0.00002
Cl1 -0.00098 0.00009 0.00090
Cl2 0.01628 0.00280 0.00203
Cl3 -0.07528 0.02636 -0.00603
Cl4 -0.00191 -0.00044 0.00674
Cl5 0.00110 0.00090 0.00162
Cl6 -0.00071 0.00017 -0.00194
Cl7 0.00127 -0.00077 -0.00006
Cl8 0.01375 0.00370 0.00142
K1 0.00050 0.00067 -0.00099
K2 0.00058 -0.00081 -0.00063
Br1 -0.00104 0.00169 -0.00022
Br2 -0.00046 -0.00217 0.00232
Br3 -0.00045 -0.00001 0.00038
Br4 -0.00110 -0.00192 -0.00011
Br5 0.00391 -0.00049 -0.00497
Br6 -0.00028 0.00077 -0.00053
Br7 0.00002 -0.00105 -0.00019
Br8 -0.00068 -0.00009 0.00060
Br9 0.00539 -0.00220 -0.00388
Br10 0.00052 -0.00078 -0.00031
Br11 -0.00022 0.00114 -0.00013
Br12 0.00009 0.00018 -0.00021
Br13 0.00023 -0.00068 -0.00106
Br14 0.00050 0.00067 -0.00173
Br15 0.00077 -0.00128 0.00144
Br16 0.00032 -0.00057 0.00085
Br17 0.00026 0.00052 0.00096
Br18 0.00081 0.00117 0.00183
Br19 0.00063 0.00111 0.00062
Br20 0.00081 -0.00089 0.00023
Br21 0.00080 0.00047 -0.00178
Br22 0.00058 -0.00067 -0.00132
Br23 -0.00077 0.00040 0.00042
Br24 -0.00062 -0.00053 0.00054
Br25 -0.00114 -0.00057 -0.00084
Br26 -0.00127 0.00059 -0.00094
Br27 -0.00058 -0.00022 -0.00121
Br28 -0.00217 -0.00083 -0.00196
Br29 0.00027 -0.00041 0.00025
Br30 -0.00020 -0.00003 0.00054
Br31 0.00012 0.00147 0.00056
Br32 -0.00009 -0.00188 0.00033
Br33 0.00013 -0.00008 -0.00002
Br34 0.00014 0.00026 0.00012
Br35 -0.00033 -0.00405 -0.00062
Br36 -0.00025 0.00086 0.00000
Te1 -0.00134 0.00060 0.00056
Te2 -0.00110 0.00026 -0.00086
Te3 0.00243 0.00013 -0.00076
Te4 0.00017 0.00082 0.00103
Te5 0.00079 -0.00030 -0.00019
Te6 0.00061 0.00078 -0.00127
Er1 -0.00031 0.00245 0.00368
Er2 -0.00052 -0.00024 0.00174
Er3 0.00187 -0.00163 -0.00038
Er4 0.00917 -0.00518 -0.01259
Er5 0.03005 -0.02058 0.01643
Er6 -0.00109 0.00032 -0.00045

Cl3 moved by -0.01500 0.00000 -0.00002
Cl1 -0.00100 0.00049 0.00095
Cl2 -0.01836 -0.00333 -0.00028
Cl3 0.07641 -0.02841 0.00464
Cl4 0.00433 -0.00162 -0.00334
Cl5 0.00126 0.00115 0.00172
Cl6 -0.00055 0.00043 -0.00180
Cl7 0.00125 -0.00043 0.00007
Cl8 -0.01123 -0.00257 -0.00151
K1 0.00055 0.00014 -0.00084
K2 0.00046 0.00000 -0.00120
Br1 -0.00097 0.00146 0.00009
Br2 -0.00105 0.00169 -0.00101
Br3 -0.00107 0.00044 0.00091
Br4 -0.00090 -0.00123 -0.00001
Br5 -0.00510 0.00034 0.00601
Br6 0.00026 0.00107 0.00007
Br7 -0.00005 -0.00080 -0.00027
Br8 -0.00052 0.00024 0.00040
Br9 -0.00453 0.00349 0.00331
Br10 0.00042 -0.00041 -0.00035
Br11 -0.00039 0.00138 0.00070
Br12 -0.00070 -0.00269 0.00076
Br13 0.00048 -0.00075 -0.00172
Br14 0.00021 0.00076 -0.00104
Br15 0.00090 -0.00112 0.00191
Br16 0.00056 -0.00088 0.00104
Br17 0.00061 0.00092 0.00094
Br18 0.00085 0.00124 0.00152
Br19 0.00075 0.00145 0.00056
Br20 0.00057 -0.00166 0.00096
Br21 0.00043 0.00090 -0.00104
Br22 0.00066 -0.00070 -0.00150
Br23 -0.00084 0.00011 0.00056
Br24 -0.00099 0.00002 0.00044
Br25 -0.00089 -0.00025 -0.00084
Br26 -0.00075 0.00022 -0.00074
Br27 -0.00068 -0.00015 -0.00138
Br28 0.00091 0.00121 -0.00058
Br29 -0.00047 0.00036 0.00070
Br30 0.00002 0.00008 0.00039
Br31 -0.00001 0.00154 0.00045
Br32 0.00021 -0.00113 0.00068
Br33 0.00021 -0.00001 0.00015
Br34 0.00019 -0.00017 0.00001
Br35 -0.00020 0.00202 0.00062
Br36 -0.00031 0.00117 -0.00002
Te1 -0.00115 -0.00099 -0.00110
Te2 -0.00139 0.00012 0.00034
Te3 -0.00015 -0.00114 0.00056
Te4 0.00207 0.00019 -0.00126
Te5 0.00019 0.00062 -0.00169
Te6 0.00038 -0.00110 -0.00062
Er1 -0.00083 -0.00137 -0.00006
Er2 -0.00059 -0.00087 0.00191
Er3 0.00182 -0.00238 -0.00041
Er4 -0.00519 0.00905 0.01100
Er5 -0.03492 0.02248 -0.01911
Er6 -0.00118 -0.00064 -0.00065

Cl3 moved by 0.00303 0.01469 0.00000
Cl1 -0.00103 0.00054 0.00091
Cl2 -0.00026 0.00091 -0.00290
Cl3 0.01092 -0.02741 0.00525
Cl4 0.00090 -0.00345 -0.00200
Cl5 0.00129 0.00118 0.00165
Cl6 -0.00052 0.00045 -0.00189
Cl7 0.00121 -0.00043 0.00000
Cl8 0.00222 -0.00102 0.00109
K1 0.00049 -0.00006 -0.00081
K2 0.00052 -0.00011 -0.00092
Br1 -0.00107 0.00183 -0.00013
Br2 -0.00169 0.00104 -0.00057
Br3 -0.00081 0.00023 0.00089
Br4 -0.00086 -0.00110 0.00000
Br5 -0.00157 0.00031 0.00210
Br6 0.00032 0.00176 0.00048
Br7 -0.00012 -0.00068 -0.00031
Br8 -0.00037 0.00029 0.00015
Br9 -0.00061 0.00080 0.00082
Br10 0.00040 -0.00034 -0.00039
Br11 -0.00019 0.00130 0.00078
Br12 0.00097 0.00297 -0.00149
Br13 0.00048 -0.00076 -0.00179
Br14 0.00023 0.00080 -0.00100
Br15 0.00087 -0.00116 0.00171
Br16 0.00060 -0.00090 0.00100
Br17 0.00071 0.00104 0.00098
Br18 0.00081 0.00135 0.00164
Br19 0.00056 0.00158 0.00055
Br20 0.00061 -0.00169 0.00077
Br21 0.00046 0.00080 -0.00112
Br22 0.00072 -0.00065 -0.00151
Br23 -0.00086 0.00007 0.00052
Br24 -0.00103 0.00014 0.00045
Br25 -0.00073 -0.00018 -0.00084
Br26 -0.00076 0.00019 -0.00079
Br27 -0.00079 -0.00018 -0.00156
Br28 -0.00017 0.00263 0.00298
Br29 -0.00047 0.00016 0.00084
Br30 0.00007 0.00014 0.00031
Br31 -0.00003 0.00159 0.00043
Br32 0.00017 -0.00120 0.00065
Br33 0.00025 -0.00017 0.00020
Br34 0.00033 -0.00013 -0.00026
Br35 -0.00240 0.00269 0.00028
Br36 -0.00030 0.00123 -0.00008
Te1 -0.00140 -0.00129 -0.00114
Te2 -0.00125 -0.00041 0.00056
Te3 0.00138 -0.00067 0.00176
Te4 0.00061 0.00138 -0.00187
Te5 0.00018 0.00074 -0.00123
Te6 0.00021 -0.00160 -0.00080
Er1 0.00005 -0.00027 -0.00043
Er2 -0.00060 -0.00101 0.00202
Er3 0.00179 -0.00250 -0.00012
Er4 0.00119 0.00909 0.00104
Er5 -0.01045 0.01087 -0.00633
Er6 -0.00119 -0.00073 -0.00050

Cl3 moved by -0.00303 -0.01469 0.00000
Cl1 -0.00094 0.00004 0.00095
Cl2 -0.00158 -0.00146 0.00472
Cl3 -0.01204 0.02713 -0.00944
Cl4 0.00146 0.00138 0.00539
Cl5 0.00106 0.00087 0.00169
Cl6 -0.00074 0.00015 -0.00185
Cl7 0.00131 -0.00077 0.00001
Cl8 0.00025 0.00224 -0.00111
K1 0.00056 0.00087 -0.00102
K2 0.00052 -0.00070 -0.00091
Br1 -0.00093 0.00131 0.00000
Br2 0.00019 -0.00149 0.00188
Br3 -0.00072 0.00022 0.00040
Br4 -0.00115 -0.00205 -0.00013
Br5 0.00031 -0.00045 -0.00102
Br6 -0.00034 0.00011 -0.00092
Br7 0.00009 -0.00118 -0.00014
Br8 -0.00084 -0.00015 0.00087
Br9 0.00157 0.00038 -0.00149
Br10 0.00054 -0.00086 -0.00027
Br11 -0.00042 0.00122 -0.00022
Br12 -0.00166 -0.00569 0.00213
Br13 0.00023 -0.00067 -0.00099
Br14 0.00048 0.00063 -0.00178
Br15 0.00080 -0.00124 0.00165
Br16 0.00027 -0.00054 0.00090
Br17 0.00016 0.00041 0.00092
Br18 0.00086 0.00105 0.00171
Br19 0.00082 0.00097 0.00063
Br20 0.00077 -0.00085 0.00043
Br21 0.00078 0.00057 -0.00170
Br22 0.00052 -0.00072 -0.00130
Br23 -0.00074 0.00045 0.00046
Br24 -0.00058 -0.00065 0.00054
Br25 -0.00129 -0.00065 -0.00083
Br26 -0.00126 0.00063 -0.00088
Br27 -0.00047 -0.00019 -0.00102
Br28 -0.00109 -0.00231 -0.00567
Br29 0.00028 -0.00021 0.00010
Br30 -0.00026 -0.00009 0.00063
Br31 0.00015 0.00143 0.00058
Br32 -0.00005 -0.00182 0.00037
Br33 0.00008 0.00009 -0.00007
Br34 0.00001 0.00021 0.00039
Br35 0.00178 -0.00463 -0.00032
Br36 -0.00025 0.00080 0.00006
Te1 -0.00109 0.00090 0.00061
Te2 -0.00124 0.00081 -0.00109
Te3 0.00087 -0.00032 -0.00200
Te4 0.00167 -0.00040 0.00166
Te5 0.00080 -0.00043 -0.00067
Te6 0.00078 0.00128 -0.00108
Er1 -0.00116 0.00138 0.00406
Er2 -0.00052 -0.00009 0.00163
Er3 0.00190 -0.00151 -0.00068
Er4 0.00238 -0.00501 -0.00153
Er5 0.00821 -0.01079 0.00534
Er6 -0.00109 0.00041 -0.00060

Cl3 moved by 0.00278 0.00001 0.01474
Cl1 -0.00080 0.00025 0.00121
Cl2 0.00034 -0.00228 0.00266
Cl3 -0.01988 0.01311 -0.09848
Cl4 0.00557 -0.00470 0.01395
Cl5 0.00109 0.00099 0.00204
Cl6 -0.00072 0.00028 -0.00137
Cl7 0.00145 -0.00049 0.00038
Cl8 0.00180 0.00185 -0.00204
K1 0.00061 0.00061 -0.00057
K2 0.00047 -0.00005 -0.00175
Br1 -0.00078 0.00082 -0.00029
Br2 -0.00021 -0.00257 0.00274
Br3 -0.00120 0.00061 0.00102
Br4 -0.00078 -0.00095 0.00000
Br5 -0.00429 0.00062 0.00659
Br6 0.00021 0.00269 0.00022
Br7 0.00031 -0.00129 -0.00004
Br8 -0.00113 -0.00029 0.00123
Br9 -0.00065 0.00264 -0.00139
Br10 0.00045 -0.00072 -0.00005
Br11 -0.00030 0.00146 0.00087
Br12 -0.00070 -0.00287 0.00095
Br13 0.00038 -0.00076 -0.00133
Br14 0.00025 0.00083 -0.00108
Br15 0.00055 -0.00136 0.00284
Br16 0.00054 -0.00085 0.00121
Br17 0.00044 0.00070 0.00077
Br18 0.00090 0.00124 0.00087
Br19 0.00090 0.00063 -0.00036
Br20 0.00066 -0.00150 0.00214
Br21 0.00058 0.00077 -0.00142
Br22 0.00044 -0.00079 -0.00133
Br23 -0.00071 0.00033 0.00074
Br24 -0.00092 -0.00006 0.00029
Br25 -0.00117 -0.00041 -0.00106
Br26 -0.00081 0.00036 -0.00053
Br27 -0.00029 -0.00019 -0.00049
Br28 0.00024 0.00431 0.00060
Br29 -0.00027 0.00026 0.00017
Br30 -0.00015 -0.00006 0.00073
Br31 0.00014 0.00129 0.00055
Br32 0.00005 -0.00124 0.00042
Br33 0.00023 0.00019 0.00021
Br34 0.00031 -0.00103 0.00061
Br35 -0.00050 -0.00191 -0.00175
Br36 -0.00034 0.00090 0.00034
Te1 -0.00193 -0.00198 -0.00066
Te2 -0.00155 0.00174 -0.00040
Te3 0.00155 0.00255 -0.00213
Te4 0.00212 -0.00100 -0.00216
Te5 0.00039 0.00032 -0.00402
Te6 0.00064 -0.00071 0.00134
Er1 -0.00043 -0.00171 0.00299
Er2 -0.00069 -0.00027 0.00117
Er3 0.00189 -0.00166 -0.00185
Er4 -0.01459 0.00842 0.04683
Er5 0.03147 -0.01691 0.02937
Er6 -0.00119 -0.00014 -0.00154

Cl3 moved by -0.00278 -0.00001 -0.01474
Cl1 -0.00117 0.00033 0.00064
Cl2 -0.00229 0.00169 -0.00079
Cl3 0.01839 -0.01385 0.09741
Cl4 -0.00333 0.00279 -0.01101
Cl5 0.00127 0.00106 0.00130
Cl6 -0.00055 0.00031 -0.00237
Cl7 0.00107 -0.00072 -0.00037
Cl8 0.00075 -0.00062 0.00207
K1 0.00044 0.00020 -0.00126
K2 0.00057 -0.00076 -0.00008
Br1 -0.00122 0.00233 0.00016
Br2 -0.00128 0.00206 -0.00141
Br3 -0.00032 -0.00017 0.00027
Br4 -0.00122 -0.00219 -0.00012
Br5 0.00308 -0.00076 -0.00561
Br6 -0.00023 -0.00080 -0.00067
Br7 -0.00033 -0.00056 -0.00041
Br8 -0.00009 0.00043 -0.00022
Br9 0.00160 -0.00143 0.00070
Br10 0.00049 -0.00048 -0.00061
Br11 -0.00031 0.00105 -0.00030
Br12 0.00008 0.00037 -0.00041
Br13 0.00032 -0.00067 -0.00144
Br14 0.00046 0.00061 -0.00170
Br15 0.00111 -0.00104 0.00051
Br16 0.00034 -0.00059 0.00069
Br17 0.00043 0.00075 0.00113
Br18 0.00077 0.00116 0.00247
Br19 0.00048 0.00191 0.00153
Br20 0.00072 -0.00105 -0.00095
Br21 0.00065 0.00060 -0.00140
Br22 0.00079 -0.00058 -0.00148
Br23 -0.00089 0.00019 0.00024
Br24 -0.00069 -0.00046 0.00069
Br25 -0.00085 -0.00041 -0.00061
Br26 -0.00122 0.00046 -0.00115
Br27 -0.00096 -0.00019 -0.00209
Br28 -0.00148 -0.00396 -0.00319
Br29 0.00009 -0.00031 0.00076
Br30 -0.00004 0.00010 0.00022
Br31 -0.00002 0.00172 0.00047
Br32 0.00007 -0.00177 0.00059
Br33 0.00011 -0.00028 -0.00008
Br34 0.00002 0.00109 -0.00045
Br35 -0.00004 -0.00017 0.00171
Br36 -0.00022 0.00113 -0.00036
Te1 -0.00058 0.00156 0.00014
Te2 -0.00094 -0.00136 -0.00015
Te3 0.00073 -0.00349 0.00192
Te4 0.00012 0.00201 0.00191
Te5 0.00059 -0.00001 0.00212
Te6 0.00035 0.00039 -0.00321
Er1 -0.00069 0.00280 0.00070
Er2 -0.00043 -0.00083 0.00247
Er3 0.00180 -0.00235 0.00105
Er4 0.01987 -0.00506 -0.04980
Er5 -0.03512 0.01797 -0.03062
Er6 -0.00109 -0.00018 0.00044

Cl4 moved by 0.01500 0.00000 0.00002
Cl1 -0.00098 0.00011 0.00090
Cl2 0.01287 0.00264 0.00472
Cl3 -0.00377 0.00006 0.00324
Cl4 -0.06823 0.02974 0.00445
Cl5 0.00111 0.00091 0.00164
Cl6 -0.00071 0.00016 -0.00195
Cl7 0.00127 -0.00080 -0.00008
Cl8 0.01365 0.00368 0.00343
K1 0.00051 0.00062 -0.00105
K2 0.00045 -0.00081 -0.00058
Br1 0.00147 -0.00226 0.00118
Br2 -0.00068 -0.00028 0.00060
Br3 -0.00022 -0.00008 0.00031
Br4 -0.00108 -0.00187 -0.00009
Br5 0.00608 -0.00126 -0.00213
Br6 -0.00030 0.00077 -0.00046
Br7 0.00049 -0.00159 -0.00002
Br8 -0.00063 0.00000 0.00053
Br9 0.00283 -0.00116 -0.00649
Br10 0.00057 -0.00085 -0.00027
Br11 -0.00035 0.00123 -0.00016
Br12 -0.00011 -0.00121 0.00049
Br13 0.00036 -0.00063 -0.00150
Br14 0.00044 0.00068 -0.00161
Br15 0.00083 -0.00126 0.00127
Br16 0.00031 -0.00056 0.00086
Br17 0.00020 0.00049 0.00095
Br18 0.00085 0.00110 0.00183
Br19 0.00071 0.00118 0.00079
Br20 0.00047 -0.00075 0.00006
Br21 0.00084 0.00040 -0.00176
Br22 0.00047 -0.00068 -0.00136
Br23 -0.00075 0.00041 0.00040
Br24 -0.00061 -0.00061 0.00056
Br25 -0.00114 -0.00056 -0.00081
Br26 -0.00128 0.00060 -0.00092
Br27 -0.00057 -0.00021 -0.00129
Br28 -0.00241 -0.00339 -0.00145
Br29 0.00017 -0.00026 0.00038
Br30 -0.00019 -0.00011 0.00057
Br31 0.00019 0.00141 0.00060
Br32 -0.00005 -0.00187 0.00038
Br33 0.00011 -0.00010 -0.00006
Br34 0.00012 0.00014 0.00020
Br35 -0.00050 -0.00263 -0.00124
Br36 -0.00025 0.00084 0.00006
Te1 -0.00135 0.00050 0.00021
Te2 -0.00182 0.00166 0.00037
Te3 0.00097 -0.00057 -0.00056
Te4 0.00053 0.00085 0.00185
Te5 0.00069 -0.00030 0.00020
Te6 0.00057 0.00110 -0.00154
Er1 -0.00025 0.00233 0.00299
Er2 -0.00063 -0.00029 0.00158
Er3 0.00186 -0.00167 -0.00028
Er4 0.02578 -0.02021 0.01173
Er5 0.01219 -0.00513 -0.02118
Er6 -0.00110 0.00036 -0.00050

Cl4 moved by -0.01500 0.00000 -0.00002
Cl1 -0.00099 0.00047 0.00095
Cl2 -0.01470 -0.00315 -0.00272
Cl3 0.00246 -0.00064 -0.00704
Cl4 0.06900 -0.03047 -0.00336
Cl5 0.00124 0.00113 0.00170
Cl6 -0.00055 0.00043 -0.00179
Cl7 0.00125 -0.00041 0.00009
Cl8 -0.01104 -0.00246 -0.00336
K1 0.00053 0.00019 -0.00078
K2 0.00060 -0.00001 -0.00124
Br1 -0.00350 0.00546 -0.00134
Br2 -0.00085 -0.00017 0.00068
Br3 -0.00129 0.00051 0.00097
Br4 -0.00092 -0.00128 -0.00003
Br5 -0.00724 0.00105 0.00306
Br6 0.00027 0.00109 0.00000
Br7 -0.00052 -0.00026 -0.00044
Br8 -0.00058 0.00014 0.00048
Br9 -0.00191 0.00237 0.00584
Br10 0.00037 -0.00034 -0.00039
Br11 -0.00026 0.00129 0.00072
Br12 -0.00049 -0.00130 0.00008
Br13 0.00035 -0.00081 -0.00128
Br14 0.00027 0.00075 -0.00117
Br15 0.00084 -0.00114 0.00209
Br16 0.00056 -0.00088 0.00104
Br17 0.00067 0.00096 0.00095
Br18 0.00082 0.00131 0.00152
Br19 0.00068 0.00137 0.00038
Br20 0.00092 -0.00179 0.00116
Br21 0.00040 0.00096 -0.00107
Br22 0.00077 -0.00069 -0.00145
Br23 -0.00085 0.00011 0.00058
Br24 -0.00100 0.00009 0.00042
Br25 -0.00089 -0.00027 -0.00087
Br26 -0.00075 0.00022 -0.00075
Br27 -0.00069 -0.00015 -0.00130
Br28 0.00110 0.00380 -0.00117
Br29 -0.00036 0.00022 0.00056
Br30 0.00000 0.00016 0.00037
Br31 -0.00007 0.00160 0.00041
Br32 0.00017 -0.00115 0.00064
Br33 0.00023 0.00002 0.00019
Br34 0.00021 -0.00006 -0.00007
Br35 -0.00002 0.00058 0.00118
Br36 -0.00030 0.00119 -0.00007
Te1 -0.00114 -0.00089 -0.00074
Te2 -0.00067 -0.00126 -0.00091
Te3 0.00129 -0.00042 0.00033
Te4 0.00169 0.00014 -0.00207
Te5 0.00030 0.00062 -0.00210
Te6 0.00042 -0.00142 -0.00034
Er1 -0.00087 -0.00124 0.00067
Er2 -0.00049 -0.00081 0.00207
Er3 0.00183 -0.00233 -0.00052
Er4 -0.02020 0.02268 -0.01139
Er5 -0.01489 0.00555 0.02121
Er6 -0.00118 -0.00068 -0.00060

Cl4 moved by 0.00303 0.01469 0.00000
Cl1 -0.00103 0.00051 0.00090
Cl2 0.00225 -0.00197 0.00277
Cl3 -0.00068 -0.00274 -0.00470
Cl4 0.01652 -0.03346 0.01675
Cl5 0.00127 0.00116 0.00161
Cl6 -0.00052 0.00045 -0.00187
Cl7 0.00122 -0.00039 0.00003
Cl8 -0.00117 0.00021 -0.00287
K1 0.00055 0.00015 -0.00073
K2 0.00051 0.00007 -0.00083
Br1 -0.00384 0.00517 -0.00166
Br2 -0.00065 -0.00016 0.00068
Br3 -0.00087 0.00027 0.00084
Br4 -0.00095 -0.00135 -0.00002
Br5 -0.00073 -0.00006 0.00171
Br6 0.00024 0.00087 0.00004
Br7 -0.00049 -0.00019 -0.00047
Br8 -0.00047 0.00019 0.00035
Br9 0.00038 0.00077 -0.00002
Br10 0.00035 -0.00021 -0.00045
Br11 -0.00016 0.00128 0.00083
Br12 -0.00051 -0.00138 0.00008
Br13 0.00035 -0.00095 -0.00157
Br14 0.00028 0.00076 -0.00116
Br15 0.00087 -0.00122 0.00167
Br16 0.00060 -0.00090 0.00098
Br17 0.00082 0.00111 0.00100
Br18 0.00073 0.00154 0.00166
Br19 0.00068 0.00140 0.00033
Br20 0.00060 -0.00198 0.00146
Br21 0.00042 0.00085 -0.00099
Br22 0.00093 -0.00061 -0.00148
Br23 -0.00091 0.00002 0.00056
Br24 -0.00110 0.00031 0.00040
Br25 -0.00085 -0.00011 -0.00090
Br26 -0.00077 0.00020 -0.00081
Br27 -0.00075 -0.00013 -0.00143
Br28 -0.00264 0.00951 -0.00252
Br29 -0.00038 0.00009 0.00077
Br30 0.00008 0.00020 0.00025
Br31 -0.00015 0.00175 0.00049
Br32 0.00017 -0.00122 0.00072
Br33 0.00021 -0.00020 0.00028
Br34 0.00021 -0.00008 -0.00004
Br35 -0.00167 0.00170 0.00494
Br36 -0.00029 0.00128 -0.00018
Te1 -0.00121 -0.00063 -0.00085
Te2 -0.00113 -0.00198 -0.00024
Te3 0.00114 -0.00045 0.00052
Te4 0.00075 0.00138 -0.00278
Te5 0.00024 0.00074 -0.00114
Te6 0.00030 -0.00246 -0.00014
Er1 0.00011 0.00048 -0.00061
Er2 -0.00045 -0.00123 0.00229
Er3 0.00183 -0.00244 -0.00027
Er4 -0.00997 0.01858 -0.00762
Er5 0.00091 0.00630 -0.00612
Er6 -0.00117 -0.00080 -0.00042

Cl4 moved by -0.00303 -0.01469 0.00000
Cl1 -0.00094 0.00008 0.00095
Cl2 -0.00416 0.00136 -0.00088
Cl3 -0.00059 0.00219 0.00091
Cl4 -0.01468 0.03145 -0.01309
Cl5 0.00108 0.00089 0.00173
Cl6 -0.00074 0.00014 -0.00187
Cl7 0.00130 -0.00081 -0.00002
Cl8 0.00365 0.00099 0.00290
K1 0.00050 0.00066 -0.00110
K2 0.00053 -0.00088 -0.00100
Br1 0.00178 -0.00198 0.00150
Br2 -0.00086 -0.00028 0.00061
Br3 -0.00065 0.00017 0.00045
Br4 -0.00106 -0.00181 -0.00010
Br5 -0.00051 -0.00008 -0.00068
Br6 -0.00027 0.00097 -0.00050
Br7 0.00046 -0.00166 0.00001
Br8 -0.00073 -0.00005 0.00066
Br9 0.00058 0.00039 -0.00072
Br10 0.00059 -0.00098 -0.00021
Br11 -0.00045 0.00123 -0.00027
Br12 -0.00009 -0.00114 0.00049
Br13 0.00035 -0.00049 -0.00121
Br14 0.00043 0.00068 -0.00162
Br15 0.00080 -0.00118 0.00167
Br16 0.00028 -0.00054 0.00092
Br17 0.00005 0.00033 0.00090
Br18 0.00094 0.00086 0.00169
Br19 0.00070 0.00116 0.00086
Br20 0.00078 -0.00057 -0.00025
Br21 0.00082 0.00052 -0.00183
Br22 0.00031 -0.00076 -0.00134
Br23 -0.00070 0.00050 0.00042
Br24 -0.00050 -0.00083 0.00058
Br25 -0.00117 -0.00071 -0.00077
Br26 -0.00126 0.00062 -0.00087
Br27 -0.00051 -0.00024 -0.00116
Br28 0.00146 -0.00941 0.00000
Br29 0.00019 -0.00014 0.00017
Br30 -0.00027 -0.00015 0.00069
Br31 0.00027 0.00127 0.00052
Br32 -0.00005 -0.00180 0.00030
Br33 0.00013 0.00011 -0.00015
Br34 0.00012 0.00017 0.00017
Br35 0.00108 -0.00368 -0.00485
Br36 -0.00026 0.00075 0.00016
Te1 -0.00129 0.00025 0.00032
Te2 -0.00136 0.00234 -0.00030
Te3 0.00111 -0.00055 -0.00074
Te4 0.00150 -0.00042 0.00253
Te5 0.00074 -0.00042 -0.00073
Te6 0.00068 0.00215 -0.00176
Er1 -0.00122 0.00066 0.00424
Er2 -0.00066 0.00012 0.00136
Er3 0.00186 -0.00158 -0.00052
Er4 0.01397 -0.01446 0.00687
Er5 -0.00298 -0.00591 0.00463
Er6 -0.00110 0.00047 -0.00068

Cl4 moved by 0.00278 0.00001 0.01474
Cl1 -0.00085 0.00033 0.00116
Cl2 -0.00013 0.00096 -0.00064
Cl3 0.00378 -0.00503 0.01083
Cl4 -0.00709 0.01888 -0.10026
Cl5 0.00113 0.00105 0.00201
Cl6 -0.00069 0.00028 -0.00151
Cl7 0.00140 -0.00049 0.00028
Cl8 0.00203 -0.00102 0.00086
K1 0.00054 0.00038 -0.00078
K2 0.00062 -0.00037 -0.00150
Br1 0.00156 -0.00296 0.00041
Br2 -0.00122 -0.00048 0.00091
Br3 -0.00114 0.00062 0.00080
Br4 -0.00085 -0.00112 0.00002
Br5 -0.00031 0.00135 -0.00089
Br6 0.00047 0.00146 0.00010
Br7 0.00076 -0.00189 0.00008
Br8 -0.00097 -0.00009 0.00101
Br9 -0.00085 0.00286 0.00562
Br10 0.00053 -0.00081 -0.00007
Br11 -0.00029 0.00143 0.00020
Br12 -0.00021 -0.00122 0.00064
Br13 0.00059 -0.00067 -0.00207
Br14 0.00009 0.00078 -0.00080
Br15 0.00047 -0.00137 0.00377
Br16 0.00064 -0.00095 0.00114
Br17 0.00032 0.00059 0.00079
Br18 0.00095 0.00110 0.00105
Br19 0.00076 0.00106 0.00021
Br20 0.00115 -0.00039 0.00862
Br21 0.00041 0.00100 -0.00089
Br22 0.00022 -0.00085 -0.00148
Br23 -0.00080 0.00020 0.00073
Br24 -0.00097 -0.00020 0.00039
Br25 -0.00144 -0.00058 -0.00100
Br26 -0.00103 0.00046 -0.00061
Br27 -0.00040 -0.00004 -0.00067
Br28 -0.00147 -0.00072 -0.00371
Br29 -0.00061 0.00039 0.00069
Br30 -0.00005 -0.00006 0.00059
Br31 0.00012 0.00109 0.00041
Br32 0.00032 -0.00103 0.00078
Br33 0.00027 0.00057 0.00003
Br34 0.00029 -0.00021 0.00005
Br35 -0.00053 0.00275 0.00228
Br36 -0.00033 0.00089 0.00037
Te1 -0.00133 -0.00132 -0.00157
Te2 -0.00173 0.00332 0.00154
Te3 0.00138 0.00041 -0.00142
Te4 0.00149 -0.00309 -0.00054
Te5 0.00070 0.00064 -0.00589
Te6 0.00108 -0.00009 0.00039
Er1 -0.00078 -0.00225 0.00004
Er2 -0.00092 -0.00014 0.00108
Er3 0.00188 -0.00197 -0.00142
Er4 0.02755 -0.01554 0.02598
Er5 -0.02533 0.00227 0.05326
Er6 -0.00118 -0.00017 -0.00141

Cl4 moved by -0.00278 -0.00001 -0.01474
Cl1 -0.00113 0.00025 0.00069
Cl2 -0.00187 -0.00154 0.00246
Cl3 -0.00494 0.00430 -0.01417
Cl4 0.01034 -0.02054 0.10108
Cl5 0.00122 0.00099 0.00133
Cl6 -0.00057 0.00031 -0.00223
Cl7 0.00112 -0.00072 -0.00027
Cl8 0.00046 0.00224 -0.00089
K1 0.00051 0.00043 -0.00104
K2 0.00042 -0.00044 -0.00033
Br1 -0.00360 0.00618 -0.00052
Br2 -0.00030 0.00004 0.00038
Br3 -0.00037 -0.00018 0.00049
Br4 -0.00115 -0.00203 -0.00014
Br5 -0.00093 -0.00150 0.00194
Br6 -0.00050 0.00040 -0.00056
Br7 -0.00080 0.00005 -0.00055
Br8 -0.00023 0.00023 -0.00001
Br9 0.00181 -0.00166 -0.00626
Br10 0.00041 -0.00038 -0.00060
Br11 -0.00033 0.00108 0.00036
Br12 -0.00040 -0.00130 -0.00008
Br13 0.00011 -0.00077 -0.00069
Br14 0.00062 0.00065 -0.00198
Br15 0.00121 -0.00102 -0.00047
Br16 0.00023 -0.00048 0.00076
Br17 0.00056 0.00086 0.00111
Br18 0.00072 0.00131 0.00231
Br19 0.00062 0.00149 0.00096
Br20 0.00022 -0.00220 -0.00773
Br21 0.00083 0.00037 -0.00194
Br22 0.00103 -0.00052 -0.00134
Br23 -0.00080 0.00032 0.00025
Br24 -0.00063 -0.00031 0.00059
Br25 -0.00059 -0.00024 -0.00067
Br26 -0.00099 0.00035 -0.00107
Br27 -0.00086 -0.00034 -0.00192
Br28 0.00021 0.00119 0.00112
Br29 0.00043 -0.00044 0.00025
Br30 -0.00014 0.00011 0.00035
Br31 0.00000 0.00193 0.00061
Br32 -0.00020 -0.00199 0.00024
Br33 0.00007 -0.00067 0.00010
Br34 0.00004 0.00029 0.00008
Br35 -0.00003 -0.00477 -0.00231
Br36 -0.00022 0.00114 -0.00039
Te1 -0.00115 0.00093 0.00106
Te2 -0.00077 -0.00296 -0.00211
Te3 0.00087 -0.00139 0.00121
Te4 0.00076 0.00414 0.00027
Te5 0.00027 -0.00033 0.00408
Te6 -0.00009 -0.00025 -0.00226
Er1 -0.00034 0.00335 0.00364
Er2 -0.00018 -0.00096 0.00257
Er3 0.00181 -0.00203 0.00063
Er4 -0.02281 0.01881 -0.02669
Er5 0.02116 -0.00162 -0.05203
Er6 -0.00110 -0.00015 0.00031

Cl7 moved by 0.01500 0.00000 0.00002
Cl1 -0.00387 0.00674 0.00142
Cl2 -0.00093 -0.00037 0.00103
Cl3 -0.00062 -0.00035 -0.00168
Cl4 0.00119 -0.00106 0.00181
Cl5 0.01346 0.00599 0.00013
Cl6 0.01188 0.00181 -0.00366
Cl7 -0.07627 0.00218 -0.03026
Cl8 0.00131 0.00049 0.00015
K1 0.00050 0.00011 -0.00133
K2 0.00057 -0.00029 -0.00071
Br1 -0.00092 0.00133 -0.00003
Br2 -0.00108 -0.00046 0.00086
Br3 0.00066 -0.00063 -0.00105
Br4 -0.00085 -0.00120 -0.00009
Br5 -0.00062 -0.00010 0.00060
Br6 0.00010 0.00101 -0.00017
Br7 0.00027 -0.00105 0.00004
Br8 -0.00228 0.00013 0.00439
Br9 0.00044 0.00054 -0.00025
Br10 -0.00009 -0.00194 0.00125
Br11 0.00178 0.00204 0.00325
Br12 -0.00028 -0.00133 0.00065
Br13 0.00022 -0.00075 -0.00108
Br14 0.00038 0.00084 -0.00149
Br15 0.00088 -0.00120 0.00138
Br16 0.00048 -0.00081 0.00088
Br17 0.00052 0.00083 0.00108
Br18 0.00080 0.00120 0.00212
Br19 0.00064 0.00156 0.00119
Br20 0.00092 -0.00097 0.00029
Br21 0.00057 0.00074 -0.00145
Br22 0.00047 -0.00085 -0.00107
Br23 -0.00096 -0.00025 0.00036
Br24 -0.00079 -0.00021 0.00059
Br25 -0.00081 -0.00031 -0.00070
Br26 -0.00092 -0.00173 -0.00100
Br27 0.00478 -0.00191 -0.00155
Br28 -0.00039 0.00012 -0.00091
Br29 -0.00005 -0.00002 0.00051
Br30 -0.00040 -0.00022 0.00062
Br31 0.00025 0.00112 0.00078
Br32 0.00005 -0.00145 0.00049
Br33 0.00021 0.00010 -0.00011
Br34 0.00023 -0.00004 0.00024
Br35 -0.00031 -0.00106 0.00011
Br36 0.00157 -0.00511 0.00169
Te1 -0.00137 -0.00073 0.00002
Te2 -0.00128 0.00074 -0.00100
Te3 0.00188 -0.00015 -0.00133
Te4 0.00020 0.00119 -0.00109
Te5 0.00004 0.00112 -0.00007
Te6 0.00031 -0.00039 -0.00215
Er1 -0.00064 0.00064 0.00165
Er2 -0.00030 0.00063 -0.00016
Er3 0.03740 0.00900 0.02358
Er4 0.00177 0.00202 -0.00081
Er5 -0.00116 0.00038 -0.00093
Er6 0.01044 -0.01763 0.00295

Cl7 moved by -0.01500 0.00000 -0.00002
Cl1 0.00196 -0.00613 0.00046
Cl2 -0.00104 -0.00021 0.00083
Cl3 -0.00064 -0.00025 -0.00206
Cl4 0.00117 -0.00098 0.00153
Cl5 -0.01125 -0.00405 0.00320
Cl6 -0.01311 -0.00135 0.00000
Cl7 0.08119 -0.00135 0.03208
Cl8 0.00120 0.00072 -0.00014
K1 0.00055 0.00070 -0.00050
K2 0.00047 -0.00052 -0.00111
Br1 -0.00108 0.00182 -0.00010
Br2 -0.00044 0.00002 0.00042
Br3 -0.00216 0.00108 0.00237
Br4 -0.00115 -0.00196 -0.00003
Br5 -0.00059 -0.00004 0.00041
Br6 -0.00013 0.00084 -0.00029
Br7 -0.00030 -0.00080 -0.00050
Br8 0.00114 0.00004 -0.00337
Br9 0.00050 0.00065 -0.00042
Br10 0.00101 0.00081 -0.00194
Br11 -0.00236 0.00051 -0.00264
Br12 -0.00033 -0.00119 -0.00009
Br13 0.00049 -0.00069 -0.00170
Br14 0.00033 0.00059 -0.00128
Br15 0.00079 -0.00119 0.00197
Br16 0.00040 -0.00064 0.00102
Br17 0.00036 0.00061 0.00082
Br18 0.00087 0.00120 0.00122
Br19 0.00074 0.00099 -0.00002
Br20 0.00046 -0.00158 0.00090
Br21 0.00067 0.00063 -0.00137
Br22 0.00077 -0.00051 -0.00175
Br23 -0.00064 0.00077 0.00062
Br24 -0.00081 -0.00031 0.00039
Br25 -0.00122 -0.00052 -0.00098
Br26 -0.00107 0.00251 -0.00067
Br27 -0.00601 0.00163 -0.00109
Br28 -0.00086 0.00025 -0.00168
Br29 -0.00014 -0.00002 0.00043
Br30 0.00021 0.00027 0.00032
Br31 -0.00014 0.00190 0.00023
Br32 0.00007 -0.00157 0.00053
Br33 0.00013 -0.00018 0.00024
Br34 0.00010 0.00013 -0.00011
Br35 -0.00024 -0.00098 -0.00012
Br36 -0.00211 0.00715 -0.00170
Te1 -0.00111 0.00036 -0.00055
Te2 -0.00121 -0.00036 0.00047
Te3 0.00038 -0.00085 0.00113
Te4 0.00203 -0.00017 0.00088
Te5 0.00092 -0.00080 -0.00184
Te6 0.00068 0.00007 0.00029
Er1 -0.00048 0.00047 0.00199
Er2 -0.00081 -0.00176 0.00380
Er3 -0.03652 -0.01413 -0.02626
Er4 0.00191 0.00199 0.00003
Er5 -0.00111 -0.00006 -0.00017
Er6 -0.01243 0.01642 -0.00408

Cl7 moved by 0.00303 0.01469 0.00000
Cl1 0.00481 0.01262 0.00645
Cl2 -0.00087 0.00007 0.00102
Cl3 -0.00079 -0.00010 -0.00168
Cl4 0.00099 -0.00078 0.00185
Cl5 0.00070 0.00106 0.00356
Cl6 -0.00115 -0.00163 -0.00290
Cl7 -0.01331 -0.10506 -0.02426
Cl8 0.00138 0.00076 0.00014
K1 0.00050 0.00065 -0.00112
K2 0.00042 -0.00102 -0.00135
Br1 -0.00119 0.00227 -0.00016
Br2 -0.00082 -0.00040 0.00065
Br3 -0.00205 0.00079 0.00065
Br4 -0.00080 -0.00097 -0.00003
Br5 -0.00122 0.00031 0.00109
Br6 0.00022 0.00145 -0.00004
Br7 -0.00061 -0.00055 -0.00070
Br8 -0.00133 -0.00172 0.00140
Br9 0.00059 0.00099 -0.00023
Br10 0.00024 0.00317 -0.00492
Br11 0.00236 0.00164 0.00407
Br12 -0.00040 -0.00136 0.00005
Br13 0.00051 -0.00063 -0.00182
Br14 0.00011 0.00086 -0.00061
Br15 0.00077 -0.00107 0.00118
Br16 -0.00054 0.00035 0.00078
Br17 0.00025 0.00051 0.00094
Br18 0.00072 0.00130 0.00183
Br19 0.00079 0.00080 0.00051
Br20 0.00084 -0.00073 0.00079
Br21 0.00034 0.00079 -0.00128
Br22 0.00097 -0.00034 -0.00192
Br23 -0.00079 0.00179 0.00062
Br24 -0.00070 -0.00053 0.00050
Br25 -0.00128 -0.00069 -0.00082
Br26 -0.00596 0.00977 -0.00114
Br27 0.00185 -0.00200 -0.00274
Br28 -0.00015 0.00013 -0.00038
Br29 -0.00038 0.00019 0.00075
Br30 0.00039 0.00038 0.00003
Br31 -0.00013 0.00223 0.00020
Br32 0.00017 -0.00129 0.00059
Br33 -0.00011 -0.00063 0.00025
Br34 0.00028 -0.00055 0.00004
Br35 -0.00025 -0.00068 0.00014
Br36 -0.00117 0.00701 -0.00239
Te1 -0.00107 -0.00164 -0.00162
Te2 -0.00133 -0.00132 0.00083
Te3 0.00131 0.00118 0.00131
Te4 0.00203 0.00161 -0.00223
Te5 0.00450 -0.00281 0.00019
Te6 0.00086 0.00064 -0.00104
Er1 -0.00054 -0.00023 0.00150
Er2 -0.00073 -0.00265 0.00495
Er3 0.03166 0.02110 0.01651
Er4 0.00180 0.00117 -0.00126
Er5 -0.00107 -0.00059 -0.00087
Er6 -0.02165 0.05435 0.00215

Cl7 moved by -0.00303 -0.01469 0.00000
Cl1 -0.00694 -0.01243 -0.00477
Cl2 -0.00110 -0.00066 0.00084
Cl3 -0.00047 -0.00049 -0.00205
Cl4 0.00137 -0.00126 0.00149
Cl5 0.00171 0.00104 -0.00020
Cl6 -0.00008 0.00226 -0.00085
Cl7 0.01486 0.10642 0.02476
Cl8 0.00114 0.00045 -0.00013
K1 0.00054 0.00016 -0.00072
K2 0.00062 0.00021 -0.00048
Br1 -0.00082 0.00089 0.00003
Br2 -0.00071 -0.00005 0.00065
Br3 0.00055 -0.00036 0.00061
Br4 -0.00120 -0.00216 -0.00010
Br5 0.00001 -0.00046 -0.00007
Br6 -0.00024 0.00041 -0.00041
Br7 0.00058 -0.00130 0.00024
Br8 0.00012 0.00187 -0.00029
Br9 0.00036 0.00020 -0.00043
Br10 0.00071 -0.00439 0.00431
Br11 -0.00291 0.00087 -0.00341
Br12 -0.00021 -0.00116 0.00052
Br13 0.00020 -0.00081 -0.00095
Br14 0.00060 0.00057 -0.00218
Br15 0.00090 -0.00133 0.00216
Br16 0.00140 -0.00177 0.00112
Br17 0.00063 0.00094 0.00096
Br18 0.00094 0.00110 0.00152
Br19 0.00060 0.00175 0.00067
Br20 0.00055 -0.00182 0.00041
Br21 0.00089 0.00058 -0.00154
Br22 0.00027 -0.00102 -0.00090
Br23 -0.00081 -0.00124 0.00037
Br24 -0.00091 0.00001 0.00049
Br25 -0.00075 -0.00013 -0.00085
Br26 0.00379 -0.00863 -0.00055
Br27 -0.00305 0.00160 0.00013
Br28 -0.00110 0.00023 -0.00219
Br29 0.00019 -0.00023 0.00019
Br30 -0.00058 -0.00032 0.00092
Br31 0.00025 0.00079 0.00081
Br32 -0.00005 -0.00172 0.00042
Br33 0.00044 0.00053 -0.00012
Br34 0.00006 0.00063 0.00008
Br35 -0.00031 -0.00135 -0.00015
Br36 0.00061 -0.00502 0.00239
Te1 -0.00142 0.00123 0.00111
Te2 -0.00117 0.00168 -0.00136
Te3 0.00096 -0.00214 -0.00155
Te4 0.00022 -0.00056 0.00199
Te5 -0.00345 0.00311 -0.00205
Te6 0.00013 -0.00096 -0.00085
Er1 -0.00058 0.00133 0.00214
Er2 -0.00037 0.00152 -0.00132
Er3 -0.02887 -0.02497 -0.01786
Er4 0.00188 0.00283 0.00045
Er5 -0.00121 0.00091 -0.00024
Er6 0.02126 -0.05733 -0.00321

Cl7 moved by 0.00278 0.00001 0.01474
Cl1 -0.00115 0.00653 -0.00082
Cl2 -0.00083 -0.00026 0.00115
Cl3 -0.00069 -0.00030 -0.00145
Cl4 0.00109 -0.00098 0.00199
Cl5 0.00678 0.00552 0.00162
Cl6 0.00315 -0.00023 -0.00454
Cl7 -0.04301 -0.01847 -0.04298
Cl8 0.00141 0.00048 0.00032
K1 0.00053 -0.00008 -0.00176
K2 0.00056 -0.00049 -0.00067
Br1 -0.00094 0.00138 -0.00004
Br2 -0.00127 -0.00069 0.00097
Br3 -0.00317 0.00115 0.00224
Br4 -0.00073 -0.00099 -0.00018
Br5 -0.00130 0.00026 0.00111
Br6 0.00021 0.00118 -0.00010
Br7 0.00029 -0.00117 -0.00008
Br8 0.00088 0.00118 0.00991
Br9 0.00045 0.00066 -0.00013
Br10 0.00155 -0.00710 0.00303
Br11 0.00260 0.00265 0.00341
Br12 -0.00031 -0.00138 0.00063
Br13 0.00022 -0.00074 -0.00114
Br14 0.00036 0.00081 -0.00133
Br15 0.00087 -0.00119 0.00099
Br16 0.00034 -0.00062 0.00079
Br17 0.00048 0.00082 0.00118
Br18 0.00072 0.00125 0.00254
Br19 0.00074 0.00155 0.00163
Br20 0.00099 -0.00069 -0.00001
Br21 0.00048 0.00078 -0.00138
Br22 0.00047 -0.00097 -0.00112
Br23 -0.00092 0.00007 0.00035
Br24 -0.00074 -0.00029 0.00069
Br25 -0.00078 -0.00035 -0.00058
Br26 -0.00141 -0.00019 -0.00157
Br27 0.00040 -0.00263 -0.00126
Br28 -0.00026 0.00013 -0.00043
Br29 -0.00012 0.00003 0.00063
Br30 -0.00039 -0.00028 0.00035
Br31 0.00027 0.00102 0.00071
Br32 0.00010 -0.00135 0.00052
Br33 0.00016 -0.00009 -0.00013
Br34 0.00023 -0.00015 0.00009
Br35 -0.00033 -0.00095 0.00025
Br36 0.00029 -0.00043 0.00037
Te1 -0.00145 -0.00128 -0.00029
Te2 -0.00120 0.00074 -0.00076
Te3 0.00276 0.00105 -0.00190
Te4 0.00203 0.00074 -0.00096
Te5 0.00082 0.00054 0.00083
Te6 0.00035 -0.00025 -0.00323
Er1 -0.00065 0.00039 0.00138
Er2 -0.00131 0.00188 0.00159
Er3 0.02942 0.00840 0.02335
Er4 0.00181 0.00171 -0.00166
Er5 -0.00116 0.00021 -0.00134
Er6 0.00031 0.00143 0.00719

Cl7 moved by -0.00278 -0.00001 -0.01474
Cl1 -0.00080 -0.00594 0.00273
Cl2 -0.00114 -0.00032 0.00071
Cl3 -0.00057 -0.00030 -0.00229
Cl4 0.00126 -0.00106 0.00135
Cl5 -0.00448 -0.00351 0.00170
Cl6 -0.00438 0.00080 0.00079
Cl7 0.04730 0.01753 0.04340
Cl8 0.00111 0.00073 -0.00031
K1 0.00051 0.00089 -0.00007
K2 0.00049 -0.00032 -0.00116
Br1 -0.00106 0.00177 -0.00009
Br2 -0.00024 0.00025 0.00032
Br3 0.00159 -0.00068 -0.00090
Br4 -0.00127 -0.00215 0.00006
Br5 0.00007 -0.00040 -0.00009
Br6 -0.00023 0.00067 -0.00036
Br7 -0.00032 -0.00068 -0.00038
Br8 -0.00217 -0.00109 -0.00917
Br9 0.00049 0.00054 -0.00053
Br10 -0.00060 0.00577 -0.00364
Br11 -0.00313 -0.00008 -0.00279
Br12 -0.00029 -0.00114 -0.00006
Br13 0.00049 -0.00070 -0.00164
Br14 0.00034 0.00063 -0.00144
Br15 0.00080 -0.00121 0.00236
Br16 0.00053 -0.00082 0.00111
Br17 0.00039 0.00062 0.00072
Br18 0.00094 0.00115 0.00081
Br19 0.00065 0.00100 -0.00045
Br20 0.00040 -0.00185 0.00119
Br21 0.00075 0.00059 -0.00144
Br22 0.00077 -0.00041 -0.00170
Br23 -0.00068 0.00045 0.00063
Br24 -0.00086 -0.00023 0.00030
Br25 -0.00125 -0.00048 -0.00109
Br26 -0.00061 0.00097 -0.00010
Br27 -0.00167 0.00227 -0.00133
Br28 -0.00099 0.00024 -0.00215
Br29 -0.00007 -0.00008 0.00031
Br30 0.00020 0.00033 0.00058
Br31 -0.00016 0.00199 0.00030
Br32 0.00003 -0.00167 0.00049
Br33 0.00018 0.00000 0.00025
Br34 0.00010 0.00023 0.00004
Br35 -0.00023 -0.00109 -0.00026
Br36 -0.00086 0.00255 -0.00041
Te1 -0.00104 0.00089 -0.00025
Te2 -0.00129 -0.00036 0.00024
Te3 -0.00051 -0.00205 0.00166
Te4 0.00024 0.00029 0.00075
Te5 0.00016 -0.00023 -0.00270
Te6 0.00064 -0.00007 0.00135
Er1 -0.00046 0.00071 0.00225
Er2 0.00018 -0.00298 0.00209
Er3 -0.02731 -0.01290 -0.02455
Er4 0.00187 0.00229 0.00085
Er5 -0.00111 0.00011 0.00024
Er6 -0.00270 -0.00146 -0.00826

K1 moved by 0.01500 0.00000 0.00002
Cl1 -0.00095 0.00024 0.00087
Cl2 -0.00098 -0.00025 0.00095
Cl3 -0.00065 -0.00033 -0.00178
Cl4 0.00117 -0.00099 0.00169
Cl5 0.00110 0.00102 0.00179
Cl6 -0.00057 0.00031 -0.00193
Cl7 0.00124 -0.00062 0.00002
Cl8 0.00131 0.00072 0.00003
K1 -0.01608 0.00195 -0.00321
K2 0.00052 -0.00042 -0.00089
Br1 -0.00102 0.00158 -0.00007
Br2 -0.00101 -0.00033 0.00070
Br3 -0.00076 0.00024 0.00064
Br4 0.00140 -0.00174 0.00237
Br5 -0.00062 -0.00005 0.00051
Br6 0.00047 0.00128 -0.00004
Br7 -0.00001 -0.00090 -0.00022
Br8 -0.00095 0.00073 0.00096
Br9 0.00045 0.00055 -0.00028
Br10 0.00049 -0.00061 -0.00036
Br11 -0.00033 0.00127 0.00023
Br12 -0.00087 -0.00075 -0.00050
Br13 0.00032 -0.00072 -0.00137
Br14 0.00058 0.00082 -0.00154
Br15 0.00083 -0.00119 0.00165
Br16 0.00041 -0.00069 0.00094
Br17 0.00064 -0.00154 -0.00357
Br18 0.00057 0.00129 0.00136
Br19 0.00726 0.00093 0.00038
Br20 0.00070 -0.00123 0.00053
Br21 0.00079 0.00067 -0.00124
Br22 0.00053 -0.00072 -0.00148
Br23 -0.00080 0.00026 0.00049
Br24 0.00057 0.00281 0.00301
Br25 -0.00148 -0.00235 0.00084
Br26 -0.00104 0.00042 -0.00085
Br27 -0.00062 -0.00024 -0.00139
Br28 -0.00066 0.00031 -0.00135
Br29 -0.00033 0.00024 0.00039
Br30 -0.00012 0.00001 0.00044
Br31 0.00003 0.00149 0.00048
Br32 0.00098 -0.00175 0.00065
Br33 0.00018 0.00005 0.00004
Br34 -0.00001 0.00028 -0.00001
Br35 -0.00031 -0.00106 0.00001
Br36 -0.00025 0.00100 -0.00007
Te1 -0.00406 -0.00233 -0.00102
Te2 -0.00104 0.00023 -0.00025
Te3 0.00253 -0.00065 0.00081
Te4 0.00114 0.00033 0.00003
Te5 0.00054 0.00014 -0.00086
Te6 0.00806 0.00000 -0.00032
Er1 -0.00005 0.00112 0.00188
Er2 -0.00062 -0.00055 0.00196
Er3 0.00175 -0.00214 -0.00040
Er4 0.00189 0.00181 -0.00049
Er5 -0.00117 0.00011 -0.00067
Er6 -0.00107 -0.00005 -0.00050

K1 moved by -0.01500 0.00000 -0.00002
Cl1 -0.00102 0.00035 0.00099
Cl2 -0.00099 -0.00034 0.00091
Cl3 -0.00061 -0.00027 -0.00196
Cl4 0.00119 -0.00105 0.00165
Cl5 0.00125 0.00103 0.00155
Cl6 -0.00069 0.00028 -0.00181
Cl7 0.00129 -0.00059 -0.00001
Cl8 0.00121 0.00049 -0.00002
K1 0.01738 -0.00112 0.00158
K2 0.00052 -0.00039 -0.00094
Br1 -0.00098 0.00156 -0.00006
Br2 -0.00051 -0.00012 0.00059
Br3 -0.00076 0.00020 0.00065
Br4 -0.00339 -0.00146 -0.00243
Br5 -0.00059 -0.00009 0.00051
Br6 -0.00049 0.00057 -0.00042
Br7 -0.00002 -0.00095 -0.00024
Br8 -0.00027 -0.00063 -0.00001
Br9 0.00049 0.00065 -0.00039
Br10 0.00045 -0.00058 -0.00030
Br11 -0.00028 0.00125 0.00034
Br12 0.00028 -0.00176 0.00107
Br13 0.00039 -0.00071 -0.00141
Br14 0.00013 0.00061 -0.00124
Br15 0.00084 -0.00120 0.00170
Br16 0.00047 -0.00075 0.00096
Br17 0.00024 0.00297 0.00538
Br18 0.00109 0.00112 0.00200
Br19 -0.00605 0.00173 0.00090
Br20 0.00068 -0.00132 0.00066
Br21 0.00045 0.00070 -0.00158
Br22 0.00070 -0.00065 -0.00133
Br23 -0.00080 0.00026 0.00050
Br24 -0.00226 -0.00340 -0.00213
Br25 -0.00056 0.00153 -0.00253
Br26 -0.00099 0.00039 -0.00082
Br27 -0.00064 -0.00013 -0.00120
Br28 -0.00060 0.00006 -0.00124
Br29 0.00014 -0.00028 0.00055
Br30 -0.00007 0.00003 0.00051
Br31 0.00009 0.00152 0.00053
Br32 -0.00087 -0.00129 0.00037
Br33 0.00016 -0.00014 0.00009
Br34 0.00036 -0.00021 0.00013
Br35 -0.00024 -0.00098 -0.00003
Br36 -0.00030 0.00103 0.00006
Te1 0.00158 0.00195 0.00049
Te2 -0.00145 0.00016 -0.00028
Te3 -0.00031 -0.00028 -0.00101
Te4 0.00112 0.00067 -0.00025
Te5 0.00044 0.00018 -0.00103
Te6 -0.00709 -0.00031 -0.00167
Er1 -0.00107 -0.00001 0.00176
Er2 -0.00049 -0.00055 0.00168
Er3 0.00196 -0.00186 -0.00040
Er4 0.00179 0.00220 -0.00031
Er5 -0.00110 0.00021 -0.00043
Er6 -0.00121 -0.00027 -0.00060

K1 moved by 0.00303 0.01469 0.00000
Cl1 -0.00117 0.00122 0.00075
Cl2 -0.00110 -0.00075 0.00086
Cl3 -0.00038 -0.00082 -0.00169
Cl4 0.00138 -0.00132 0.00161
Cl5 0.00156 0.00158 0.00159
Cl6 -0.00022 0.00067 -0.00231
Cl7 0.00097 -0.00030 -0.00042
Cl8 0.00116 -0.00001 0.00012
K1 -0.00132 -0.01474 -0.00773
K2 0.00053 -0.00022 -0.00090
Br1 -0.00099 0.00149 -0.00008
Br2 -0.00109 -0.00021 0.00043
Br3 -0.00076 0.00020 0.00068
Br4 -0.00274 -0.00159 -0.00166
Br5 -0.00057 -0.00021 0.00053
Br6 -0.00011 -0.00003 -0.00030
Br7 -0.00001 -0.00082 -0.00023
Br8 0.00040 0.00500 0.00737
Br9 0.00022 -0.00064 -0.00074
Br10 0.00042 -0.00026 -0.00042
Br11 -0.00034 0.00126 0.00034
Br12 -0.00138 0.00013 -0.00209
Br13 0.00048 -0.00069 -0.00152
Br14 0.00004 0.00064 -0.00060
Br15 0.00088 -0.00121 0.00159
Br16 0.00077 -0.00108 0.00100
Br17 0.00118 0.00305 0.00342
Br18 0.00108 0.00184 0.00192
Br19 0.00158 0.00298 0.00184
Br20 0.00066 -0.00149 0.00067
Br21 0.00146 -0.00002 -0.00113
Br22 0.00060 -0.00069 -0.00147
Br23 -0.00093 -0.00012 0.00043
Br24 0.00084 0.00445 0.00325
Br25 0.00011 0.00460 -0.00420
Br26 -0.00069 0.00009 -0.00086
Br27 -0.00087 -0.00038 -0.00216
Br28 -0.00058 -0.00002 -0.00104
Br29 0.00022 -0.00062 0.00069
Br30 0.00003 0.00011 0.00049
Br31 -0.00002 0.00150 0.00043
Br32 0.00112 -0.00290 0.00067
Br33 0.00014 -0.00017 0.00006
Br34 0.00024 -0.00038 -0.00042
Br35 -0.00028 -0.00187 -0.00066
Br36 -0.00039 0.00139 0.00004
Te1 -0.00258 0.00388 -0.00304
Te2 -0.00124 0.00027 0.00013
Te3 0.00375 0.00025 0.00371
Te4 0.00110 0.00085 -0.00035
Te5 0.00001 0.00134 -0.00081
Te6 -0.00248 -0.00796 -0.00366
Er1 -0.00018 0.00385 0.00305
Er2 -0.00061 -0.00100 0.00180
Er3 0.00080 -0.00362 0.00215
Er4 0.00181 0.00298 -0.00070
Er5 -0.00126 0.00202 -0.00008
Er6 -0.00120 -0.00152 -0.00033

K1 moved by -0.00303 -0.01469 0.00000
Cl1 -0.00080 -0.00064 0.00111
Cl2 -0.00086 0.00017 0.00100
Cl3 -0.00088 0.00023 -0.00204
Cl4 0.00097 -0.00072 0.00174
Cl5 0.00080 0.00046 0.00176
Cl6 -0.00104 -0.00008 -0.00143
Cl7 0.00156 -0.00091 0.00043
Cl8 0.00137 0.00122 -0.00011
K1 0.00240 0.01542 0.00576
K2 0.00051 -0.00059 -0.00092
Br1 -0.00101 0.00165 -0.00005
Br2 -0.00042 -0.00023 0.00085
Br3 -0.00076 0.00024 0.00061
Br4 0.00077 -0.00160 0.00159
Br5 -0.00065 0.00007 0.00049
Br6 0.00008 0.00188 -0.00016
Br7 -0.00001 -0.00104 -0.00022
Br8 -0.00161 -0.00478 -0.00612
Br9 0.00073 0.00184 0.00008
Br10 0.00052 -0.00094 -0.00024
Br11 -0.00027 0.00126 0.00022
Br12 0.00081 -0.00252 0.00262
Br13 0.00023 -0.00074 -0.00125
Br14 0.00067 0.00079 -0.00219
Br15 0.00079 -0.00119 0.00176
Br16 0.00011 -0.00036 0.00090
Br17 -0.00031 -0.00157 -0.00149
Br18 0.00059 0.00056 0.00143
Br19 -0.00014 -0.00042 -0.00065
Br20 0.00072 -0.00106 0.00052
Br21 -0.00023 0.00139 -0.00170
Br22 0.00064 -0.00069 -0.00135
Br23 -0.00067 0.00064 0.00055
Br24 -0.00253 -0.00501 -0.00237
Br25 -0.00219 -0.00534 0.00239
Br26 -0.00134 0.00073 -0.00082
Br27 -0.00039 0.00002 -0.00043
Br28 -0.00068 0.00039 -0.00155
Br29 -0.00042 0.00057 0.00024
Br30 -0.00022 -0.00006 0.00045
Br31 0.00014 0.00151 0.00058
Br32 -0.00105 -0.00017 0.00036
Br33 0.00021 0.00009 0.00007
Br34 0.00009 0.00047 0.00055
Br35 -0.00028 -0.00016 0.00065
Br36 -0.00017 0.00064 -0.00006
Te1 0.00013 -0.00427 0.00255
Te2 -0.00125 0.00012 -0.00066
Te3 -0.00147 -0.00128 -0.00389
Te4 0.00115 0.00014 0.00012
Te5 0.00098 -0.00103 -0.00107
Te6 0.00345 0.00762 0.00180
Er1 -0.00094 -0.00276 0.00059
Er2 -0.00050 -0.00011 0.00185
Er3 0.00290 -0.00039 -0.00295
Er4 0.00187 0.00102 -0.00011
Er5 -0.00102 -0.00170 -0.00102
Er6 -0.00107 0.00120 -0.00077

K1 moved by 0.00278 0.00001 0.01474
Cl1 -0.00140 0.00040 0.00017
Cl2 -0.00084 -0.00008 0.00107
Cl3 -0.00071 -0.00019 -0.00149
Cl4 0.00104 -0.00080 0.00183
Cl5 0.00149 0.00100 0.00104
Cl6 -0.00034 0.00036 -0.00277
Cl7 0.00085 -0.00073 -0.00076
Cl8 0.00146 0.00110 0.00022
K1 -0.00493 -0.00575 -0.03603
K2 0.00054 -0.00041 -0.00063
Br1 -0.00095 0.00140 -0.00014
Br2 -0.00130 -0.00084 0.00119
Br3 -0.00062 0.00026 0.00059
Br4 0.00289 -0.00126 0.00321
Br5 -0.00057 0.00003 0.00041
Br6 0.00084 0.00192 0.00023
Br7 -0.00022 -0.00112 -0.00047
Br8 -0.00061 0.00724 0.01104
Br9 0.00054 0.00099 0.00016
Br10 0.00066 -0.00037 -0.00117
Br11 -0.00053 0.00139 -0.00027
Br12 -0.00028 -0.00201 0.00158
Br13 0.00054 -0.00060 -0.00204
Br14 0.00050 0.00088 -0.00136
Br15 0.00089 -0.00116 0.00124
Br16 0.00037 -0.00064 0.00084
Br17 -0.00223 0.00487 0.01053
Br18 0.00088 0.00170 0.00151
Br19 0.00125 0.00216 0.00422
Br20 0.00078 -0.00093 -0.00007
Br21 0.00032 0.00111 -0.00115
Br22 0.00038 -0.00075 -0.00180
Br23 -0.00084 0.00019 0.00040
Br24 0.00203 0.00306 0.00362
Br25 0.00070 -0.00428 0.00384
Br26 -0.00109 0.00043 -0.00095
Br27 0.00005 -0.00092 -0.00131
Br28 -0.00076 0.00109 -0.00179
Br29 -0.00014 0.00007 0.00133
Br30 -0.00001 0.00003 -0.00003
Br31 -0.00024 0.00144 0.00022
Br32 0.00050 -0.00120 0.00086
Br33 0.00037 0.00066 -0.00005
Br34 -0.00010 0.00030 0.00048
Br35 -0.00040 -0.00082 0.00058
Br36 -0.00018 0.00134 -0.00076
Te1 -0.00346 -0.00534 -0.00134
Te2 -0.00108 0.00073 0.00109
Te3 0.00352 0.00140 -0.00322
Te4 0.00105 -0.00078 0.00146
Te5 0.00058 0.00027 0.00016
Te6 0.00050 -0.00438 -0.00200
Er1 -0.00109 -0.00003 0.00028
Er2 -0.00050 -0.00081 0.00330
Er3 0.00019 -0.00145 0.00343
Er4 0.00181 0.00086 -0.00082
Er5 -0.00125 -0.00045 -0.00144
Er6 -0.00087 -0.00060 0.00172

K1 moved by -0.00278 -0.00001 -0.01474
Cl1 -0.00057 0.00019 0.00168
Cl2 -0.00113 -0.00050 0.00078
Cl3 -0.00056 -0.00041 -0.00225
Cl4 0.00132 -0.00124 0.00151
Cl5 0.00086 0.00104 0.00229
Cl6 -0.00092 0.00023 -0.00097
Cl7 0.00167 -0.00048 0.00077
Cl8 0.00105 0.00011 -0.00021
K1 0.00587 0.00629 0.03435
K2 0.00050 -0.00040 -0.00119
Br1 -0.00106 0.00175 0.00001
Br2 -0.00022 0.00039 0.00010
Br3 -0.00090 0.00018 0.00069
Br4 -0.00478 -0.00201 -0.00321
Br5 -0.00064 -0.00018 0.00060
Br6 -0.00086 -0.00006 -0.00069
Br7 0.00019 -0.00073 0.00001
Br8 -0.00059 -0.00668 -0.00949
Br9 0.00040 0.00020 -0.00082
Br10 0.00028 -0.00083 0.00050
Br11 -0.00008 0.00112 0.00083
Br12 -0.00032 -0.00051 -0.00101
Br13 0.00017 -0.00083 -0.00073
Br14 0.00020 0.00056 -0.00142
Br15 0.00078 -0.00124 0.00211
Br16 0.00051 -0.00080 0.00106
Br17 0.00334 -0.00358 -0.00907
Br18 0.00079 0.00070 0.00183
Br19 0.00017 0.00039 -0.00305
Br20 0.00061 -0.00162 0.00126
Br21 0.00092 0.00026 -0.00167
Br22 0.00086 -0.00062 -0.00102
Br23 -0.00076 0.00033 0.00059
Br24 -0.00378 -0.00369 -0.00277
Br25 -0.00284 0.00368 -0.00574
Br26 -0.00094 0.00038 -0.00073
Br27 -0.00130 0.00055 -0.00127
Br28 -0.00050 -0.00072 -0.00080
Br29 -0.00005 -0.00012 -0.00038
Br30 -0.00018 0.00002 0.00097
Br31 0.00036 0.00157 0.00079
Br32 -0.00037 -0.00182 0.00016
Br33 -0.00003 -0.00075 0.00017
Br34 0.00043 -0.00021 -0.00035
Br35 -0.00016 -0.00122 -0.00060
Br36 -0.00037 0.00069 0.00074
Te1 0.00096 0.00493 0.00080
Te2 -0.00142 -0.00034 -0.00162
Te3 -0.00125 -0.00240 0.00296
Te4 0.00120 0.00178 -0.00169
Te5 0.00041 0.00005 -0.00205
Te6 0.00046 0.00408 0.00013
Er1 -0.00003 0.00114 0.00336
Er2 -0.00062 -0.00030 0.00035
Er3 0.00350 -0.00254 -0.00422
Er4 0.00187 0.00315 0.00002
Er5 -0.00102 0.00077 0.00035
Er6 -0.00140 0.00028 -0.00281

Br1 moved by 0.01500 0.00000 0.00002
Cl1 -0.00088 0.00022 0.00106
Cl2 -0.00045 0.00038 -0.00087
Cl3 -0.00066 -0.00036 -0.00164
Cl4 0.00369 -0.00445 0.00386
Cl5 0.00110 0.00095 0.00184
Cl6 -0.00073 0.00013 -0.00162
Cl7 0.00134 -0.00081 0.00005
Cl8 0.00141 0.00043 0.00025
K1 0.00051 0.00042 -0.00085
K2 0.00292 0.00186 0.00251
Br1 -0.04257 0.04672 -0.00500
Br2 -0.00083 -0.00027 0.00066
Br3 -0.00058 0.00002 0.00052
Br4 -0.00096 -0.00144 -0.00005
Br5 -0.00066 -0.00072 0.00076
Br6 0.00008 0.00104 -0.00013
Br7 0.00395 -0.00470 0.00114
Br8 -0.00071 0.00000 0.00064
Br9 0.00043 0.00071 -0.00010
Br10 0.00088 -0.00096 0.00010
Br11 -0.00028 0.00121 0.00020
Br12 -0.00027 -0.00124 0.00031
Br13 0.00222 -0.00352 -0.00447
Br14 0.00032 0.00073 -0.00128
Br15 0.00085 -0.00118 0.00165
Br16 0.00050 -0.00076 0.00085
Br17 0.00009 0.00029 0.00078
Br18 0.00081 0.00131 0.00162
Br19 0.00071 0.00118 0.00047
Br20 0.00188 -0.00317 -0.00008
Br21 0.00054 0.00073 -0.00131
Br22 -0.00144 0.00325 -0.00257
Br23 -0.00080 0.00029 0.00047
Br24 -0.00086 -0.00030 0.00052
Br25 -0.00126 -0.00060 -0.00089
Br26 -0.00100 0.00039 -0.00088
Br27 -0.00056 -0.00035 -0.00125
Br28 -0.00087 -0.00027 -0.00126
Br29 -0.00022 0.00007 0.00053
Br30 -0.00064 0.00159 0.00080
Br31 0.00585 -0.00211 0.00181
Br32 0.00010 -0.00140 0.00055
Br33 -0.00002 -0.00049 0.00018
Br34 0.00020 -0.00005 0.00005
Br35 -0.00031 -0.00085 0.00043
Br36 -0.00025 0.00092 0.00038
Te1 -0.00127 -0.00052 -0.00049
Te2 0.02723 -0.03667 0.00403
Te3 0.00116 -0.00021 -0.00021
Te4 0.00085 0.00167 0.00013
Te5 0.00039 0.00020 -0.00077
Te6 0.00111 0.00038 -0.00072
Er1 -0.00036 0.00019 0.00128
Er2 -0.00312 -0.00196 0.00121
Er3 0.00192 -0.00163 -0.00076
Er4 0.00233 0.00268 -0.00125
Er5 -0.00156 0.00073 -0.00192
Er6 -0.00122 0.00028 -0.00129

Br1 moved by -0.01500 0.00000 -0.00002
Cl1 -0.00109 0.00036 0.00079
Cl2 -0.00152 -0.00096 0.00275
Cl3 -0.00060 -0.00024 -0.00210
Cl4 -0.00128 0.00231 -0.00045
Cl5 0.00125 0.00110 0.00150
Cl6 -0.00053 0.00046 -0.00211
Cl7 0.00118 -0.00040 -0.00004
Cl8 0.00111 0.00078 -0.00024
K1 0.00054 0.00039 -0.00097
K2 -0.00188 -0.00273 -0.00441
Br1 0.04054 -0.04459 0.00501
Br2 -0.00069 -0.00018 0.00063
Br3 -0.00094 0.00042 0.00077
Br4 -0.00105 -0.00170 -0.00008
Br5 -0.00055 0.00059 0.00025
Br6 -0.00011 0.00081 -0.00033
Br7 -0.00394 0.00285 -0.00159
Br8 -0.00050 0.00014 0.00038
Br9 0.00051 0.00049 -0.00056
Br10 0.00006 -0.00024 -0.00076
Br11 -0.00033 0.00130 0.00036
Br12 -0.00034 -0.00127 0.00026
Br13 -0.00152 0.00216 0.00172
Br14 0.00039 0.00071 -0.00150
Br15 0.00082 -0.00121 0.00170
Br16 0.00038 -0.00068 0.00105
Br17 0.00078 0.00116 0.00112
Br18 0.00086 0.00109 0.00173
Br19 0.00068 0.00137 0.00071
Br20 -0.00047 0.00057 0.00125
Br21 0.00070 0.00064 -0.00151
Br22 0.00272 -0.00458 -0.00023
Br23 -0.00080 0.00023 0.00051
Br24 -0.00075 -0.00021 0.00046
Br25 -0.00076 -0.00023 -0.00079
Br26 -0.00102 0.00042 -0.00079
Br27 -0.00070 -0.00002 -0.00134
Br28 -0.00038 0.00064 -0.00133
Br29 0.00003 -0.00012 0.00041
Br30 0.00044 -0.00155 0.00016
Br31 -0.00580 0.00535 -0.00090
Br32 0.00002 -0.00162 0.00046
Br33 0.00035 0.00039 -0.00005
Br34 0.00013 0.00014 0.00007
Br35 -0.00024 -0.00119 -0.00043
Br36 -0.00030 0.00112 -0.00040
Te1 -0.00122 0.00012 -0.00004
Te2 -0.02974 0.03797 -0.00465
Te3 0.00110 -0.00078 -0.00001
Te4 0.00142 -0.00066 -0.00037
Te5 0.00059 0.00012 -0.00110
Te6 -0.00012 -0.00070 -0.00116
Er1 -0.00076 0.00091 0.00236
Er2 0.00198 0.00080 0.00243
Er3 0.00177 -0.00237 -0.00003
Er4 0.00132 0.00132 0.00046
Er5 -0.00069 -0.00041 0.00081
Er6 -0.00106 -0.00060 0.00019

Br1 moved by 0.00303 0.01469 0.00000
Cl1 -0.00128 0.00066 0.00051
Cl2 0.00035 0.00135 -0.00255
Cl3 -0.00052 -0.00007 -0.00259
Cl4 -0.00205 0.00262 -0.00170
Cl5 0.00145 0.00130 0.00120
Cl6 -0.00031 0.00081 -0.00250
Cl7 0.00103 0.00010 -0.00014
Cl8 0.00092 0.00109 -0.00045
K1 0.00053 0.00033 -0.00108
K2 0.00110 0.00004 -0.00067
Br1 0.03653 -0.10857 0.01038
Br2 -0.00056 -0.00007 0.00059
Br3 -0.00126 0.00070 0.00084
Br4 -0.00112 -0.00193 -0.00009
Br5 -0.00077 0.00237 0.00002
Br6 -0.00022 0.00052 -0.00040
Br7 -0.01030 0.00801 -0.00401
Br8 -0.00032 0.00032 0.00016
Br9 0.00044 0.00010 -0.00096
Br10 -0.00044 0.00014 -0.00183
Br11 -0.00023 0.00155 0.00024
Br12 -0.00037 -0.00126 0.00029
Br13 -0.00220 -0.00152 0.00405
Br14 0.00052 0.00076 -0.00160
Br15 0.00064 -0.00129 0.00234
Br16 0.00026 -0.00066 0.00135
Br17 0.00101 0.00132 0.00123
Br18 0.00068 0.00141 0.00242
Br19 0.00062 0.00167 0.00113
Br20 -0.00077 0.00270 0.00189
Br21 0.00089 0.00053 -0.00154
Br22 0.00179 0.00433 -0.00128
Br23 -0.00089 0.00016 0.00053
Br24 -0.00075 0.00000 0.00057
Br25 -0.00038 0.00008 -0.00069
Br26 -0.00100 0.00067 -0.00046
Br27 -0.00081 0.00045 -0.00133
Br28 -0.00020 0.00146 -0.00143
Br29 0.00024 -0.00029 0.00047
Br30 -0.00028 0.00146 -0.00349
Br31 -0.00131 -0.00347 -0.00167
Br32 0.00002 -0.00181 0.00043
Br33 0.00080 0.00149 -0.00035
Br34 0.00004 0.00047 0.00011
Br35 -0.00028 -0.00167 -0.00067
Br36 -0.00025 0.00116 -0.00108
Te1 -0.00134 0.00074 0.00024
Te2 -0.02736 0.08555 -0.00596
Te3 0.00104 -0.00165 -0.00010
Te4 0.00115 -0.00350 0.00052
Te5 0.00094 0.00007 -0.00277
Te6 -0.00050 -0.00175 -0.00235
Er1 -0.00086 0.00170 0.00262
Er2 0.00447 0.00496 0.00603
Er3 0.00173 -0.00338 0.00059
Er4 0.00171 -0.00054 0.00096
Er5 -0.00075 -0.00008 0.00243
Er6 -0.00119 -0.00163 0.00160

Br1 moved by -0.00303 -0.01469 0.00000
Cl1 -0.00070 -0.00008 0.00134
Cl2 -0.00233 -0.00192 0.00444
Cl3 -0.00074 -0.00052 -0.00114
Cl4 0.00449 -0.00471 0.00512
Cl5 0.00091 0.00075 0.00214
Cl6 -0.00095 -0.00021 -0.00124
Cl7 0.00149 -0.00130 0.00014
Cl8 0.00160 0.00013 0.00047
K1 0.00052 0.00049 -0.00075
K2 -0.00014 -0.00096 -0.00127
Br1 -0.03618 0.10753 -0.01023
Br2 -0.00096 -0.00037 0.00070
Br3 -0.00026 -0.00026 0.00045
Br4 -0.00088 -0.00122 -0.00004
Br5 -0.00047 -0.00258 0.00101
Br6 0.00019 0.00133 -0.00006
Br7 0.01011 -0.00965 0.00348
Br8 -0.00089 -0.00018 0.00085
Br9 0.00050 0.00110 0.00030
Br10 0.00138 -0.00134 0.00116
Br11 -0.00038 0.00096 0.00032
Br12 -0.00024 -0.00125 0.00027
Br13 0.00288 0.00008 -0.00677
Br14 0.00019 0.00067 -0.00119
Br15 0.00102 -0.00111 0.00101
Br16 0.00062 -0.00078 0.00054
Br17 -0.00013 0.00013 0.00066
Br18 0.00098 0.00099 0.00093
Br19 0.00076 0.00088 0.00005
Br20 0.00220 -0.00530 -0.00075
Br21 0.00035 0.00084 -0.00128
Br22 -0.00054 -0.00543 -0.00152
Br23 -0.00071 0.00037 0.00045
Br24 -0.00085 -0.00052 0.00041
Br25 -0.00164 -0.00091 -0.00099
Br26 -0.00103 0.00015 -0.00122
Br27 -0.00045 -0.00082 -0.00126
Br28 -0.00105 -0.00109 -0.00115
Br29 -0.00043 0.00024 0.00047
Br30 0.00007 -0.00136 0.00436
Br31 0.00142 0.00640 0.00266
Br32 0.00010 -0.00121 0.00058
Br33 -0.00046 -0.00159 0.00048
Br34 0.00030 -0.00038 0.00002
Br35 -0.00027 -0.00036 0.00064
Br36 -0.00030 0.00086 0.00106
Te1 -0.00115 -0.00113 -0.00076
Te2 0.02267 -0.08120 0.00528
Te3 0.00121 0.00066 -0.00012
Te4 0.00111 0.00449 -0.00074
Te5 0.00005 0.00023 0.00090
Te6 0.00149 0.00143 0.00045
Er1 -0.00027 -0.00059 0.00104
Er2 -0.00552 -0.00596 -0.00236
Er3 0.00196 -0.00063 -0.00138
Er4 0.00197 0.00453 -0.00177
Er5 -0.00152 0.00037 -0.00353
Er6 -0.00109 0.00131 -0.00269

Br1 moved by 0.00278 0.00001 0.01474
Cl1 -0.00093 0.00015 0.00102
Cl2 -0.00351 -0.00274 0.00487
Cl3 -0.00079 -0.00034 -0.00202
Cl4 0.00289 -0.00352 0.00230
Cl5 0.00113 0.00096 0.00179
Cl6 -0.00070 0.00019 -0.00175
Cl7 0.00131 -0.00074 0.00003
Cl8 0.00126 0.00053 -0.00006
K1 0.00052 0.00039 -0.00098
K2 0.00326 0.00206 0.00244
Br1 -0.01351 0.02155 -0.02397
Br2 -0.00078 -0.00024 0.00066
Br3 -0.00072 0.00015 0.00066
Br4 -0.00098 -0.00152 -0.00005
Br5 -0.00069 -0.00008 0.00068
Br6 0.00006 0.00098 -0.00014
Br7 0.00190 -0.00328 0.00016
Br8 -0.00067 0.00003 0.00062
Br9 0.00051 0.00058 -0.00037
Br10 0.00061 -0.00095 -0.00029
Br11 -0.00039 0.00117 0.00029
Br12 -0.00030 -0.00127 0.00031
Br13 -0.00290 0.00497 -0.00202
Br14 0.00024 0.00070 -0.00124
Br15 0.00088 -0.00113 0.00143
Br16 0.00025 -0.00058 0.00090
Br17 0.00058 0.00088 0.00096
Br18 0.00080 0.00131 0.00166
Br19 0.00068 0.00129 0.00062
Br20 0.00067 -0.00147 0.00005
Br21 0.00058 0.00070 -0.00132
Br22 -0.00047 0.00213 -0.00302
Br23 -0.00073 0.00034 0.00038
Br24 -0.00081 -0.00022 0.00047
Br25 -0.00094 -0.00036 -0.00084
Br26 -0.00093 0.00044 -0.00089
Br27 -0.00057 -0.00030 -0.00125
Br28 -0.00068 0.00023 -0.00128
Br29 -0.00019 0.00001 0.00053
Br30 0.00032 -0.00480 0.00210
Br31 0.00145 -0.00184 0.00062
Br32 0.00012 -0.00147 0.00056
Br33 -0.00001 -0.00037 0.00017
Br34 0.00017 0.00003 0.00006
Br35 -0.00037 -0.00113 0.00024
Br36 -0.00030 0.00092 0.00011
Te1 -0.00117 -0.00034 -0.00075
Te2 0.00968 -0.01574 0.01414
Te3 0.00116 -0.00043 -0.00022
Te4 0.00152 0.00143 -0.00067
Te5 0.00065 -0.00030 -0.00001
Te6 0.00034 -0.00036 -0.00087
Er1 -0.00046 0.00044 0.00140
Er2 -0.00074 -0.00054 0.00280
Er3 0.00183 -0.00169 -0.00064
Er4 0.00285 0.00218 0.00009
Er5 -0.00187 0.00077 0.00045
Er6 -0.00111 0.00025 -0.00093

Br1 moved by -0.00278 -0.00001 -0.01474
Cl1 -0.00104 0.00043 0.00084
Cl2 0.00144 0.00208 -0.00288
Cl3 -0.00047 -0.00025 -0.00171
Cl4 -0.00051 0.00142 0.00104
Cl5 0.00122 0.00108 0.00156
Cl6 -0.00056 0.00040 -0.00198
Cl7 0.00121 -0.00047 -0.00002
Cl8 0.00126 0.00068 0.00007
K1 0.00053 0.00042 -0.00085
K2 -0.00233 -0.00303 -0.00437
Br1 0.01164 -0.01799 0.02366
Br2 -0.00074 -0.00021 0.00063
Br3 -0.00080 0.00029 0.00062
Br4 -0.00102 -0.00163 -0.00008
Br5 -0.00053 -0.00008 0.00034
Br6 -0.00009 0.00088 -0.00032
Br7 -0.00185 0.00138 -0.00059
Br8 -0.00054 0.00012 0.00040
Br9 0.00043 0.00062 -0.00029
Br10 0.00034 -0.00025 -0.00037
Br11 -0.00023 0.00134 0.00027
Br12 -0.00030 -0.00125 0.00026
Br13 0.00354 -0.00635 -0.00074
Br14 0.00047 0.00074 -0.00154
Br15 0.00079 -0.00127 0.00192
Br16 0.00063 -0.00086 0.00100
Br17 0.00029 0.00056 0.00094
Br18 0.00087 0.00109 0.00169
Br19 0.00070 0.00126 0.00055
Br20 0.00070 -0.00107 0.00113
Br21 0.00065 0.00068 -0.00149
Br22 0.00172 -0.00349 0.00019
Br23 -0.00087 0.00018 0.00061
Br24 -0.00079 -0.00029 0.00051
Br25 -0.00109 -0.00047 -0.00084
Br26 -0.00110 0.00038 -0.00079
Br27 -0.00068 -0.00007 -0.00134
Br28 -0.00059 0.00013 -0.00131
Br29 0.00000 -0.00006 0.00041
Br30 -0.00049 0.00500 -0.00123
Br31 -0.00140 0.00493 0.00041
Br32 0.00001 -0.00154 0.00045
Br33 0.00034 0.00028 -0.00004
Br34 0.00017 0.00005 0.00006
Br35 -0.00018 -0.00090 -0.00023
Br36 -0.00025 0.00111 -0.00012
Te1 -0.00132 -0.00006 0.00021
Te2 -0.01203 0.01580 -0.01448
Te3 0.00110 -0.00055 0.00000
Te4 0.00073 -0.00041 0.00044
Te5 0.00034 0.00061 -0.00186
Te6 0.00065 0.00005 -0.00100
Er1 -0.00065 0.00065 0.00223
Er2 -0.00043 -0.00061 0.00081
Er3 0.00186 -0.00231 -0.00016
Er4 0.00086 0.00184 -0.00089
Er5 -0.00042 -0.00044 -0.00154
Er6 -0.00117 -0.00057 -0.00019

Br2 moved by 0.01500 0.00000 0.00002
Cl1 -0.00123 0.00055 0.00067
Cl2 -0.00121 -0.00009 0.00069
Cl3 -0.00032 -0.00132 -0.00137
Cl4 0.00127 -0.00093 0.00119
Cl5 0.00172 0.00124 0.00118
Cl6 -0.00032 0.00041 -0.00237
Cl7 0.00094 -0.00059 -0.00046
Cl8 0.00267 0.00224 -0.00271
K1 0.00027 0.00012 -0.00142
K2 0.00052 -0.00041 -0.00077
Br1 -0.00107 0.00179 -0.00007
Br2 -0.11981 -0.04560 0.04456
Br3 -0.00059 0.00011 0.00055
Br4 -0.00082 -0.00103 -0.00006
Br5 -0.00034 -0.00020 -0.00011
Br6 0.00032 0.00130 -0.00004
Br7 -0.00013 -0.00076 -0.00031
Br8 0.00804 0.00095 -0.00106
Br9 0.00092 0.00160 -0.00034
Br10 0.00049 -0.00037 -0.00059
Br11 -0.00036 0.00124 0.00008
Br12 0.01217 0.00212 0.00348
Br13 0.00040 -0.00071 -0.00153
Br14 0.00030 0.00076 -0.00121
Br15 0.00076 -0.00212 0.00235
Br16 0.00044 -0.00080 0.00093
Br17 0.00048 0.00075 0.00108
Br18 0.00070 0.00125 0.00200
Br19 -0.00020 0.00310 0.00235
Br20 0.00071 -0.00133 0.00064
Br21 0.00042 0.00086 -0.00125
Br22 0.00071 -0.00063 -0.00148
Br23 -0.00072 0.00034 0.00077
Br24 -0.00091 -0.00031 0.00076
Br25 -0.00075 -0.00098 -0.00139
Br26 -0.00062 0.00004 -0.00102
Br27 -0.00126 -0.00112 -0.00210
Br28 -0.00096 -0.00038 -0.00157
Br29 -0.00032 0.00020 0.00060
Br30 0.00000 0.00011 0.00037
Br31 0.00003 0.00163 0.00048
Br32 0.00019 -0.00110 0.00058
Br33 0.00015 -0.00012 0.00003
Br34 0.00816 -0.00457 -0.00452
Br35 -0.00014 -0.00045 0.00007
Br36 -0.00030 0.00127 -0.00021
Te1 -0.00134 -0.00138 -0.00068
Te2 -0.00126 -0.00031 0.00005
Te3 0.08989 0.04498 -0.04188
Te4 0.00096 0.00093 0.00057
Te5 0.00035 0.00115 -0.00195
Te6 0.00155 0.00030 -0.00220
Er1 -0.00085 -0.00085 0.00111
Er2 -0.00054 -0.00094 0.00216
Er3 0.00078 -0.00193 0.00276
Er4 0.00261 0.00201 0.00209
Er5 -0.00138 -0.00136 0.00023
Er6 -0.00116 -0.00067 0.00029

Br2 moved by -0.01500 0.00000 -0.00002
Cl1 -0.00074 0.00003 0.00119
Cl2 -0.00076 -0.00050 0.00117
Cl3 -0.00092 0.00073 -0.00235
Cl4 0.00109 -0.00111 0.00216
Cl5 0.00064 0.00080 0.00217
Cl6 -0.00094 0.00019 -0.00136
Cl7 0.00158 -0.00061 0.00047
Cl8 -0.00015 -0.00099 0.00266
K1 0.00077 0.00070 -0.00041
K2 0.00052 -0.00041 -0.00105
Br1 -0.00093 0.00135 -0.00006
Br2 0.12389 0.04838 -0.04616
Br3 -0.00093 0.00034 0.00073
Br4 -0.00119 -0.00212 -0.00006
Br5 -0.00088 0.00006 0.00112
Br6 -0.00034 0.00055 -0.00041
Br7 0.00010 -0.00109 -0.00015
Br8 -0.00932 -0.00091 0.00215
Br9 0.00003 -0.00039 -0.00033
Br10 0.00045 -0.00082 -0.00007
Br11 -0.00025 0.00128 0.00048
Br12 -0.01301 -0.00479 -0.00304
Br13 0.00030 -0.00072 -0.00124
Br14 0.00041 0.00067 -0.00157
Br15 0.00091 -0.00029 0.00099
Br16 0.00043 -0.00064 0.00097
Br17 0.00039 0.00069 0.00082
Br18 0.00096 0.00116 0.00134
Br19 0.00160 -0.00054 -0.00116
Br20 0.00067 -0.00122 0.00055
Br21 0.00082 0.00051 -0.00157
Br22 0.00052 -0.00074 -0.00134
Br23 -0.00088 0.00018 0.00021
Br24 -0.00069 -0.00020 0.00022
Br25 -0.00131 0.00016 -0.00029
Br26 -0.00140 0.00078 -0.00065
Br27 0.00000 0.00076 -0.00052
Br28 -0.00030 0.00075 -0.00100
Br29 0.00013 -0.00025 0.00034
Br30 -0.00019 -0.00006 0.00058
Br31 0.00009 0.00138 0.00053
Br32 -0.00007 -0.00191 0.00044
Br33 0.00019 0.00004 0.00010
Br34 -0.00801 0.00471 0.00481
Br35 -0.00041 -0.00159 -0.00009
Br36 -0.00026 0.00075 0.00020
Te1 -0.00115 0.00099 0.00016
Te2 -0.00123 0.00070 -0.00058
Te3 -0.09275 -0.04904 0.04457
Te4 0.00130 0.00007 -0.00080
Te5 0.00063 -0.00084 0.00006
Te6 -0.00054 -0.00062 0.00031
Er1 -0.00028 0.00195 0.00253
Er2 -0.00057 -0.00017 0.00148
Er3 0.00293 -0.00209 -0.00358
Er4 0.00112 0.00199 -0.00293
Er5 -0.00095 0.00167 -0.00134
Er6 -0.00111 0.00035 -0.00140

Br2 moved by 0.00303 0.01469 0.00000
Cl1 -0.00120 0.00054 0.00056
Cl2 -0.00118 -0.00007 0.00078
Cl3 -0.00248 0.00116 -0.00374
Cl4 0.00114 -0.00093 0.00132
Cl5 0.00158 0.00118 0.00112
Cl6 -0.00035 0.00037 -0.00240
Cl7 0.00096 -0.00073 -0.00052
Cl8 0.00239 0.00170 -0.00164
K1 0.00038 0.00036 -0.00161
K2 0.00050 -0.00043 -0.00092
Br1 -0.00106 0.00178 -0.00007
Br2 -0.07008 -0.05169 0.03155
Br3 -0.00061 0.00013 0.00059
Br4 -0.00077 -0.00094 -0.00003
Br5 -0.00040 -0.00017 0.00013
Br6 0.00026 0.00122 -0.00011
Br7 -0.00012 -0.00077 -0.00031
Br8 0.00485 0.00426 -0.00411
Br9 0.00068 0.00131 -0.00019
Br10 0.00050 -0.00039 -0.00062
Br11 -0.00037 0.00126 0.00012
Br12 0.00615 -0.00154 0.00492
Br13 0.00038 -0.00070 -0.00149
Br14 0.00037 0.00076 -0.00134
Br15 0.00043 -0.00111 0.00397
Br16 0.00031 -0.00069 0.00101
Br17 0.00033 0.00058 0.00106
Br18 0.00066 0.00123 0.00209
Br19 0.00283 0.00509 0.00175
Br20 0.00067 -0.00137 0.00085
Br21 0.00041 0.00082 -0.00136
Br22 0.00072 -0.00062 -0.00147
Br23 -0.00066 0.00050 0.00091
Br24 -0.00084 -0.00047 0.00065
Br25 -0.00176 -0.00026 0.00010
Br26 -0.00085 0.00023 -0.00077
Br27 -0.00060 -0.00128 -0.00195
Br28 -0.00090 -0.00018 -0.00151
Br29 -0.00023 0.00010 0.00059
Br30 -0.00001 0.00010 0.00038
Br31 0.00006 0.00166 0.00050
Br32 0.00011 -0.00125 0.00052
Br33 0.00012 -0.00019 0.00006
Br34 -0.00265 -0.00626 0.00189
Br35 -0.00026 -0.00059 0.00018
Br36 -0.00029 0.00127 -0.00024
Te1 -0.00143 -0.00151 -0.00050
Te2 -0.00128 -0.00029 -0.00006
Te3 0.06058 0.04617 -0.03382
Te4 0.00108 0.00099 0.00032
Te5 0.00072 0.00100 -0.00259
Te6 0.00161 0.00071 -0.00246
Er1 -0.00055 -0.00009 0.00135
Er2 -0.00054 -0.00095 0.00219
Er3 0.00047 -0.00147 0.00305
Er4 0.00188 0.00206 0.00131
Er5 -0.00050 -0.00104 -0.00051
Er6 -0.00113 -0.00057 0.00049

Br2 moved by -0.00303 -0.01469 0.00000
Cl1 -0.00077 0.00004 0.00129
Cl2 -0.00079 -0.00051 0.00107
Cl3 0.00118 -0.00174 -0.00003
Cl4 0.00121 -0.00111 0.00202
Cl5 0.00078 0.00087 0.00222
Cl6 -0.00091 0.00022 -0.00134
Cl7 0.00156 -0.00048 0.00052
Cl8 0.00014 -0.00046 0.00159
K1 0.00068 0.00042 -0.00022
K2 0.00054 -0.00038 -0.00091
Br1 -0.00094 0.00137 -0.00006
Br2 0.07121 0.05191 -0.03144
Br3 -0.00090 0.00031 0.00070
Br4 -0.00123 -0.00220 -0.00009
Br5 -0.00081 0.00002 0.00088
Br6 -0.00028 0.00063 -0.00035
Br7 0.00009 -0.00108 -0.00015
Br8 -0.00607 -0.00415 0.00515
Br9 0.00028 -0.00008 -0.00048
Br10 0.00044 -0.00081 -0.00005
Br11 -0.00024 0.00125 0.00044
Br12 -0.00681 -0.00095 -0.00436
Br13 0.00033 -0.00073 -0.00129
Br14 0.00034 0.00067 -0.00143
Br15 0.00124 -0.00129 -0.00056
Br16 0.00057 -0.00075 0.00089
Br17 0.00055 0.00087 0.00084
Br18 0.00101 0.00118 0.00126
Br19 -0.00154 -0.00274 -0.00057
Br20 0.00071 -0.00118 0.00035
Br21 0.00082 0.00055 -0.00146
Br22 0.00052 -0.00075 -0.00135
Br23 -0.00094 0.00002 0.00009
Br24 -0.00076 -0.00004 0.00033
Br25 -0.00025 -0.00054 -0.00177
Br26 -0.00117 0.00058 -0.00091
Br27 -0.00065 0.00090 -0.00066
Br28 -0.00036 0.00054 -0.00107
Br29 0.00004 -0.00015 0.00036
Br30 -0.00018 -0.00005 0.00056
Br31 0.00006 0.00136 0.00051
Br32 0.00002 -0.00176 0.00050
Br33 0.00022 0.00009 0.00007
Br34 0.00305 0.00639 -0.00179
Br35 -0.00030 -0.00145 -0.00020
Br36 -0.00027 0.00076 0.00022
Te1 -0.00106 0.00110 -0.00003
Te2 -0.00121 0.00067 -0.00047
Te3 -0.06089 -0.04771 0.03483
Te4 0.00117 0.00003 -0.00055
Te5 0.00026 -0.00066 0.00067
Te6 -0.00066 -0.00107 0.00058
Er1 -0.00056 0.00119 0.00229
Er2 -0.00058 -0.00016 0.00146
Er3 0.00320 -0.00255 -0.00381
Er4 0.00182 0.00195 -0.00209
Er5 -0.00177 0.00134 -0.00060
Er6 -0.00114 0.00024 -0.00158

Br2 moved by 0.00278 0.00001 0.01474
Cl1 -0.00082 -0.00001 0.00110
Cl2 -0.00089 -0.00016 0.00104
Cl3 0.00103 -0.00202 -0.00003
Cl4 0.00115 -0.00096 0.00185
Cl5 0.00095 0.00080 0.00179
Cl6 -0.00083 0.00002 -0.00154
Cl7 0.00142 -0.00064 0.00020
Cl8 -0.00014 0.00054 0.00137
K1 0.00053 0.00013 -0.00048
K2 0.00052 -0.00044 -0.00094
Br1 -0.00100 0.00156 -0.00005
Br2 0.02120 0.01341 -0.03174
Br3 -0.00082 0.00024 0.00066
Br4 -0.00109 -0.00169 -0.00002
Br5 -0.00073 -0.00001 0.00052
Br6 -0.00010 0.00083 -0.00028
Br7 0.00004 -0.00095 -0.00018
Br8 -0.00204 -0.00301 0.00287
Br9 0.00033 0.00038 -0.00019
Br10 0.00043 -0.00072 -0.00012
Br11 -0.00012 0.00122 0.00049
Br12 0.00549 0.00271 -0.00256
Br13 0.00031 -0.00072 -0.00127
Br14 0.00041 0.00071 -0.00153
Br15 0.00089 0.00008 0.00266
Br16 0.00039 -0.00068 0.00091
Br17 0.00061 0.00092 0.00101
Br18 0.00093 0.00124 0.00191
Br19 0.00156 0.00208 -0.00033
Br20 0.00069 -0.00126 0.00056
Br21 0.00064 0.00066 -0.00147
Br22 0.00063 -0.00069 -0.00134
Br23 -0.00078 0.00035 0.00051
Br24 -0.00082 -0.00018 0.00040
Br25 -0.00088 0.00129 0.00099
Br26 -0.00113 0.00048 -0.00091
Br27 -0.00142 -0.00171 0.00309
Br28 -0.00052 0.00012 -0.00126
Br29 -0.00003 -0.00009 0.00040
Br30 -0.00014 -0.00001 0.00054
Br31 0.00011 0.00149 0.00055
Br32 -0.00002 -0.00157 0.00046
Br33 0.00016 -0.00015 0.00009
Br34 -0.00331 0.00247 0.00073
Br35 -0.00027 -0.00107 0.00004
Br36 -0.00027 0.00084 0.00012
Te1 -0.00114 0.00009 0.00001
Te2 -0.00126 0.00023 -0.00052
Te3 -0.02179 -0.01654 0.02333
Te4 0.00098 0.00061 -0.00058
Te5 0.00061 -0.00019 -0.00057
Te6 -0.00023 -0.00103 -0.00128
Er1 -0.00047 0.00090 0.00201
Er2 -0.00056 -0.00038 0.00157
Er3 0.00176 -0.00111 -0.00162
Er4 0.00297 0.00169 -0.00080
Er5 -0.00206 -0.00044 -0.00117
Er6 -0.00105 0.00036 -0.00101

Br2 moved by -0.00278 -0.00001 -0.01474
Cl1 -0.00115 0.00060 0.00075
Cl2 -0.00109 -0.00043 0.00082
Cl3 -0.00235 0.00149 -0.00375
Cl4 0.00120 -0.00108 0.00148
Cl5 0.00140 0.00125 0.00155
Cl6 -0.00043 0.00057 -0.00220
Cl7 0.00110 -0.00056 -0.00020
Cl8 0.00270 0.00067 -0.00140
K1 0.00052 0.00069 -0.00136
K2 0.00052 -0.00037 -0.00089
Br1 -0.00101 0.00159 -0.00008
Br2 -0.02272 -0.01390 0.03335
Br3 -0.00070 0.00021 0.00063
Br4 -0.00092 -0.00146 -0.00010
Br5 -0.00048 -0.00014 0.00050
Br6 0.00008 0.00103 -0.00018
Br7 -0.00007 -0.00090 -0.00028
Br8 0.00089 0.00312 -0.00186
Br9 0.00062 0.00083 -0.00047
Br10 0.00051 -0.00047 -0.00054
Br11 -0.00049 0.00130 0.00007
Br12 -0.00614 -0.00526 0.00314
Br13 0.00040 -0.00071 -0.00151
Br14 0.00030 0.00072 -0.00124
Br15 0.00078 -0.00243 0.00071
Br16 0.00048 -0.00076 0.00099
Br17 0.00026 0.00052 0.00089
Br18 0.00074 0.00116 0.00144
Br19 -0.00017 0.00049 0.00153
Br20 0.00069 -0.00129 0.00062
Br21 0.00060 0.00071 -0.00134
Br22 0.00061 -0.00068 -0.00148
Br23 -0.00082 0.00017 0.00047
Br24 -0.00079 -0.00034 0.00058
Br25 -0.00112 -0.00216 -0.00272
Br26 -0.00089 0.00033 -0.00077
Br27 0.00014 0.00129 -0.00548
Br28 -0.00074 0.00025 -0.00133
Br29 -0.00017 0.00004 0.00054
Br30 -0.00005 0.00006 0.00040
Br31 0.00001 0.00153 0.00046
Br32 0.00014 -0.00144 0.00056
Br33 0.00018 0.00006 0.00004
Br34 0.00362 -0.00239 -0.00062
Br35 -0.00028 -0.00097 -0.00005
Br36 -0.00029 0.00119 -0.00014
Te1 -0.00135 -0.00049 -0.00055
Te2 -0.00123 0.00016 -0.00001
Te3 0.02406 0.01560 -0.02402
Te4 0.00127 0.00039 0.00036
Te5 0.00037 0.00051 -0.00129
Te6 0.00122 0.00073 -0.00060
Er1 -0.00065 0.00019 0.00162
Er2 -0.00056 -0.00073 0.00208
Er3 0.00191 -0.00289 0.00087
Er4 0.00068 0.00232 0.00001
Er5 -0.00019 0.00077 0.00010
Er6 -0.00122 -0.00068 -0.00008

Br5 moved by 0.01500 0.00000 0.00002
Cl1 -0.00110 0.00003 0.00071
Cl2 -0.00303 -0.00165 -0.00033
Cl3 0.00387 -0.00219 -0.00647
Cl4 0.00783 -0.00247 0.00078
Cl5 0.00115 0.00088 0.00130
Cl6 -0.00071 0.00004 -0.00239
Cl7 0.00125 -0.00123 -0.00069
Cl8 -0.00045 0.00099 0.00188
K1 0.00051 0.00045 -0.00087
K2 0.00019 -0.00153 -0.00083
Br1 -0.00105 0.00142 -0.00014
Br2 -0.00049 -0.00007 0.00047
Br3 0.00802 -0.00364 -0.00256
Br4 -0.00110 -0.00189 -0.00011
Br5 -0.03394 0.00670 0.02979
Br6 -0.00028 0.00063 -0.00045
Br7 0.00015 -0.00127 -0.00009
Br8 -0.00025 0.00018 -0.00011
Br9 0.00080 -0.00004 -0.00140
Br10 0.00065 -0.00115 -0.00027
Br11 0.00090 0.00050 -0.00162
Br12 -0.00062 -0.00130 -0.00013
Br13 0.00015 -0.00073 -0.00085
Br14 0.00051 0.00067 -0.00180
Br15 0.00083 -0.00113 0.00119
Br16 0.00012 -0.00040 0.00086
Br17 0.00049 0.00077 0.00110
Br18 0.00059 0.00146 0.00249
Br19 0.00066 0.00133 0.00069
Br20 0.00281 0.00030 -0.00010
Br21 0.00069 0.00059 -0.00168
Br22 0.00050 -0.00074 -0.00125
Br23 -0.00074 0.00056 0.00025
Br24 -0.00075 -0.00023 0.00062
Br25 -0.00083 -0.00029 -0.00070
Br26 -0.00162 0.00084 -0.00117
Br27 -0.00091 -0.00021 -0.00208
Br28 0.00533 0.00591 -0.00133
Br29 0.00014 -0.00022 0.00020
Br30 -0.00032 -0.00017 0.00068
Br31 0.00019 0.00126 0.00059
Br32 -0.00008 -0.00173 0.00036
Br33 -0.00001 -0.00176 0.00061
Br34 0.00011 0.00011 0.00000
Br35 -0.00034 -0.00181 -0.00060
Br36 -0.00022 0.00065 0.00005
Te1 -0.00115 0.00051 0.00064
Te2 -0.00104 0.00122 -0.00126
Te3 0.00124 -0.00093 0.00134
Te4 -0.00032 0.00182 -0.00107
Te5 0.00139 -0.00088 0.00059
Te6 0.00048 -0.00099 -0.00202
Er1 -0.00056 0.00160 0.00293
Er2 -0.00062 0.00041 0.00143
Er3 0.00206 -0.00176 0.00113
Er4 0.01262 -0.00146 -0.01896
Er5 -0.00253 0.00100 0.00050
Er6 -0.00114 0.00105 0.00013

Br5 moved by -0.01500 0.00000 -0.00002
Cl1 -0.00087 0.00054 0.00115
Cl2 0.00106 0.00102 0.00212
Cl3 -0.00514 0.00159 0.00271
Cl4 -0.00549 0.00050 0.00266
Cl5 0.00120 0.00116 0.00204
Cl6 -0.00055 0.00055 -0.00136
Cl7 0.00128 0.00002 0.00069
Cl8 0.00296 0.00022 -0.00190
K1 0.00053 0.00036 -0.00096
K2 0.00087 0.00068 -0.00097
Br1 -0.00094 0.00171 0.00000
Br2 -0.00103 -0.00037 0.00082
Br3 -0.00936 0.00390 0.00370
Br4 -0.00090 -0.00126 -0.00001
Br5 0.03250 -0.00650 -0.02948
Br6 0.00026 0.00123 -0.00001
Br7 -0.00017 -0.00060 -0.00036
Br8 -0.00095 -0.00004 0.00112
Br9 0.00014 0.00124 0.00073
Br10 0.00030 -0.00006 -0.00039
Br11 -0.00153 0.00202 0.00215
Br12 0.00001 -0.00122 0.00070
Br13 0.00056 -0.00070 -0.00192
Br14 0.00020 0.00077 -0.00098
Br15 0.00084 -0.00127 0.00216
Br16 0.00075 -0.00104 0.00105
Br17 0.00038 0.00068 0.00080
Br18 0.00108 0.00094 0.00086
Br19 0.00073 0.00122 0.00049
Br20 -0.00142 -0.00280 0.00124
Br21 0.00054 0.00078 -0.00115
Br22 0.00074 -0.00064 -0.00157
Br23 -0.00086 -0.00003 0.00073
Br24 -0.00085 -0.00029 0.00036
Br25 -0.00120 -0.00053 -0.00098
Br26 -0.00041 -0.00002 -0.00051
Br27 -0.00035 -0.00016 -0.00052
Br28 -0.00661 -0.00558 -0.00118
Br29 -0.00033 0.00017 0.00074
Br30 0.00012 0.00021 0.00026
Br31 -0.00007 0.00174 0.00043
Br32 0.00021 -0.00128 0.00065
Br33 0.00031 0.00166 -0.00046
Br34 0.00023 -0.00002 0.00012
Br35 -0.00022 -0.00023 0.00058
Br36 -0.00034 0.00137 -0.00006
Te1 -0.00134 -0.00090 -0.00116
Te2 -0.00146 -0.00080 0.00072
Te3 0.00102 -0.00007 -0.00156
Te4 0.00293 -0.00100 0.00076
Te5 -0.00040 0.00118 -0.00246
Te6 0.00050 0.00067 0.00013
Er1 -0.00055 -0.00049 0.00072
Er2 -0.00050 -0.00149 0.00220
Er3 0.00164 -0.00224 -0.00191
Er4 -0.00920 0.00552 0.01909
Er5 0.00031 -0.00067 -0.00160
Er6 -0.00114 -0.00135 -0.00123

Br5 moved by 0.00303 0.01469 0.00000
Cl1 -0.00098 0.00049 0.00097
Cl2 -0.00073 0.00268 0.00650
Cl3 -0.00011 -0.00022 -0.00206
Cl4 0.00141 -0.00108 0.00313
Cl5 0.00124 0.00113 0.00174
Cl6 -0.00048 0.00050 -0.00164
Cl7 0.00123 -0.00034 0.00020
Cl8 0.00087 -0.00112 -0.00075
K1 0.00054 0.00027 -0.00081
K2 -0.00022 0.00414 -0.00781
Br1 -0.00165 0.00419 0.00004
Br2 -0.00083 -0.00026 0.00070
Br3 0.00005 0.00344 0.00320
Br4 -0.00095 -0.00138 -0.00004
Br5 -0.00091 -0.02134 0.00436
Br6 0.00010 0.00103 -0.00013
Br7 -0.00046 -0.00016 -0.00046
Br8 -0.00064 0.00009 0.00058
Br9 0.00046 0.00058 0.00010
Br10 0.00031 -0.00011 -0.00046
Br11 -0.00121 0.00158 0.00280
Br12 -0.00044 -0.00127 0.00027
Br13 0.00038 -0.00073 -0.00143
Br14 0.00033 0.00074 -0.00129
Br15 0.00092 -0.00123 0.00155
Br16 0.00077 -0.00093 0.00079
Br17 0.00066 0.00096 0.00093
Br18 0.00084 0.00109 0.00137
Br19 0.00072 0.00128 0.00037
Br20 0.00099 -0.00264 0.00052
Br21 0.00054 0.00074 -0.00133
Br22 0.00089 -0.00036 -0.00148
Br23 -0.00096 0.00000 0.00052
Br24 -0.00095 0.00005 0.00039
Br25 -0.00084 -0.00029 -0.00081
Br26 -0.00072 0.00003 -0.00093
Br27 -0.00063 -0.00024 -0.00116
Br28 0.00249 0.00106 -0.00420
Br29 -0.00016 0.00005 0.00063
Br30 0.00007 0.00023 0.00027
Br31 -0.00009 0.00178 0.00045
Br32 0.00006 -0.00137 0.00052
Br33 -0.00175 0.00187 0.00062
Br34 0.00022 -0.00012 -0.00001
Br35 -0.00026 -0.00090 0.00031
Br36 -0.00030 0.00134 -0.00019
Te1 -0.00120 -0.00061 -0.00050
Te2 -0.00009 -0.00224 0.00003
Te3 0.00122 -0.00020 -0.00004
Te4 0.00029 0.00451 -0.00251
Te5 0.00007 0.00101 -0.00082
Te6 0.00024 -0.00110 -0.00023
Er1 -0.00060 0.00026 0.00127
Er2 -0.00042 -0.00152 0.00237
Er3 0.00182 -0.00224 -0.00084
Er4 0.00242 0.00615 -0.00218
Er5 -0.00231 0.00169 -0.00272
Er6 -0.00123 -0.00096 -0.00066

Br5 moved by -0.00303 -0.01469 0.00000
Cl1 -0.00099 0.00010 0.00088
Cl2 -0.00125 -0.00321 -0.00453
Cl3 -0.00111 -0.00040 -0.00173
Cl4 0.00098 -0.00096 0.00024
Cl5 0.00111 0.00091 0.00160
Cl6 -0.00078 0.00009 -0.00210
Cl7 0.00130 -0.00087 -0.00019
Cl8 0.00164 0.00234 0.00072
K1 0.00050 0.00054 -0.00102
K2 0.00123 -0.00491 0.00578
Br1 -0.00034 -0.00096 -0.00017
Br2 -0.00068 -0.00018 0.00059
Br3 -0.00164 -0.00307 -0.00198
Br4 -0.00105 -0.00177 -0.00008
Br5 -0.00041 0.02113 -0.00278
Br6 -0.00012 0.00082 -0.00032
Br7 0.00043 -0.00168 0.00000
Br8 -0.00057 0.00005 0.00043
Br9 0.00049 0.00061 -0.00077
Br10 0.00063 -0.00109 -0.00020
Br11 0.00061 0.00094 -0.00226
Br12 -0.00017 -0.00124 0.00029
Br13 0.00033 -0.00070 -0.00134
Br14 0.00038 0.00069 -0.00149
Br15 0.00075 -0.00117 0.00179
Br16 0.00011 -0.00051 0.00111
Br17 0.00021 0.00048 0.00097
Br18 0.00083 0.00131 0.00199
Br19 0.00067 0.00127 0.00081
Br20 0.00040 0.00009 0.00066
Br21 0.00069 0.00063 -0.00149
Br22 0.00035 -0.00100 -0.00133
Br23 -0.00064 0.00052 0.00046
Br24 -0.00065 -0.00056 0.00059
Br25 -0.00119 -0.00053 -0.00086
Br26 -0.00131 0.00078 -0.00075
Br27 -0.00063 -0.00013 -0.00143
Br28 -0.00381 -0.00069 0.00167
Br29 -0.00002 -0.00010 0.00031
Br30 -0.00026 -0.00018 0.00067
Br31 0.00020 0.00124 0.00057
Br32 0.00006 -0.00164 0.00050
Br33 0.00215 -0.00206 -0.00051
Br34 0.00012 0.00021 0.00013
Br35 -0.00029 -0.00114 -0.00033
Br36 -0.00026 0.00069 0.00017
Te1 -0.00129 0.00022 -0.00003
Te2 -0.00238 0.00262 -0.00057
Te3 0.00103 -0.00080 -0.00018
Te4 0.00190 -0.00346 0.00228
Te5 0.00092 -0.00069 -0.00105
Te6 0.00075 0.00077 -0.00165
Er1 -0.00052 0.00085 0.00238
Er2 -0.00069 0.00042 0.00128
Er3 0.00187 -0.00177 0.00006
Er4 0.00143 -0.00214 0.00105
Er5 0.00002 -0.00134 0.00162
Er6 -0.00104 0.00064 -0.00043

Br5 moved by 0.00278 0.00001 0.01474
Cl1 -0.00086 0.00050 0.00119
Cl2 -0.00033 0.00537 0.00522
Cl3 -0.00522 0.00205 0.00444
Cl4 -0.00014 0.00044 0.00055
Cl5 0.00120 0.00115 0.00211
Cl6 -0.00055 0.00063 -0.00125
Cl7 0.00135 -0.00015 0.00046
Cl8 0.00478 0.00061 0.00931
K1 0.00052 0.00044 -0.00100
K2 0.00091 -0.00706 0.00901
Br1 -0.00076 0.00099 0.00004
Br2 -0.00132 -0.00044 0.00074
Br3 -0.00077 0.00382 0.00273
Br4 -0.00089 -0.00126 0.00002
Br5 0.02328 -0.00166 -0.08036
Br6 0.00036 0.00128 0.00009
Br7 -0.00003 -0.00093 -0.00031
Br8 -0.00115 -0.00011 0.00130
Br9 0.00024 0.00169 0.00101
Br10 0.00042 -0.00036 -0.00035
Br11 -0.00438 0.00422 0.00389
Br12 0.00004 -0.00105 0.00098
Br13 0.00073 -0.00076 -0.00230
Br14 0.00010 0.00079 -0.00075
Br15 0.00064 -0.00130 0.00296
Br16 0.00042 -0.00096 0.00156
Br17 0.00025 0.00053 0.00077
Br18 0.00105 0.00092 0.00088
Br19 0.00074 0.00116 0.00053
Br20 0.00065 -0.00170 0.00234
Br21 0.00058 0.00079 -0.00101
Br22 0.00050 -0.00087 -0.00163
Br23 -0.00073 0.00013 0.00083
Br24 -0.00088 -0.00040 0.00039
Br25 -0.00157 -0.00062 -0.00106
Br26 -0.00056 0.00033 -0.00043
Br27 -0.00024 0.00008 -0.00012
Br28 -0.00590 -0.00379 -0.00376
Br29 -0.00043 0.00025 0.00087
Br30 0.00010 0.00010 0.00021
Br31 -0.00014 0.00136 0.00032
Br32 0.00032 -0.00124 0.00075
Br33 0.00052 0.00108 -0.00086
Br34 0.00019 0.00011 0.00016
Br35 -0.00012 0.00020 0.00068
Br36 -0.00031 0.00120 0.00004
Te1 -0.00138 -0.00090 -0.00170
Te2 -0.00168 0.00076 0.00129
Te3 0.00126 -0.00015 -0.00243
Te4 0.00842 -0.00602 0.00482
Te5 0.00020 0.00067 -0.00441
Te6 0.00112 0.00092 0.00019
Er1 -0.00064 -0.00097 0.00028
Er2 -0.00064 -0.00078 0.00195
Er3 0.00188 -0.00231 -0.00211
Er4 -0.01770 0.00626 0.04352
Er5 -0.00217 -0.00398 -0.00129
Er6 -0.00130 -0.00108 -0.00132

Br5 moved by -0.00278 -0.00001 -0.01474
Cl1 -0.00111 0.00008 0.00067
Cl2 -0.00165 -0.00586 -0.00330
Cl3 0.00392 -0.00262 -0.00810
Cl4 0.00249 -0.00247 0.00276
Cl5 0.00115 0.00089 0.00124
Cl6 -0.00071 -0.00004 -0.00248
Cl7 0.00117 -0.00105 -0.00045
Cl8 -0.00218 0.00058 -0.00902
K1 0.00052 0.00038 -0.00082
K2 0.00012 0.00668 -0.01137
Br1 -0.00124 0.00214 -0.00018
Br2 -0.00021 0.00000 0.00055
Br3 -0.00082 -0.00341 -0.00144
Br4 -0.00111 -0.00189 -0.00014
Br5 -0.02290 0.00082 0.07969
Br6 -0.00038 0.00057 -0.00055
Br7 0.00001 -0.00093 -0.00014
Br8 -0.00006 0.00025 -0.00029
Br9 0.00071 -0.00048 -0.00167
Br10 0.00052 -0.00083 -0.00031
Br11 0.00387 -0.00182 -0.00349
Br12 -0.00065 -0.00146 -0.00041
Br13 -0.00002 -0.00068 -0.00048
Br14 0.00061 0.00064 -0.00203
Br15 0.00103 -0.00110 0.00039
Br16 0.00046 -0.00049 0.00034
Br17 0.00063 0.00092 0.00112
Br18 0.00061 0.00148 0.00246
Br19 0.00065 0.00139 0.00064
Br20 0.00073 -0.00085 -0.00115
Br21 0.00065 0.00058 -0.00181
Br22 0.00073 -0.00050 -0.00119
Br23 -0.00088 0.00039 0.00015
Br24 -0.00072 -0.00011 0.00059
Br25 -0.00046 -0.00020 -0.00062
Br26 -0.00147 0.00048 -0.00124
Br27 -0.00102 -0.00046 -0.00246
Br28 0.00463 0.00415 0.00113
Br29 0.00024 -0.00030 0.00007
Br30 -0.00029 -0.00005 0.00073
Br31 0.00026 0.00166 0.00069
Br32 -0.00020 -0.00178 0.00026
Br33 -0.00020 -0.00116 0.00100
Br34 0.00014 -0.00003 -0.00004
Br35 -0.00043 -0.00223 -0.00069
Br36 -0.00024 0.00083 -0.00006
Te1 -0.00111 0.00050 0.00117
Te2 -0.00082 -0.00037 -0.00182
Te3 0.00100 -0.00084 0.00220
Te4 -0.00621 0.00706 -0.00514
Te5 0.00078 -0.00035 0.00251
Te6 -0.00013 -0.00125 -0.00205
Er1 -0.00047 0.00206 0.00335
Er2 -0.00048 -0.00033 0.00169
Er3 0.00181 -0.00169 0.00131
Er4 0.01981 -0.00196 -0.04224
Er5 -0.00010 0.00427 0.00024
Er6 -0.00098 0.00075 0.00021

Br6 moved by 0.01500 0.00000 0.00002
Cl1 -0.00093 0.00070 0.00121
Cl2 -0.00062 0.00001 0.00144
Cl3 -0.00090 0.00010 -0.00158
Cl4 0.00089 -0.00070 0.00222
Cl5 0.00168 0.00161 0.00237
Cl6 -0.00060 0.00041 -0.00155
Cl7 0.00138 -0.00039 0.00021
Cl8 0.00155 0.00127 0.00026
K1 0.00100 0.00021 -0.00014
K2 0.00053 -0.00041 -0.00112
Br1 -0.00091 0.00135 -0.00001
Br2 -0.00043 -0.00001 0.00049
Br3 -0.00087 0.00031 0.00072
Br4 0.00294 0.00968 0.00110
Br5 -0.00087 0.00010 0.00094
Br6 -0.06134 0.01420 -0.02704
Br7 0.00016 -0.00111 -0.00006
Br8 -0.00045 0.00056 0.00045
Br9 0.00749 0.00454 0.00306
Br10 0.00045 -0.00077 0.00000
Br11 -0.00026 0.00128 0.00043
Br12 -0.00037 -0.00119 0.00014
Br13 0.00019 -0.00073 -0.00091
Br14 -0.00052 0.00001 -0.00076
Br15 0.00154 -0.00208 0.00255
Br16 0.00066 -0.00098 0.00116
Br17 0.00039 0.00063 0.00087
Br18 0.00090 0.00114 0.00140
Br19 0.00099 0.00202 -0.00014
Br20 0.00070 -0.00126 0.00071
Br21 0.01034 -0.00259 -0.00287
Br22 0.00054 -0.00072 -0.00119
Br23 -0.00078 0.00031 0.00050
Br24 -0.00071 -0.00038 0.00047
Br25 -0.00097 -0.00036 -0.00096
Br26 -0.00093 0.00037 -0.00076
Br27 -0.00083 0.00022 -0.00136
Br28 -0.00042 0.00059 -0.00112
Br29 0.01106 -0.00448 0.00063
Br30 -0.00028 -0.00007 0.00085
Br31 0.00020 0.00140 0.00064
Br32 -0.00227 -0.00603 -0.00024
Br33 0.00019 0.00002 0.00010
Br34 0.00010 0.00049 0.00017
Br35 -0.00041 -0.00062 0.00297
Br36 -0.00034 0.00083 0.00043
Te1 -0.00035 -0.00090 0.00027
Te2 -0.00117 0.00073 -0.00144
Te3 0.00093 -0.00183 0.00022
Te4 0.00124 0.00017 -0.00065
Te5 0.00023 0.00023 -0.00110
Te6 0.00039 0.00010 -0.00002
Er1 0.02895 -0.01359 0.02177
Er2 -0.00051 -0.00014 0.00104
Er3 0.00170 -0.00297 -0.00083
Er4 0.00178 0.00093 -0.00130
Er5 -0.00084 -0.00186 -0.00273
Er6 -0.00119 -0.00037 -0.00189

Br6 moved by -0.01500 0.00000 -0.00002
Cl1 -0.00104 -0.00012 0.00064
Cl2 -0.00135 -0.00060 0.00041
Cl3 -0.00036 -0.00069 -0.00214
Cl4 0.00146 -0.00134 0.00112
Cl5 0.00067 0.00043 0.00097
Cl6 -0.00066 0.00018 -0.00219
Cl7 0.00114 -0.00082 -0.00020
Cl8 0.00097 -0.00006 -0.00025
K1 0.00005 0.00060 -0.00169
K2 0.00051 -0.00041 -0.00070
Br1 -0.00110 0.00180 -0.00012
Br2 -0.00109 -0.00043 0.00080
Br3 -0.00065 0.00013 0.00057
Br4 -0.00494 -0.01281 -0.00123
Br5 -0.00033 -0.00024 0.00008
Br6 0.06329 -0.01390 0.02805
Br7 -0.00019 -0.00074 -0.00039
Br8 -0.00076 -0.00042 0.00056
Br9 -0.00665 -0.00347 -0.00385
Br10 0.00049 -0.00042 -0.00066
Br11 -0.00035 0.00123 0.00013
Br12 -0.00024 -0.00133 0.00043
Br13 0.00052 -0.00071 -0.00187
Br14 0.00120 0.00140 -0.00200
Br15 0.00015 -0.00035 0.00082
Br16 0.00021 -0.00046 0.00073
Br17 0.00049 0.00081 0.00103
Br18 0.00076 0.00127 0.00195
Br19 0.00039 0.00053 0.00133
Br20 0.00068 -0.00129 0.00048
Br21 -0.00919 0.00414 0.00008
Br22 0.00070 -0.00065 -0.00163
Br23 -0.00082 0.00021 0.00048
Br24 -0.00090 -0.00013 0.00052
Br25 -0.00105 -0.00047 -0.00071
Br26 -0.00110 0.00045 -0.00092
Br27 -0.00042 -0.00059 -0.00122
Br28 -0.00084 -0.00023 -0.00147
Br29 -0.01134 0.00451 0.00031
Br30 0.00009 0.00012 0.00009
Br31 -0.00008 0.00161 0.00037
Br32 0.00235 0.00302 0.00123
Br33 0.00015 -0.00011 0.00003
Br34 0.00023 -0.00040 -0.00004
Br35 -0.00012 -0.00143 -0.00299
Br36 -0.00022 0.00120 -0.00045
Te1 -0.00188 0.00066 -0.00075
Te2 -0.00132 -0.00035 0.00092
Te3 0.00133 0.00083 -0.00045
Te4 0.00101 0.00083 0.00043
Te5 0.00077 0.00008 -0.00078
Te6 0.00059 -0.00042 -0.00187
Er1 -0.03200 0.01600 -0.01957
Er2 -0.00060 -0.00097 0.00260
Er3 0.00199 -0.00104 0.00004
Er4 0.00191 0.00308 0.00050
Er5 -0.00145 0.00219 0.00164
Er6 -0.00109 0.00004 0.00080

Br6 moved by 0.00303 0.01469 0.00000
Cl1 -0.00097 0.00114 0.00133
Cl2 -0.00066 -0.00032 0.00157
Cl3 -0.00084 0.00064 -0.00006
Cl4 0.00096 -0.00097 0.00234
Cl5 0.00194 0.00202 0.00266
Cl6 -0.00050 0.00059 -0.00146
Cl7 0.00137 -0.00005 0.00029
Cl8 0.00144 0.00115 0.00028
K1 0.00097 -0.00066 0.00017
K2 0.00050 -0.00031 -0.00076
Br1 -0.00087 0.00110 -0.00003
Br2 -0.00033 0.00004 0.00045
Br3 -0.00095 0.00036 0.00072
Br4 0.00355 0.01048 0.00181
Br5 -0.00096 0.00013 0.00101
Br6 0.00074 -0.06639 0.00450
Br7 0.00021 -0.00117 -0.00005
Br8 -0.00025 0.00100 0.00044
Br9 0.00528 0.00125 0.00386
Br10 0.00043 -0.00071 0.00005
Br11 -0.00027 0.00126 0.00030
Br12 -0.00040 -0.00100 0.00032
Br13 0.00036 -0.00074 -0.00110
Br14 -0.00075 0.00117 0.00239
Br15 0.00032 -0.00095 0.00023
Br16 0.00002 -0.00039 0.00027
Br17 0.00062 0.00092 0.00080
Br18 0.00096 0.00122 0.00115
Br19 0.00087 0.00311 0.00017
Br20 0.00071 -0.00106 0.00002
Br21 0.00342 -0.00275 -0.00081
Br22 0.00045 -0.00079 -0.00124
Br23 -0.00108 0.00005 0.00035
Br24 -0.00098 0.00016 0.00053
Br25 -0.00068 -0.00006 -0.00098
Br26 -0.00146 0.00070 -0.00108
Br27 -0.00099 0.00079 -0.00133
Br28 -0.00041 0.00086 -0.00112
Br29 0.00180 -0.00063 -0.00116
Br30 -0.00022 -0.00008 0.00076
Br31 0.00007 0.00124 0.00053
Br32 -0.00032 -0.00077 0.00000
Br33 0.00029 0.00033 0.00001
Br34 -0.00063 0.00156 0.00062
Br35 -0.00013 -0.00254 0.00022
Br36 -0.00037 0.00089 0.00057
Te1 0.00646 0.03607 -0.00081
Te2 -0.00123 0.00120 -0.00081
Te3 0.00143 -0.00435 -0.00078
Te4 0.00121 -0.00048 -0.00024
Te5 0.00130 -0.00039 0.00118
Te6 0.00014 -0.00105 0.00019
Er1 -0.02261 0.02141 -0.00944
Er2 -0.00055 -0.00008 0.00090
Er3 0.00171 -0.00412 -0.00091
Er4 0.00224 0.00086 -0.00222
Er5 -0.00113 0.00011 -0.00422
Er6 -0.00123 -0.00099 -0.00239

Br6 moved by -0.00303 -0.01469 0.00000
Cl1 -0.00100 -0.00056 0.00053
Cl2 -0.00130 -0.00026 0.00029
Cl3 -0.00043 -0.00124 -0.00371
Cl4 0.00139 -0.00106 0.00100
Cl5 0.00042 0.00003 0.00069
Cl6 -0.00076 0.00000 -0.00227
Cl7 0.00116 -0.00115 -0.00027
Cl8 0.00108 0.00007 -0.00027
K1 0.00009 0.00147 -0.00198
K2 0.00054 -0.00051 -0.00107
Br1 -0.00113 0.00204 -0.00010
Br2 -0.00119 -0.00048 0.00084
Br3 -0.00057 0.00009 0.00057
Br4 -0.00543 -0.01328 -0.00191
Br5 -0.00026 -0.00027 0.00001
Br6 -0.00160 0.06627 -0.00526
Br7 -0.00023 -0.00069 -0.00040
Br8 -0.00096 -0.00085 0.00058
Br9 -0.00443 -0.00004 -0.00458
Br10 0.00051 -0.00049 -0.00071
Br11 -0.00034 0.00126 0.00027
Br12 -0.00021 -0.00152 0.00024
Br13 0.00035 -0.00069 -0.00167
Br14 0.00144 0.00026 -0.00510
Br15 0.00136 -0.00145 0.00314
Br16 0.00085 -0.00104 0.00163
Br17 0.00025 0.00052 0.00110
Br18 0.00071 0.00118 0.00219
Br19 0.00052 -0.00056 0.00099
Br20 0.00067 -0.00148 0.00117
Br21 -0.00208 0.00401 -0.00202
Br22 0.00079 -0.00058 -0.00157
Br23 -0.00052 0.00048 0.00063
Br24 -0.00062 -0.00068 0.00045
Br25 -0.00135 -0.00077 -0.00070
Br26 -0.00057 0.00012 -0.00059
Br27 -0.00027 -0.00115 -0.00125
Br28 -0.00085 -0.00049 -0.00147
Br29 -0.00186 0.00053 0.00210
Br30 0.00002 0.00013 0.00018
Br31 0.00004 0.00177 0.00049
Br32 0.00042 -0.00214 0.00100
Br33 0.00005 -0.00041 0.00011
Br34 0.00098 -0.00150 -0.00050
Br35 -0.00040 0.00052 -0.00017
Br36 -0.00018 0.00113 -0.00058
Te1 -0.00815 -0.03458 0.00060
Te2 -0.00126 -0.00080 0.00026
Te3 0.00081 0.00335 0.00057
Te4 0.00105 0.00147 0.00001
Te5 -0.00030 0.00070 -0.00308
Te6 0.00086 0.00074 -0.00205
Er1 0.02125 -0.02048 0.01300
Er2 -0.00057 -0.00101 0.00273
Er3 0.00197 0.00010 0.00010
Er4 0.00144 0.00312 0.00142
Er5 -0.00115 0.00015 0.00312
Er6 -0.00104 0.00068 0.00126

Br6 moved by 0.00278 0.00001 0.01474
Cl1 -0.00088 0.00090 0.00116
Cl2 -0.00057 0.00013 0.00126
Cl3 -0.00097 0.00053 -0.00132
Cl4 0.00090 -0.00065 0.00215
Cl5 0.00147 0.00141 0.00207
Cl6 -0.00059 0.00041 -0.00164
Cl7 0.00134 -0.00039 0.00016
Cl8 0.00158 0.00125 0.00015
K1 0.00080 0.00027 -0.00035
K2 0.00053 -0.00040 -0.00119
Br1 -0.00089 0.00134 0.00002
Br2 -0.00052 -0.00010 0.00053
Br3 -0.00086 0.00030 0.00072
Br4 0.00106 0.00451 0.00027
Br5 -0.00088 0.00010 0.00095
Br6 -0.03794 0.01368 -0.03389
Br7 0.00018 -0.00110 -0.00004
Br8 -0.00044 0.00042 0.00038
Br9 0.00464 0.00361 0.00134
Br10 0.00044 -0.00073 -0.00001
Br11 -0.00026 0.00129 0.00046
Br12 -0.00037 -0.00122 0.00012
Br13 0.00016 -0.00071 -0.00076
Br14 0.00178 0.00471 0.00002
Br15 0.00154 -0.00188 0.00234
Br16 0.00096 -0.00132 0.00222
Br17 0.00036 0.00061 0.00091
Br18 0.00087 0.00117 0.00150
Br19 0.00088 0.00172 0.00008
Br20 0.00070 -0.00134 0.00085
Br21 0.00148 0.00137 -0.00361
Br22 0.00056 -0.00070 -0.00112
Br23 -0.00076 0.00024 0.00040
Br24 -0.00074 -0.00027 0.00048
Br25 -0.00100 -0.00039 -0.00093
Br26 -0.00081 0.00029 -0.00076
Br27 -0.00082 0.00009 -0.00141
Br28 -0.00041 0.00057 -0.00109
Br29 0.00699 -0.00542 0.00033
Br30 -0.00032 -0.00007 0.00097
Br31 0.00024 0.00142 0.00067
Br32 -0.00264 -0.00444 -0.00169
Br33 0.00017 -0.00005 0.00011
Br34 0.00009 0.00036 0.00019
Br35 0.00183 -0.00089 0.00503
Br36 -0.00036 0.00092 0.00045
Te1 -0.00240 -0.00590 0.00924
Te2 -0.00116 0.00073 -0.00182
Te3 0.00100 -0.00137 0.00032
Te4 0.00125 0.00031 -0.00076
Te5 -0.00004 0.00062 -0.00117
Te6 0.00048 0.00004 -0.00035
Er1 0.02201 -0.01052 0.02049
Er2 -0.00053 -0.00020 0.00088
Er3 0.00186 -0.00286 -0.00057
Er4 0.00180 0.00087 -0.00122
Er5 -0.00144 -0.00277 -0.00197
Er6 -0.00133 -0.00049 -0.00155

Br6 moved by -0.00278 -0.00001 -0.01474
Cl1 -0.00109 -0.00032 0.00069
Cl2 -0.00141 -0.00072 0.00060
Cl3 -0.00029 -0.00115 -0.00243
Cl4 0.00146 -0.00140 0.00119
Cl5 0.00087 0.00063 0.00126
Cl6 -0.00067 0.00018 -0.00210
Cl7 0.00118 -0.00082 -0.00015
Cl8 0.00094 -0.00004 -0.00014
K1 0.00025 0.00055 -0.00149
K2 0.00051 -0.00041 -0.00063
Br1 -0.00112 0.00181 -0.00015
Br2 -0.00100 -0.00034 0.00076
Br3 -0.00066 0.00014 0.00057
Br4 -0.00308 -0.00772 -0.00041
Br5 -0.00033 -0.00024 0.00007
Br6 0.03919 -0.01243 0.03373
Br7 -0.00021 -0.00075 -0.00042
Br8 -0.00077 -0.00028 0.00063
Br9 -0.00378 -0.00245 -0.00202
Br10 0.00050 -0.00046 -0.00065
Br11 -0.00035 0.00123 0.00010
Br12 -0.00024 -0.00130 0.00044
Br13 0.00055 -0.00073 -0.00201
Br14 -0.00104 -0.00312 -0.00273
Br15 0.00015 -0.00053 0.00102
Br16 -0.00008 -0.00014 -0.00025
Br17 0.00052 0.00083 0.00099
Br18 0.00080 0.00124 0.00186
Br19 0.00051 0.00082 0.00111
Br20 0.00069 -0.00121 0.00035
Br21 -0.00020 0.00003 0.00080
Br22 0.00068 -0.00068 -0.00169
Br23 -0.00084 0.00028 0.00058
Br24 -0.00086 -0.00024 0.00050
Br25 -0.00102 -0.00043 -0.00075
Br26 -0.00122 0.00052 -0.00092
Br27 -0.00044 -0.00046 -0.00117
Br28 -0.00085 -0.00021 -0.00150
Br29 -0.00720 0.00541 0.00057
Br30 0.00013 0.00012 -0.00003
Br31 -0.00013 0.00160 0.00034
Br32 0.00275 0.00144 0.00271
Br33 0.00017 -0.00004 0.00001
Br34 0.00025 -0.00028 -0.00006
Br35 -0.00245 -0.00112 -0.00519
Br36 -0.00019 0.00112 -0.00047
Te1 -0.00010 0.00538 -0.00972
Te2 -0.00133 -0.00035 0.00129
Te3 0.00126 0.00039 -0.00054
Te4 0.00100 0.00069 0.00053
Te5 0.00102 -0.00030 -0.00071
Te6 0.00051 -0.00037 -0.00154
Er1 -0.02429 0.01223 -0.01714
Er2 -0.00058 -0.00091 0.00277
Er3 0.00183 -0.00115 -0.00022
Er4 0.00189 0.00315 0.00042
Er5 -0.00084 0.00312 0.00087
Er6 -0.00095 0.00017 0.00046

Br9 moved by 0.01500 0.00000 0.00002
Cl1 -0.00101 0.00047 0.00093
Cl2 -0.00101 -0.00002 0.00423
Cl3 0.00435 -0.00246 -0.00399
Cl4 0.00353 -0.00160 -0.00010
Cl5 0.00127 0.00117 0.00171
Cl6 -0.00058 0.00037 -0.00190
Cl7 0.00123 -0.00048 -0.00001
Cl8 0.00072 0.00074 0.00121
K1 0.00050 0.00015 -0.00084
K2 0.00054 -0.00035 -0.00072
Br1 -0.00104 0.00155 -0.00002
Br2 -0.00032 -0.00011 0.00042
Br3 -0.00074 0.00020 0.00060
Br4 -0.00059 -0.00055 -0.00001
Br5 -0.00028 -0.00016 0.00021
Br6 0.00709 0.00450 0.00277
Br7 -0.00004 -0.00089 -0.00025
Br8 -0.00043 0.00027 0.00042
Br9 -0.03863 -0.02917 0.02150
Br10 0.00046 -0.00053 -0.00037
Br11 -0.00033 0.00124 0.00013
Br12 -0.00027 -0.00113 0.00041
Br13 0.00037 -0.00074 -0.00165
Br14 0.00030 0.00076 -0.00124
Br15 0.00058 -0.00148 0.00022
Br16 0.00063 -0.00090 0.00096
Br17 0.00048 0.00077 0.00097
Br18 0.00084 0.00122 0.00168
Br19 0.00066 0.00169 0.00080
Br20 0.00068 -0.00113 -0.00050
Br21 0.00090 -0.00038 -0.00152
Br22 0.00059 -0.00072 -0.00151
Br23 -0.00091 0.00008 0.00041
Br24 -0.00091 -0.00014 0.00052
Br25 -0.00090 -0.00033 -0.00082
Br26 -0.00117 0.00048 -0.00092
Br27 -0.00072 0.00005 -0.00134
Br28 -0.00075 -0.00004 -0.00143
Br29 -0.00025 -0.00247 0.00040
Br30 -0.00005 0.00004 0.00039
Br31 -0.00004 0.00147 0.00043
Br32 0.00201 0.00030 0.00125
Br33 0.00022 0.00011 0.00000
Br34 0.00034 0.00007 0.00060
Br35 0.00118 0.00242 -0.00321
Br36 -0.00028 0.00107 -0.00003
Te1 -0.00358 -0.00153 -0.00070
Te2 -0.00112 0.00023 0.00017
Te3 0.00087 -0.00150 -0.00035
Te4 0.00103 0.00025 0.00045
Te5 0.00067 0.00071 0.00055
Te6 0.00046 -0.00044 -0.00110
Er1 0.01321 0.02698 0.00031
Er2 -0.00059 -0.00062 0.00194
Er3 0.00186 -0.00247 -0.00025
Er4 -0.00002 0.00233 0.00011
Er5 0.01013 0.00107 -0.02134
Er6 -0.00117 -0.00043 -0.00057

Br9 moved by -0.01500 0.00000 -0.00002
Cl1 -0.00096 0.00012 0.00092
Cl2 -0.00095 -0.00056 -0.00238
Cl3 -0.00557 0.00181 0.00017
Cl4 -0.00120 -0.00043 0.00348
Cl5 0.00108 0.00088 0.00163
Cl6 -0.00068 0.00022 -0.00184
Cl7 0.00129 -0.00073 0.00002
Cl8 0.00182 0.00049 -0.00119
K1 0.00055 0.00066 -0.00099
K2 0.00050 -0.00047 -0.00111
Br1 -0.00096 0.00160 -0.00011
Br2 -0.00121 -0.00033 0.00088
Br3 -0.00078 0.00024 0.00069
Br4 -0.00141 -0.00259 -0.00012
Br5 -0.00093 0.00001 0.00081
Br6 -0.00705 -0.00252 -0.00313
Br7 0.00001 -0.00097 -0.00020
Br8 -0.00078 -0.00013 0.00059
Br9 0.03968 0.02989 -0.02178
Br10 0.00048 -0.00067 -0.00030
Br11 -0.00028 0.00127 0.00044
Br12 -0.00034 -0.00138 0.00015
Br13 0.00034 -0.00069 -0.00112
Br14 0.00041 0.00067 -0.00154
Br15 0.00110 -0.00090 0.00310
Br16 0.00024 -0.00053 0.00093
Br17 0.00039 0.00068 0.00093
Br18 0.00083 0.00119 0.00167
Br19 0.00072 0.00086 0.00038
Br20 0.00070 -0.00142 0.00171
Br21 0.00034 0.00174 -0.00131
Br22 0.00065 -0.00065 -0.00130
Br23 -0.00069 0.00044 0.00057
Br24 -0.00069 -0.00038 0.00046
Br25 -0.00113 -0.00050 -0.00086
Br26 -0.00086 0.00033 -0.00075
Br27 -0.00054 -0.00043 -0.00125
Br28 -0.00050 0.00041 -0.00116
Br29 0.00007 0.00243 0.00053
Br30 -0.00014 0.00001 0.00056
Br31 0.00016 0.00155 0.00059
Br32 -0.00191 -0.00336 -0.00025
Br33 0.00012 -0.00020 0.00013
Br34 0.00000 0.00001 -0.00046
Br35 -0.00174 -0.00442 0.00316
Br36 -0.00028 0.00096 0.00001
Te1 0.00110 0.00111 0.00019
Te2 -0.00137 0.00016 -0.00070
Te3 0.00141 0.00050 0.00012
Te4 0.00122 0.00075 -0.00069
Te5 0.00032 -0.00040 -0.00245
Te6 0.00052 0.00012 -0.00078
Er1 -0.01449 -0.02538 0.00341
Er2 -0.00052 -0.00048 0.00170
Er3 0.00183 -0.00153 -0.00054
Er4 0.00371 0.00166 -0.00090
Er5 -0.01249 -0.00084 0.01980
Er6 -0.00111 0.00011 -0.00053

Br9 moved by 0.00303 0.01469 0.00000
Cl1 -0.00103 0.00096 0.00104
Cl2 -0.00042 -0.00192 0.00224
Cl3 -0.00245 0.00007 0.00027
Cl4 -0.00012 -0.00059 0.00392
Cl5 0.00145 0.00149 0.00185
Cl6 -0.00044 0.00061 -0.00178
Cl7 0.00120 -0.00017 0.00008
Cl8 0.00248 0.00465 0.00632
K1 0.00047 -0.00088 -0.00050
K2 0.00054 -0.00005 -0.00111
Br1 -0.00090 0.00105 -0.00009
Br2 0.00030 0.00028 0.00020
Br3 -0.00098 0.00038 0.00080
Br4 -0.00057 -0.00055 0.00023
Br5 -0.00117 0.00003 0.00165
Br6 0.00536 0.00145 0.00265
Br7 0.00016 -0.00100 -0.00013
Br8 -0.00004 0.00071 0.00016
Br9 -0.03730 -0.08953 -0.00234
Br10 0.00040 -0.00037 -0.00023
Br11 -0.00028 0.00132 0.00048
Br12 -0.00035 -0.00135 0.00017
Br13 0.00054 -0.00083 -0.00157
Br14 -0.00028 0.00080 -0.00005
Br15 0.00072 -0.00138 0.00029
Br16 0.00102 -0.00130 0.00108
Br17 0.00095 0.00133 0.00088
Br18 0.00089 0.00137 0.00143
Br19 0.00053 0.00257 0.00091
Br20 0.00067 -0.00141 0.00018
Br21 0.00012 0.00257 0.00189
Br22 0.00053 -0.00077 -0.00145
Br23 -0.00103 -0.00031 0.00041
Br24 -0.00124 0.00069 0.00058
Br25 -0.00021 0.00026 -0.00082
Br26 -0.00083 0.00020 -0.00081
Br27 -0.00105 0.00030 -0.00166
Br28 -0.00026 0.00100 -0.00093
Br29 -0.00341 0.00457 -0.00005
Br30 0.00004 0.00006 0.00059
Br31 -0.00003 0.00133 0.00041
Br32 0.00474 0.00569 0.00277
Br33 0.00025 0.00017 0.00009
Br34 -0.00072 0.00171 0.00020
Br35 0.00334 -0.00085 -0.00700
Br36 -0.00042 0.00129 0.00027
Te1 -0.00196 -0.00117 -0.00425
Te2 -0.00143 0.00114 0.00029
Te3 0.00065 -0.00322 0.00015
Te4 0.00137 -0.00027 -0.00102
Te5 0.00036 0.00168 -0.00027
Te6 -0.00035 -0.00256 -0.00082
Er1 0.02483 0.06353 0.00371
Er2 -0.00071 -0.00075 0.00136
Er3 0.00187 -0.00352 -0.00014
Er4 0.00055 0.00163 -0.00365
Er5 0.00489 0.00922 -0.00783
Er6 -0.00126 -0.00133 -0.00103

Br9 moved by -0.00303 -0.01469 0.00000
Cl1 -0.00094 -0.00037 0.00082
Cl2 -0.00150 0.00136 -0.00030
Cl3 0.00112 -0.00063 -0.00400
Cl4 0.00239 -0.00144 -0.00050
Cl5 0.00091 0.00056 0.00150
Cl6 -0.00082 -0.00001 -0.00195
Cl7 0.00132 -0.00103 -0.00006
Cl8 0.00003 -0.00352 -0.00648
K1 0.00057 0.00168 -0.00133
K2 0.00050 -0.00076 -0.00072
Br1 -0.00110 0.00209 -0.00004
Br2 -0.00184 -0.00075 0.00111
Br3 -0.00055 0.00006 0.00049
Br4 -0.00144 -0.00260 -0.00035
Br5 -0.00005 -0.00016 -0.00062
Br6 -0.00533 0.00036 -0.00309
Br7 -0.00018 -0.00086 -0.00032
Br8 -0.00118 -0.00057 0.00086
Br9 0.03635 0.08638 0.00112
Br10 0.00054 -0.00082 -0.00043
Br11 -0.00033 0.00120 0.00009
Br12 -0.00026 -0.00116 0.00040
Br13 0.00017 -0.00060 -0.00120
Br14 0.00098 0.00063 -0.00272
Br15 0.00095 -0.00102 0.00305
Br16 -0.00014 -0.00014 0.00082
Br17 -0.00008 0.00011 0.00102
Br18 0.00077 0.00103 0.00191
Br19 0.00085 -0.00002 0.00026
Br20 0.00071 -0.00113 0.00102
Br21 0.00112 -0.00118 -0.00466
Br22 0.00070 -0.00060 -0.00137
Br23 -0.00057 0.00083 0.00058
Br24 -0.00037 -0.00120 0.00040
Br25 -0.00182 -0.00108 -0.00086
Br26 -0.00120 0.00061 -0.00087
Br27 -0.00021 -0.00067 -0.00092
Br28 -0.00099 -0.00061 -0.00165
Br29 0.00317 -0.00453 0.00097
Br30 -0.00023 -0.00001 0.00036
Br31 0.00015 0.00168 0.00060
Br32 -0.00453 -0.00858 -0.00171
Br33 0.00009 -0.00026 0.00004
Br34 0.00107 -0.00164 -0.00006
Br35 -0.00384 -0.00119 0.00689
Br36 -0.00013 0.00074 -0.00028
Te1 -0.00057 0.00083 0.00369
Te2 -0.00106 -0.00074 -0.00083
Te3 0.00161 0.00222 -0.00038
Te4 0.00089 0.00126 0.00078
Te5 0.00062 -0.00135 -0.00163
Te6 0.00134 0.00223 -0.00104
Er1 -0.02406 -0.05816 0.00039
Er2 -0.00040 -0.00035 0.00228
Er3 0.00182 -0.00050 -0.00067
Er4 0.00317 0.00229 0.00284
Er5 -0.00718 -0.00893 0.00687
Er6 -0.00102 0.00101 -0.00008

Br9 moved by 0.00278 0.00001 0.01474
Cl1 -0.00090 0.00053 0.00111
Cl2 0.00291 0.00010 0.00837
Cl3 -0.00325 0.00120 -0.00261
Cl4 -0.00442 0.00046 0.00838
Cl5 0.00125 0.00118 0.00193
Cl6 -0.00060 0.00038 -0.00160
Cl7 0.00134 -0.00050 0.00018
Cl8 0.00272 0.00554 0.00324
K1 0.00057 -0.00006 -0.00042
K2 0.00050 -0.00031 -0.00171
Br1 -0.00078 0.00089 -0.00014
Br2 -0.00068 -0.00006 0.00074
Br3 -0.00101 0.00045 0.00089
Br4 -0.00050 0.00021 -0.00009
Br5 -0.00159 0.00056 0.00199
Br6 0.00471 0.00513 0.00135
Br7 0.00031 -0.00123 0.00003
Br8 -0.00051 0.00025 0.00046
Br9 0.01403 -0.01073 -0.06962
Br10 0.00043 -0.00070 -0.00002
Br11 -0.00023 0.00134 0.00082
Br12 -0.00051 -0.00138 -0.00016
Br13 0.00024 -0.00069 -0.00072
Br14 0.00012 0.00072 -0.00121
Br15 -0.00003 -0.00153 0.00752
Br16 0.00055 -0.00086 0.00109
Br17 0.00059 0.00091 0.00086
Br18 0.00088 0.00126 0.00131
Br19 0.00073 0.00139 -0.00003
Br20 0.00072 -0.00169 0.00298
Br21 -0.00052 0.00421 0.00067
Br22 0.00051 -0.00073 -0.00114
Br23 -0.00073 0.00017 0.00049
Br24 -0.00092 0.00018 0.00047
Br25 -0.00066 -0.00011 -0.00093
Br26 -0.00048 0.00009 -0.00066
Br27 -0.00069 -0.00027 -0.00138
Br28 0.00004 0.00151 -0.00085
Br29 -0.00043 -0.00048 -0.00110
Br30 -0.00024 -0.00007 0.00102
Br31 0.00028 0.00137 0.00067
Br32 0.00034 0.00030 0.00089
Br33 0.00009 -0.00020 0.00024
Br34 0.00083 -0.00088 -0.00011
Br35 -0.00337 -0.00688 -0.00082
Br36 -0.00043 0.00101 0.00048
Te1 -0.00053 -0.00480 0.00029
Te2 -0.00151 0.00151 -0.00158
Te3 0.00096 -0.00019 0.00132
Te4 0.00173 0.00029 -0.00224
Te5 -0.00071 0.00016 -0.00358
Te6 0.00008 -0.00118 0.00000
Er1 -0.00047 0.00423 0.01001
Er2 -0.00061 -0.00027 0.00080
Er3 0.00180 -0.00231 -0.00077
Er4 0.00148 -0.00203 -0.00124
Er5 -0.01222 0.00308 0.03551
Er6 -0.00120 -0.00046 -0.00137

Br9 moved by -0.00278 -0.00001 -0.01474
Cl1 -0.00107 0.00005 0.00075
Cl2 -0.00497 -0.00066 -0.00675
Cl3 0.00198 -0.00179 -0.00108
Cl4 0.00685 -0.00252 -0.00513
Cl5 0.00110 0.00086 0.00141
Cl6 -0.00066 0.00022 -0.00214
Cl7 0.00118 -0.00071 -0.00018
Cl8 -0.00020 -0.00442 -0.00328
K1 0.00047 0.00088 -0.00141
K2 0.00054 -0.00051 -0.00012
Br1 -0.00122 0.00226 0.00001
Br2 -0.00084 -0.00039 0.00055
Br3 -0.00050 -0.00001 0.00039
Br4 -0.00150 -0.00335 -0.00003
Br5 0.00039 -0.00071 -0.00097
Br6 -0.00469 -0.00323 -0.00182
Br7 -0.00033 -0.00062 -0.00048
Br8 -0.00069 -0.00011 0.00055
Br9 -0.01419 0.01258 0.07135
Br10 0.00051 -0.00050 -0.00065
Br11 -0.00038 0.00117 -0.00025
Br12 -0.00010 -0.00113 0.00072
Br13 0.00046 -0.00074 -0.00205
Br14 0.00059 0.00071 -0.00158
Br15 0.00165 -0.00089 -0.00400
Br16 0.00032 -0.00057 0.00081
Br17 0.00028 0.00054 0.00104
Br18 0.00078 0.00114 0.00205
Br19 0.00066 0.00115 0.00121
Br20 0.00066 -0.00086 -0.00177
Br21 0.00174 -0.00276 -0.00344
Br22 0.00073 -0.00064 -0.00167
Br23 -0.00087 0.00035 0.00048
Br24 -0.00068 -0.00070 0.00051
Br25 -0.00136 -0.00072 -0.00075
Br26 -0.00154 0.00073 -0.00102
Br27 -0.00056 -0.00010 -0.00121
Br28 -0.00130 -0.00114 -0.00173
Br29 0.00027 0.00038 0.00203
Br30 0.00005 0.00012 -0.00007
Br31 -0.00016 0.00165 0.00034
Br32 -0.00027 -0.00339 0.00010
Br33 0.00025 0.00010 -0.00012
Br34 -0.00048 0.00094 0.00024
Br35 0.00285 0.00489 0.00083
Br36 -0.00013 0.00102 -0.00050
Te1 -0.00193 0.00439 -0.00076
Te2 -0.00098 -0.00114 0.00104
Te3 0.00130 -0.00080 -0.00154
Te4 0.00052 0.00074 0.00202
Te5 0.00167 0.00013 0.00173
Te6 0.00092 0.00088 -0.00190
Er1 -0.00072 -0.00329 -0.00640
Er2 -0.00050 -0.00083 0.00285
Er3 0.00189 -0.00169 -0.00002
Er4 0.00219 0.00605 0.00039
Er5 0.01116 -0.00315 -0.03886
Er6 -0.00108 0.00015 0.00028

Br11 moved by 0.01500 0.00000 0.00002
Cl1 -0.00112 0.00058 0.00091
Cl2 -0.00090 -0.00021 0.00078
Cl3 -0.00055 -0.00019 -0.00187
Cl4 0.00113 -0.00086 0.00170
Cl5 0.00137 0.00128 0.00173
Cl6 -0.00024 -0.00096 -0.00234
Cl7 0.00330 0.00163 0.00249
Cl8 0.00129 0.00071 -0.00001
K1 0.00050 0.00038 -0.00114
K2 -0.00006 0.00060 -0.00078
Br1 -0.00098 0.00164 -0.00015
Br2 -0.00081 -0.00028 0.00084
Br3 0.01195 -0.00384 0.00431
Br4 -0.00097 -0.00150 -0.00007
Br5 0.00061 -0.00124 -0.00391
Br6 0.00003 0.00096 -0.00019
Br7 -0.00008 -0.00085 -0.00028
Br8 -0.00092 0.00014 0.00091
Br9 0.00045 0.00063 -0.00025
Br10 0.00050 -0.00055 -0.00055
Br11 -0.05895 -0.00848 -0.05786
Br12 0.00002 -0.00130 0.00097
Br13 0.00036 -0.00069 -0.00145
Br14 0.00034 0.00072 -0.00131
Br15 0.00085 -0.00121 0.00157
Br16 0.00049 -0.00071 0.00104
Br17 0.00033 0.00061 0.00096
Br18 0.00080 0.00128 0.00193
Br19 0.00064 0.00145 0.00102
Br20 0.00513 0.00722 0.00338
Br21 0.00062 0.00068 -0.00137
Br22 0.00065 -0.00067 -0.00146
Br23 -0.00100 0.00022 0.00049
Br24 -0.00071 -0.00044 0.00060
Br25 -0.00089 -0.00062 -0.00063
Br26 0.00089 -0.00045 0.00150
Br27 -0.00098 0.00053 -0.00038
Br28 0.00170 0.00034 0.00161
Br29 -0.00011 -0.00002 0.00054
Br30 -0.00006 0.00005 0.00039
Br31 0.00005 0.00155 0.00049
Br32 0.00011 -0.00151 0.00055
Br33 -0.00169 -0.00017 -0.00147
Br34 0.00019 0.00012 0.00020
Br35 -0.00029 -0.00096 0.00008
Br36 -0.00027 0.00118 -0.00016
Te1 -0.00131 -0.00031 -0.00044
Te2 -0.00128 0.00002 -0.00010
Te3 0.00042 -0.00074 -0.00200
Te4 0.03727 0.00708 0.04896
Te5 0.00250 0.00111 -0.00035
Te6 0.00062 0.00068 -0.00173
Er1 -0.00056 0.00053 0.00167
Er2 -0.00055 -0.00074 0.00210
Er3 0.00278 -0.00328 -0.00061
Er4 -0.00013 -0.00004 0.00029
Er5 -0.00091 -0.00010 -0.00076
Er6 -0.00152 -0.00103 -0.00040

Br11 moved by -0.01500 0.00000 -0.00002
Cl1 -0.00085 0.00000 0.00094
Cl2 -0.00107 -0.00037 0.00109
Cl3 -0.00071 -0.00040 -0.00186
Cl4 0.00123 -0.00118 0.00165
Cl5 0.00099 0.00077 0.00160
Cl6 -0.00103 0.00155 -0.00140
Cl7 -0.00084 -0.00291 -0.00256
Cl8 0.00123 0.00050 0.00002
K1 0.00055 0.00043 -0.00069
K2 0.00110 -0.00141 -0.00104
Br1 -0.00103 0.00151 0.00002
Br2 -0.00071 -0.00017 0.00045
Br3 -0.01324 0.00421 -0.00277
Br4 -0.00104 -0.00165 -0.00006
Br5 -0.00183 0.00111 0.00494
Br6 -0.00006 0.00090 -0.00026
Br7 0.00005 -0.00101 -0.00017
Br8 -0.00029 0.00000 0.00010
Br9 0.00050 0.00057 -0.00041
Br10 0.00044 -0.00065 -0.00012
Br11 0.05765 0.01091 0.05636
Br12 -0.00063 -0.00122 -0.00040
Br13 0.00035 -0.00075 -0.00133
Br14 0.00037 0.00071 -0.00146
Br15 0.00082 -0.00119 0.00178
Br16 0.00039 -0.00073 0.00086
Br17 0.00055 0.00084 0.00095
Br18 0.00086 0.00113 0.00143
Br19 0.00074 0.00110 0.00016
Br20 -0.00369 -0.00957 -0.00216
Br21 0.00062 0.00069 -0.00145
Br22 0.00059 -0.00070 -0.00135
Br23 -0.00060 0.00029 0.00049
Br24 -0.00089 -0.00008 0.00039
Br25 -0.00113 -0.00021 -0.00105
Br26 -0.00296 0.00128 -0.00324
Br27 -0.00027 -0.00089 -0.00216
Br28 -0.00294 0.00003 -0.00416
Br29 -0.00007 -0.00003 0.00041
Br30 -0.00013 0.00000 0.00055
Br31 0.00007 0.00146 0.00053
Br32 0.00001 -0.00151 0.00047
Br33 0.00201 0.00010 0.00156
Br34 0.00015 -0.00003 -0.00007
Br35 -0.00026 -0.00108 -0.00009
Br36 -0.00029 0.00085 0.00014
Te1 -0.00118 -0.00008 -0.00010
Te2 -0.00121 0.00036 -0.00043
Te3 0.00183 -0.00027 0.00175
Te4 -0.03445 -0.00613 -0.04730
Te5 -0.00153 -0.00074 -0.00155
Te6 0.00037 -0.00100 -0.00017
Er1 -0.00056 0.00057 0.00196
Er2 -0.00057 -0.00036 0.00155
Er3 0.00093 -0.00075 -0.00018
Er4 0.00382 0.00404 -0.00111
Er5 -0.00137 0.00042 -0.00035
Er6 -0.00077 0.00072 -0.00069

Br11 moved by 0.00303 0.01469 0.00000
Cl1 -0.00113 0.00008 0.00091
Cl2 -0.00090 -0.00021 0.00100
Cl3 -0.00073 -0.00022 -0.00164
Cl4 0.00114 -0.00096 0.00186
Cl5 0.00117 0.00094 0.00165
Cl6 -0.00193 0.00401 -0.00012
Cl7 0.00242 0.00009 0.00171
Cl8 0.00134 0.00054 0.00010
K1 0.00053 0.00040 -0.00083
K2 -0.00012 0.00106 -0.00004
Br1 -0.00104 0.00189 -0.00016
Br2 -0.00079 -0.00023 0.00065
Br3 -0.00162 -0.00156 -0.00198
Br4 -0.00101 -0.00157 -0.00005
Br5 -0.00111 0.00015 0.00277
Br6 0.00002 0.00093 -0.00020
Br7 -0.00010 -0.00066 -0.00027
Br8 -0.00063 0.00008 0.00038
Br9 0.00045 0.00067 -0.00023
Br10 0.00036 -0.00071 -0.00023
Br11 -0.02162 -0.03289 -0.01988
Br12 -0.00020 -0.00123 0.00043
Br13 0.00032 -0.00069 -0.00136
Br14 0.00034 0.00072 -0.00133
Br15 0.00110 -0.00116 0.00142
Br16 0.00107 -0.00157 0.00112
Br17 0.00042 0.00074 0.00083
Br18 0.00088 0.00108 0.00140
Br19 0.00072 0.00126 0.00044
Br20 0.01123 0.01015 0.00541
Br21 0.00060 0.00070 -0.00138
Br22 0.00075 -0.00061 -0.00139
Br23 -0.00079 0.00023 0.00039
Br24 -0.00083 -0.00023 0.00043
Br25 -0.00075 -0.00040 -0.00102
Br26 0.00028 -0.00126 -0.00134
Br27 -0.00070 0.00017 -0.00090
Br28 0.00043 -0.00041 0.00035
Br29 -0.00012 0.00000 0.00050
Br30 -0.00006 0.00007 0.00043
Br31 0.00011 0.00170 0.00056
Br32 0.00007 -0.00147 0.00052
Br33 -0.00277 0.00366 -0.01151
Br34 0.00017 0.00008 0.00005
Br35 -0.00028 -0.00093 0.00010
Br36 -0.00023 0.00100 -0.00001
Te1 -0.00121 -0.00023 -0.00035
Te2 -0.00126 -0.00061 -0.00028
Te3 0.00094 -0.00052 -0.00028
Te4 0.01528 0.01507 0.02019
Te5 -0.00089 0.00233 0.00065
Te6 0.00038 0.00011 -0.00041
Er1 -0.00057 0.00043 0.00165
Er2 -0.00054 -0.00091 0.00191
Er3 0.00314 -0.00173 -0.00019
Er4 0.00139 0.00166 -0.00066
Er5 -0.00098 0.00002 -0.00094
Er6 -0.00215 0.00092 -0.00084

Br11 moved by -0.00303 -0.01469 0.00000
Cl1 -0.00083 0.00050 0.00095
Cl2 -0.00107 -0.00038 0.00085
Cl3 -0.00053 -0.00038 -0.00210
Cl4 0.00122 -0.00109 0.00148
Cl5 0.00118 0.00110 0.00169
Cl6 0.00074 -0.00356 -0.00369
Cl7 0.00009 -0.00129 -0.00174
Cl8 0.00118 0.00067 -0.00010
K1 0.00052 0.00041 -0.00100
K2 0.00111 -0.00179 -0.00177
Br1 -0.00096 0.00126 0.00003
Br2 -0.00073 -0.00022 0.00064
Br3 0.00003 0.00206 0.00326
Br4 -0.00099 -0.00158 -0.00007
Br5 -0.00011 -0.00031 -0.00174
Br6 -0.00005 0.00093 -0.00026
Br7 0.00007 -0.00119 -0.00019
Br8 -0.00058 0.00006 0.00063
Br9 0.00049 0.00053 -0.00044
Br10 0.00059 -0.00048 -0.00044
Br11 0.02083 0.03533 0.02050
Br12 -0.00041 -0.00128 0.00013
Br13 0.00038 -0.00074 -0.00141
Br14 0.00037 0.00072 -0.00145
Br15 0.00056 -0.00124 0.00194
Br16 -0.00021 0.00014 0.00078
Br17 0.00046 0.00070 0.00107
Br18 0.00078 0.00132 0.00195
Br19 0.00067 0.00129 0.00073
Br20 -0.00950 -0.01233 -0.00406
Br21 0.00063 0.00067 -0.00144
Br22 0.00049 -0.00075 -0.00143
Br23 -0.00081 0.00030 0.00059
Br24 -0.00077 -0.00028 0.00055
Br25 -0.00128 -0.00042 -0.00066
Br26 -0.00231 0.00209 -0.00031
Br27 -0.00055 -0.00056 -0.00170
Br28 -0.00171 0.00077 -0.00297
Br29 -0.00007 -0.00004 0.00044
Br30 -0.00013 -0.00002 0.00051
Br31 0.00001 0.00132 0.00046
Br32 0.00005 -0.00154 0.00049
Br33 0.00312 -0.00381 0.01180
Br34 0.00017 0.00000 0.00007
Br35 -0.00027 -0.00111 -0.00011
Br36 -0.00033 0.00103 -0.00001
Te1 -0.00128 -0.00016 -0.00017
Te2 -0.00123 0.00099 -0.00025
Te3 0.00133 -0.00046 0.00008
Te4 -0.01318 -0.01430 -0.02067
Te5 0.00194 -0.00202 -0.00255
Te6 0.00061 -0.00045 -0.00145
Er1 -0.00055 0.00067 0.00200
Er2 -0.00057 -0.00021 0.00174
Er3 0.00051 -0.00227 -0.00062
Er4 0.00231 0.00238 -0.00013
Er5 -0.00130 0.00031 -0.00015
Er6 -0.00011 -0.00128 -0.00027

Br11 moved by 0.00278 0.00001 0.01474
Cl1 -0.00101 0.00078 0.00107
Cl2 -0.00049 0.00054 0.00119
Cl3 -0.00103 0.00031 -0.00121
Cl4 0.00073 -0.00035 0.00168
Cl5 0.00141 0.00132 0.00201
Cl6 -0.00104 0.00180 -0.00117
Cl7 0.00448 0.00291 0.00299
Cl8 0.00163 0.00094 0.00028
K1 0.00046 0.00047 -0.00150
K2 -0.00037 0.00200 0.00055
Br1 -0.00107 0.00156 -0.00005
Br2 -0.00097 -0.00035 0.00093
Br3 0.00487 -0.00456 -0.00221
Br4 -0.00097 -0.00156 -0.00004
Br5 -0.00227 0.00267 0.00378
Br6 0.00014 0.00092 -0.00007
Br7 -0.00017 -0.00098 -0.00037
Br8 -0.00108 0.00001 0.00136
Br9 0.00031 0.00083 0.00025
Br10 0.00060 -0.00044 -0.00084
Br11 -0.06915 -0.00930 -0.12775
Br12 0.00042 -0.00128 0.00179
Br13 0.00050 -0.00070 -0.00182
Br14 0.00020 0.00076 -0.00094
Br15 0.00104 -0.00143 0.00242
Br16 0.00137 -0.00139 0.00124
Br17 0.00016 0.00036 0.00102
Br18 0.00091 0.00118 0.00206
Br19 0.00056 0.00164 0.00164
Br20 0.00279 0.00277 -0.00091
Br21 0.00073 0.00065 -0.00117
Br22 0.00050 -0.00074 -0.00165
Br23 -0.00131 -0.00052 0.00042
Br24 -0.00054 -0.00082 0.00069
Br25 -0.00105 -0.00100 -0.00033
Br26 0.00367 -0.00180 0.00138
Br27 -0.00038 0.00108 0.00374
Br28 0.00442 -0.00001 0.00523
Br29 -0.00019 0.00001 0.00078
Br30 -0.00002 0.00004 0.00015
Br31 -0.00018 0.00139 0.00028
Br32 0.00030 -0.00157 0.00072
Br33 0.00137 -0.00636 0.00835
Br34 0.00009 0.00056 0.00028
Br35 -0.00030 -0.00065 0.00039
Br36 -0.00022 0.00136 -0.00033
Te1 -0.00144 -0.00011 -0.00125
Te2 -0.00104 0.00034 0.00066
Te3 0.00019 -0.00132 -0.00376
Te4 0.05325 0.01074 0.10439
Te5 0.00039 0.00374 -0.00223
Te6 0.00087 0.00229 -0.00262
Er1 -0.00057 0.00034 0.00102
Er2 -0.00050 -0.00061 0.00260
Er3 0.00195 -0.00270 -0.00199
Er4 -0.00056 -0.00258 -0.00106
Er5 -0.00087 -0.00115 -0.00158
Er6 -0.00155 -0.00204 -0.00050

Br11 moved by -0.00278 -0.00001 -0.01474
Cl1 -0.00096 -0.00020 0.00079
Cl2 -0.00147 -0.00111 0.00067
Cl3 -0.00024 -0.00090 -0.00252
Cl4 0.00162 -0.00168 0.00167
Cl5 0.00094 0.00073 0.00134
Cl6 -0.00023 -0.00117 -0.00253
Cl7 -0.00206 -0.00424 -0.00305
Cl8 0.00089 0.00027 -0.00027
K1 0.00058 0.00034 -0.00033
K2 0.00140 -0.00277 -0.00238
Br1 -0.00093 0.00159 -0.00008
Br2 -0.00056 -0.00009 0.00036
Br3 -0.00623 0.00491 0.00338
Br4 -0.00104 -0.00158 -0.00008
Br5 0.00100 -0.00273 -0.00266
Br6 -0.00017 0.00094 -0.00039
Br7 0.00014 -0.00087 -0.00008
Br8 -0.00014 0.00013 -0.00034
Br9 0.00063 0.00037 -0.00091
Br10 0.00034 -0.00074 0.00017
Br11 0.06442 0.01177 0.12188
Br12 -0.00103 -0.00124 -0.00123
Br13 0.00021 -0.00074 -0.00096
Br14 0.00050 0.00068 -0.00184
Br15 0.00062 -0.00097 0.00092
Br16 -0.00051 -0.00004 0.00066
Br17 0.00071 0.00109 0.00088
Br18 0.00075 0.00122 0.00129
Br19 0.00082 0.00091 -0.00046
Br20 -0.00143 -0.00531 0.00207
Br21 0.00050 0.00072 -0.00164
Br22 0.00074 -0.00063 -0.00117
Br23 -0.00028 0.00105 0.00056
Br24 -0.00106 0.00029 0.00029
Br25 -0.00098 0.00018 -0.00135
Br26 -0.00577 0.00265 -0.00307
Br27 -0.00085 -0.00148 -0.00646
Br28 -0.00557 0.00037 -0.00763
Br29 0.00000 -0.00006 0.00016
Br30 -0.00017 0.00001 0.00079
Br31 0.00030 0.00163 0.00073
Br32 -0.00017 -0.00145 0.00030
Br33 -0.00098 0.00602 -0.00793
Br34 0.00025 -0.00047 -0.00015
Br35 -0.00026 -0.00139 -0.00040
Br36 -0.00034 0.00067 0.00031
Te1 -0.00105 -0.00028 0.00071
Te2 -0.00145 0.00005 -0.00119
Te3 0.00208 0.00032 0.00353
Te4 -0.04687 -0.00938 -0.09837
Te5 0.00058 -0.00344 0.00032
Te6 0.00011 -0.00258 0.00073
Er1 -0.00055 0.00076 0.00262
Er2 -0.00061 -0.00050 0.00105
Er3 0.00177 -0.00132 0.00116
Er4 0.00421 0.00655 0.00027
Er5 -0.00139 0.00146 0.00048
Er6 -0.00075 0.00170 -0.00062

Br13 moved by 0.01500 0.00000 0.00002
Cl1 -0.00111 0.00048 0.00073
Cl2 -0.00167 -0.00021 0.00116
Cl3 -0.00075 -0.00015 -0.00182
Cl4 0.00118 -0.00102 0.00191
Cl5 0.00126 0.00111 0.00138
Cl6 -0.00049 0.00045 -0.00200
Cl7 0.00113 -0.00042 -0.00011
Cl8 0.00128 0.00086 0.00001
K1 0.00049 0.00054 -0.00072
K2 0.00074 -0.00004 -0.00080
Br1 0.00088 -0.00141 -0.00374
Br2 -0.00071 -0.00020 0.00059
Br3 -0.00081 0.00019 0.00071
Br4 -0.00104 -0.00175 -0.00017
Br5 -0.00081 -0.00001 0.00093
Br6 -0.00018 0.00097 -0.00040
Br7 -0.00086 0.00000 0.00138
Br8 -0.00046 0.00012 0.00022
Br9 0.00049 0.00078 -0.00045
Br10 0.00042 0.00003 -0.00056
Br11 -0.00030 0.00123 0.00043
Br12 -0.00032 -0.00124 0.00014
Br13 -0.03375 0.00000 0.04768
Br14 0.00121 0.00067 -0.00290
Br15 0.00090 -0.00119 0.00140
Br16 0.00055 -0.00085 0.00084
Br17 -0.00056 0.00001 0.00093
Br18 0.00076 0.00116 0.00207
Br19 0.00071 0.00115 0.00048
Br20 0.00082 -0.00180 0.00045
Br21 0.00060 0.00072 -0.00171
Br22 0.00595 0.00085 -0.00611
Br23 -0.00084 0.00021 0.00044
Br24 -0.00089 -0.00034 0.00056
Br25 -0.00142 -0.00071 -0.00085
Br26 -0.00097 0.00033 -0.00091
Br27 -0.00075 -0.00012 -0.00150
Br28 -0.00046 0.00028 -0.00103
Br29 0.00007 0.00009 -0.00153
Br30 0.00425 0.00118 -0.00428
Br31 -0.00229 0.00045 0.00339
Br32 -0.00007 -0.00154 0.00038
Br33 0.00016 -0.00017 0.00006
Br34 0.00018 -0.00004 0.00003
Br35 0.00011 -0.00091 -0.00017
Br36 0.00007 0.00160 -0.00056
Te1 -0.00265 0.00022 0.00291
Te2 0.02660 0.00135 -0.03879
Te3 0.00107 -0.00039 0.00041
Te4 0.00127 0.00083 -0.00075
Te5 0.00037 0.00043 -0.00029
Te6 0.00159 0.00063 -0.00143
Er1 0.00032 0.00005 0.00248
Er2 -0.00293 -0.00179 0.00084
Er3 0.00190 -0.00239 0.00014
Er4 0.00146 0.00114 -0.00103
Er5 -0.00048 -0.00042 -0.00061
Er6 -0.00118 -0.00101 0.00015

Br13 moved by -0.01500 0.00000 -0.00002
Cl1 -0.00086 0.00010 0.00113
Cl2 -0.00030 -0.00034 0.00069
Cl3 -0.00051 -0.00045 -0.00192
Cl4 0.00117 -0.00102 0.00143
Cl5 0.00109 0.00093 0.00196
Cl6 -0.00077 0.00014 -0.00173
Cl7 0.00139 -0.00079 0.00012
Cl8 0.00124 0.00035 0.00000
K1 0.00056 0.00027 -0.00111
K2 0.00030 -0.00078 -0.00102
Br1 -0.00287 0.00454 0.00352
Br2 -0.00081 -0.00024 0.00070
Br3 -0.00070 0.00025 0.00057
Br4 -0.00096 -0.00139 0.00005
Br5 -0.00040 -0.00014 0.00009
Br6 0.00016 0.00089 -0.00006
Br7 0.00086 -0.00187 -0.00182
Br8 -0.00076 0.00002 0.00079
Br9 0.00046 0.00041 -0.00022
Br10 0.00053 -0.00123 -0.00011
Br11 -0.00031 0.00129 0.00014
Br12 -0.00029 -0.00127 0.00043
Br13 0.03436 -0.00149 -0.04931
Br14 -0.00051 0.00076 0.00014
Br15 0.00077 -0.00121 0.00196
Br16 0.00033 -0.00059 0.00106
Br17 0.00145 0.00142 0.00096
Br18 0.00090 0.00125 0.00128
Br19 0.00067 0.00141 0.00070
Br20 0.00057 -0.00075 0.00074
Br21 0.00064 0.00065 -0.00110
Br22 -0.00463 -0.00215 0.00305
Br23 -0.00076 0.00031 0.00054
Br24 -0.00071 -0.00018 0.00042
Br25 -0.00059 -0.00011 -0.00083
Br26 -0.00105 0.00048 -0.00077
Br27 -0.00050 -0.00026 -0.00109
Br28 -0.00079 0.00009 -0.00156
Br29 -0.00025 -0.00015 0.00248
Br30 -0.00450 -0.00115 0.00525
Br31 0.00238 0.00254 -0.00241
Br32 0.00019 -0.00148 0.00064
Br33 0.00018 0.00008 0.00006
Br34 0.00015 0.00013 0.00010
Br35 -0.00067 -0.00114 0.00018
Br36 -0.00063 0.00042 0.00055
Te1 0.00018 -0.00061 -0.00348
Te2 -0.02905 -0.00092 0.03737
Te3 0.00119 -0.00060 -0.00064
Te4 0.00099 0.00017 0.00053
Te5 0.00061 -0.00012 -0.00160
Te6 -0.00063 -0.00096 -0.00045
Er1 -0.00146 0.00107 0.00116
Er2 0.00185 0.00071 0.00286
Er3 0.00179 -0.00161 -0.00094
Er4 0.00222 0.00287 0.00024
Er5 -0.00179 0.00074 -0.00049
Er6 -0.00110 0.00070 -0.00126

Br13 moved by 0.00303 0.01469 0.00000
Cl1 -0.00104 0.00041 0.00085
Cl2 -0.00216 0.00636 -0.00092
Cl3 -0.00062 -0.00032 -0.00191
Cl4 0.00127 -0.00127 0.00175
Cl5 0.00123 0.00109 0.00154
Cl6 -0.00056 0.00042 -0.00202
Cl7 0.00121 -0.00047 -0.00003
Cl8 0.00114 0.00077 -0.00006
K1 0.00051 0.00046 -0.00075
K2 0.00046 -0.00043 -0.00103
Br1 -0.00337 0.00074 0.00534
Br2 -0.00074 -0.00021 0.00063
Br3 -0.00082 0.00025 0.00067
Br4 -0.00102 -0.00156 -0.00006
Br5 -0.00066 -0.00007 0.00055
Br6 -0.00005 0.00091 -0.00025
Br7 0.00049 -0.00012 -0.00400
Br8 -0.00053 0.00012 0.00037
Br9 0.00045 0.00052 -0.00033
Br10 0.00042 -0.00040 -0.00038
Br11 -0.00028 0.00127 0.00033
Br12 -0.00031 -0.00126 0.00022
Br13 -0.00576 -0.02294 0.01381
Br14 0.00056 0.00073 -0.00170
Br15 0.00084 -0.00120 0.00174
Br16 0.00049 -0.00079 0.00096
Br17 -0.00010 0.00354 0.00229
Br18 0.00074 0.00110 0.00183
Br19 0.00071 0.00122 0.00046
Br20 0.00059 -0.00098 0.00073
Br21 0.00061 0.00070 -0.00146
Br22 0.00229 -0.00064 -0.00499
Br23 -0.00078 0.00029 0.00048
Br24 -0.00089 -0.00057 0.00057
Br25 -0.00119 -0.00052 -0.00084
Br26 -0.00101 0.00040 -0.00081
Br27 -0.00069 -0.00009 -0.00137
Br28 -0.00057 0.00023 -0.00124
Br29 -0.00012 -0.00004 0.00023
Br30 0.00150 0.00015 -0.00164
Br31 -0.00137 0.00013 0.00259
Br32 0.00003 -0.00146 0.00045
Br33 0.00021 0.00001 0.00004
Br34 0.00018 0.00000 0.00004
Br35 -0.00021 -0.00102 0.00001
Br36 -0.00021 0.00114 -0.00034
Te1 -0.00148 -0.00009 0.00037
Te2 0.00642 0.01300 -0.01287
Te3 0.00109 -0.00046 0.00011
Te4 0.00109 0.00027 -0.00017
Te5 0.00043 0.00024 -0.00110
Te6 0.00101 0.00052 -0.00105
Er1 -0.00036 0.00050 0.00162
Er2 -0.00067 -0.00009 0.00187
Er3 0.00183 -0.00230 -0.00011
Er4 0.00153 0.00186 -0.00052
Er5 -0.00070 0.00056 -0.00031
Er6 -0.00109 -0.00060 -0.00020

Br13 moved by -0.00303 -0.01469 0.00000
Cl1 -0.00092 0.00017 0.00101
Cl2 0.00024 -0.00724 0.00286
Cl3 -0.00064 -0.00028 -0.00183
Cl4 0.00109 -0.00077 0.00159
Cl5 0.00112 0.00096 0.00181
Cl6 -0.00070 0.00017 -0.00172
Cl7 0.00132 -0.00074 0.00004
Cl8 0.00138 0.00043 0.00007
K1 0.00053 0.00035 -0.00107
K2 0.00058 -0.00039 -0.00079
Br1 0.00144 0.00239 -0.00553
Br2 -0.00078 -0.00024 0.00066
Br3 -0.00070 0.00019 0.00062
Br4 -0.00098 -0.00158 -0.00006
Br5 -0.00055 -0.00007 0.00046
Br6 0.00003 0.00094 -0.00020
Br7 -0.00054 -0.00169 0.00341
Br8 -0.00068 0.00003 0.00065
Br9 0.00049 0.00067 -0.00034
Br10 0.00052 -0.00081 -0.00028
Br11 -0.00033 0.00124 0.00024
Br12 -0.00029 -0.00126 0.00035
Br13 0.00658 0.02185 -0.01712
Br14 0.00013 0.00071 -0.00105
Br15 0.00083 -0.00120 0.00162
Br16 0.00038 -0.00065 0.00094
Br17 0.00094 -0.00199 -0.00033
Br18 0.00092 0.00130 0.00151
Br19 0.00067 0.00133 0.00072
Br20 0.00079 -0.00156 0.00046
Br21 0.00063 0.00067 -0.00135
Br22 -0.00100 -0.00075 0.00210
Br23 -0.00082 0.00023 0.00051
Br24 -0.00072 0.00006 0.00041
Br25 -0.00085 -0.00031 -0.00084
Br26 -0.00102 0.00041 -0.00086
Br27 -0.00056 -0.00028 -0.00122
Br28 -0.00069 0.00013 -0.00135
Br29 -0.00007 -0.00001 0.00075
Br30 -0.00178 -0.00013 0.00265
Br31 0.00148 0.00291 -0.00160
Br32 0.00010 -0.00155 0.00056
Br33 0.00013 -0.00010 0.00009
Br34 0.00015 0.00008 0.00009
Br35 -0.00036 -0.00103 -0.00002
Br36 -0.00035 0.00088 0.00032
Te1 -0.00098 -0.00031 -0.00096
Te2 -0.00914 -0.01279 0.01286
Te3 0.00117 -0.00053 -0.00034
Te4 0.00117 0.00074 -0.00005
Te5 0.00055 0.00007 -0.00079
Te6 0.00000 -0.00083 -0.00082
Er1 -0.00078 0.00062 0.00200
Er2 -0.00039 -0.00098 0.00181
Er3 0.00186 -0.00170 -0.00069
Er4 0.00216 0.00216 -0.00027
Er5 -0.00158 -0.00023 -0.00078
Er6 -0.00119 0.00029 -0.00091

Br13 moved by 0.00278 0.00001 0.01474
Cl1 -0.00072 -0.00023 0.00128
Cl2 -0.00032 -0.00427 0.00090
Cl3 -0.00033 -0.00074 -0.00186
Cl4 0.00107 -0.00118 0.00104
Cl5 0.00097 0.00076 0.00225
Cl6 -0.00094 -0.00013 -0.00152
Cl7 0.00154 -0.00107 0.00018
Cl8 0.00116 -0.00015 0.00008
K1 0.00053 0.00029 -0.00154
K2 0.00042 -0.00117 -0.00084
Br1 -0.00369 0.00705 -0.00079
Br2 -0.00089 -0.00029 0.00078
Br3 -0.00059 0.00021 0.00048
Br4 -0.00090 -0.00137 0.00005
Br5 -0.00011 -0.00022 -0.00042
Br6 0.00043 0.00113 0.00028
Br7 0.00045 -0.00435 0.00130
Br8 -0.00098 -0.00010 0.00117
Br9 0.00022 0.00050 0.00036
Br10 0.00061 -0.00178 -0.00022
Br11 -0.00036 0.00129 -0.00011
Br12 -0.00024 -0.00130 0.00069
Br13 0.04046 0.00496 -0.11785
Br14 -0.00098 0.00072 0.00096
Br15 0.00077 -0.00109 0.00217
Br16 0.00018 -0.00037 0.00109
Br17 0.00201 0.00359 0.00160
Br18 0.00099 0.00129 0.00098
Br19 0.00062 0.00155 0.00105
Br20 0.00069 -0.00068 0.00043
Br21 0.00048 0.00070 -0.00072
Br22 -0.00285 -0.00338 -0.00508
Br23 -0.00039 0.00098 0.00052
Br24 -0.00080 -0.00010 0.00010
Br25 -0.00015 0.00024 -0.00078
Br26 -0.00122 0.00067 -0.00080
Br27 -0.00032 -0.00036 -0.00080
Br28 -0.00107 -0.00013 -0.00189
Br29 -0.00141 0.00036 0.00537
Br30 -0.00977 -0.00250 0.00947
Br31 0.00109 0.00212 0.00373
Br32 0.00049 -0.00138 0.00093
Br33 0.00017 0.00018 0.00005
Br34 0.00011 0.00029 0.00017
Br35 -0.00113 -0.00188 0.00194
Br36 -0.00087 -0.00046 0.00073
Te1 0.00016 -0.00089 -0.00467
Te2 -0.03074 -0.00414 0.09799
Te3 0.00129 -0.00075 -0.00148
Te4 0.00092 0.00009 0.00135
Te5 0.00059 -0.00111 -0.00158
Te6 -0.00193 -0.00221 -0.00014
Er1 0.00012 -0.00020 -0.00123
Er2 0.00404 0.00360 0.00598
Er3 0.00179 -0.00097 -0.00158
Er4 0.00274 0.00400 0.00102
Er5 -0.00217 0.00249 -0.00081
Er6 -0.00124 0.00190 -0.00178

Br13 moved by -0.00278 -0.00001 -0.01474
Cl1 -0.00125 0.00082 0.00058
Cl2 -0.00166 0.00370 0.00093
Cl3 -0.00094 0.00014 -0.00188
Cl4 0.00128 -0.00086 0.00230
Cl5 0.00138 0.00128 0.00109
Cl6 -0.00032 0.00073 -0.00222
Cl7 0.00099 -0.00014 -0.00017
Cl8 0.00136 0.00137 -0.00007
K1 0.00051 0.00052 -0.00029
K2 0.00062 0.00035 -0.00099
Br1 0.00171 -0.00395 0.00068
Br2 -0.00062 -0.00016 0.00051
Br3 -0.00093 0.00023 0.00081
Br4 -0.00111 -0.00177 -0.00017
Br5 -0.00110 0.00008 0.00144
Br6 -0.00045 0.00073 -0.00074
Br7 -0.00045 0.00256 -0.00182
Br8 -0.00023 0.00024 -0.00016
Br9 0.00073 0.00070 -0.00103
Br10 0.00033 0.00059 -0.00044
Br11 -0.00025 0.00122 0.00067
Br12 -0.00037 -0.00122 -0.00013
Br13 -0.04262 -0.00658 0.12061
Br14 0.00169 0.00071 -0.00371
Br15 0.00090 -0.00131 0.00118
Br16 0.00070 -0.00107 0.00081
Br17 -0.00113 -0.00214 0.00029
Br18 0.00068 0.00111 0.00236
Br19 0.00077 0.00100 0.00012
Br20 0.00069 -0.00186 0.00076
Br21 0.00075 0.00067 -0.00210
Br22 0.00411 0.00205 0.00237
Br23 -0.00122 -0.00047 0.00046
Br24 -0.00081 -0.00042 0.00088
Br25 -0.00188 -0.00107 -0.00090
Br26 -0.00081 0.00015 -0.00088
Br27 -0.00094 -0.00001 -0.00178
Br28 -0.00019 0.00051 -0.00070
Br29 0.00120 -0.00040 -0.00432
Br30 0.00976 0.00260 -0.00879
Br31 -0.00096 0.00088 -0.00289
Br32 -0.00037 -0.00164 0.00008
Br33 0.00017 -0.00027 0.00007
Br34 0.00022 -0.00020 -0.00004
Br35 0.00057 -0.00018 -0.00193
Br36 0.00032 0.00250 -0.00075
Te1 -0.00264 0.00049 0.00416
Te2 0.03093 0.00466 -0.10373
Te3 0.00097 -0.00024 0.00126
Te4 0.00134 0.00091 -0.00158
Te5 0.00040 0.00144 -0.00031
Te6 0.00292 0.00189 -0.00173
Er1 -0.00121 0.00129 0.00488
Er2 -0.00522 -0.00474 -0.00244
Er3 0.00190 -0.00305 0.00079
Er4 0.00094 -0.00001 -0.00182
Er5 -0.00010 -0.00216 -0.00028
Er6 -0.00104 -0.00223 0.00068

Br15 moved by 0.01500 0.00000 0.00002
Cl1 -0.00100 0.00032 0.00098
Cl2 -0.00100 -0.00026 0.00093
Cl3 -0.00070 -0.00025 -0.00214
Cl4 0.00118 -0.00099 0.00129
Cl5 0.00119 0.00113 0.00178
Cl6 -0.00065 0.00032 -0.00180
Cl7 0.00131 -0.00067 0.00004
Cl8 0.00123 0.00071 -0.00010
K1 0.00052 0.00045 -0.00086
K2 0.00026 -0.00071 -0.00082
Br1 -0.00098 0.00138 -0.00002
Br2 -0.00084 -0.00062 0.00072
Br3 -0.00089 0.00038 0.00076
Br4 -0.00103 -0.00143 -0.00010
Br5 -0.00061 0.00001 0.00031
Br6 0.00067 0.00026 0.00034
Br7 0.00006 -0.00104 -0.00021
Br8 -0.00085 0.00001 0.00078
Br9 0.00022 0.00054 -0.00114
Br10 0.00048 -0.00066 -0.00028
Br11 -0.00029 0.00153 0.00049
Br12 -0.00033 -0.00132 0.00037
Br13 0.00042 -0.00073 -0.00147
Br14 0.00028 0.00079 -0.00122
Br15 -0.02243 0.00254 0.01768
Br16 0.00535 -0.00317 -0.00707
Br17 0.00040 0.00068 0.00089
Br18 0.00088 0.00117 0.00140
Br19 0.00078 0.00074 0.00001
Br20 0.00039 -0.00081 -0.00257
Br21 0.00025 0.00168 -0.00178
Br22 0.00059 -0.00071 -0.00142
Br23 -0.00197 0.00075 0.00445
Br24 -0.00080 -0.00027 0.00040
Br25 -0.00107 -0.00044 -0.00091
Br26 -0.00036 -0.00166 0.00707
Br27 -0.00058 0.00216 -0.00166
Br28 -0.00066 0.00029 -0.00145
Br29 -0.00009 -0.00007 0.00041
Br30 -0.00015 -0.00003 0.00042
Br31 0.00016 0.00154 0.00059
Br32 -0.00004 -0.00152 0.00043
Br33 0.00031 0.00044 0.00003
Br34 0.00246 -0.00157 -0.00008
Br35 -0.00031 -0.00111 -0.00014
Br36 -0.00028 0.00096 0.00006
Te1 -0.00081 -0.00053 -0.00035
Te2 -0.00147 0.00060 -0.00012
Te3 0.00233 0.00036 -0.00071
Te4 0.00100 -0.00128 0.00019
Te5 0.01561 0.00007 -0.01670
Te6 0.00056 -0.00016 -0.00023
Er1 -0.00023 0.00099 0.00241
Er2 -0.00052 -0.00044 0.00176
Er3 0.00228 -0.00215 -0.00069
Er4 0.00185 0.00184 0.00017
Er5 -0.00088 0.00002 -0.00037
Er6 -0.00122 -0.00009 -0.00075

Br15 moved by -0.01500 0.00000 -0.00002
Cl1 -0.00097 0.00026 0.00088
Cl2 -0.00098 -0.00033 0.00092
Cl3 -0.00056 -0.00035 -0.00160
Cl4 0.00118 -0.00105 0.00203
Cl5 0.00116 0.00091 0.00156
Cl6 -0.00061 0.00027 -0.00193
Cl7 0.00122 -0.00053 -0.00002
Cl8 0.00129 0.00050 0.00010
K1 0.00053 0.00036 -0.00097
K2 0.00078 -0.00010 -0.00101
Br1 -0.00102 0.00177 -0.00011
Br2 -0.00069 0.00017 0.00058
Br3 -0.00063 0.00007 0.00052
Br4 -0.00098 -0.00172 -0.00003
Br5 -0.00060 -0.00016 0.00070
Br6 -0.00072 0.00161 -0.00082
Br7 -0.00008 -0.00082 -0.00025
Br8 -0.00036 0.00013 0.00024
Br9 0.00075 0.00067 0.00045
Br10 0.00046 -0.00054 -0.00038
Br11 -0.00032 0.00099 0.00007
Br12 -0.00028 -0.00120 0.00020
Br13 0.00029 -0.00071 -0.00131
Br14 0.00042 0.00064 -0.00156
Br15 0.02393 -0.00494 -0.01407
Br16 -0.00458 0.00182 0.00919
Br17 0.00047 0.00076 0.00100
Br18 0.00079 0.00123 0.00194
Br19 0.00061 0.00179 0.00115
Br20 0.00099 -0.00172 0.00367
Br21 0.00097 -0.00031 -0.00104
Br22 0.00065 -0.00066 -0.00140
Br23 0.00034 -0.00023 -0.00349
Br24 -0.00081 -0.00025 0.00058
Br25 -0.00096 -0.00038 -0.00076
Br26 -0.00164 0.00241 -0.00864
Br27 -0.00067 -0.00253 -0.00091
Br28 -0.00060 0.00008 -0.00114
Br29 -0.00011 0.00002 0.00053
Br30 -0.00004 0.00008 0.00053
Br31 -0.00005 0.00147 0.00042
Br32 0.00016 -0.00149 0.00059
Br33 0.00003 -0.00051 0.00010
Br34 -0.00211 0.00157 0.00017
Br35 -0.00024 -0.00092 0.00012
Br36 -0.00027 0.00107 -0.00008
Te1 -0.00166 0.00014 -0.00019
Te2 -0.00102 -0.00021 -0.00040
Te3 -0.00003 -0.00135 0.00045
Te4 0.00125 0.00223 -0.00038
Te5 -0.01439 0.00033 0.01443
Te6 0.00043 -0.00016 -0.00162
Er1 -0.00090 0.00008 0.00123
Er2 -0.00060 -0.00066 0.00189
Er3 0.00141 -0.00186 -0.00012
Er4 0.00184 0.00217 -0.00094
Er5 -0.00141 0.00031 -0.00069
Er6 -0.00105 -0.00023 -0.00036

Br15 moved by 0.00303 0.01469 0.00000
Cl1 -0.00104 0.00051 0.00096
Cl2 -0.00097 -0.00034 0.00096
Cl3 -0.00072 -0.00023 -0.00207
Cl4 0.00112 -0.00102 0.00143
Cl5 0.00128 0.00140 0.00178
Cl6 -0.00060 0.00046 -0.00190
Cl7 0.00127 -0.00048 0.00002
Cl8 0.00125 0.00073 -0.00007
K1 0.00053 0.00040 -0.00086
K2 0.00039 0.00016 -0.00138
Br1 -0.00098 0.00144 0.00001
Br2 -0.00166 -0.00003 0.00206
Br3 -0.00083 0.00027 0.00064
Br4 -0.00111 -0.00135 -0.00016
Br5 -0.00054 -0.00010 0.00035
Br6 -0.00072 0.00122 -0.00063
Br7 0.00007 -0.00092 -0.00020
Br8 -0.00091 -0.00010 0.00089
Br9 0.00015 0.00048 -0.00077
Br10 0.00046 -0.00044 -0.00038
Br11 -0.00031 0.00135 0.00009
Br12 -0.00038 -0.00140 0.00033
Br13 0.00038 -0.00072 -0.00130
Br14 0.00038 0.00064 -0.00145
Br15 -0.00026 -0.02557 0.01038
Br16 -0.00132 -0.00154 0.00500
Br17 0.00045 0.00074 0.00091
Br18 0.00087 0.00119 0.00147
Br19 0.00067 0.00107 0.00037
Br20 0.00045 -0.00125 -0.00262
Br21 0.00109 0.00496 -0.00265
Br22 0.00074 -0.00061 -0.00136
Br23 -0.00072 0.00104 0.00941
Br24 -0.00083 -0.00019 0.00044
Br25 -0.00103 -0.00042 -0.00091
Br26 -0.00239 0.00069 -0.00323
Br27 0.00077 0.00598 -0.00275
Br28 -0.00072 0.00028 -0.00153
Br29 -0.00007 -0.00009 0.00035
Br30 -0.00008 0.00007 0.00056
Br31 0.00038 0.00188 0.00082
Br32 -0.00006 -0.00147 0.00035
Br33 0.00032 0.00036 -0.00002
Br34 -0.00064 0.00094 0.00065
Br35 -0.00034 -0.00124 -0.00011
Br36 -0.00031 0.00117 -0.00004
Te1 -0.00049 -0.00032 0.00019
Te2 -0.00175 0.00031 -0.00059
Te3 0.00173 0.00048 -0.00121
Te4 0.00091 -0.00064 0.00060
Te5 0.00394 0.01129 -0.01463
Te6 0.00051 -0.00029 -0.00046
Er1 -0.00028 0.00171 0.00235
Er2 -0.00055 -0.00098 0.00186
Er3 0.00273 -0.00288 -0.00074
Er4 0.00191 0.00195 0.00008
Er5 -0.00085 0.00013 -0.00075
Er6 -0.00127 -0.00067 -0.00050

Br15 moved by -0.00303 -0.01469 0.00000
Cl1 -0.00093 0.00007 0.00090
Cl2 -0.00101 -0.00025 0.00089
Cl3 -0.00054 -0.00037 -0.00168
Cl4 0.00124 -0.00102 0.00190
Cl5 0.00107 0.00063 0.00157
Cl6 -0.00066 0.00013 -0.00183
Cl7 0.00126 -0.00072 -0.00001
Cl8 0.00126 0.00048 0.00008
K1 0.00052 0.00041 -0.00096
K2 0.00065 -0.00096 -0.00045
Br1 -0.00102 0.00171 -0.00014
Br2 0.00016 -0.00041 -0.00080
Br3 -0.00069 0.00018 0.00065
Br4 -0.00089 -0.00178 0.00003
Br5 -0.00067 -0.00005 0.00065
Br6 0.00069 0.00064 0.00017
Br7 -0.00009 -0.00094 -0.00026
Br8 -0.00030 0.00025 0.00012
Br9 0.00081 0.00074 0.00008
Br10 0.00048 -0.00075 -0.00028
Br11 -0.00030 0.00116 0.00047
Br12 -0.00022 -0.00111 0.00024
Br13 0.00033 -0.00071 -0.00148
Br14 0.00032 0.00079 -0.00132
Br15 0.00180 0.02293 -0.00653
Br16 0.00221 0.00006 -0.00310
Br17 0.00043 0.00071 0.00099
Br18 0.00080 0.00122 0.00188
Br19 0.00071 0.00148 0.00081
Br20 0.00092 -0.00129 0.00374
Br21 0.00017 -0.00338 -0.00022
Br22 0.00050 -0.00076 -0.00146
Br23 -0.00083 -0.00045 -0.00828
Br24 -0.00077 -0.00032 0.00054
Br25 -0.00099 -0.00041 -0.00076
Br26 0.00036 0.00015 0.00157
Br27 -0.00209 -0.00659 0.00024
Br28 -0.00054 0.00008 -0.00106
Br29 -0.00012 0.00005 0.00059
Br30 -0.00011 -0.00002 0.00039
Br31 -0.00026 0.00113 0.00019
Br32 0.00018 -0.00153 0.00066
Br33 0.00003 -0.00043 0.00014
Br34 0.00097 -0.00086 -0.00055
Br35 -0.00021 -0.00080 0.00009
Br36 -0.00025 0.00086 0.00003
Te1 -0.00198 -0.00008 -0.00073
Te2 -0.00074 0.00008 0.00007
Te3 0.00049 -0.00148 0.00101
Te4 0.00134 0.00160 -0.00080
Te5 -0.00283 -0.01077 0.01218
Te6 0.00047 -0.00004 -0.00141
Er1 -0.00083 -0.00062 0.00128
Er2 -0.00056 -0.00013 0.00179
Er3 0.00093 -0.00112 -0.00006
Er4 0.00177 0.00207 -0.00086
Er5 -0.00143 0.00021 -0.00031
Er6 -0.00101 0.00035 -0.00061

Br15 moved by 0.00278 0.00001 0.01474
Cl1 -0.00134 0.00037 0.00045
Cl2 -0.00051 -0.00008 0.00163
Cl3 -0.00088 -0.00021 -0.00070
Cl4 0.00077 -0.00093 0.00380
Cl5 0.00134 0.00109 0.00103
Cl6 -0.00048 0.00037 -0.00269
Cl7 0.00098 -0.00105 -0.00063
Cl8 0.00170 0.00056 0.00077
K1 0.00050 0.00033 -0.00133
K2 0.00015 -0.00078 -0.00099
Br1 -0.00102 0.00221 -0.00030
Br2 -0.00013 0.00181 0.00149
Br3 -0.00045 -0.00010 0.00084
Br4 -0.00106 -0.00231 -0.00007
Br5 -0.00109 -0.00008 0.00185
Br6 0.00095 -0.00082 0.00038
Br7 -0.00027 -0.00048 -0.00035
Br8 0.00015 0.00054 -0.00039
Br9 -0.00097 -0.00047 0.00545
Br10 0.00048 -0.00037 -0.00070
Br11 -0.00041 0.00107 0.00110
Br12 -0.00006 -0.00094 0.00064
Br13 0.00009 -0.00060 -0.00085
Br14 0.00073 0.00065 -0.00212
Br15 0.01304 0.00490 -0.14771
Br16 -0.00440 0.00266 0.00031
Br17 0.00054 0.00084 0.00124
Br18 0.00058 0.00135 0.00303
Br19 0.00044 0.00270 0.00244
Br20 0.00105 -0.00285 0.01153
Br21 0.00133 -0.00039 -0.00062
Br22 0.00109 -0.00038 -0.00131
Br23 0.00186 0.00685 0.00881
Br24 -0.00070 -0.00039 0.00084
Br25 -0.00075 -0.00031 -0.00048
Br26 0.00395 -0.00380 0.00434
Br27 -0.00162 -0.00110 -0.00250
Br28 -0.00010 -0.00005 0.00001
Br29 0.00032 -0.00031 0.00079
Br30 -0.00009 0.00013 0.00042
Br31 0.00057 0.00236 0.00109
Br32 0.00034 -0.00195 0.00080
Br33 -0.00062 -0.00223 0.00050
Br34 0.00119 0.00309 0.00100
Br35 -0.00047 -0.00076 0.00099
Br36 -0.00022 0.00126 -0.00052
Te1 -0.00243 0.00232 0.00036
Te2 -0.00174 -0.00160 -0.00126
Te3 0.00029 -0.00635 -0.00127
Te4 0.00236 0.00653 -0.00378
Te5 -0.01597 -0.01058 0.11903
Te6 0.00021 -0.00002 -0.00410
Er1 -0.00090 0.00131 -0.00049
Er2 -0.00033 -0.00143 0.00260
Er3 0.00221 -0.00271 0.00203
Er4 0.00153 0.00162 -0.00370
Er5 -0.00057 -0.00039 -0.00376
Er6 -0.00116 -0.00009 0.00104

Br15 moved by -0.00278 -0.00001 -0.01474
Cl1 -0.00064 0.00022 0.00140
Cl2 -0.00146 -0.00050 0.00023
Cl3 -0.00038 -0.00039 -0.00302
Cl4 0.00158 -0.00111 -0.00045
Cl5 0.00102 0.00096 0.00231
Cl6 -0.00078 0.00023 -0.00106
Cl7 0.00154 -0.00015 0.00063
Cl8 0.00083 0.00065 -0.00075
K1 0.00054 0.00048 -0.00050
K2 0.00089 -0.00004 -0.00083
Br1 -0.00098 0.00094 0.00017
Br2 -0.00142 -0.00231 -0.00023
Br3 -0.00106 0.00054 0.00044
Br4 -0.00094 -0.00084 -0.00005
Br5 -0.00013 -0.00007 -0.00083
Br6 -0.00100 0.00270 -0.00084
Br7 0.00024 -0.00137 -0.00010
Br8 -0.00136 -0.00039 0.00140
Br9 0.00197 0.00173 -0.00630
Br10 0.00046 -0.00083 0.00003
Br11 -0.00020 0.00145 -0.00052
Br12 -0.00055 -0.00157 -0.00007
Br13 0.00062 -0.00083 -0.00192
Br14 -0.00002 0.00078 -0.00066
Br15 -0.01003 -0.00691 0.14289
Br16 0.00521 -0.00407 0.00157
Br17 0.00033 0.00061 0.00066
Br18 0.00109 0.00106 0.00033
Br19 0.00095 -0.00014 -0.00125
Br20 0.00033 0.00027 -0.01006
Br21 -0.00008 0.00173 -0.00218
Br22 0.00015 -0.00099 -0.00151
Br23 -0.00340 -0.00613 -0.00758
Br24 -0.00091 -0.00013 0.00015
Br25 -0.00128 -0.00051 -0.00119
Br26 -0.00585 0.00449 -0.00581
Br27 0.00037 0.00077 -0.00010
Br28 -0.00115 0.00042 -0.00259
Br29 -0.00050 0.00026 0.00015
Br30 -0.00010 -0.00008 0.00052
Br31 -0.00045 0.00067 -0.00007
Br32 -0.00022 -0.00107 0.00021
Br33 0.00095 0.00212 -0.00037
Br34 -0.00089 -0.00295 -0.00088
Br35 -0.00008 -0.00127 -0.00099
Br36 -0.00034 0.00077 0.00050
Te1 -0.00009 -0.00270 -0.00090
Te2 -0.00076 0.00197 0.00072
Te3 0.00200 0.00530 0.00101
Te4 -0.00009 -0.00547 0.00353
Te5 0.01548 0.01036 -0.11318
Te6 0.00078 -0.00030 0.00220
Er1 -0.00021 -0.00020 0.00411
Er2 -0.00079 0.00032 0.00105
Er3 0.00150 -0.00132 -0.00281
Er4 0.00215 0.00238 0.00288
Er5 -0.00170 0.00070 0.00262
Er6 -0.00111 -0.00024 -0.00212

Br16 moved by 0.01500 0.00000 0.00002
Cl1 -0.00095 -0.00044 0.00085
Cl2 -0.00089 0.00000 0.00098
Cl3 -0.00075 -0.00010 -0.00175
Cl4 0.00105 -0.00083 0.00190
Cl5 0.00094 0.00058 0.00159
Cl6 -0.00081 -0.00002 -0.00183
Cl7 0.00131 -0.00161 -0.00010
Cl8 0.00134 0.00082 0.00004
K1 0.00049 0.00075 -0.00098
K2 0.00070 -0.00115 -0.00373
Br1 -0.00094 0.00138 -0.00027
Br2 -0.00075 -0.00035 0.00060
Br3 -0.00072 0.00034 0.00081
Br4 -0.00135 -0.00223 0.00015
Br5 -0.00092 0.00033 0.00055
Br6 0.00021 0.00045 0.00027
Br7 -0.00006 -0.00113 -0.00030
Br8 -0.00055 -0.00015 0.00030
Br9 0.00067 0.00115 -0.00025
Br10 0.00052 -0.00111 -0.00018
Br11 -0.00026 0.00191 0.00123
Br12 -0.00042 -0.00126 0.00002
Br13 0.00047 -0.00069 -0.00168
Br14 -0.00065 0.00102 0.00041
Br15 0.00586 -0.00407 -0.00421
Br16 -0.08500 0.03466 -0.00172
Br17 0.00027 0.00053 0.00096
Br18 0.00080 0.00118 0.00179
Br19 0.00072 0.00088 0.00047
Br20 0.00039 -0.00068 0.00260
Br21 0.00032 0.00079 -0.00126
Br22 0.00053 -0.00076 -0.00150
Br23 0.02473 0.00244 0.00379
Br24 -0.00067 -0.00054 0.00049
Br25 -0.00119 -0.00061 -0.00083
Br26 0.01938 -0.00104 -0.00012
Br27 -0.00053 -0.00130 -0.00194
Br28 -0.00028 0.00027 -0.00080
Br29 -0.00042 0.00005 0.00102
Br30 -0.00041 -0.00030 -0.00018
Br31 0.00009 0.00147 0.00060
Br32 0.00035 -0.00158 0.00079
Br33 0.00006 -0.00037 0.00035
Br34 -0.00017 -0.00040 -0.00019
Br35 -0.00023 -0.00066 0.00034
Br36 -0.00020 0.00050 0.00006
Te1 0.00004 0.00065 -0.00293
Te2 -0.00170 0.00046 0.00066
Te3 0.00163 0.00021 0.00094
Te4 0.00120 0.00031 -0.00198
Te5 0.03604 -0.03265 0.00473
Te6 0.00069 0.00053 -0.00103
Er1 -0.00113 -0.00003 0.00088
Er2 -0.00003 0.00031 0.00206
Er3 0.00192 -0.00018 -0.00018
Er4 0.00167 0.00134 -0.00077
Er5 -0.00111 -0.00062 -0.00086
Er6 -0.00125 0.00154 -0.00066

Br16 moved by -0.01500 0.00000 -0.00002
Cl1 -0.00102 0.00101 0.00101
Cl2 -0.00108 -0.00058 0.00088
Cl3 -0.00051 -0.00049 -0.00199
Cl4 0.00130 -0.00121 0.00144
Cl5 0.00141 0.00146 0.00175
Cl6 -0.00046 0.00061 -0.00190
Cl7 0.00122 0.00040 0.00011
Cl8 0.00118 0.00039 -0.00003
K1 0.00055 0.00006 -0.00085
K2 0.00031 0.00031 0.00198
Br1 -0.00106 0.00177 0.00014
Br2 -0.00077 -0.00009 0.00069
Br3 -0.00080 0.00010 0.00048
Br4 -0.00066 -0.00092 -0.00028
Br5 -0.00030 -0.00047 0.00047
Br6 -0.00023 0.00139 -0.00072
Br7 0.00004 -0.00073 -0.00016
Br8 -0.00066 0.00029 0.00071
Br9 0.00028 0.00005 -0.00041
Br10 0.00042 -0.00009 -0.00048
Br11 -0.00036 0.00062 -0.00067
Br12 -0.00019 -0.00125 0.00054
Br13 0.00024 -0.00075 -0.00110
Br14 0.00136 0.00038 -0.00317
Br15 -0.00407 0.00157 0.00744
Br16 0.08288 -0.03387 0.00308
Br17 0.00060 0.00091 0.00094
Br18 0.00087 0.00122 0.00156
Br19 0.00067 0.00166 0.00071
Br20 0.00099 -0.00185 -0.00141
Br21 0.00092 0.00058 -0.00155
Br22 0.00071 -0.00061 -0.00132
Br23 -0.02600 -0.00175 -0.00259
Br24 -0.00094 0.00002 0.00050
Br25 -0.00084 -0.00022 -0.00085
Br26 -0.02119 0.00167 -0.00150
Br27 -0.00072 0.00091 -0.00066
Br28 -0.00098 0.00010 -0.00178
Br29 0.00023 -0.00010 -0.00007
Br30 0.00021 0.00034 0.00111
Br31 0.00003 0.00154 0.00042
Br32 -0.00022 -0.00144 0.00023
Br33 0.00028 0.00028 -0.00022
Br34 0.00051 0.00048 0.00031
Br35 -0.00032 -0.00138 -0.00035
Br36 -0.00035 0.00152 -0.00007
Te1 -0.00251 -0.00103 0.00237
Te2 -0.00081 -0.00008 -0.00118
Te3 0.00064 -0.00119 -0.00115
Te4 0.00106 0.00067 0.00175
Te5 -0.03269 0.03093 -0.00630
Te6 0.00030 -0.00084 -0.00085
Er1 0.00000 0.00112 0.00276
Er2 -0.00107 -0.00141 0.00159
Er3 0.00176 -0.00381 -0.00062
Er4 0.00202 0.00266 -0.00003
Er5 -0.00116 0.00094 -0.00024
Er6 -0.00102 -0.00185 -0.00044

Br16 moved by 0.00303 0.01469 0.00000
Cl1 -0.00100 0.00088 0.00099
Cl2 -0.00108 -0.00057 0.00086
Cl3 -0.00050 -0.00047 -0.00201
Cl4 0.00131 -0.00120 0.00145
Cl5 0.00136 0.00137 0.00175
Cl6 -0.00047 0.00059 -0.00187
Cl7 0.00119 0.00028 0.00010
Cl8 0.00117 0.00041 -0.00007
K1 0.00055 0.00011 -0.00085
K2 0.00277 0.00224 -0.00609
Br1 -0.00103 0.00160 0.00004
Br2 -0.00084 -0.00020 0.00069
Br3 -0.00078 0.00010 0.00048
Br4 -0.00064 -0.00102 -0.00026
Br5 -0.00035 -0.00027 0.00022
Br6 -0.00022 0.00121 -0.00068
Br7 0.00007 -0.00075 -0.00015
Br8 -0.00064 0.00026 0.00067
Br9 0.00033 0.00016 -0.00043
Br10 0.00043 -0.00010 -0.00048
Br11 -0.00029 0.00053 -0.00021
Br12 -0.00021 -0.00122 0.00057
Br13 0.00024 -0.00075 -0.00107
Br14 0.00084 0.00375 -0.00405
Br15 -0.00062 -0.00205 0.00432
Br16 0.01681 -0.03532 0.00975
Br17 0.00059 0.00090 0.00095
Br18 0.00086 0.00122 0.00158
Br19 0.00066 0.00163 0.00071
Br20 0.00099 -0.00192 -0.00068
Br21 0.00057 0.00053 -0.00139
Br22 0.00075 -0.00060 -0.00129
Br23 0.00436 -0.00678 0.00249
Br24 -0.00093 0.00000 0.00050
Br25 -0.00085 -0.00024 -0.00085
Br26 -0.00558 0.00839 -0.00208
Br27 -0.00043 0.00021 -0.00083
Br28 -0.00091 0.00014 -0.00173
Br29 0.00011 -0.00008 0.00009
Br30 0.00027 0.00055 0.00121
Br31 0.00011 0.00164 0.00044
Br32 -0.00025 -0.00146 0.00017
Br33 0.00025 0.00019 -0.00019
Br34 0.00012 0.00043 0.00008
Br35 -0.00031 -0.00133 -0.00030
Br36 -0.00034 0.00145 -0.00011
Te1 -0.00218 -0.00068 0.00192
Te2 -0.00109 0.00009 -0.00134
Te3 0.00106 -0.00118 -0.00108
Te4 0.00117 0.00068 0.00154
Te5 -0.01775 0.02955 -0.00566
Te6 0.00031 -0.00080 -0.00087
Er1 -0.00023 0.00110 0.00263
Er2 -0.00110 -0.00151 0.00162
Er3 0.00169 -0.00352 -0.00067
Er4 0.00189 0.00262 0.00012
Er5 -0.00119 0.00089 -0.00020
Er6 -0.00104 -0.00170 -0.00045

Br16 moved by -0.00303 -0.01469 0.00000
Cl1 -0.00097 -0.00029 0.00087
Cl2 -0.00089 -0.00001 0.00100
Cl3 -0.00076 -0.00012 -0.00173
Cl4 0.00105 -0.00084 0.00189
Cl5 0.00099 0.00068 0.00159
Cl6 -0.00079 0.00001 -0.00187
Cl7 0.00134 -0.00147 -0.00009
Cl8 0.00135 0.00080 0.00008
K1 0.00050 0.00070 -0.00098
K2 -0.00173 -0.00300 0.00431
Br1 -0.00098 0.00155 -0.00017
Br2 -0.00068 -0.00024 0.00060
Br3 -0.00074 0.00034 0.00080
Br4 -0.00135 -0.00212 0.00014
Br5 -0.00085 0.00012 0.00079
Br6 0.00019 0.00064 0.00022
Br7 -0.00009 -0.00110 -0.00031
Br8 -0.00057 -0.00011 0.00034
Br9 0.00061 0.00103 -0.00024
Br10 0.00051 -0.00109 -0.00019
Br11 -0.00033 0.00199 0.00076
Br12 -0.00039 -0.00130 0.00000
Br13 0.00046 -0.00068 -0.00170
Br14 -0.00013 -0.00219 0.00119
Br15 0.00227 -0.00032 -0.00096
Br16 -0.01635 0.03374 -0.00798
Br17 0.00028 0.00055 0.00095
Br18 0.00080 0.00119 0.00177
Br19 0.00072 0.00093 0.00047
Br20 0.00039 -0.00063 0.00186
Br21 0.00066 0.00084 -0.00143
Br22 0.00049 -0.00077 -0.00152
Br23 -0.00587 0.00730 -0.00148
Br24 -0.00068 -0.00052 0.00049
Br25 -0.00118 -0.00059 -0.00083
Br26 0.00342 -0.00777 0.00044
Br27 -0.00083 -0.00057 -0.00175
Br28 -0.00035 0.00023 -0.00086
Br29 -0.00029 0.00004 0.00085
Br30 -0.00045 -0.00048 -0.00025
Br31 0.00001 0.00138 0.00058
Br32 0.00036 -0.00156 0.00084
Br33 0.00009 -0.00028 0.00032
Br34 0.00021 -0.00034 0.00004
Br35 -0.00025 -0.00071 0.00028
Br36 -0.00022 0.00058 0.00010
Te1 -0.00032 0.00029 -0.00242
Te2 -0.00140 0.00030 0.00080
Te3 0.00120 0.00016 0.00084
Te4 0.00109 0.00032 -0.00175
Te5 0.01924 -0.02915 0.00385
Te6 0.00067 0.00047 -0.00102
Er1 -0.00088 0.00002 0.00102
Er2 -0.00002 0.00039 0.00202
Er3 0.00200 -0.00051 -0.00012
Er4 0.00179 0.00139 -0.00091
Er5 -0.00109 -0.00056 -0.00089
Er6 -0.00123 0.00136 -0.00065

Br16 moved by 0.00278 0.00001 0.01474
Cl1 -0.00106 0.00006 0.00079
Cl2 -0.00085 -0.00017 0.00113
Cl3 -0.00075 -0.00020 -0.00157
Cl4 0.00106 -0.00094 0.00192
Cl5 0.00114 0.00090 0.00150
Cl6 -0.00065 0.00021 -0.00205
Cl7 0.00120 -0.00094 -0.00016
Cl8 0.00140 0.00068 0.00021
K1 0.00051 0.00052 -0.00103
K2 -0.00398 -0.00399 0.00941
Br1 -0.00109 0.00197 -0.00014
Br2 -0.00077 -0.00018 0.00060
Br3 -0.00063 0.00016 0.00071
Br4 -0.00123 -0.00201 0.00002
Br5 -0.00076 -0.00014 0.00114
Br6 0.00024 0.00014 0.00102
Br7 -0.00010 -0.00083 -0.00027
Br8 -0.00044 0.00008 0.00027
Br9 0.00052 0.00082 -0.00018
Br10 0.00049 -0.00062 -0.00040
Br11 -0.00021 0.00153 0.00072
Br12 -0.00032 -0.00114 0.00030
Br13 0.00026 -0.00068 -0.00128
Br14 0.00016 -0.00054 -0.00040
Br15 -0.00618 0.00397 0.00144
Br16 -0.01741 0.01509 -0.02303
Br17 0.00042 0.00069 0.00102
Br18 0.00077 0.00123 0.00200
Br19 0.00063 0.00145 0.00097
Br20 0.00139 -0.00226 -0.00011
Br21 0.00063 0.00088 -0.00138
Br22 0.00070 -0.00062 -0.00141
Br23 0.00668 0.00152 -0.00032
Br24 -0.00074 -0.00037 0.00056
Br25 -0.00101 -0.00045 -0.00076
Br26 0.00446 -0.00119 -0.00122
Br27 -0.00076 -0.00058 -0.00184
Br28 -0.00046 0.00015 -0.00090
Br29 -0.00013 -0.00008 0.00077
Br30 -0.00004 0.00024 0.00053
Br31 0.00008 0.00159 0.00046
Br32 0.00022 -0.00161 0.00066
Br33 0.00007 -0.00042 0.00023
Br34 -0.00013 0.00047 0.00005
Br35 -0.00028 -0.00084 0.00038
Br36 -0.00022 0.00092 -0.00016
Te1 -0.00060 0.00076 -0.00131
Te2 -0.00109 -0.00049 -0.00047
Te3 0.00149 -0.00146 -0.00002
Te4 0.00107 0.00118 -0.00132
Te5 0.01586 -0.01471 0.01421
Te6 0.00050 0.00008 -0.00165
Er1 -0.00107 0.00057 0.00100
Er2 -0.00056 -0.00063 0.00208
Er3 0.00192 -0.00154 0.00017
Er4 0.00197 0.00166 -0.00136
Er5 -0.00115 -0.00024 -0.00134
Er6 -0.00116 0.00033 -0.00016

Br16 moved by -0.00278 -0.00001 -0.01474
Cl1 -0.00091 0.00052 0.00107
Cl2 -0.00112 -0.00042 0.00073
Cl3 -0.00051 -0.00040 -0.00217
Cl4 0.00129 -0.00111 0.00142
Cl5 0.00122 0.00115 0.00185
Cl6 -0.00061 0.00039 -0.00169
Cl7 0.00132 -0.00025 0.00017
Cl8 0.00112 0.00053 -0.00020
K1 0.00054 0.00029 -0.00079
K2 0.00477 0.00303 -0.01080
Br1 -0.00091 0.00118 0.00000
Br2 -0.00075 -0.00026 0.00069
Br3 -0.00089 0.00028 0.00058
Br4 -0.00076 -0.00113 -0.00014
Br5 -0.00045 0.00000 -0.00013
Br6 -0.00027 0.00175 -0.00155
Br7 0.00007 -0.00102 -0.00018
Br8 -0.00077 0.00006 0.00075
Br9 0.00042 0.00037 -0.00049
Br10 0.00045 -0.00057 -0.00026
Br11 -0.00040 0.00098 -0.00017
Br12 -0.00029 -0.00138 0.00027
Br13 0.00045 -0.00075 -0.00150
Br14 0.00056 0.00198 -0.00238
Br15 0.00796 -0.00640 0.00185
Br16 0.01835 -0.01633 0.02484
Br17 0.00046 0.00075 0.00088
Br18 0.00089 0.00118 0.00135
Br19 0.00075 0.00110 0.00020
Br20 0.00004 -0.00033 0.00131
Br21 0.00061 0.00049 -0.00144
Br22 0.00054 -0.00075 -0.00141
Br23 -0.00827 -0.00105 0.00125
Br24 -0.00087 -0.00014 0.00042
Br25 -0.00101 -0.00037 -0.00091
Br26 -0.00657 0.00207 -0.00045
Br27 -0.00049 0.00021 -0.00074
Br28 -0.00080 0.00022 -0.00169
Br29 -0.00006 0.00003 0.00017
Br30 -0.00015 -0.00018 0.00042
Br31 0.00003 0.00142 0.00055
Br32 -0.00010 -0.00141 0.00035
Br33 0.00027 0.00033 -0.00010
Br34 0.00047 -0.00039 0.00008
Br35 -0.00027 -0.00120 -0.00040
Br36 -0.00034 0.00111 0.00015
Te1 -0.00190 -0.00117 0.00079
Te2 -0.00139 0.00087 -0.00005
Te3 0.00076 0.00047 -0.00021
Te4 0.00119 -0.00018 0.00112
Te5 -0.01475 0.01499 -0.01626
Te6 0.00049 -0.00040 -0.00022
Er1 -0.00003 0.00053 0.00266
Er2 -0.00056 -0.00047 0.00156
Er3 0.00176 -0.00248 -0.00098
Er4 0.00171 0.00236 0.00057
Er5 -0.00113 0.00056 0.00025
Er6 -0.00112 -0.00066 -0.00094

Br19 moved by 0.01500 0.00000 0.00002
Cl1 -0.00104 0.00040 0.00092
Cl2 -0.00096 -0.00035 0.00098
Cl3 -0.00069 -0.00042 -0.00165
Cl4 0.00119 -0.00103 0.00174
Cl5 0.00095 0.00107 0.00220
Cl6 -0.00051 0.00041 -0.00192
Cl7 0.00121 -0.00050 0.00006
Cl8 0.00149 0.00050 0.00026
K1 0.00725 -0.00015 -0.00166
K2 0.00053 -0.00038 -0.00083
Br1 -0.00099 0.00150 -0.00008
Br2 -0.00166 0.00221 0.00169
Br3 -0.00074 0.00024 0.00064
Br4 0.00017 0.00016 -0.00029
Br5 -0.00064 -0.00004 0.00056
Br6 0.00028 0.00104 -0.00010
Br7 -0.00001 -0.00094 -0.00022
Br8 0.00151 0.00023 0.00010
Br9 0.00044 0.00044 -0.00029
Br10 0.00045 -0.00057 -0.00029
Br11 -0.00036 0.00130 0.00016
Br12 0.00409 -0.01084 0.00158
Br13 0.00037 -0.00070 -0.00147
Br14 0.00048 0.00084 -0.00141
Br15 0.00092 -0.00124 0.00140
Br16 0.00046 -0.00076 0.00089
Br17 0.00015 0.00037 0.00167
Br18 0.00052 0.00139 0.00215
Br19 -0.02637 0.01238 0.00373
Br20 0.00072 -0.00119 0.00039
Br21 0.00082 0.00059 -0.00129
Br22 0.00050 -0.00074 -0.00150
Br23 -0.00085 0.00018 0.00045
Br24 -0.00034 -0.00251 -0.00323
Br25 -0.00005 0.00077 -0.00506
Br26 -0.00102 0.00036 -0.00090
Br27 -0.00114 -0.00012 -0.00209
Br28 -0.00064 0.00037 -0.00132
Br29 -0.00014 -0.00012 0.00060
Br30 -0.00010 0.00001 0.00040
Br31 -0.00002 0.00145 0.00045
Br32 0.00039 -0.00200 0.00067
Br33 0.00029 0.00023 -0.00003
Br34 0.00081 -0.00202 -0.00029
Br35 -0.00031 -0.00115 0.00001
Br36 -0.00027 0.00101 -0.00003
Te1 -0.00215 -0.00029 -0.00133
Te2 -0.00108 0.00039 -0.00007
Te3 0.00762 -0.00190 -0.00039
Te4 0.00105 0.00005 0.00016
Te5 0.00051 0.00038 -0.00045
Te6 0.00655 -0.00002 0.00335
Er1 -0.00052 0.00116 0.00173
Er2 -0.00059 -0.00057 0.00196
Er3 0.00187 -0.00287 -0.00045
Er4 0.00182 0.00179 -0.00073
Er5 -0.00120 0.00050 -0.00078
Er6 -0.00103 -0.00028 -0.00075

Br19 moved by -0.01500 0.00000 -0.00002
Cl1 -0.00093 0.00018 0.00094
Cl2 -0.00101 -0.00024 0.00087
Cl3 -0.00057 -0.00018 -0.00209
Cl4 0.00116 -0.00101 0.00160
Cl5 0.00140 0.00098 0.00114
Cl6 -0.00075 0.00019 -0.00181
Cl7 0.00131 -0.00071 -0.00005
Cl8 0.00103 0.00071 -0.00025
K1 -0.00605 0.00083 -0.00026
K2 0.00051 -0.00044 -0.00100
Br1 -0.00102 0.00165 -0.00005
Br2 0.00014 -0.00263 -0.00041
Br3 -0.00078 0.00020 0.00065
Br4 -0.00218 -0.00335 0.00018
Br5 -0.00057 -0.00010 0.00045
Br6 -0.00031 0.00081 -0.00036
Br7 -0.00002 -0.00091 -0.00023
Br8 -0.00272 -0.00004 0.00097
Br9 0.00050 0.00075 -0.00038
Br10 0.00048 -0.00062 -0.00037
Br11 -0.00026 0.00122 0.00040
Br12 -0.00474 0.00852 -0.00106
Br13 0.00034 -0.00073 -0.00131
Br14 0.00023 0.00059 -0.00136
Br15 0.00075 -0.00116 0.00194
Br16 0.00041 -0.00068 0.00101
Br17 0.00074 0.00109 0.00019
Br18 0.00113 0.00103 0.00126
Br19 0.02758 -0.00991 -0.00243
Br20 0.00066 -0.00136 0.00080
Br21 0.00042 0.00077 -0.00152
Br22 0.00074 -0.00063 -0.00131
Br23 -0.00075 0.00034 0.00053
Br24 -0.00128 0.00198 0.00418
Br25 -0.00196 -0.00156 0.00330
Br26 -0.00100 0.00045 -0.00077
Br27 -0.00013 -0.00024 -0.00051
Br28 -0.00062 -0.00001 -0.00127
Br29 -0.00005 0.00007 0.00034
Br30 -0.00008 0.00004 0.00054
Br31 0.00013 0.00156 0.00057
Br32 -0.00027 -0.00103 0.00035
Br33 0.00005 -0.00032 0.00016
Br34 -0.00045 0.00206 0.00042
Br35 -0.00024 -0.00089 -0.00003
Br36 -0.00029 0.00102 0.00001
Te1 -0.00034 -0.00007 0.00080
Te2 -0.00141 -0.00001 -0.00045
Te3 -0.00538 0.00097 0.00020
Te4 0.00120 0.00096 -0.00039
Te5 0.00047 -0.00006 -0.00143
Te6 -0.00550 -0.00038 -0.00520
Er1 -0.00059 -0.00004 0.00192
Er2 -0.00053 -0.00054 0.00168
Er3 0.00183 -0.00115 -0.00036
Er4 0.00187 0.00222 -0.00007
Er5 -0.00107 -0.00017 -0.00032
Er6 -0.00124 -0.00004 -0.00037

Br19 moved by 0.00303 0.01469 0.00000
Cl1 -0.00069 -0.00048 0.00112
Cl2 -0.00106 0.00005 0.00078
Cl3 -0.00081 0.00001 -0.00243
Cl4 0.00109 -0.00089 0.00149
Cl5 0.00063 0.00022 0.00098
Cl6 -0.00098 -0.00018 -0.00158
Cl7 0.00153 -0.00111 0.00024
Cl8 0.00101 0.00107 -0.00047
K1 0.00145 0.00208 -0.00009
K2 0.00048 -0.00063 -0.00124
Br1 -0.00109 0.00197 -0.00004
Br2 0.00086 0.00390 0.00133
Br3 -0.00070 0.00014 0.00062
Br4 0.00103 0.00312 -0.00024
Br5 -0.00056 -0.00008 0.00039
Br6 0.00077 0.00263 0.00010
Br7 -0.00003 -0.00072 -0.00016
Br8 -0.00170 -0.00159 0.00113
Br9 0.00087 0.00178 -0.00029
Br10 0.00032 -0.00076 0.00012
Br11 -0.00014 0.00121 0.00059
Br12 -0.00773 0.00638 -0.00196
Br13 0.00023 -0.00075 -0.00110
Br14 0.00089 0.00113 -0.00208
Br15 0.00034 -0.00131 0.00314
Br16 0.00006 -0.00030 0.00118
Br17 -0.00019 -0.00010 0.00215
Br18 0.00031 0.00118 0.00345
Br19 0.00637 -0.03583 0.00220
Br20 0.00061 -0.00143 0.00137
Br21 -0.00017 0.00115 -0.00148
Br22 0.00098 -0.00054 -0.00112
Br23 -0.00052 0.00084 0.00078
Br24 -0.00336 0.00253 0.00771
Br25 -0.00186 -0.00141 -0.00359
Br26 -0.00119 0.00071 -0.00060
Br27 0.00097 -0.00090 0.00063
Br28 -0.00068 -0.00049 -0.00122
Br29 -0.00049 0.00029 0.00048
Br30 -0.00011 0.00006 0.00065
Br31 0.00033 0.00174 0.00075
Br32 -0.00032 -0.00046 0.00027
Br33 0.00008 -0.00053 0.00016
Br34 -0.00261 0.00815 0.00085
Br35 -0.00016 -0.00028 0.00021
Br36 -0.00026 0.00074 0.00018
Te1 -0.00125 -0.00447 -0.00057
Te2 -0.00161 -0.00081 -0.00101
Te3 0.00234 0.00453 0.00163
Te4 0.00104 0.00148 -0.00091
Te5 0.00086 -0.00106 -0.00341
Te6 0.00445 0.00793 -0.01167
Er1 -0.00087 -0.00189 0.00118
Er2 -0.00050 -0.00053 0.00134
Er3 0.00182 0.00080 -0.00174
Er4 0.00211 0.00200 0.00066
Er5 -0.00104 -0.00146 0.00004
Er6 -0.00116 0.00117 -0.00094

Br19 moved by -0.00303 -0.01469 0.00000
Cl1 -0.00127 0.00106 0.00074
Cl2 -0.00092 -0.00064 0.00107
Cl3 -0.00045 -0.00061 -0.00131
Cl4 0.00127 -0.00116 0.00185
Cl5 0.00173 0.00183 0.00236
Cl6 -0.00028 0.00077 -0.00215
Cl7 0.00099 -0.00009 -0.00023
Cl8 0.00151 0.00014 0.00047
K1 -0.00044 -0.00128 -0.00172
K2 0.00056 -0.00019 -0.00059
Br1 -0.00092 0.00118 -0.00010
Br2 -0.00233 -0.00416 -0.00001
Br3 -0.00082 0.00030 0.00067
Br4 -0.00310 -0.00636 0.00016
Br5 -0.00065 -0.00007 0.00062
Br6 -0.00081 -0.00078 -0.00057
Br7 0.00000 -0.00113 -0.00030
Br8 0.00048 0.00171 -0.00012
Br9 0.00007 -0.00058 -0.00039
Br10 0.00061 -0.00043 -0.00077
Br11 -0.00047 0.00130 -0.00002
Br12 0.00693 -0.00876 0.00246
Br13 0.00048 -0.00069 -0.00167
Br14 -0.00019 0.00029 -0.00069
Br15 0.00133 -0.00110 0.00023
Br16 0.00082 -0.00114 0.00072
Br17 0.00108 0.00157 -0.00029
Br18 0.00133 0.00125 -0.00001
Br19 -0.00459 0.03768 -0.00128
Br20 0.00077 -0.00113 -0.00016
Br21 0.00141 0.00022 -0.00135
Br22 0.00026 -0.00083 -0.00169
Br23 -0.00108 -0.00032 0.00020
Br24 0.00183 -0.00309 -0.00685
Br25 -0.00016 0.00058 0.00188
Br26 -0.00084 0.00010 -0.00107
Br27 -0.00222 0.00052 -0.00320
Br28 -0.00058 0.00084 -0.00137
Br29 0.00031 -0.00033 0.00045
Br30 -0.00008 -0.00001 0.00030
Br31 -0.00021 0.00128 0.00027
Br32 0.00045 -0.00257 0.00074
Br33 0.00025 0.00042 -0.00003
Br34 0.00289 -0.00792 -0.00070
Br35 -0.00039 -0.00175 -0.00024
Br36 -0.00030 0.00129 -0.00019
Te1 -0.00125 0.00409 0.00007
Te2 -0.00089 0.00118 0.00047
Te3 -0.00024 -0.00497 -0.00150
Te4 0.00121 -0.00045 0.00066
Te5 0.00012 0.00138 0.00149
Te6 -0.00347 -0.00839 0.00969
Er1 -0.00024 0.00299 0.00247
Er2 -0.00061 -0.00059 0.00230
Er3 0.00186 -0.00480 0.00094
Er4 0.00158 0.00203 -0.00144
Er5 -0.00123 0.00179 -0.00112
Er6 -0.00111 -0.00149 -0.00019

Br19 moved by 0.00278 0.00001 0.01474
Cl1 -0.00039 -0.00039 0.00169
Cl2 -0.00129 -0.00047 0.00058
Cl3 -0.00061 -0.00037 -0.00277
Cl4 0.00138 -0.00133 0.00127
Cl5 0.00059 0.00005 0.01020
Cl6 -0.00097 0.00008 -0.00027
Cl7 0.00184 -0.00078 0.00094
Cl8 0.00101 0.00033 -0.00048
K1 0.00147 0.00161 0.00263
K2 0.00046 -0.00049 -0.00155
Br1 -0.00112 0.00213 -0.00001
Br2 0.00080 0.00102 -0.00042
Br3 -0.00071 -0.00002 0.00061
Br4 -0.00143 -0.00269 -0.00052
Br5 -0.00051 -0.00031 0.00045
Br6 -0.00068 0.00068 -0.00058
Br7 0.00010 -0.00034 0.00000
Br8 -0.00085 0.00004 0.00229
Br9 0.00067 0.00085 -0.00098
Br10 -0.00062 -0.00040 0.00224
Br11 0.00010 0.00103 0.00123
Br12 0.00322 -0.00724 -0.00148
Br13 0.00025 -0.00082 -0.00092
Br14 0.00024 0.00057 -0.00153
Br15 0.00029 -0.00131 0.00357
Br16 0.00032 -0.00058 0.00134
Br17 0.00234 0.00233 0.00001
Br18 -0.00227 0.00376 0.01297
Br19 -0.00122 0.00436 -0.03502
Br20 0.00049 -0.00206 0.00226
Br21 0.00049 0.00077 -0.00168
Br22 0.00124 -0.00045 -0.00080
Br23 -0.00054 0.00073 0.00086
Br24 -0.00367 0.00411 0.00512
Br25 -0.00570 -0.00301 -0.00073
Br26 -0.00093 0.00052 -0.00046
Br27 0.00023 -0.00020 0.00021
Br28 -0.00074 -0.00181 -0.00082
Br29 -0.00015 0.00017 -0.00024
Br30 -0.00002 0.00019 0.00107
Br31 0.00050 0.00187 0.00093
Br32 -0.00038 -0.00126 0.00026
Br33 0.00001 -0.00153 0.00048
Br34 -0.00310 0.00921 0.00056
Br35 -0.00009 -0.00093 -0.00061
Br36 -0.00051 0.00051 0.00118
Te1 -0.00050 0.00068 0.00110
Te2 -0.00188 -0.00148 -0.00153
Te3 0.00322 -0.00857 0.00750
Te4 0.00090 0.00361 -0.00278
Te5 0.00047 -0.00068 -0.00468
Te6 0.00622 -0.00457 0.00167
Er1 -0.00014 -0.00036 0.00312
Er2 -0.00041 -0.00125 -0.00011
Er3 0.00098 -0.00106 -0.00445
Er4 0.00226 0.00370 0.00111
Er5 -0.00100 0.00026 0.00118
Er6 0.00030 0.00156 -0.00521

Br19 moved by -0.00278 -0.00001 -0.01474
Cl1 -0.00159 0.00097 0.00015
Cl2 -0.00068 -0.00011 0.00128
Cl3 -0.00065 -0.00023 -0.00095
Cl4 0.00097 -0.00071 0.00208
Cl5 0.00177 0.00196 -0.00655
Cl6 -0.00028 0.00053 -0.00348
Cl7 0.00067 -0.00041 -0.00094
Cl8 0.00152 0.00088 0.00050
K1 -0.00047 -0.00081 -0.00448
K2 0.00058 -0.00033 -0.00027
Br1 -0.00088 0.00101 -0.00012
Br2 -0.00232 -0.00149 0.00169
Br3 -0.00081 0.00046 0.00068
Br4 -0.00056 -0.00042 0.00040
Br5 -0.00070 0.00017 0.00057
Br6 0.00066 0.00117 0.00013
Br7 -0.00013 -0.00153 -0.00046
Br8 -0.00032 0.00012 -0.00129
Br9 0.00027 0.00034 0.00032
Br10 0.00157 -0.00080 -0.00293
Br11 -0.00072 0.00149 -0.00067
Br12 -0.00386 0.00473 0.00203
Br13 0.00046 -0.00061 -0.00186
Br14 0.00048 0.00086 -0.00125
Br15 0.00138 -0.00109 -0.00024
Br16 0.00056 -0.00086 0.00055
Br17 -0.00150 -0.00091 0.00191
Br18 0.00401 -0.00143 -0.00994
Br19 0.00262 -0.00197 0.03707
Br20 0.00089 -0.00048 -0.00108
Br21 0.00074 0.00060 -0.00114
Br22 -0.00001 -0.00092 -0.00202
Br23 -0.00107 -0.00022 0.00012
Br24 0.00215 -0.00476 -0.00425
Br25 0.00374 0.00223 -0.00091
Br26 -0.00110 0.00030 -0.00122
Br27 -0.00151 -0.00017 -0.00283
Br28 -0.00051 0.00220 -0.00176
Br29 -0.00004 -0.00021 0.00118
Br30 -0.00017 -0.00014 -0.00013
Br31 -0.00039 0.00114 0.00008
Br32 0.00050 -0.00175 0.00076
Br33 0.00032 0.00145 -0.00035
Br34 0.00342 -0.00912 -0.00043
Br35 -0.00046 -0.00111 0.00060
Br36 -0.00004 0.00151 -0.00121
Te1 -0.00200 -0.00112 -0.00163
Te2 -0.00060 0.00189 0.00100
Te3 -0.00101 0.00785 -0.00752
Te4 0.00136 -0.00265 0.00258
Te5 0.00052 0.00100 0.00283
Te6 -0.00533 0.00437 -0.00448
Er1 -0.00098 0.00146 0.00051
Er2 -0.00071 0.00017 0.00377
Er3 0.00269 -0.00298 0.00371
Er4 0.00141 0.00029 -0.00194
Er5 -0.00128 0.00006 -0.00231
Er6 -0.00256 -0.00190 0.00414

Br21 moved by 0.01500 0.00000 0.00002
Cl1 -0.00109 -0.00007 0.00072
Cl2 -0.00116 -0.00036 0.00075
Cl3 -0.00044 -0.00050 -0.00194
Cl4 0.00139 -0.00127 0.00142
Cl5 0.00103 0.00068 0.00129
Cl6 -0.00067 0.00019 -0.00204
Cl7 0.00121 -0.00087 -0.00012
Cl8 0.00111 0.00022 -0.00012
K1 0.00069 0.00123 -0.00125
K2 0.00044 -0.00040 -0.00114
Br1 -0.00108 0.00186 -0.00008
Br2 -0.00096 -0.00039 0.00070
Br3 -0.00066 0.00014 0.00063
Br4 -0.00306 -0.00319 -0.00078
Br5 -0.00053 -0.00016 0.00046
Br6 0.00981 0.00169 -0.00129
Br7 -0.00009 -0.00077 -0.00027
Br8 -0.00072 -0.00023 0.00041
Br9 0.00074 0.00004 -0.00152
Br10 0.00044 -0.00052 -0.00044
Br11 -0.00031 0.00124 0.00040
Br12 -0.00028 -0.00139 0.00016
Br13 0.00033 -0.00072 -0.00152
Br14 0.00560 0.00018 -0.00589
Br15 0.00048 -0.00064 0.00245
Br16 0.00014 -0.00070 0.00101
Br17 0.00035 0.00057 0.00105
Br18 0.00080 0.00107 0.00216
Br19 0.00089 0.00043 0.00043
Br20 0.00058 -0.00166 0.00125
Br21 -0.06195 0.02359 -0.00977
Br22 0.00077 -0.00061 -0.00144
Br23 -0.00141 -0.00052 0.00077
Br24 -0.00029 -0.00132 0.00062
Br25 -0.00127 -0.00073 -0.00080
Br26 -0.00071 0.00011 -0.00075
Br27 -0.00055 -0.00078 -0.00144
Br28 -0.00066 -0.00019 -0.00117
Br29 -0.00227 0.00186 0.00113
Br30 -0.00006 0.00006 0.00024
Br31 0.00015 0.00171 0.00057
Br32 0.02086 -0.00011 0.00526
Br33 0.00006 -0.00042 0.00014
Br34 0.00032 -0.00055 -0.00007
Br35 0.00168 -0.00121 -0.00435
Br36 -0.00029 0.00111 -0.00019
Te1 0.02859 -0.01647 0.01519
Te2 -0.00144 -0.00047 -0.00009
Te3 0.00119 0.00124 0.00050
Te4 0.00113 0.00140 -0.00048
Te5 0.00084 0.00158 -0.00235
Te6 0.00034 0.00124 -0.00148
Er1 -0.00097 -0.00813 0.00067
Er2 -0.00039 -0.00080 0.00201
Er3 0.00178 -0.00105 -0.00006
Er4 0.00185 0.00257 -0.00020
Er5 -0.00128 0.00115 0.00052
Er6 -0.00097 0.00006 0.00014

Br21 moved by -0.01500 0.00000 -0.00002
Cl1 -0.00088 0.00066 0.00113
Cl2 -0.00081 -0.00022 0.00111
Cl3 -0.00082 -0.00010 -0.00180
Cl4 0.00096 -0.00077 0.00192
Cl5 0.00133 0.00137 0.00206
Cl6 -0.00059 0.00041 -0.00170
Cl7 0.00131 -0.00033 0.00013
Cl8 0.00141 0.00100 0.00013
K1 0.00035 -0.00043 -0.00057
K2 0.00061 -0.00042 -0.00068
Br1 -0.00092 0.00128 -0.00005
Br2 -0.00056 -0.00005 0.00059
Br3 -0.00085 0.00030 0.00065
Br4 0.00110 0.00007 0.00067
Br5 -0.00068 0.00002 0.00056
Br6 -0.00972 0.00010 0.00071
Br7 0.00007 -0.00109 -0.00018
Br8 -0.00049 0.00038 0.00060
Br9 0.00018 0.00116 0.00089
Br10 0.00050 -0.00068 -0.00023
Br11 -0.00030 0.00128 0.00016
Br12 -0.00033 -0.00113 0.00041
Br13 0.00038 -0.00071 -0.00125
Br14 -0.00498 0.00134 0.00320
Br15 0.00120 -0.00173 0.00088
Br16 0.00074 -0.00073 0.00088
Br17 0.00053 0.00088 0.00085
Br18 0.00086 0.00133 0.00119
Br19 0.00049 0.00213 0.00075
Br20 0.00081 -0.00088 -0.00007
Br21 0.06533 -0.02368 0.00836
Br22 0.00046 -0.00076 -0.00138
Br23 -0.00019 0.00105 0.00018
Br24 -0.00132 0.00082 0.00037
Br25 -0.00075 -0.00009 -0.00087
Br26 -0.00132 0.00071 -0.00093
Br27 -0.00070 0.00042 -0.00114
Br28 -0.00060 0.00057 -0.00142
Br29 0.00209 -0.00192 -0.00018
Br30 -0.00013 -0.00001 0.00069
Br31 -0.00004 0.00131 0.00044
Br32 -0.02103 -0.00277 -0.00449
Br33 0.00028 0.00034 -0.00001
Br34 0.00002 0.00065 0.00019
Br35 -0.00223 -0.00083 0.00436
Br36 -0.00026 0.00091 0.00017
Te1 -0.03309 0.01726 -0.01659
Te2 -0.00105 0.00087 -0.00043
Te3 0.00106 -0.00225 -0.00074
Te4 0.00113 -0.00042 0.00026
Te5 0.00014 -0.00128 0.00051
Te6 0.00065 -0.00158 -0.00039
Er1 -0.00005 0.00931 0.00265
Er2 -0.00073 -0.00030 0.00164
Er3 0.00191 -0.00297 -0.00074
Er4 0.00184 0.00143 -0.00060
Er5 -0.00099 -0.00083 -0.00163
Er6 -0.00131 -0.00039 -0.00125

Br21 moved by 0.00303 0.01469 0.00000
Cl1 -0.00096 0.00033 0.00103
Cl2 -0.00085 -0.00028 0.00109
Cl3 -0.00081 -0.00018 -0.00176
Cl4 0.00095 -0.00085 0.00199
Cl5 0.00114 0.00102 0.00175
Cl6 -0.00065 0.00030 -0.00179
Cl7 0.00130 -0.00056 0.00007
Cl8 0.00140 0.00090 0.00023
K1 0.00054 -0.00013 -0.00056
K2 0.00054 -0.00040 -0.00091
Br1 -0.00097 0.00147 -0.00007
Br2 -0.00063 -0.00016 0.00060
Br3 -0.00080 0.00026 0.00066
Br4 -0.00533 0.00229 -0.00233
Br5 -0.00068 -0.00002 0.00062
Br6 -0.00135 -0.00160 0.00084
Br7 0.00000 -0.00099 -0.00023
Br8 -0.00058 0.00034 0.00066
Br9 -0.00050 0.00255 0.00305
Br10 0.00050 -0.00066 -0.00032
Br11 -0.00031 0.00127 0.00027
Br12 -0.00031 -0.00122 0.00032
Br13 0.00039 -0.00071 -0.00141
Br14 -0.00005 0.00035 0.00066
Br15 0.00172 0.00278 0.00060
Br16 0.00048 -0.00089 0.00114
Br17 0.00049 0.00079 0.00089
Br18 0.00085 0.00126 0.00146
Br19 0.00065 0.00158 0.00066
Br20 0.00072 -0.00120 0.00049
Br21 0.01096 -0.02628 0.01137
Br22 0.00058 -0.00071 -0.00143
Br23 -0.00108 0.00063 -0.00119
Br24 -0.00098 0.00012 0.00054
Br25 -0.00090 -0.00027 -0.00088
Br26 -0.00109 0.00043 -0.00086
Br27 -0.00066 0.00010 -0.00124
Br28 -0.00058 0.00040 -0.00130
Br29 -0.00021 -0.00122 -0.00006
Br30 -0.00009 0.00002 0.00048
Br31 0.00003 0.00147 0.00047
Br32 0.00052 0.00051 -0.00363
Br33 0.00020 0.00006 0.00005
Br34 0.00012 0.00028 0.00013
Br35 -0.00046 -0.00066 0.00080
Br36 -0.00018 0.00093 -0.00003
Te1 -0.00808 0.01436 -0.00699
Te2 -0.00124 0.00043 -0.00019
Te3 0.00099 -0.00126 -0.00029
Te4 0.00116 0.00021 -0.00010
Te5 0.00048 0.00040 -0.00014
Te6 0.00048 -0.00075 -0.00067
Er1 0.00188 0.00443 -0.00227
Er2 -0.00064 -0.00048 0.00193
Er3 0.00197 -0.00228 -0.00069
Er4 0.00180 0.00165 -0.00069
Er5 -0.00059 -0.00010 -0.00194
Er6 -0.00125 -0.00008 -0.00087

Br21 moved by -0.00303 -0.01469 0.00000
Cl1 -0.00101 0.00025 0.00082
Cl2 -0.00112 -0.00030 0.00077
Cl3 -0.00046 -0.00041 -0.00198
Cl4 0.00141 -0.00119 0.00136
Cl5 0.00121 0.00102 0.00158
Cl6 -0.00061 0.00029 -0.00195
Cl7 0.00122 -0.00064 -0.00006
Cl8 0.00112 0.00031 -0.00022
K1 0.00051 0.00094 -0.00127
K2 0.00050 -0.00041 -0.00092
Br1 -0.00103 0.00168 -0.00006
Br2 -0.00089 -0.00028 0.00069
Br3 -0.00072 0.00018 0.00063
Br4 0.00318 -0.00523 0.00213
Br5 -0.00053 -0.00013 0.00039
Br6 0.00129 0.00348 -0.00134
Br7 -0.00003 -0.00086 -0.00022
Br8 -0.00063 -0.00020 0.00035
Br9 0.00147 -0.00139 -0.00380
Br10 0.00044 -0.00054 -0.00035
Br11 -0.00031 0.00125 0.00029
Br12 -0.00030 -0.00130 0.00025
Br13 0.00032 -0.00072 -0.00137
Br14 0.00075 0.00108 -0.00346
Br15 -0.00009 -0.00537 0.00278
Br16 0.00040 -0.00055 0.00076
Br17 0.00038 0.00066 0.00101
Br18 0.00081 0.00115 0.00189
Br19 0.00074 0.00097 0.00052
Br20 0.00066 -0.00135 0.00071
Br21 -0.00957 0.02788 -0.01441
Br22 0.00066 -0.00066 -0.00138
Br23 -0.00052 -0.00012 0.00219
Br24 -0.00062 -0.00064 0.00045
Br25 -0.00113 -0.00056 -0.00080
Br26 -0.00094 0.00038 -0.00081
Br27 -0.00060 -0.00048 -0.00135
Br28 -0.00068 -0.00003 -0.00128
Br29 0.00002 0.00117 0.00100
Br30 -0.00010 0.00003 0.00046
Br31 0.00009 0.00155 0.00054
Br32 -0.00027 -0.00348 0.00459
Br33 0.00014 -0.00016 0.00007
Br34 0.00022 -0.00020 0.00000
Br35 -0.00011 -0.00136 -0.00077
Br36 -0.00037 0.00111 0.00001
Te1 0.00565 -0.01492 0.00656
Te2 -0.00125 -0.00004 -0.00035
Te3 0.00127 0.00027 0.00007
Te4 0.00110 0.00080 -0.00013
Te5 0.00050 -0.00008 -0.00175
Te6 0.00051 0.00044 -0.00121
Er1 -0.00311 -0.00341 0.00622
Er2 -0.00048 -0.00063 0.00171
Er3 0.00172 -0.00172 -0.00010
Er4 0.00189 0.00235 -0.00011
Er5 -0.00170 0.00040 0.00085
Er6 -0.00103 -0.00024 -0.00023

Br21 moved by 0.00278 0.00001 0.01474
Cl1 -0.00099 0.00049 0.00089
Cl2 -0.00071 0.00003 0.00114
Cl3 -0.00096 0.00003 -0.00182
Cl4 0.00088 -0.00058 0.00222
Cl5 0.00119 0.00104 0.00152
Cl6 -0.00055 0.00040 -0.00185
Cl7 0.00121 -0.00052 0.00002
Cl8 0.00157 0.00111 0.00021
K1 0.00072 0.00082 -0.00075
K2 0.00043 -0.00036 -0.00133
Br1 -0.00092 0.00147 0.00000
Br2 -0.00064 -0.00024 0.00056
Br3 -0.00081 0.00025 0.00072
Br4 -0.00253 -0.00225 -0.00158
Br5 -0.00085 0.00004 0.00095
Br6 0.00035 0.00200 -0.00234
Br7 0.00019 -0.00102 0.00001
Br8 -0.00047 0.00012 0.00024
Br9 0.00042 0.00378 0.00151
Br10 0.00036 -0.00056 -0.00007
Br11 -0.00027 0.00127 0.00053
Br12 -0.00035 -0.00132 0.00003
Br13 0.00005 -0.00071 -0.00066
Br14 -0.00316 0.00324 -0.00511
Br15 0.00040 -0.00224 0.00266
Br16 0.00053 -0.00073 0.00096
Br17 0.00033 0.00056 0.00099
Br18 0.00082 0.00113 0.00187
Br19 0.00084 0.00103 0.00027
Br20 0.00057 -0.00165 0.00135
Br21 -0.02004 0.01965 -0.08084
Br22 0.00061 -0.00065 -0.00107
Br23 -0.00082 -0.00207 0.00409
Br24 -0.00053 -0.00073 0.00050
Br25 -0.00112 -0.00054 -0.00086
Br26 -0.00068 0.00011 -0.00074
Br27 -0.00076 -0.00043 -0.00154
Br28 -0.00042 0.00036 -0.00101
Br29 0.00407 -0.00192 0.00209
Br30 -0.00036 -0.00009 0.00083
Br31 0.00033 0.00150 0.00073
Br32 0.00259 -0.00460 0.00261
Br33 0.00009 -0.00031 0.00016
Br34 0.00020 -0.00020 0.00002
Br35 -0.00154 0.00076 0.00545
Br36 -0.00065 0.00129 0.00065
Te1 0.03136 -0.01755 0.03222
Te2 -0.00124 0.00042 -0.00195
Te3 0.00099 0.00000 0.00080
Te4 0.00128 0.00091 -0.00103
Te5 0.00056 0.00155 -0.00250
Te6 0.00043 0.00060 -0.00099
Er1 -0.01295 -0.00033 0.04210
Er2 -0.00028 -0.00033 0.00054
Er3 0.00183 -0.00217 -0.00010
Er4 0.00182 0.00122 -0.00108
Er5 -0.00138 -0.00224 -0.00157
Er6 -0.00105 -0.00089 -0.00065

Br21 moved by -0.00278 -0.00001 -0.01474
Cl1 -0.00098 0.00009 0.00096
Cl2 -0.00126 -0.00061 0.00072
Cl3 -0.00030 -0.00063 -0.00191
Cl4 0.00148 -0.00146 0.00113
Cl5 0.00116 0.00101 0.00182
Cl6 -0.00071 0.00019 -0.00190
Cl7 0.00131 -0.00069 -0.00001
Cl8 0.00095 0.00010 -0.00020
K1 0.00032 0.00000 -0.00108
K2 0.00061 -0.00045 -0.00050
Br1 -0.00108 0.00168 -0.00013
Br2 -0.00088 -0.00021 0.00073
Br3 -0.00071 0.00019 0.00057
Br4 0.00054 -0.00092 0.00146
Br5 -0.00036 -0.00019 0.00007
Br6 -0.00038 -0.00011 0.00189
Br7 -0.00021 -0.00084 -0.00046
Br8 -0.00074 0.00002 0.00077
Br9 0.00053 -0.00262 -0.00219
Br10 0.00058 -0.00063 -0.00060
Br11 -0.00034 0.00124 0.00003
Br12 -0.00025 -0.00120 0.00053
Br13 0.00066 -0.00073 -0.00211
Br14 0.00387 -0.00179 0.00233
Br15 0.00127 -0.00015 0.00068
Br16 0.00035 -0.00071 0.00094
Br17 0.00054 0.00089 0.00091
Br18 0.00085 0.00128 0.00149
Br19 0.00054 0.00152 0.00091
Br20 0.00081 -0.00090 -0.00016
Br21 0.02109 -0.01856 0.08016
Br22 0.00062 -0.00072 -0.00174
Br23 -0.00079 0.00249 -0.00297
Br24 -0.00107 0.00020 0.00048
Br25 -0.00091 -0.00028 -0.00082
Br26 -0.00134 0.00070 -0.00094
Br27 -0.00050 0.00005 -0.00105
Br28 -0.00084 0.00000 -0.00157
Br29 -0.00436 0.00195 -0.00132
Br30 0.00017 0.00013 0.00011
Br31 -0.00021 0.00152 0.00028
Br32 -0.00243 0.00159 -0.00156
Br33 0.00025 0.00021 -0.00003
Br34 0.00014 0.00028 0.00011
Br35 0.00098 -0.00281 -0.00552
Br36 0.00009 0.00075 -0.00066
Te1 -0.03477 0.01767 -0.03278
Te2 -0.00126 -0.00004 0.00142
Te3 0.00126 -0.00098 -0.00102
Te4 0.00098 0.00010 0.00080
Te5 0.00043 -0.00120 0.00062
Te6 0.00055 -0.00092 -0.00090
Er1 0.01295 0.00118 -0.04049
Er2 -0.00083 -0.00078 0.00310
Er3 0.00186 -0.00183 -0.00068
Er4 0.00187 0.00279 0.00027
Er5 -0.00089 0.00257 0.00046
Er6 -0.00122 0.00056 -0.00043

Br23 moved by 0.01500 0.00000 0.00002
Cl1 -0.00119 0.00058 0.00079
Cl2 -0.00097 -0.00047 0.00100
Cl3 -0.00060 -0.00037 -0.00179
Cl4 0.00123 -0.00114 0.00166
Cl5 0.00137 0.00137 0.00146
Cl6 -0.00045 0.00056 -0.00202
Cl7 0.00110 -0.00055 -0.00009
Cl8 0.00127 0.00050 0.00007
K1 0.00052 0.00027 -0.00096
K2 0.00197 -0.00187 0.00183
Br1 -0.00100 0.00148 0.00000
Br2 -0.00068 -0.00009 0.00065
Br3 -0.00087 0.00024 0.00065
Br4 -0.00106 -0.00164 -0.00006
Br5 -0.00055 -0.00025 0.00058
Br6 0.00001 0.00064 -0.00019
Br7 0.00008 -0.00072 -0.00019
Br8 -0.00055 0.00023 0.00042
Br9 0.00037 0.00039 -0.00024
Br10 0.00036 -0.00017 -0.00043
Br11 -0.00051 0.00131 -0.00020
Br12 -0.00022 -0.00121 0.00054
Br13 0.00032 -0.00069 -0.00096
Br14 0.00026 0.00078 -0.00136
Br15 -0.00031 -0.00088 0.00460
Br16 0.02564 -0.00086 0.00368
Br17 0.00057 0.00088 0.00099
Br18 0.00084 0.00123 0.00178
Br19 0.00064 0.00157 0.00087
Br20 0.00117 0.00146 -0.00244
Br21 0.00001 0.00051 -0.00129
Br22 0.00114 -0.00039 -0.00123
Br23 -0.05933 -0.04370 -0.01283
Br24 -0.00086 -0.00011 0.00052
Br25 -0.00084 -0.00027 -0.00080
Br26 -0.00195 -0.00512 -0.00175
Br27 -0.00090 0.00111 -0.00082
Br28 -0.00075 0.00014 -0.00139
Br29 -0.00007 -0.00008 0.00046
Br30 -0.00031 -0.00002 0.00057
Br31 0.00118 0.00298 0.00204
Br32 -0.00016 -0.00149 0.00038
Br33 0.00032 0.00046 -0.00012
Br34 0.00008 0.00033 0.00009
Br35 -0.00032 -0.00118 0.00004
Br36 -0.00044 0.00172 -0.00008
Te1 -0.00054 -0.00018 -0.00007
Te2 -0.00285 -0.00025 -0.00129
Te3 0.00090 -0.00128 -0.00078
Te4 0.00112 -0.00014 0.00035
Te5 0.03447 0.04725 0.00626
Te6 0.00030 -0.00060 -0.00130
Er1 -0.00082 0.00111 0.00189
Er2 -0.00024 -0.00188 0.00165
Er3 0.00241 -0.00310 0.00021
Er4 0.00193 0.00231 -0.00050
Er5 -0.00118 0.00050 -0.00081
Er6 -0.00106 -0.00121 -0.00006

Br23 moved by -0.01500 0.00000 -0.00002
Cl1 -0.00078 0.00000 0.00106
Cl2 -0.00100 -0.00012 0.00086
Cl3 -0.00067 -0.00023 -0.00195
Cl4 0.00113 -0.00090 0.00168
Cl5 0.00098 0.00067 0.00188
Cl6 -0.00081 0.00003 -0.00172
Cl7 0.00142 -0.00064 0.00010
Cl8 0.00125 0.00071 -0.00006
K1 0.00053 0.00054 -0.00087
K2 -0.00086 0.00099 -0.00356
Br1 -0.00100 0.00167 -0.00014
Br2 -0.00084 -0.00035 0.00064
Br3 -0.00065 0.00020 0.00064
Br4 -0.00095 -0.00151 -0.00006
Br5 -0.00066 0.00011 0.00044
Br6 -0.00003 0.00122 -0.00027
Br7 -0.00011 -0.00113 -0.00027
Br8 -0.00065 -0.00009 0.00059
Br9 0.00058 0.00081 -0.00042
Br10 0.00058 -0.00102 -0.00023
Br11 -0.00010 0.00121 0.00077
Br12 -0.00039 -0.00131 0.00003
Br13 0.00039 -0.00075 -0.00182
Br14 0.00044 0.00065 -0.00141
Br15 0.00200 -0.00150 -0.00122
Br16 -0.02509 -0.00085 -0.00196
Br17 0.00030 0.00057 0.00091
Br18 0.00083 0.00117 0.00157
Br19 0.00074 0.00098 0.00031
Br20 0.00024 -0.00401 0.00364
Br21 0.00123 0.00085 -0.00150
Br22 0.00010 -0.00097 -0.00159
Br23 0.05830 0.04610 0.01415
Br24 -0.00075 -0.00041 0.00046
Br25 -0.00118 -0.00055 -0.00088
Br26 -0.00004 0.00593 0.00008
Br27 -0.00036 -0.00149 -0.00177
Br28 -0.00051 0.00023 -0.00120
Br29 -0.00012 0.00003 0.00048
Br30 0.00012 0.00007 0.00036
Br31 -0.00106 0.00006 -0.00101
Br32 0.00028 -0.00152 0.00063
Br33 0.00002 -0.00055 0.00025
Br34 0.00026 -0.00024 0.00004
Br35 -0.00024 -0.00086 -0.00005
Br36 -0.00012 0.00032 0.00006
Te1 -0.00193 -0.00021 -0.00048
Te2 0.00032 0.00062 0.00077
Te3 0.00135 0.00028 0.00056
Te4 0.00113 0.00114 -0.00057
Te5 -0.03389 -0.04846 -0.00850
Te6 0.00069 0.00028 -0.00059
Er1 -0.00030 -0.00001 0.00175
Er2 -0.00085 0.00076 0.00200
Er3 0.00127 -0.00091 -0.00100
Er4 0.00175 0.00170 -0.00031
Er5 -0.00109 -0.00018 -0.00029
Er6 -0.00121 0.00087 -0.00104

Br23 moved by 0.00303 0.01469 0.00000
Cl1 -0.00123 0.00111 0.00081
Cl2 -0.00102 -0.00074 0.00098
Cl3 -0.00048 -0.00053 -0.00181
Cl4 0.00134 -0.00131 0.00158
Cl5 0.00156 0.00174 0.00151
Cl6 -0.00032 0.00080 -0.00215
Cl7 0.00073 0.00103 -0.00011
Cl8 0.00121 0.00030 0.00006
K1 0.00053 -0.00001 -0.00099
K2 -0.00221 0.00340 -0.00312
Br1 -0.00097 0.00144 0.00002
Br2 -0.00066 0.00003 0.00072
Br3 -0.00073 0.00003 0.00055
Br4 -0.00097 -0.00132 -0.00010
Br5 -0.00031 -0.00043 0.00034
Br6 0.00005 0.00064 -0.00025
Br7 0.00013 -0.00044 -0.00023
Br8 -0.00062 0.00041 0.00063
Br9 0.00027 0.00002 -0.00037
Br10 0.00033 0.00041 -0.00077
Br11 -0.00038 0.00124 -0.00059
Br12 -0.00011 -0.00118 0.00085
Br13 0.00029 -0.00067 -0.00056
Br14 0.00042 0.00043 -0.00156
Br15 0.00106 -0.00050 0.00858
Br16 0.00754 -0.00812 0.00243
Br17 0.00074 0.00107 0.00102
Br18 0.00084 0.00127 0.00183
Br19 0.00060 0.00193 0.00113
Br20 0.00296 0.00251 -0.00479
Br21 -0.00028 0.00118 -0.00352
Br22 0.00178 -0.00003 -0.00110
Br23 -0.05459 -0.11569 -0.01493
Br24 -0.00096 0.00013 0.00054
Br25 -0.00065 -0.00009 -0.00076
Br26 -0.00338 0.00722 -0.00125
Br27 -0.00096 0.00199 -0.00024
Br28 -0.00092 0.00007 -0.00164
Br29 -0.00003 -0.00010 0.00018
Br30 -0.00021 0.00037 0.00091
Br31 0.00246 0.00488 0.00402
Br32 -0.00047 -0.00133 0.00013
Br33 0.00037 0.00062 -0.00026
Br34 0.00014 0.00060 0.00015
Br35 -0.00032 -0.00144 -0.00018
Br36 -0.00038 0.00181 -0.00050
Te1 0.00017 -0.00101 0.00076
Te2 -0.00424 -0.00072 -0.00234
Te3 0.00066 -0.00196 -0.00183
Te4 0.00120 0.00001 0.00128
Te5 0.04946 0.10491 0.01197
Te6 0.00008 -0.00123 -0.00153
Er1 -0.00101 0.00179 0.00258
Er2 -0.00052 -0.00321 0.00250
Er3 0.00226 -0.00469 0.00006
Er4 0.00193 0.00287 -0.00023
Er5 -0.00123 0.00117 -0.00074
Er6 -0.00093 -0.00269 0.00032

Br23 moved by -0.00303 -0.01469 0.00000
Cl1 -0.00074 -0.00052 0.00104
Cl2 -0.00095 0.00015 0.00087
Cl3 -0.00078 -0.00007 -0.00193
Cl4 0.00102 -0.00073 0.00176
Cl5 0.00079 0.00031 0.00183
Cl6 -0.00094 -0.00021 -0.00158
Cl7 0.00179 -0.00223 0.00012
Cl8 0.00131 0.00091 -0.00005
K1 0.00052 0.00082 -0.00083
K2 0.00329 -0.00422 0.00137
Br1 -0.00103 0.00169 -0.00015
Br2 -0.00086 -0.00047 0.00057
Br3 -0.00079 0.00042 0.00073
Br4 -0.00103 -0.00183 -0.00002
Br5 -0.00090 0.00029 0.00067
Br6 -0.00007 0.00121 -0.00020
Br7 -0.00015 -0.00141 -0.00023
Br8 -0.00059 -0.00026 0.00038
Br9 0.00067 0.00117 -0.00029
Br10 0.00061 -0.00160 0.00011
Br11 -0.00023 0.00127 0.00116
Br12 -0.00050 -0.00133 -0.00029
Br13 0.00042 -0.00076 -0.00220
Br14 0.00029 0.00100 -0.00122
Br15 0.00059 -0.00191 -0.00535
Br16 -0.00680 0.00681 -0.00051
Br17 0.00013 0.00037 0.00088
Br18 0.00082 0.00113 0.00152
Br19 0.00078 0.00062 0.00005
Br20 -0.00163 -0.00512 0.00612
Br21 0.00151 0.00018 0.00069
Br22 -0.00053 -0.00134 -0.00171
Br23 0.05707 0.12324 0.01736
Br24 -0.00065 -0.00065 0.00044
Br25 -0.00138 -0.00074 -0.00091
Br26 0.00143 -0.00665 -0.00044
Br27 -0.00030 -0.00242 -0.00237
Br28 -0.00034 0.00030 -0.00095
Br29 -0.00016 0.00005 0.00075
Br30 0.00002 -0.00032 0.00004
Br31 -0.00231 -0.00184 -0.00294
Br32 0.00058 -0.00168 0.00088
Br33 -0.00003 -0.00070 0.00039
Br34 0.00020 -0.00050 -0.00003
Br35 -0.00024 -0.00060 0.00017
Br36 -0.00018 0.00023 0.00048
Te1 -0.00265 0.00063 -0.00129
Te2 0.00171 0.00111 0.00180
Te3 0.00160 0.00094 0.00161
Te4 0.00105 0.00097 -0.00149
Te5 -0.05245 -0.11136 -0.01543
Te6 0.00090 0.00090 -0.00035
Er1 -0.00011 -0.00068 0.00106
Er2 -0.00059 0.00209 0.00113
Er3 0.00142 0.00068 -0.00086
Er4 0.00175 0.00115 -0.00056
Er5 -0.00104 -0.00085 -0.00036
Er6 -0.00134 0.00235 -0.00142

Br23 moved by 0.00278 0.00001 0.01474
Cl1 -0.00111 0.00046 0.00082
Cl2 -0.00088 -0.00022 0.00107
Cl3 -0.00069 -0.00027 -0.00159
Cl4 0.00109 -0.00095 0.00192
Cl5 0.00128 0.00119 0.00152
Cl6 -0.00055 0.00040 -0.00211
Cl7 0.00111 -0.00044 -0.00013
Cl8 0.00136 0.00060 0.00019
K1 0.00052 0.00032 -0.00102
K2 0.00339 -0.00303 0.00237
Br1 -0.00102 0.00160 -0.00017
Br2 -0.00047 0.00015 0.00062
Br3 -0.00051 0.00012 0.00050
Br4 -0.00098 -0.00166 -0.00009
Br5 -0.00083 -0.00003 0.00091
Br6 0.00000 0.00073 -0.00031
Br7 -0.00002 -0.00093 -0.00022
Br8 -0.00047 0.00023 0.00037
Br9 0.00037 0.00049 -0.00029
Br10 0.00048 -0.00060 -0.00038
Br11 -0.00034 0.00116 0.00012
Br12 -0.00018 -0.00117 0.00051
Br13 0.00029 -0.00072 -0.00127
Br14 0.00040 0.00067 -0.00179
Br15 0.00446 0.00680 0.00955
Br16 0.00825 0.00061 0.00013
Br17 0.00046 0.00074 0.00103
Br18 0.00074 0.00124 0.00206
Br19 0.00064 0.00163 0.00102
Br20 -0.00291 -0.00889 0.00546
Br21 0.00079 -0.00106 0.00202
Br22 0.00084 -0.00065 -0.00139
Br23 -0.02491 -0.02136 -0.03230
Br24 -0.00078 -0.00028 0.00058
Br25 -0.00093 -0.00037 -0.00074
Br26 -0.00213 0.00029 -0.00226
Br27 -0.00081 0.00030 -0.00129
Br28 -0.00045 0.00019 -0.00093
Br29 0.00005 -0.00010 0.00046
Br30 -0.00022 -0.00001 0.00058
Br31 0.00101 0.00357 0.00341
Br32 -0.00005 -0.00157 0.00046
Br33 -0.00041 -0.00159 0.00027
Br34 0.00019 0.00053 0.00013
Br35 -0.00031 -0.00105 0.00014
Br36 -0.00041 0.00127 0.00016
Te1 -0.00132 -0.00004 0.00055
Te2 -0.00109 0.00046 -0.00016
Te3 0.00074 -0.00180 -0.00057
Te4 0.00164 0.00381 -0.00060
Te5 0.01375 0.01997 0.01152
Te6 0.00042 -0.00016 -0.00179
Er1 -0.00064 0.00092 0.00171
Er2 -0.00069 0.00001 0.00158
Er3 0.00204 -0.00270 0.00019
Er4 0.00187 0.00174 -0.00123
Er5 -0.00107 0.00006 -0.00121
Er6 -0.00101 -0.00064 -0.00011

Br23 moved by -0.00278 -0.00001 -0.01474
Cl1 -0.00086 0.00012 0.00104
Cl2 -0.00109 -0.00036 0.00078
Cl3 -0.00057 -0.00033 -0.00214
Cl4 0.00126 -0.00108 0.00142
Cl5 0.00107 0.00086 0.00182
Cl6 -0.00071 0.00019 -0.00163
Cl7 0.00141 -0.00076 0.00014
Cl8 0.00116 0.00061 -0.00018
K1 0.00053 0.00049 -0.00081
K2 -0.00218 0.00209 -0.00406
Br1 -0.00098 0.00155 0.00003
Br2 -0.00105 -0.00060 0.00067
Br3 -0.00100 0.00032 0.00078
Br4 -0.00103 -0.00149 -0.00004
Br5 -0.00038 -0.00012 0.00012
Br6 -0.00002 0.00112 -0.00015
Br7 -0.00001 -0.00092 -0.00023
Br8 -0.00074 -0.00009 0.00065
Br9 0.00057 0.00071 -0.00036
Br10 0.00046 -0.00059 -0.00029
Br11 -0.00027 0.00135 0.00044
Br12 -0.00042 -0.00135 0.00006
Br13 0.00041 -0.00072 -0.00150
Br14 0.00030 0.00077 -0.00099
Br15 -0.00289 -0.00945 -0.00644
Br16 -0.00743 -0.00208 0.00183
Br17 0.00042 0.00070 0.00087
Br18 0.00092 0.00117 0.00130
Br19 0.00074 0.00092 0.00016
Br20 0.00422 0.00620 -0.00416
Br21 0.00045 0.00251 -0.00496
Br22 0.00040 -0.00072 -0.00143
Br23 0.02334 0.02228 0.03310
Br24 -0.00082 -0.00024 0.00040
Br25 -0.00110 -0.00045 -0.00094
Br26 0.00008 0.00056 0.00058
Br27 -0.00045 -0.00066 -0.00130
Br28 -0.00081 0.00018 -0.00166
Br29 -0.00023 0.00005 0.00048
Br30 0.00003 0.00006 0.00037
Br31 -0.00087 -0.00050 -0.00231
Br32 0.00018 -0.00144 0.00056
Br33 0.00074 0.00147 -0.00014
Br34 0.00014 -0.00045 0.00000
Br35 -0.00024 -0.00099 -0.00015
Br36 -0.00015 0.00077 -0.00017
Te1 -0.00118 -0.00033 -0.00109
Te2 -0.00139 -0.00006 -0.00037
Te3 0.00152 0.00081 0.00034
Te4 0.00063 -0.00276 0.00037
Te5 -0.01275 -0.01975 -0.01321
Te6 0.00056 -0.00016 -0.00010
Er1 -0.00047 0.00018 0.00192
Er2 -0.00044 -0.00110 0.00204
Er3 0.00165 -0.00132 -0.00098
Er4 0.00181 0.00227 0.00043
Er5 -0.00120 0.00025 0.00010
Er6 -0.00126 0.00030 -0.00098

Br25 moved by 0.01500 0.00000 0.00002
Cl1 -0.00076 -0.00011 0.00115
Cl2 -0.00121 0.00062 0.00064
Cl3 -0.00076 0.00001 -0.00201
Cl4 0.00106 -0.00083 0.00126
Cl5 0.00091 0.00072 0.00170
Cl6 -0.00089 -0.00001 -0.00161
Cl7 0.00147 -0.00092 0.00021
Cl8 0.00131 0.00558 -0.00042
K1 0.00008 0.00165 0.00099
K2 0.00049 -0.00074 -0.00099
Br1 -0.00125 0.00227 0.00006
Br2 -0.00044 -0.00104 0.00070
Br3 -0.00037 0.00014 0.00045
Br4 -0.00099 -0.00158 0.00002
Br5 -0.00042 0.00007 -0.00009
Br6 0.00003 0.00126 -0.00023
Br7 0.00007 -0.00045 -0.00003
Br8 -0.00121 -0.00036 0.00108
Br9 0.00059 0.00139 0.00000
Br10 0.00032 -0.00082 0.00024
Br11 -0.00018 0.00151 0.00022
Br12 0.00163 -0.00219 0.00476
Br13 -0.00006 -0.00080 -0.00043
Br14 0.00039 0.00072 -0.00161
Br15 0.00078 -0.00121 0.00196
Br16 0.00026 -0.00051 0.00098
Br17 0.02060 0.00933 0.00269
Br18 0.00148 0.00273 0.00651
Br19 0.00165 0.00020 -0.00438
Br20 0.00068 -0.00110 0.00069
Br21 0.00036 0.00085 -0.00147
Br22 0.00093 -0.00054 -0.00113
Br23 -0.00063 0.00060 0.00055
Br24 -0.00171 0.00200 -0.00045
Br25 -0.07912 -0.03676 -0.00931
Br26 -0.00115 0.00060 -0.00076
Br27 0.00007 -0.00032 -0.00016
Br28 0.00108 -0.00189 0.00020
Br29 -0.00033 0.00025 0.00008
Br30 -0.00017 0.00008 0.00087
Br31 0.00039 0.00177 0.00081
Br32 -0.00016 -0.00112 0.00033
Br33 0.00096 0.00090 -0.00084
Br34 0.00021 -0.00020 0.00066
Br35 -0.00007 -0.00005 0.00013
Br36 -0.00032 0.00076 0.00041
Te1 -0.00092 -0.00071 0.00039
Te2 -0.00110 -0.00128 -0.00190
Te3 0.00130 0.00386 -0.00299
Te4 -0.00007 -0.00041 -0.00004
Te5 0.00066 -0.00065 -0.00147
Te6 0.05290 0.02044 0.00083
Er1 -0.00041 -0.00084 0.00180
Er2 -0.00070 -0.00054 0.00083
Er3 0.00191 -0.00069 -0.00142
Er4 0.00416 0.00061 0.00134
Er5 -0.00223 -0.00304 -0.00046
Er6 -0.00105 0.00082 -0.00136

Br25 moved by -0.01500 0.00000 -0.00002
Cl1 -0.00121 0.00069 0.00070
Cl2 -0.00076 -0.00121 0.00122
Cl3 -0.00050 -0.00061 -0.00173
Cl4 0.00130 -0.00121 0.00208
Cl5 0.00144 0.00133 0.00164
Cl6 -0.00037 0.00061 -0.00213
Cl7 0.00105 -0.00029 -0.00020
Cl8 0.00116 -0.00441 0.00042
K1 0.00100 -0.00089 -0.00279
K2 0.00055 -0.00007 -0.00084
Br1 -0.00075 0.00088 -0.00019
Br2 -0.00100 0.00061 0.00056
Br3 -0.00115 0.00030 0.00084
Br4 -0.00101 -0.00156 -0.00015
Br5 -0.00079 -0.00021 0.00111
Br6 -0.00005 0.00059 -0.00023
Br7 -0.00010 -0.00140 -0.00042
Br8 0.00000 0.00050 -0.00007
Br9 0.00036 -0.00020 -0.00067
Br10 0.00063 -0.00038 -0.00090
Br11 -0.00043 0.00101 0.00034
Br12 -0.00222 -0.00035 -0.00412
Br13 0.00077 -0.00063 -0.00235
Br14 0.00031 0.00071 -0.00117
Br15 0.00089 -0.00119 0.00139
Br16 0.00062 -0.00093 0.00092
Br17 -0.01997 -0.00826 -0.00086
Br18 0.00019 -0.00035 -0.00324
Br19 -0.00027 0.00233 0.00559
Br20 0.00070 -0.00145 0.00051
Br21 0.00088 0.00051 -0.00135
Br22 0.00031 -0.00083 -0.00169
Br23 -0.00097 -0.00008 0.00044
Br24 0.00020 -0.00251 0.00144
Br25 0.08033 0.03842 0.00802
Br26 -0.00088 0.00022 -0.00092
Br27 -0.00131 -0.00004 -0.00240
Br28 -0.00236 0.00232 -0.00282
Br29 0.00015 -0.00030 0.00086
Br30 -0.00002 -0.00003 0.00007
Br31 -0.00027 0.00125 0.00020
Br32 0.00028 -0.00189 0.00069
Br33 -0.00062 -0.00100 0.00097
Br34 0.00013 0.00030 -0.00052
Br35 -0.00049 -0.00199 -0.00015
Br36 -0.00024 0.00127 -0.00043
Te1 -0.00157 0.00032 -0.00092
Te2 -0.00140 0.00167 0.00138
Te3 0.00092 -0.00483 0.00279
Te4 0.00233 0.00143 -0.00021
Te5 0.00032 0.00097 -0.00042
Te6 -0.05501 -0.02289 -0.00306
Er1 -0.00071 0.00195 0.00185
Er2 -0.00041 -0.00057 0.00282
Er3 0.00177 -0.00331 0.00062
Er4 -0.00049 0.00346 -0.00216
Er5 -0.00004 0.00339 -0.00063
Er6 -0.00122 -0.00114 0.00026

Br25 moved by 0.00303 0.01469 0.00000
Cl1 -0.00081 -0.00012 0.00107
Cl2 -0.00108 0.00059 0.00076
Cl3 -0.00081 0.00003 -0.00187
Cl4 0.00102 -0.00066 0.00144
Cl5 0.00093 0.00071 0.00166
Cl6 -0.00087 -0.00002 -0.00173
Cl7 0.00141 -0.00097 0.00009
Cl8 0.00339 0.01147 0.00011
K1 -0.00143 0.00598 -0.00406
K2 0.00050 -0.00080 -0.00095
Br1 -0.00123 0.00225 0.00005
Br2 -0.00126 -0.00013 0.00249
Br3 -0.00032 0.00010 0.00046
Br4 -0.00098 -0.00131 -0.00008
Br5 -0.00045 0.00005 0.00016
Br6 0.00005 0.00134 -0.00022
Br7 0.00005 -0.00053 -0.00008
Br8 -0.00115 -0.00048 0.00078
Br9 0.00058 0.00141 0.00002
Br10 0.00036 -0.00086 0.00012
Br11 -0.00048 0.00136 -0.00028
Br12 0.00091 -0.00297 0.00325
Br13 -0.00002 -0.00078 -0.00049
Br14 0.00044 0.00073 -0.00171
Br15 0.00079 -0.00120 0.00184
Br16 0.00021 -0.00046 0.00095
Br17 0.00585 0.01080 0.00267
Br18 0.00294 0.00220 0.00639
Br19 0.00203 -0.00018 -0.00325
Br20 0.00073 -0.00093 0.00050
Br21 0.00026 0.00093 -0.00149
Br22 0.00098 -0.00057 -0.00111
Br23 -0.00063 0.00062 0.00052
Br24 0.00432 0.00805 -0.00058
Br25 -0.05286 -0.05939 -0.00385
Br26 -0.00122 0.00065 -0.00080
Br27 0.00005 -0.00042 -0.00029
Br28 -0.00245 0.00035 -0.00271
Br29 -0.00029 0.00028 0.00006
Br30 -0.00017 0.00006 0.00084
Br31 0.00040 0.00177 0.00082
Br32 -0.00028 -0.00100 0.00032
Br33 0.00075 0.00046 -0.00071
Br34 0.00017 -0.00027 0.00054
Br35 -0.00005 0.00008 0.00021
Br36 -0.00031 0.00075 0.00035
Te1 -0.00086 -0.00109 0.00060
Te2 -0.00121 -0.00127 -0.00188
Te3 0.00211 0.00395 -0.00270
Te4 0.00066 -0.00026 0.00164
Te5 0.00074 -0.00074 -0.00114
Te6 0.03772 0.02468 0.00083
Er1 -0.00044 -0.00107 0.00173
Er2 -0.00063 -0.00045 0.00090
Er3 0.00177 -0.00067 -0.00099
Er4 0.00301 -0.00026 0.00068
Er5 -0.00176 -0.00268 -0.00075
Er6 -0.00103 0.00087 -0.00112

Br25 moved by -0.00303 -0.01469 0.00000
Cl1 -0.00116 0.00070 0.00079
Cl2 -0.00089 -0.00117 0.00110
Cl3 -0.00045 -0.00063 -0.00187
Cl4 0.00134 -0.00139 0.00190
Cl5 0.00142 0.00133 0.00169
Cl6 -0.00040 0.00061 -0.00201
Cl7 0.00112 -0.00024 -0.00008
Cl8 -0.00078 -0.00982 -0.00009
K1 0.00255 -0.00526 0.00240
K2 0.00054 -0.00002 -0.00087
Br1 -0.00077 0.00090 -0.00018
Br2 -0.00025 -0.00031 -0.00118
Br3 -0.00120 0.00034 0.00082
Br4 -0.00102 -0.00183 -0.00005
Br5 -0.00076 -0.00020 0.00086
Br6 -0.00007 0.00052 -0.00024
Br7 -0.00007 -0.00132 -0.00037
Br8 -0.00006 0.00062 0.00023
Br9 0.00036 -0.00021 -0.00068
Br10 0.00058 -0.00033 -0.00078
Br11 -0.00013 0.00115 0.00084
Br12 -0.00155 0.00040 -0.00267
Br13 0.00073 -0.00065 -0.00229
Br14 0.00027 0.00071 -0.00107
Br15 0.00087 -0.00120 0.00152
Br16 0.00067 -0.00098 0.00095
Br17 -0.00502 -0.00947 -0.00078
Br18 -0.00131 0.00020 -0.00309
Br19 -0.00066 0.00272 0.00442
Br20 0.00065 -0.00162 0.00070
Br21 0.00098 0.00044 -0.00132
Br22 0.00026 -0.00080 -0.00170
Br23 -0.00097 -0.00010 0.00047
Br24 -0.00611 -0.00897 0.00159
Br25 0.05292 0.05950 0.00218
Br26 -0.00080 0.00017 -0.00087
Br27 -0.00129 0.00005 -0.00228
Br28 0.00119 0.00002 0.00011
Br29 0.00010 -0.00032 0.00088
Br30 -0.00002 -0.00001 0.00010
Br31 -0.00028 0.00125 0.00019
Br32 0.00040 -0.00201 0.00070
Br33 -0.00042 -0.00057 0.00083
Br34 0.00017 0.00036 -0.00041
Br35 -0.00051 -0.00211 -0.00022
Br36 -0.00025 0.00128 -0.00036
Te1 -0.00164 0.00068 -0.00113
Te2 -0.00128 0.00164 0.00134
Te3 0.00016 -0.00488 0.00249
Te4 0.00160 0.00128 -0.00185
Te5 0.00024 0.00105 -0.00075
Te6 -0.03867 -0.02574 -0.00292
Er1 -0.00068 0.00217 0.00190
Er2 -0.00049 -0.00066 0.00275
Er3 0.00192 -0.00332 0.00019
Er4 0.00069 0.00427 -0.00146
Er5 -0.00052 0.00298 -0.00035
Er6 -0.00125 -0.00119 0.00001

Br25 moved by 0.00278 0.00001 0.01474
Cl1 -0.00081 0.00012 0.00116
Cl2 -0.00112 -0.00007 0.00075
Cl3 -0.00065 -0.00025 -0.00212
Cl4 0.00119 -0.00106 0.00142
Cl5 0.00104 0.00092 0.00192
Cl6 -0.00078 0.00017 -0.00149
Cl7 0.00144 -0.00068 0.00027
Cl8 0.00111 0.00178 -0.00078
K1 0.00214 -0.00312 0.00403
K2 0.00050 -0.00045 -0.00103
Br1 -0.00110 0.00186 -0.00003
Br2 -0.00126 0.00070 0.00264
Br3 -0.00087 0.00010 0.00057
Br4 -0.00105 -0.00197 -0.00009
Br5 -0.00043 -0.00005 0.00015
Br6 -0.00013 0.00087 -0.00029
Br7 0.00008 -0.00058 -0.00013
Br8 -0.00104 0.00001 0.00108
Br9 0.00051 0.00076 -0.00036
Br10 0.00036 -0.00069 -0.00003
Br11 -0.00008 0.00108 0.00074
Br12 0.00241 -0.00041 0.00291
Br13 0.00026 -0.00073 -0.00114
Br14 0.00029 0.00068 -0.00138
Br15 0.00075 -0.00126 0.00210
Br16 0.00041 -0.00070 0.00103
Br17 0.00490 0.00380 0.00077
Br18 0.00854 0.00541 0.00609
Br19 -0.00327 -0.00085 0.00055
Br20 0.00063 -0.00149 0.00101
Br21 0.00060 0.00067 -0.00145
Br22 0.00076 -0.00061 -0.00127
Br23 -0.00073 0.00039 0.00059
Br24 -0.00187 0.00040 -0.00094
Br25 -0.02428 -0.00856 -0.02584
Br26 -0.00096 0.00042 -0.00073
Br27 -0.00032 -0.00018 -0.00060
Br28 0.00122 -0.00109 -0.00027
Br29 -0.00015 0.00004 0.00028
Br30 -0.00007 0.00008 0.00066
Br31 0.00019 0.00164 0.00064
Br32 -0.00006 -0.00147 0.00041
Br33 -0.00077 -0.00102 0.00220
Br34 -0.00004 0.00032 0.00036
Br35 -0.00020 -0.00081 -0.00011
Br36 -0.00032 0.00090 0.00030
Te1 -0.00095 0.00028 -0.00005
Te2 -0.00122 -0.00056 -0.00071
Te3 0.00249 0.00030 -0.00176
Te4 0.00101 0.00181 -0.00053
Te5 0.00049 -0.00007 -0.00188
Te6 0.01030 0.00337 0.00969
Er1 -0.00045 0.00026 0.00207
Er2 -0.00068 -0.00071 0.00118
Er3 0.00197 -0.00145 -0.00161
Er4 0.00257 0.00210 0.00064
Er5 -0.00143 -0.00062 -0.00011
Er6 -0.00109 0.00022 -0.00148

Br25 moved by -0.00278 -0.00001 -0.01474
Cl1 -0.00115 0.00046 0.00070
Cl2 -0.00085 -0.00051 0.00110
Cl3 -0.00061 -0.00035 -0.00162
Cl4 0.00117 -0.00098 0.00192
Cl5 0.00131 0.00112 0.00142
Cl6 -0.00049 0.00042 -0.00224
Cl7 0.00108 -0.00053 -0.00026
Cl8 0.00140 -0.00058 0.00078
K1 -0.00098 0.00370 -0.00563
K2 0.00054 -0.00036 -0.00080
Br1 -0.00091 0.00129 -0.00010
Br2 -0.00027 -0.00110 -0.00130
Br3 -0.00065 0.00034 0.00071
Br4 -0.00096 -0.00118 -0.00004
Br5 -0.00078 -0.00010 0.00087
Br6 0.00010 0.00098 -0.00017
Br7 -0.00011 -0.00127 -0.00033
Br8 -0.00017 0.00013 -0.00006
Br9 0.00043 0.00044 -0.00030
Br10 0.00058 -0.00051 -0.00063
Br11 -0.00054 0.00144 -0.00018
Br12 -0.00294 -0.00206 -0.00231
Br13 0.00044 -0.00070 -0.00162
Br14 0.00042 0.00075 -0.00140
Br15 0.00092 -0.00114 0.00125
Br16 0.00046 -0.00074 0.00087
Br17 -0.00398 -0.00226 0.00114
Br18 -0.00712 -0.00318 -0.00294
Br19 0.00458 0.00335 0.00067
Br20 0.00075 -0.00106 0.00019
Br21 0.00063 0.00070 -0.00137
Br22 0.00048 -0.00076 -0.00154
Br23 -0.00087 0.00013 0.00039
Br24 0.00029 -0.00087 0.00191
Br25 0.02227 0.00797 0.02403
Br26 -0.00107 0.00040 -0.00094
Br27 -0.00093 -0.00019 -0.00198
Br28 -0.00252 0.00147 -0.00233
Br29 -0.00004 -0.00009 0.00065
Br30 -0.00012 -0.00003 0.00028
Br31 -0.00007 0.00137 0.00038
Br32 0.00018 -0.00155 0.00060
Br33 0.00115 0.00094 -0.00217
Br34 0.00037 -0.00024 -0.00023
Br35 -0.00036 -0.00122 0.00010
Br36 -0.00023 0.00113 -0.00031
Te1 -0.00154 -0.00067 -0.00047
Te2 -0.00127 0.00094 0.00017
Te3 -0.00021 -0.00127 0.00153
Te4 0.00126 -0.00080 0.00029
Te5 0.00050 0.00038 -0.00002
Te6 -0.00929 -0.00373 -0.01149
Er1 -0.00066 0.00084 0.00158
Er2 -0.00043 -0.00040 0.00245
Er3 0.00172 -0.00255 0.00080
Er4 0.00112 0.00192 -0.00142
Er5 -0.00085 0.00093 -0.00098
Er6 -0.00118 -0.00054 0.00037

Br27 moved by 0.01500 0.00000 0.00002
Cl1 0.00354 -0.00488 0.00189
Cl2 -0.00093 -0.00051 0.00107
Cl3 -0.00058 -0.00047 -0.00153
Cl4 0.00124 -0.00116 0.00190
Cl5 -0.00057 0.00277 0.00114
Cl6 -0.00218 -0.00049 -0.00071
Cl7 0.00662 0.00075 0.00007
Cl8 0.00149 0.00017 0.00033
K1 0.00053 0.00016 -0.00023
K2 0.00049 -0.00046 -0.00104
Br1 -0.00093 0.00137 -0.00002
Br2 -0.00138 -0.00006 -0.00001
Br3 -0.00109 0.00043 0.00082
Br4 -0.00125 -0.00206 -0.00006
Br5 -0.00089 -0.00002 0.00096
Br6 -0.00022 0.00060 -0.00038
Br7 0.00020 -0.00111 -0.00004
Br8 0.00541 -0.00193 -0.00601
Br9 0.00039 0.00019 -0.00038
Br10 0.00034 -0.00100 0.00038
Br11 -0.00066 0.00125 0.00058
Br12 0.00200 -0.00187 0.00491
Br13 0.00023 -0.00076 -0.00105
Br14 0.00052 0.00069 -0.00187
Br15 0.00088 0.00025 0.00065
Br16 0.00053 -0.00053 0.00079
Br17 0.00079 0.00108 0.00106
Br18 0.00080 0.00129 0.00222
Br19 0.00018 0.00300 0.00157
Br20 0.00068 -0.00122 0.00048
Br21 0.00069 0.00064 -0.00156
Br22 0.00058 -0.00074 -0.00119
Br23 -0.00107 -0.00002 0.00036
Br24 -0.00092 0.00002 0.00070
Br25 -0.00032 0.00013 -0.00066
Br26 0.00073 0.00265 0.00076
Br27 -0.03493 0.03123 -0.00721
Br28 -0.00056 0.00003 -0.00072
Br29 0.00008 -0.00017 0.00025
Br30 -0.00027 -0.00012 0.00073
Br31 0.00018 0.00134 0.00063
Br32 -0.00010 -0.00161 0.00039
Br33 0.00018 -0.00001 0.00007
Br34 0.00392 -0.00249 0.00422
Br35 -0.00030 -0.00126 -0.00008
Br36 -0.00011 0.00032 0.00053
Te1 -0.00100 0.00070 0.00068
Te2 -0.00129 0.00063 -0.00103
Te3 -0.00156 -0.00334 -0.00677
Te4 0.00147 0.00008 -0.00171
Te5 0.00255 0.00050 0.00077
Te6 -0.00006 -0.00115 -0.00242
Er1 -0.00052 0.00115 0.00216
Er2 -0.00056 0.00018 0.00084
Er3 0.01885 -0.02780 0.00628
Er4 0.00184 0.00233 -0.00133
Er5 -0.00118 0.00100 -0.00094
Er6 -0.00246 0.00029 -0.00124

Br27 moved by -0.01500 0.00000 -0.00002
Cl1 -0.00548 0.00546 -0.00004
Cl2 -0.00104 -0.00008 0.00078
Cl3 -0.00068 -0.00012 -0.00220
Cl4 0.00112 -0.00088 0.00144
Cl5 0.00293 -0.00069 0.00220
Cl6 0.00091 0.00111 -0.00305
Cl7 -0.00417 -0.00203 0.00000
Cl8 0.00102 0.00104 -0.00032
K1 0.00052 0.00066 -0.00160
K2 0.00055 -0.00035 -0.00078
Br1 -0.00107 0.00177 -0.00011
Br2 -0.00012 -0.00037 0.00132
Br3 -0.00043 0.00001 0.00047
Br4 -0.00076 -0.00109 -0.00006
Br5 -0.00032 -0.00013 0.00005
Br6 0.00019 0.00125 -0.00007
Br7 -0.00022 -0.00075 -0.00042
Br8 -0.00656 0.00202 0.00697
Br9 0.00056 0.00101 -0.00028
Br10 0.00060 -0.00019 -0.00104
Br11 0.00005 0.00126 -0.00005
Br12 -0.00263 -0.00064 -0.00440
Br13 0.00048 -0.00068 -0.00173
Br14 0.00019 0.00075 -0.00091
Br15 0.00078 -0.00265 0.00270
Br16 0.00035 -0.00091 0.00111
Br17 0.00009 0.00037 0.00084
Br18 0.00086 0.00111 0.00113
Br19 0.00121 -0.00047 -0.00040
Br20 0.00070 -0.00133 0.00070
Br21 0.00054 0.00073 -0.00126
Br22 0.00065 -0.00063 -0.00163
Br23 -0.00053 0.00053 0.00062
Br24 -0.00068 -0.00053 0.00028
Br25 -0.00171 -0.00095 -0.00102
Br26 -0.00271 -0.00179 -0.00240
Br27 0.03353 -0.03056 0.00452
Br28 -0.00070 0.00034 -0.00187
Br29 -0.00027 0.00012 0.00069
Br30 0.00008 0.00016 0.00021
Br31 -0.00006 0.00167 0.00038
Br32 0.00022 -0.00141 0.00063
Br33 0.00016 -0.00008 0.00005
Br34 -0.00367 0.00266 -0.00421
Br35 -0.00025 -0.00078 0.00007
Br36 -0.00045 0.00170 -0.00055
Te1 -0.00149 -0.00109 -0.00121
Te2 -0.00120 -0.00025 0.00050
Te3 0.00374 0.00233 0.00657
Te4 0.00080 0.00091 0.00150
Te5 -0.00158 -0.00014 -0.00263
Te6 0.00105 0.00083 0.00055
Er1 -0.00060 -0.00004 0.00148
Er2 -0.00056 -0.00128 0.00281
Er3 -0.01485 0.02268 -0.00685
Er4 0.00185 0.00167 0.00054
Er5 -0.00109 -0.00069 -0.00016
Er6 0.00015 -0.00061 0.00014

Br27 moved by 0.00303 0.01469 0.00000
Cl1 -0.00472 0.00624 -0.00011
Cl2 -0.00098 -0.00021 0.00094
Cl3 -0.00065 -0.00033 -0.00179
Cl4 0.00116 -0.00099 0.00188
Cl5 0.00432 0.01140 0.00183
Cl6 0.00007 0.00280 -0.00593
Cl7 0.00062 -0.00175 -0.00210
Cl8 0.00138 0.00047 0.00012
K1 0.00047 0.00016 -0.00150
K2 0.00039 -0.00065 -0.00183
Br1 -0.00115 0.00221 -0.00014
Br2 -0.00181 -0.00110 -0.00080
Br3 -0.00027 0.00002 0.00064
Br4 -0.00061 -0.00030 -0.00019
Br5 -0.00069 -0.00011 0.00088
Br6 0.00034 0.00175 -0.00006
Br7 -0.00037 -0.00037 -0.00050
Br8 -0.00502 -0.00059 0.00420
Br9 0.00069 0.00095 -0.00047
Br10 0.00067 0.00017 -0.00155
Br11 0.00031 0.00148 0.00149
Br12 0.00003 -0.00201 0.00148
Br13 0.00040 -0.00064 -0.00151
Br14 0.00029 0.00074 -0.00115
Br15 0.00319 0.00503 0.00005
Br16 -0.00064 -0.00007 0.00072
Br17 0.00043 0.00074 0.00103
Br18 0.00072 0.00130 0.00205
Br19 0.00064 0.00092 0.00078
Br20 0.00050 -0.00198 0.00263
Br21 0.00004 0.00109 -0.00157
Br22 0.00099 -0.00040 -0.00161
Br23 0.00044 0.00219 0.00071
Br24 -0.00078 -0.00031 0.00053
Br25 -0.00100 -0.00050 -0.00077
Br26 0.00143 0.00145 0.00039
Br27 0.02195 -0.06913 0.00649
Br28 -0.00046 -0.00012 -0.00078
Br29 -0.00034 0.00024 0.00057
Br30 0.00023 0.00035 0.00031
Br31 0.00016 0.00214 0.00056
Br32 0.00000 -0.00104 0.00041
Br33 -0.00006 -0.00110 0.00053
Br34 -0.00263 -0.00060 -0.00309
Br35 -0.00023 -0.00081 -0.00001
Br36 -0.00037 0.00227 -0.00110
Te1 -0.00110 -0.00304 -0.00051
Te2 -0.00145 -0.00137 0.00002
Te3 0.00576 0.00886 0.00507
Te4 0.00012 0.00259 -0.00186
Te5 -0.00034 -0.00532 -0.00435
Te6 0.00065 -0.00005 -0.00173
Er1 -0.00067 -0.00039 0.00191
Er2 -0.00063 -0.00228 0.00334
Er3 -0.01971 0.03917 -0.00696
Er4 0.00180 0.00207 -0.00083
Er5 -0.00114 0.00008 -0.00047
Er6 -0.00235 -0.00130 0.00373

Br27 moved by -0.00303 -0.01469 0.00000
Cl1 0.00274 -0.00567 0.00196
Cl2 -0.00099 -0.00038 0.00092
Cl3 -0.00061 -0.00027 -0.00194
Cl4 0.00120 -0.00105 0.00147
Cl5 -0.00201 -0.00968 0.00147
Cl6 -0.00131 -0.00222 0.00223
Cl7 0.00190 0.00057 0.00212
Cl8 0.00115 0.00072 -0.00010
K1 0.00057 0.00064 -0.00033
K2 0.00065 -0.00016 -0.00001
Br1 -0.00086 0.00095 0.00001
Br2 0.00029 0.00064 0.00211
Br3 -0.00125 0.00042 0.00065
Br4 -0.00139 -0.00284 0.00007
Br5 -0.00053 -0.00003 0.00015
Br6 -0.00036 0.00011 -0.00040
Br7 0.00035 -0.00148 0.00005
Br8 0.00382 0.00078 -0.00320
Br9 0.00026 0.00024 -0.00020
Br10 0.00027 -0.00136 0.00089
Br11 -0.00093 0.00104 -0.00092
Br12 -0.00061 -0.00052 -0.00085
Br13 0.00031 -0.00079 -0.00126
Br14 0.00042 0.00069 -0.00163
Br15 -0.00142 -0.00718 0.00320
Br16 0.00149 -0.00137 0.00117
Br17 0.00045 0.00072 0.00088
Br18 0.00094 0.00111 0.00132
Br19 0.00074 0.00166 0.00043
Br20 0.00088 -0.00059 -0.00140
Br21 0.00119 0.00029 -0.00125
Br22 0.00026 -0.00096 -0.00120
Br23 -0.00199 -0.00159 0.00028
Br24 -0.00082 -0.00020 0.00046
Br25 -0.00101 -0.00031 -0.00091
Br26 -0.00339 -0.00064 -0.00203
Br27 -0.02478 0.07053 -0.00934
Br28 -0.00079 0.00048 -0.00180
Br29 0.00016 -0.00029 0.00036
Br30 -0.00041 -0.00030 0.00064
Br31 -0.00003 0.00088 0.00046
Br32 0.00012 -0.00198 0.00060
Br33 0.00040 0.00099 -0.00039
Br34 0.00293 0.00067 0.00319
Br35 -0.00033 -0.00123 -0.00001
Br36 -0.00019 -0.00023 0.00108
Te1 -0.00138 0.00263 0.00000
Te2 -0.00104 0.00174 -0.00057
Te3 -0.00362 -0.00978 -0.00553
Te4 0.00214 -0.00156 0.00160
Te5 0.00128 0.00557 0.00244
Te6 0.00033 -0.00029 -0.00020
Er1 -0.00045 0.00150 0.00175
Er2 -0.00049 0.00116 0.00030
Er3 0.02499 -0.04491 0.00668
Er4 0.00188 0.00195 0.00001
Er5 -0.00114 0.00026 -0.00064
Er6 0.00007 0.00092 -0.00483

Br27 moved by 0.00278 0.00001 0.01474
Cl1 0.00112 -0.00290 0.00161
Cl2 -0.00079 -0.00055 0.00130
Cl3 -0.00054 -0.00062 -0.00103
Cl4 0.00119 -0.00117 0.00234
Cl5 0.00073 0.00260 -0.00081
Cl6 -0.00160 -0.00437 0.00039
Cl7 0.00204 -0.00174 0.00008
Cl8 0.00167 -0.00030 0.00085
K1 0.00043 -0.00048 -0.00079
K2 0.00047 -0.00068 -0.00142
Br1 -0.00094 0.00150 -0.00002
Br2 -0.00164 -0.00067 0.00486
Br3 -0.00110 0.00042 0.00076
Br4 -0.00101 -0.00151 -0.00005
Br5 -0.00142 0.00024 0.00190
Br6 -0.00012 0.00085 -0.00036
Br7 0.00020 -0.00110 -0.00002
Br8 0.00041 0.00262 -0.00309
Br9 0.00041 0.00017 -0.00041
Br10 0.00031 -0.00106 0.00026
Br11 0.00048 0.00149 0.00533
Br12 0.00290 -0.00244 0.00694
Br13 0.00013 -0.00076 -0.00080
Br14 0.00064 0.00071 -0.00212
Br15 0.00048 -0.00236 0.00036
Br16 -0.00017 -0.00010 0.00049
Br17 0.00098 0.00132 0.00127
Br18 0.00067 0.00142 0.00309
Br19 -0.00017 0.00366 0.00243
Br20 0.00066 -0.00134 0.00104
Br21 0.00049 0.00076 -0.00165
Br22 0.00073 -0.00066 -0.00111
Br23 -0.00038 0.00118 0.00038
Br24 -0.00092 0.00011 0.00091
Br25 0.00021 0.00045 -0.00033
Br26 0.00080 0.00255 0.00020
Br27 -0.01254 0.01465 -0.02531
Br28 -0.00005 -0.00023 0.00054
Br29 0.00008 -0.00012 0.00023
Br30 -0.00028 -0.00009 0.00079
Br31 0.00034 0.00151 0.00076
Br32 -0.00020 -0.00144 0.00029
Br33 0.00017 -0.00066 0.00049
Br34 0.00420 -0.00327 0.00274
Br35 -0.00032 -0.00130 -0.00001
Br36 -0.00019 0.00033 0.00026
Te1 -0.00114 -0.00035 0.00113
Te2 -0.00150 0.00031 -0.00153
Te3 -0.00272 -0.00007 -0.00430
Te4 -0.00034 0.00096 -0.00415
Te5 0.00184 -0.00372 0.00141
Te6 -0.00047 -0.00165 -0.00459
Er1 -0.00056 0.00107 0.00218
Er2 -0.00051 0.00011 0.00093
Er3 0.00713 -0.00958 0.00904
Er4 0.00171 0.00231 -0.00299
Er5 -0.00121 0.00154 -0.00158
Er6 -0.00077 0.00247 0.00088

Br27 moved by -0.00278 -0.00001 -0.01474
Cl1 -0.00314 0.00356 0.00024
Cl2 -0.00119 -0.00003 0.00055
Cl3 -0.00073 0.00003 -0.00272
Cl4 0.00116 -0.00086 0.00100
Cl5 0.00165 -0.00050 0.00417
Cl6 0.00034 0.00489 -0.00410
Cl7 0.00049 0.00054 -0.00009
Cl8 0.00084 0.00153 -0.00085
K1 0.00062 0.00131 -0.00105
K2 0.00058 -0.00013 -0.00040
Br1 -0.00106 0.00165 -0.00011
Br2 0.00016 0.00025 -0.00375
Br3 -0.00041 0.00002 0.00052
Br4 -0.00099 -0.00163 -0.00007
Br5 0.00022 -0.00038 -0.00089
Br6 0.00010 0.00101 -0.00009
Br7 -0.00023 -0.00075 -0.00044
Br8 -0.00167 -0.00250 0.00418
Br9 0.00053 0.00104 -0.00024
Br10 0.00063 -0.00013 -0.00094
Br11 -0.00113 0.00104 -0.00465
Br12 -0.00361 -0.00005 -0.00658
Br13 0.00058 -0.00068 -0.00198
Br14 0.00006 0.00073 -0.00065
Br15 0.00119 -0.00005 0.00300
Br16 0.00105 -0.00135 0.00141
Br17 -0.00011 0.00011 0.00062
Br18 0.00099 0.00098 0.00024
Br19 0.00158 -0.00115 -0.00126
Br20 0.00072 -0.00120 0.00013
Br21 0.00075 0.00061 -0.00117
Br22 0.00050 -0.00071 -0.00171
Br23 -0.00122 -0.00066 0.00060
Br24 -0.00068 -0.00064 0.00007
Br25 -0.00225 -0.00129 -0.00135
Br26 -0.00279 -0.00172 -0.00187
Br27 0.01160 -0.01499 0.02333
Br28 -0.00121 0.00061 -0.00315
Br29 -0.00027 0.00008 0.00072
Br30 0.00010 0.00014 0.00015
Br31 -0.00022 0.00151 0.00025
Br32 0.00032 -0.00158 0.00073
Br33 0.00017 0.00057 -0.00036
Br34 -0.00396 0.00343 -0.00265
Br35 -0.00024 -0.00074 0.00000
Br36 -0.00037 0.00171 -0.00029
Te1 -0.00136 -0.00005 -0.00168
Te2 -0.00099 0.00006 0.00102
Te3 0.00487 -0.00103 0.00378
Te4 0.00258 0.00004 0.00398
Te5 -0.00086 0.00411 -0.00326
Te6 0.00148 0.00136 0.00274
Er1 -0.00056 0.00003 0.00145
Er2 -0.00060 -0.00122 0.00274
Er3 -0.00340 0.00544 -0.01004
Er4 0.00198 0.00169 0.00222
Er5 -0.00107 -0.00125 0.00048
Er6 -0.00150 -0.00282 -0.00193

Br29 moved by 0.01500 0.00000 0.00002
Cl1 -0.00099 -0.00026 0.00085
Cl2 -0.00124 -0.00046 0.00059
Cl3 -0.00026 -0.00076 -0.00212
Cl4 0.00144 -0.00137 0.00109
Cl5 0.00108 0.00083 0.00173
Cl6 -0.00074 0.00010 -0.00190
Cl7 0.00131 -0.00090 -0.00003
Cl8 0.00095 0.00004 -0.00024
K1 0.00028 0.00078 -0.00091
K2 0.00050 -0.00054 -0.00082
Br1 -0.00113 0.00194 -0.00014
Br2 -0.00099 -0.00032 0.00076
Br3 -0.00066 0.00015 0.00058
Br4 -0.00153 -0.00150 0.00043
Br5 -0.00037 -0.00019 0.00012
Br6 0.01123 0.00048 0.00493
Br7 -0.00020 -0.00084 -0.00042
Br8 -0.00083 -0.00014 0.00075
Br9 0.00030 -0.00273 -0.00066
Br10 0.00052 -0.00073 -0.00049
Br11 -0.00032 0.00124 0.00019
Br12 -0.00027 -0.00129 0.00035
Br13 0.00050 -0.00077 -0.00273
Br14 0.00474 -0.00006 -0.01214
Br15 0.00084 -0.00118 0.00209
Br16 0.00011 -0.00045 0.00098
Br17 0.00013 0.00029 0.00107
Br18 0.00078 0.00118 0.00169
Br19 0.00065 0.00087 0.00054
Br20 0.00068 -0.00126 0.00067
Br21 -0.00155 0.00100 0.00330
Br22 0.00066 -0.00069 -0.00169
Br23 -0.00077 0.00032 0.00063
Br24 -0.00101 -0.00019 0.00040
Br25 -0.00125 -0.00057 -0.00085
Br26 -0.00109 0.00047 -0.00080
Br27 -0.00046 -0.00048 -0.00115
Br28 -0.00080 -0.00018 -0.00145
Br29 -0.06496 0.02880 -0.01436
Br30 -0.00023 -0.00008 -0.00051
Br31 -0.00004 0.00163 0.00040
Br32 0.00933 0.00022 0.00282
Br33 0.00013 -0.00015 0.00006
Br34 0.00030 -0.00028 -0.00004
Br35 0.00558 -0.00412 -0.00369
Br36 -0.00014 0.00078 -0.00033
Te1 0.00009 -0.00239 0.00227
Te2 -0.00158 -0.00047 0.00144
Te3 0.00124 0.00038 -0.00031
Te4 0.00105 0.00086 0.00028
Te5 0.00090 -0.00021 -0.00164
Te6 0.00126 0.00029 -0.00084
Er1 0.03533 -0.02159 0.01580
Er2 -0.00022 -0.00041 0.00270
Er3 0.00167 -0.00108 -0.00069
Er4 0.00182 0.00287 0.00045
Er5 -0.00086 0.00237 0.00132
Er6 -0.00089 0.00070 -0.00034

Br29 moved by -0.01500 0.00000 -0.00002
Cl1 -0.00098 0.00084 0.00100
Cl2 -0.00073 -0.00012 0.00126
Cl3 -0.00100 0.00016 -0.00162
Cl4 0.00091 -0.00067 0.00225
Cl5 0.00127 0.00122 0.00161
Cl6 -0.00052 0.00049 -0.00184
Cl7 0.00122 -0.00031 0.00004
Cl8 0.00156 0.00116 0.00024
K1 0.00076 0.00003 -0.00091
K2 0.00054 -0.00027 -0.00101
Br1 -0.00088 0.00121 0.00001
Br2 -0.00053 -0.00013 0.00053
Br3 -0.00086 0.00029 0.00071
Br4 -0.00045 -0.00165 -0.00059
Br5 -0.00084 0.00005 0.00089
Br6 -0.01114 0.00136 -0.00528
Br7 0.00017 -0.00101 -0.00004
Br8 -0.00038 0.00028 0.00027
Br9 0.00062 0.00392 -0.00001
Br10 0.00042 -0.00047 -0.00018
Br11 -0.00029 0.00128 0.00038
Br12 -0.00034 -0.00123 0.00021
Br13 0.00019 -0.00066 -0.00003
Br14 -0.00403 0.00149 0.00936
Br15 0.00082 -0.00122 0.00126
Br16 0.00076 -0.00099 0.00092
Br17 0.00075 0.00116 0.00084
Br18 0.00089 0.00123 0.00166
Br19 0.00074 0.00167 0.00064
Br20 0.00070 -0.00129 0.00052
Br21 0.00282 0.00034 -0.00611
Br22 0.00058 -0.00068 -0.00113
Br23 -0.00083 0.00020 0.00035
Br24 -0.00058 -0.00033 0.00058
Br25 -0.00077 -0.00026 -0.00083
Br26 -0.00094 0.00035 -0.00088
Br27 -0.00080 0.00010 -0.00144
Br28 -0.00045 0.00055 -0.00113
Br29 0.06253 -0.02720 0.01377
Br30 0.00003 0.00013 0.00145
Br31 0.00016 0.00139 0.00062
Br32 -0.00918 -0.00319 -0.00161
Br33 0.00021 0.00006 0.00007
Br34 0.00004 0.00036 0.00016
Br35 -0.00607 0.00196 0.00357
Br36 -0.00042 0.00125 0.00031
Te1 -0.00283 0.00200 -0.00266
Te2 -0.00090 0.00084 -0.00197
Te3 0.00102 -0.00137 0.00009
Te4 0.00120 0.00015 -0.00051
Te5 0.00009 0.00052 -0.00025
Te6 -0.00027 -0.00060 -0.00104
Er1 -0.03421 0.02113 -0.01093
Er2 -0.00089 -0.00069 0.00095
Er3 0.00202 -0.00292 -0.00010
Er4 0.00186 0.00114 -0.00124
Er5 -0.00140 -0.00202 -0.00241
Er6 -0.00138 -0.00102 -0.00076

Br29 moved by 0.00303 0.01469 0.00000
Cl1 -0.00109 0.00061 0.00116
Cl2 -0.00078 -0.00010 0.00125
Cl3 -0.00093 -0.00013 -0.00157
Cl4 0.00100 -0.00093 0.00201
Cl5 0.00129 0.00118 0.00174
Cl6 -0.00060 0.00039 -0.00181
Cl7 0.00127 -0.00045 0.00005
Cl8 0.00144 0.00089 0.00021
K1 0.00073 -0.00017 -0.00087
K2 0.00053 -0.00035 -0.00090
Br1 -0.00094 0.00136 -0.00007
Br2 -0.00058 -0.00016 0.00056
Br3 -0.00082 0.00027 0.00068
Br4 -0.00267 -0.00043 0.00529
Br5 -0.00075 0.00001 0.00074
Br6 -0.00220 0.00115 -0.00375
Br7 0.00004 -0.00100 -0.00019
Br8 -0.00046 0.00027 0.00044
Br9 -0.00193 0.00491 -0.00036
Br10 0.00047 -0.00059 -0.00027
Br11 -0.00030 0.00127 0.00029
Br12 -0.00032 -0.00122 0.00029
Br13 0.00051 -0.00076 -0.00131
Br14 0.00011 0.00046 -0.00084
Br15 0.00079 -0.00126 0.00149
Br16 0.00044 -0.00074 0.00089
Br17 0.00069 0.00122 0.00070
Br18 0.00088 0.00125 0.00156
Br19 0.00059 0.00152 0.00079
Br20 0.00070 -0.00123 0.00044
Br21 0.00204 -0.00082 -0.00273
Br22 0.00059 -0.00070 -0.00135
Br23 -0.00085 0.00021 0.00046
Br24 -0.00080 0.00012 0.00049
Br25 -0.00079 -0.00020 -0.00083
Br26 -0.00108 0.00045 -0.00088
Br27 -0.00073 0.00005 -0.00134
Br28 -0.00053 0.00047 -0.00123
Br29 0.01435 -0.02249 0.00872
Br30 -0.00002 0.00003 0.00043
Br31 0.00004 0.00143 0.00047
Br32 0.00246 -0.00319 0.00269
Br33 0.00021 0.00008 0.00006
Br34 0.00000 0.00044 0.00020
Br35 -0.00126 -0.00098 0.00130
Br36 -0.00028 0.00101 0.00008
Te1 0.00030 0.00958 -0.00620
Te2 -0.00149 0.00052 -0.00016
Te3 0.00106 -0.00147 -0.00019
Te4 0.00117 0.00015 -0.00021
Te5 0.00057 0.00015 -0.00045
Te6 0.00014 -0.00105 -0.00085
Er1 -0.01348 0.01142 -0.00386
Er2 -0.00060 -0.00051 0.00167
Er3 0.00191 -0.00259 -0.00041
Er4 0.00178 0.00142 -0.00103
Er5 -0.00056 -0.00033 -0.00258
Er6 -0.00128 -0.00047 -0.00091

Br29 moved by -0.00303 -0.01469 0.00000
Cl1 -0.00088 -0.00003 0.00070
Cl2 -0.00119 -0.00049 0.00060
Cl3 -0.00033 -0.00046 -0.00217
Cl4 0.00136 -0.00111 0.00133
Cl5 0.00106 0.00086 0.00160
Cl6 -0.00066 0.00021 -0.00193
Cl7 0.00125 -0.00075 -0.00004
Cl8 0.00108 0.00032 -0.00020
K1 0.00032 0.00098 -0.00096
K2 0.00052 -0.00046 -0.00092
Br1 -0.00107 0.00178 -0.00007
Br2 -0.00094 -0.00028 0.00073
Br3 -0.00070 0.00017 0.00061
Br4 0.00064 -0.00266 -0.00526
Br5 -0.00046 -0.00016 0.00028
Br6 0.00208 0.00068 0.00332
Br7 -0.00007 -0.00085 -0.00027
Br8 -0.00074 -0.00013 0.00057
Br9 0.00294 -0.00383 -0.00028
Br10 0.00047 -0.00060 -0.00040
Br11 -0.00031 0.00124 0.00027
Br12 -0.00029 -0.00130 0.00028
Br13 0.00021 -0.00067 -0.00147
Br14 0.00063 0.00096 -0.00201
Br15 0.00087 -0.00114 0.00186
Br16 0.00043 -0.00070 0.00101
Br17 0.00019 0.00024 0.00119
Br18 0.00079 0.00115 0.00179
Br19 0.00079 0.00102 0.00040
Br20 0.00068 -0.00132 0.00075
Br21 -0.00078 0.00220 -0.00008
Br22 0.00065 -0.00067 -0.00147
Br23 -0.00076 0.00031 0.00052
Br24 -0.00080 -0.00062 0.00048
Br25 -0.00124 -0.00062 -0.00085
Br26 -0.00095 0.00037 -0.00080
Br27 -0.00052 -0.00042 -0.00125
Br28 -0.00073 -0.00010 -0.00135
Br29 -0.01470 0.02224 -0.00777
Br30 -0.00016 0.00002 0.00049
Br31 0.00007 0.00159 0.00055
Br32 -0.00231 0.00015 -0.00164
Br33 0.00013 -0.00017 0.00007
Br34 0.00033 -0.00035 -0.00007
Br35 0.00069 -0.00106 -0.00131
Br36 -0.00027 0.00102 -0.00011
Te1 -0.00275 -0.00987 0.00549
Te2 -0.00102 -0.00014 -0.00034
Te3 0.00119 0.00047 -0.00004
Te4 0.00108 0.00084 -0.00002
Te5 0.00042 0.00016 -0.00143
Te6 0.00084 0.00072 -0.00103
Er1 0.01245 -0.01010 0.00749
Er2 -0.00051 -0.00060 0.00199
Er3 0.00178 -0.00141 -0.00039
Er4 0.00190 0.00258 0.00023
Er5 -0.00171 0.00064 0.00149
Er6 -0.00100 0.00015 -0.00019

Br29 moved by 0.00278 0.00001 0.01474
Cl1 -0.00089 0.00096 0.00125
Cl2 -0.00099 0.00075 0.00105
Cl3 -0.00079 0.00003 -0.00216
Cl4 0.00114 -0.00076 0.00181
Cl5 0.00125 0.00122 0.00178
Cl6 -0.00058 0.00044 -0.00163
Cl7 0.00131 -0.00038 0.00015
Cl8 0.00135 0.00098 -0.00018
K1 0.00040 0.00072 -0.00005
K2 0.00048 -0.00046 -0.00139
Br1 -0.00096 0.00162 -0.00002
Br2 -0.00067 -0.00015 0.00057
Br3 -0.00085 0.00027 0.00072
Br4 -0.00079 0.00248 0.00165
Br5 -0.00083 0.00012 0.00089
Br6 0.00220 -0.00081 0.00055
Br7 0.00033 -0.00112 0.00016
Br8 -0.00044 0.00027 0.00025
Br9 0.00037 -0.00049 -0.00194
Br10 0.00040 -0.00075 0.00020
Br11 -0.00025 0.00127 0.00056
Br12 -0.00037 -0.00124 -0.00001
Br13 -0.00158 -0.00058 0.00350
Br14 -0.00356 0.00177 0.00671
Br15 0.00078 -0.00130 0.00208
Br16 0.00091 -0.00116 0.00115
Br17 -0.00025 -0.00022 0.00115
Br18 0.00077 0.00110 0.00164
Br19 0.00081 0.00119 -0.00015
Br20 0.00062 -0.00146 0.00122
Br21 0.00086 0.00006 0.00113
Br22 0.00041 -0.00074 -0.00105
Br23 -0.00081 -0.00002 0.00051
Br24 -0.00074 -0.00066 0.00056
Br25 -0.00144 -0.00077 -0.00095
Br26 -0.00064 0.00013 -0.00072
Br27 -0.00081 -0.00009 -0.00148
Br28 -0.00041 0.00034 -0.00105
Br29 -0.02578 0.01650 -0.06740
Br30 -0.00107 -0.00016 0.00321
Br31 0.00043 0.00143 0.00101
Br32 0.00140 -0.00025 -0.00174
Br33 0.00009 -0.00026 0.00015
Br34 0.00028 -0.00021 -0.00006
Br35 -0.00184 0.00186 -0.00104
Br36 -0.00063 0.00107 0.00090
Te1 -0.00626 -0.00293 0.03000
Te2 0.00120 0.00044 -0.00414
Te3 0.00093 -0.00021 0.00081
Te4 0.00130 0.00075 -0.00101
Te5 -0.00016 0.00118 -0.00184
Te6 0.00140 0.00150 -0.00043
Er1 0.03260 -0.01803 0.02515
Er2 -0.00053 0.00002 -0.00001
Er3 0.00203 -0.00287 -0.00039
Er4 0.00153 0.00080 -0.00066
Er5 -0.00123 -0.00235 0.00056
Er6 -0.00145 -0.00084 -0.00153

Br29 moved by -0.00278 -0.00001 -0.01474
Cl1 -0.00109 -0.00037 0.00060
Cl2 -0.00098 -0.00135 0.00081
Cl3 -0.00048 -0.00062 -0.00156
Cl4 0.00122 -0.00128 0.00155
Cl5 0.00110 0.00082 0.00155
Cl6 -0.00068 0.00016 -0.00211
Cl7 0.00121 -0.00082 -0.00014
Cl8 0.00117 0.00024 0.00020
K1 0.00064 0.00010 -0.00179
K2 0.00056 -0.00035 -0.00043
Br1 -0.00104 0.00151 -0.00010
Br2 -0.00085 -0.00029 0.00072
Br3 -0.00067 0.00017 0.00057
Br4 -0.00122 -0.00556 -0.00174
Br5 -0.00038 -0.00027 0.00013
Br6 -0.00227 0.00268 -0.00104
Br7 -0.00035 -0.00073 -0.00062
Br8 -0.00077 -0.00013 0.00075
Br9 0.00056 0.00174 0.00129
Br10 0.00054 -0.00043 -0.00087
Br11 -0.00037 0.00124 0.00000
Br12 -0.00024 -0.00128 0.00058
Br13 0.00232 -0.00086 -0.00643
Br14 0.00421 -0.00032 -0.00932
Br15 0.00089 -0.00110 0.00126
Br16 -0.00003 -0.00028 0.00074
Br17 0.00113 0.00168 0.00075
Br18 0.00090 0.00130 0.00172
Br19 0.00057 0.00136 0.00134
Br20 0.00076 -0.00109 -0.00004
Br21 0.00039 0.00127 -0.00378
Br22 0.00084 -0.00063 -0.00176
Br23 -0.00080 0.00053 0.00048
Br24 -0.00086 0.00015 0.00042
Br25 -0.00058 -0.00005 -0.00072
Br26 -0.00139 0.00068 -0.00096
Br27 -0.00045 -0.00028 -0.00112
Br28 -0.00085 0.00003 -0.00153
Br29 0.02526 -0.01607 0.06691
Br30 0.00091 0.00021 -0.00231
Br31 -0.00032 0.00158 -0.00001
Br32 -0.00129 -0.00275 0.00270
Br33 0.00025 0.00017 -0.00003
Br34 0.00005 0.00029 0.00019
Br35 0.00127 -0.00391 0.00106
Br36 0.00007 0.00097 -0.00092
Te1 0.00319 0.00261 -0.02922
Te2 -0.00374 -0.00004 0.00359
Te3 0.00133 -0.00079 -0.00103
Te4 0.00096 0.00024 0.00078
Te5 0.00115 -0.00085 -0.00002
Te6 -0.00043 -0.00183 -0.00147
Er1 -0.03267 0.01849 -0.02148
Er2 -0.00060 -0.00115 0.00367
Er3 0.00167 -0.00114 -0.00038
Er4 0.00216 0.00321 -0.00016
Er5 -0.00104 0.00267 -0.00171
Er6 -0.00083 0.00051 0.00045

Br31 moved by 0.01500 0.00000 0.00002
Cl1 -0.00082 0.00020 0.00108
Cl2 -0.00099 -0.00059 0.00097
Cl3 -0.00057 -0.00041 -0.00180
Cl4 0.00131 -0.00126 0.00171
Cl5 0.00106 0.00089 0.00196
Cl6 -0.00078 0.00015 -0.00185
Cl7 0.00146 -0.00084 0.00019
Cl8 0.00125 0.00049 0.00004
K1 0.00049 0.00033 -0.00122
K2 0.00145 -0.00135 -0.00064
Br1 0.00486 -0.00106 0.00033
Br2 -0.00079 -0.00022 0.00070
Br3 -0.00063 0.00020 0.00054
Br4 -0.00096 -0.00152 -0.00001
Br5 -0.00048 -0.00025 0.00027
Br6 0.00013 0.00091 -0.00006
Br7 -0.00232 -0.00104 -0.00255
Br8 -0.00075 0.00004 0.00080
Br9 0.00037 0.00053 -0.00009
Br10 0.00243 -0.00493 -0.00039
Br11 -0.00031 0.00131 0.00004
Br12 -0.00026 -0.00126 0.00052
Br13 -0.00201 -0.00170 0.00012
Br14 0.00022 0.00072 -0.00092
Br15 0.00094 -0.00089 0.00218
Br16 0.00047 -0.00067 0.00097
Br17 0.00072 0.00109 0.00106
Br18 0.00073 0.00131 0.00198
Br19 0.00062 0.00157 0.00106
Br20 0.00102 -0.00081 0.00009
Br21 0.00072 0.00063 -0.00115
Br22 0.02171 0.00335 -0.00276
Br23 0.00033 0.00248 0.00124
Br24 -0.00102 0.00024 0.00042
Br25 -0.00068 -0.00013 -0.00077
Br26 -0.00124 0.00071 -0.00091
Br27 -0.00051 -0.00011 -0.00103
Br28 -0.00079 0.00021 -0.00153
Br29 -0.00019 -0.00002 0.00087
Br30 0.00914 -0.00044 0.00005
Br31 -0.05863 -0.00492 -0.02005
Br32 0.00027 -0.00154 0.00069
Br33 0.00027 0.00023 -0.00002
Br34 0.00011 0.00029 0.00014
Br35 -0.00050 -0.00122 0.00048
Br36 -0.00004 -0.00021 0.00053
Te1 -0.00136 -0.00021 -0.00146
Te2 0.02259 0.01326 0.01152
Te3 0.00119 -0.00094 -0.00089
Te4 0.00085 -0.00003 0.00087
Te5 -0.00044 -0.00162 -0.00059
Te6 0.00014 -0.00140 -0.00141
Er1 -0.00050 0.00056 0.00085
Er2 -0.00061 -0.00234 0.01106
Er3 0.00180 -0.00180 -0.00083
Er4 0.00187 0.00240 -0.00021
Er5 -0.00116 0.00076 -0.00090
Er6 -0.00118 0.00084 -0.00125

Br31 moved by -0.01500 0.00000 -0.00002
Cl1 -0.00115 0.00039 0.00077
Cl2 -0.00098 0.00000 0.00089
Cl3 -0.00070 -0.00019 -0.00193
Cl4 0.00105 -0.00078 0.00164
Cl5 0.00129 0.00116 0.00138
Cl6 -0.00048 0.00044 -0.00189
Cl7 0.00107 -0.00036 -0.00018
Cl8 0.00127 0.00072 -0.00003
K1 0.00056 0.00048 -0.00061
K2 -0.00040 0.00049 -0.00119
Br1 -0.00679 0.00415 -0.00036
Br2 -0.00073 -0.00023 0.00059
Br3 -0.00089 0.00024 0.00075
Br4 -0.00104 -0.00163 -0.00011
Br5 -0.00073 0.00011 0.00074
Br6 -0.00015 0.00094 -0.00039
Br7 0.00229 -0.00083 0.00208
Br8 -0.00046 0.00011 0.00022
Br9 0.00057 0.00067 -0.00057
Br10 -0.00150 0.00372 -0.00027
Br11 -0.00030 0.00121 0.00052
Br12 -0.00035 -0.00126 0.00005
Br13 0.00266 0.00024 -0.00286
Br14 0.00049 0.00071 -0.00185
Br15 0.00073 -0.00150 0.00118
Br16 0.00041 -0.00077 0.00093
Br17 0.00015 0.00035 0.00084
Br18 0.00094 0.00110 0.00137
Br19 0.00077 0.00098 0.00013
Br20 0.00036 -0.00174 0.00110
Br21 0.00052 0.00074 -0.00167
Br22 -0.02020 -0.00452 0.00004
Br23 -0.00191 -0.00193 -0.00026
Br24 -0.00059 -0.00075 0.00056
Br25 -0.00134 -0.00069 -0.00091
Br26 -0.00079 0.00011 -0.00076
Br27 -0.00075 -0.00026 -0.00155
Br28 -0.00047 0.00016 -0.00106
Br29 0.00000 -0.00003 0.00007
Br30 -0.00939 0.00060 0.00082
Br31 0.05712 0.00669 0.02001
Br32 -0.00015 -0.00148 0.00033
Br33 0.00007 -0.00032 0.00015
Br34 0.00022 -0.00020 -0.00001
Br35 -0.00005 -0.00082 -0.00049
Br36 -0.00050 0.00221 -0.00055
Te1 -0.00113 -0.00018 0.00092
Te2 -0.02361 -0.01210 -0.01118
Te3 0.00107 -0.00006 0.00065
Te4 0.00140 0.00102 -0.00108
Te5 0.00142 0.00191 -0.00129
Te6 0.00085 0.00106 -0.00048
Er1 -0.00062 0.00055 0.00278
Er2 -0.00060 0.00156 -0.00738
Er3 0.00189 -0.00221 0.00004
Er4 0.00181 0.00161 -0.00058
Er5 -0.00111 -0.00043 -0.00020
Er6 -0.00111 -0.00116 0.00015

Br31 moved by 0.00303 0.01469 0.00000
Cl1 -0.00133 0.00051 0.00057
Cl2 -0.00105 -0.00019 0.00082
Cl3 -0.00065 -0.00023 -0.00206
Cl4 0.00111 -0.00081 0.00128
Cl5 0.00151 0.00135 0.00118
Cl6 -0.00029 0.00065 -0.00220
Cl7 0.00092 0.00015 -0.00037
Cl8 0.00120 0.00079 -0.00013
K1 0.00050 0.00039 -0.00104
K2 0.00094 -0.00192 -0.00121
Br1 -0.00349 -0.00313 -0.00267
Br2 -0.00064 -0.00010 0.00061
Br3 -0.00113 0.00039 0.00076
Br4 -0.00110 -0.00189 -0.00006
Br5 -0.00081 0.00021 0.00036
Br6 -0.00009 0.00068 -0.00026
Br7 0.00399 0.00074 0.00143
Br8 -0.00041 0.00024 0.00025
Br9 0.00041 0.00042 -0.00042
Br10 -0.00092 0.00531 -0.00185
Br11 -0.00026 0.00145 0.00011
Br12 -0.00029 -0.00122 0.00039
Br13 -0.00115 -0.00209 -0.00029
Br14 0.00036 0.00077 -0.00143
Br15 0.00088 -0.00077 0.00260
Br16 0.00041 -0.00057 0.00104
Br17 0.00056 0.00086 0.00106
Br18 0.00082 0.00125 0.00218
Br19 0.00062 0.00158 0.00105
Br20 0.00122 -0.00005 0.00016
Br21 0.00083 0.00059 -0.00140
Br22 0.00355 0.00184 0.00164
Br23 0.00084 0.00374 0.00237
Br24 -0.00086 0.00001 0.00055
Br25 -0.00070 -0.00015 -0.00074
Br26 -0.00144 0.00090 -0.00082
Br27 -0.00076 0.00049 -0.00121
Br28 -0.00056 0.00068 -0.00143
Br29 0.00000 -0.00013 0.00045
Br30 0.00013 -0.00211 -0.00053
Br31 -0.01719 -0.07572 -0.01296
Br32 0.00013 -0.00170 0.00056
Br33 0.00050 0.00083 -0.00019
Br34 0.00007 0.00043 0.00011
Br35 -0.00035 -0.00126 -0.00006
Br36 -0.00015 0.00229 -0.00270
Te1 -0.00137 0.00058 -0.00026
Te2 0.02631 0.03384 0.01349
Te3 0.00104 -0.00149 -0.00036
Te4 0.00126 -0.00180 0.00066
Te5 0.00021 -0.00233 -0.00082
Te6 0.00024 -0.00102 -0.00196
Er1 -0.00056 0.00098 0.00183
Er2 -0.01419 0.03910 -0.00072
Er3 0.00196 -0.00311 0.00037
Er4 0.00193 0.00119 0.00015
Er5 -0.00114 0.00019 0.00023
Er6 -0.00156 -0.00165 0.00188

Br31 moved by -0.00303 -0.01469 0.00000
Cl1 -0.00064 0.00007 0.00129
Cl2 -0.00092 -0.00039 0.00104
Cl3 -0.00061 -0.00036 -0.00167
Cl4 0.00124 -0.00123 0.00206
Cl5 0.00084 0.00069 0.00216
Cl6 -0.00097 -0.00006 -0.00154
Cl7 0.00161 -0.00136 0.00038
Cl8 0.00132 0.00043 0.00014
K1 0.00054 0.00043 -0.00079
K2 0.00011 0.00108 -0.00062
Br1 0.00146 0.00629 0.00255
Br2 -0.00088 -0.00035 0.00068
Br3 -0.00039 0.00005 0.00052
Br4 -0.00090 -0.00126 -0.00006
Br5 -0.00040 -0.00036 0.00066
Br6 0.00006 0.00118 -0.00019
Br7 -0.00393 -0.00242 -0.00182
Br8 -0.00080 -0.00010 0.00076
Br9 0.00053 0.00078 -0.00025
Br10 0.00187 -0.00646 0.00118
Br11 -0.00035 0.00106 0.00046
Br12 -0.00032 -0.00129 0.00018
Br13 0.00184 0.00066 -0.00250
Br14 0.00035 0.00066 -0.00135
Br15 0.00078 -0.00164 0.00073
Br16 0.00046 -0.00087 0.00085
Br17 0.00031 0.00058 0.00084
Br18 0.00084 0.00115 0.00117
Br19 0.00076 0.00097 0.00012
Br20 0.00014 -0.00254 0.00103
Br21 0.00040 0.00078 -0.00142
Br22 -0.00232 -0.00322 -0.00445
Br23 -0.00246 -0.00327 -0.00144
Br24 -0.00074 -0.00053 0.00044
Br25 -0.00133 -0.00068 -0.00094
Br26 -0.00059 -0.00008 -0.00085
Br27 -0.00049 -0.00086 -0.00138
Br28 -0.00069 -0.00031 -0.00116
Br29 -0.00019 0.00008 0.00048
Br30 -0.00029 0.00214 0.00149
Br31 0.01744 0.07652 0.01384
Br32 -0.00001 -0.00132 0.00045
Br33 -0.00016 -0.00093 0.00032
Br34 0.00027 -0.00035 0.00001
Br35 -0.00020 -0.00077 0.00004
Br36 -0.00041 -0.00027 0.00267
Te1 -0.00112 -0.00097 -0.00027
Te2 -0.02787 -0.03326 -0.01345
Te3 0.00122 0.00051 0.00014
Te4 0.00099 0.00282 -0.00090
Te5 0.00079 0.00267 -0.00107
Te6 0.00076 0.00071 0.00008
Er1 -0.00055 0.00012 0.00182
Er2 0.01198 -0.03831 0.00394
Er3 0.00173 -0.00088 -0.00117
Er4 0.00175 0.00281 -0.00096
Er5 -0.00113 0.00011 -0.00134
Er6 -0.00073 0.00135 -0.00297

Br31 moved by 0.00278 0.00001 0.01474
Cl1 -0.00076 0.00013 0.00107
Cl2 -0.00100 -0.00054 0.00088
Cl3 -0.00056 -0.00040 -0.00183
Cl4 0.00129 -0.00110 0.00156
Cl5 0.00103 0.00076 0.00202
Cl6 -0.00083 0.00009 -0.00192
Cl7 0.00157 -0.00101 0.00019
Cl8 0.00124 0.00050 0.00003
K1 0.00049 0.00032 -0.00125
K2 0.00083 -0.00070 -0.00054
Br1 0.00145 -0.00135 -0.00015
Br2 -0.00079 -0.00022 0.00071
Br3 -0.00067 0.00022 0.00056
Br4 -0.00095 -0.00148 -0.00001
Br5 -0.00050 -0.00018 0.00026
Br6 0.00015 0.00092 -0.00006
Br7 -0.00116 -0.00060 -0.00273
Br8 -0.00077 0.00003 0.00083
Br9 0.00038 0.00051 -0.00011
Br10 0.00158 -0.00352 -0.00008
Br11 -0.00033 0.00132 0.00002
Br12 -0.00026 -0.00126 0.00053
Br13 0.00283 0.00066 0.00174
Br14 0.00020 0.00075 -0.00085
Br15 0.00094 -0.00085 0.00233
Br16 0.00053 -0.00080 0.00089
Br17 0.00076 0.00118 0.00108
Br18 0.00074 0.00136 0.00204
Br19 0.00062 0.00158 0.00111
Br20 0.00091 -0.00092 0.00022
Br21 0.00070 0.00063 -0.00115
Br22 0.00935 0.00520 -0.00049
Br23 0.00088 0.00380 0.00315
Br24 -0.00097 0.00018 0.00045
Br25 -0.00065 -0.00011 -0.00075
Br26 -0.00123 0.00062 -0.00091
Br27 -0.00049 -0.00015 -0.00101
Br28 -0.00078 0.00026 -0.00153
Br29 -0.00022 -0.00004 0.00108
Br30 0.00377 -0.00177 -0.00224
Br31 -0.03072 -0.00917 -0.02888
Br32 0.00027 -0.00153 0.00068
Br33 0.00027 0.00025 -0.00003
Br34 0.00011 0.00029 0.00014
Br35 -0.00046 -0.00123 0.00039
Br36 0.00070 -0.00245 0.00149
Te1 -0.00125 -0.00033 -0.00174
Te2 0.01063 0.01011 0.01547
Te3 0.00119 -0.00093 -0.00095
Te4 0.00092 -0.00008 0.00087
Te5 0.00010 -0.00088 -0.00015
Te6 0.00004 -0.00146 -0.00158
Er1 -0.00058 0.00063 0.00084
Er2 -0.00147 -0.00038 0.01102
Er3 0.00181 -0.00168 -0.00084
Er4 0.00191 0.00236 -0.00017
Er5 -0.00120 0.00078 -0.00079
Er6 -0.00158 0.00167 -0.00093

Br31 moved by -0.00278 -0.00001 -0.01474
Cl1 -0.00121 0.00045 0.00078
Cl2 -0.00097 -0.00004 0.00097
Cl3 -0.00070 -0.00019 -0.00191
Cl4 0.00106 -0.00094 0.00178
Cl5 0.00133 0.00129 0.00132
Cl6 -0.00043 0.00050 -0.00182
Cl7 0.00095 -0.00020 -0.00018
Cl8 0.00128 0.00072 -0.00002
K1 0.00055 0.00049 -0.00057
K2 0.00021 -0.00011 -0.00129
Br1 -0.00337 0.00450 0.00002
Br2 -0.00073 -0.00022 0.00058
Br3 -0.00085 0.00022 0.00073
Br4 -0.00106 -0.00167 -0.00012
Br5 -0.00071 0.00004 0.00075
Br6 -0.00017 0.00094 -0.00040
Br7 0.00114 -0.00126 0.00226
Br8 -0.00044 0.00012 0.00018
Br9 0.00057 0.00069 -0.00056
Br10 -0.00062 0.00228 -0.00058
Br11 -0.00028 0.00119 0.00055
Br12 -0.00035 -0.00125 0.00003
Br13 -0.00199 -0.00201 -0.00435
Br14 0.00051 0.00069 -0.00193
Br15 0.00073 -0.00156 0.00101
Br16 0.00034 -0.00064 0.00101
Br17 0.00011 0.00026 0.00082
Br18 0.00093 0.00104 0.00131
Br19 0.00077 0.00097 0.00006
Br20 0.00047 -0.00163 0.00097
Br21 0.00054 0.00074 -0.00167
Br22 -0.00800 -0.00650 -0.00232
Br23 -0.00252 -0.00339 -0.00228
Br24 -0.00064 -0.00070 0.00053
Br25 -0.00137 -0.00072 -0.00092
Br26 -0.00079 0.00019 -0.00076
Br27 -0.00077 -0.00022 -0.00157
Br28 -0.00048 0.00011 -0.00106
Br29 0.00003 -0.00001 -0.00013
Br30 -0.00403 0.00186 0.00316
Br31 0.03002 0.01183 0.02965
Br32 -0.00015 -0.00148 0.00033
Br33 0.00007 -0.00034 0.00016
Br34 0.00023 -0.00021 -0.00001
Br35 -0.00010 -0.00081 -0.00041
Br36 -0.00127 0.00456 -0.00154
Te1 -0.00124 -0.00007 0.00121
Te2 -0.01252 -0.00943 -0.01578
Te3 0.00107 -0.00006 0.00073
Te4 0.00134 0.00108 -0.00110
Te5 0.00088 0.00118 -0.00177
Te6 0.00095 0.00113 -0.00029
Er1 -0.00054 0.00047 0.00281
Er2 0.00035 -0.00075 -0.00730
Er3 0.00188 -0.00233 0.00004
Er4 0.00177 0.00164 -0.00063
Er5 -0.00107 -0.00046 -0.00030
Er6 -0.00068 -0.00200 -0.00018

Br33 moved by 0.01500 0.00000 0.00002
Cl1 -0.00092 0.00022 0.00105
Cl2 -0.00090 -0.00016 0.00088
Cl3 -0.00067 -0.00020 -0.00180
Cl4 0.00112 -0.00096 0.00178
Cl5 0.00113 0.00097 0.00181
Cl6 -0.00065 0.00013 -0.00171
Cl7 0.00130 -0.00089 -0.00001
Cl8 0.00133 0.00050 0.00006
K1 0.00053 0.00037 -0.00071
K2 0.00034 -0.00052 -0.00114
Br1 -0.00119 0.00225 -0.00021
Br2 -0.00078 -0.00027 0.00064
Br3 0.00740 0.00489 -0.00448
Br4 -0.00097 -0.00144 -0.00007
Br5 -0.00077 -0.00202 0.00090
Br6 0.00000 0.00105 -0.00024
Br7 -0.00008 -0.00012 -0.00030
Br8 -0.00067 0.00001 0.00054
Br9 0.00053 0.00067 -0.00042
Br10 0.00064 0.00033 0.00030
Br11 -0.00216 -0.00141 0.00186
Br12 -0.00028 -0.00125 0.00020
Br13 0.00034 -0.00067 -0.00139
Br14 0.00037 0.00070 -0.00145
Br15 0.00098 -0.00108 0.00086
Br16 0.00032 -0.00061 0.00087
Br17 0.00010 0.00070 0.00071
Br18 0.00311 0.00246 0.00229
Br19 0.00082 0.00116 0.00041
Br20 0.00132 0.00167 -0.00284
Br21 0.00050 0.00074 -0.00147
Br22 0.00077 -0.00060 -0.00140
Br23 -0.00065 0.00044 -0.00012
Br24 -0.00089 -0.00025 0.00053
Br25 -0.00023 0.00001 -0.00195
Br26 -0.00097 0.00042 -0.00106
Br27 -0.00062 -0.00042 -0.00130
Br28 0.00322 0.00386 0.00220
Br29 -0.00014 0.00003 0.00040
Br30 0.00003 0.00022 0.00056
Br31 0.00016 0.00182 0.00059
Br32 0.00000 -0.00142 0.00046
Br33 -0.04216 -0.05089 0.01538
Br34 0.00023 -0.00020 0.00001
Br35 -0.00026 -0.00095 -0.00003
Br36 -0.00032 0.00108 0.00014
Te1 -0.00117 -0.00055 -0.00012
Te2 -0.00091 -0.00144 -0.00009
Te3 0.00109 0.00000 0.00019
Te4 0.02991 0.04214 -0.01186
Te5 0.00070 0.00056 0.00164
Te6 0.00061 -0.00024 -0.00205
Er1 -0.00054 0.00036 0.00193
Er2 -0.00079 -0.00146 0.00160
Er3 0.00202 -0.00155 -0.00066
Er4 0.00094 0.00162 -0.00001
Er5 -0.00091 0.00018 -0.00057
Er6 -0.00127 -0.00001 -0.00134

Br33 moved by -0.01500 0.00000 -0.00002
Cl1 -0.00105 0.00036 0.00081
Cl2 -0.00107 -0.00041 0.00098
Cl3 -0.00059 -0.00039 -0.00194
Cl4 0.00123 -0.00107 0.00156
Cl5 0.00122 0.00108 0.00153
Cl6 -0.00061 0.00046 -0.00203
Cl7 0.00122 -0.00031 0.00002
Cl8 0.00120 0.00071 -0.00005
K1 0.00051 0.00044 -0.00112
K2 0.00071 -0.00030 -0.00068
Br1 -0.00082 0.00090 0.00008
Br2 -0.00074 -0.00018 0.00065
Br3 -0.00876 -0.00427 0.00563
Br4 -0.00104 -0.00171 -0.00005
Br5 -0.00045 0.00189 0.00012
Br6 -0.00003 0.00081 -0.00022
Br7 0.00006 -0.00173 -0.00015
Br8 -0.00054 0.00014 0.00047
Br9 0.00042 0.00053 -0.00024
Br10 0.00030 -0.00156 -0.00098
Br11 0.00155 0.00387 -0.00126
Br12 -0.00032 -0.00126 0.00037
Br13 0.00036 -0.00076 -0.00139
Br14 0.00034 0.00073 -0.00133
Br15 0.00069 -0.00132 0.00250
Br16 0.00055 -0.00083 0.00103
Br17 0.00078 0.00075 0.00118
Br18 -0.00146 -0.00012 0.00103
Br19 0.00057 0.00138 0.00076
Br20 0.00006 -0.00420 0.00403
Br21 0.00073 0.00063 -0.00135
Br22 0.00047 -0.00077 -0.00141
Br23 -0.00095 0.00008 0.00111
Br24 -0.00071 -0.00027 0.00045
Br25 -0.00182 -0.00085 0.00029
Br26 -0.00106 0.00040 -0.00062
Br27 -0.00064 0.00005 -0.00129
Br28 -0.00438 -0.00340 -0.00467
Br29 -0.00005 -0.00008 0.00054
Br30 -0.00022 -0.00017 0.00038
Br31 -0.00004 0.00119 0.00043
Br32 0.00012 -0.00160 0.00056
Br33 0.04218 0.04952 -0.01485
Br34 0.00011 0.00028 0.00011
Br35 -0.00030 -0.00108 0.00002
Br36 -0.00024 0.00095 -0.00016
Te1 -0.00132 0.00016 -0.00041
Te2 -0.00158 0.00183 -0.00044
Te3 0.00117 -0.00099 -0.00042
Te4 -0.02758 -0.04005 0.01117
Te5 0.00029 -0.00025 -0.00354
Te6 0.00042 -0.00006 0.00026
Er1 -0.00058 0.00074 0.00171
Er2 -0.00033 0.00037 0.00204
Er3 0.00167 -0.00246 -0.00013
Er4 0.00275 0.00237 -0.00080
Er5 -0.00136 0.00014 -0.00054
Er6 -0.00102 -0.00031 0.00025

Br33 moved by 0.00303 0.01469 0.00000
Cl1 -0.00082 0.00015 0.00122
Cl2 -0.00091 -0.00032 0.00114
Cl3 -0.00067 -0.00041 -0.00162
Cl4 0.00111 -0.00115 0.00233
Cl5 0.00107 0.00087 0.00196
Cl6 -0.00085 0.00005 -0.00074
Cl7 0.00141 -0.00127 -0.00007
Cl8 0.00135 0.00000 0.00019
K1 0.00062 0.00025 -0.00019
K2 0.00024 -0.00090 -0.00117
Br1 -0.00146 0.00333 -0.00034
Br2 -0.00084 -0.00036 0.00055
Br3 0.00547 -0.00430 -0.00368
Br4 -0.00090 -0.00110 -0.00007
Br5 -0.00233 0.00187 0.00203
Br6 0.00005 0.00131 -0.00024
Br7 -0.00046 0.00067 -0.00047
Br8 -0.00068 -0.00012 0.00045
Br9 0.00064 0.00080 -0.00053
Br10 0.00047 0.00125 0.00069
Br11 -0.00081 0.00451 -0.00562
Br12 -0.00038 -0.00124 -0.00024
Br13 0.00023 -0.00063 -0.00114
Br14 0.00044 0.00069 -0.00166
Br15 0.00133 -0.00088 -0.00076
Br16 0.00009 -0.00039 0.00062
Br17 0.00081 0.00119 0.00040
Br18 0.00280 0.00266 -0.00149
Br19 0.00099 0.00072 -0.00099
Br20 0.00285 0.00789 -0.00971
Br21 0.00022 0.00088 -0.00161
Br22 0.00124 -0.00030 -0.00128
Br23 -0.00027 0.00086 -0.00125
Br24 -0.00110 0.00024 0.00006
Br25 0.00010 0.00002 -0.00222
Br26 -0.00076 0.00014 -0.00121
Br27 -0.00059 -0.00129 -0.00192
Br28 0.00270 0.00082 0.00230
Br29 -0.00020 0.00013 0.00026
Br30 0.00024 0.00052 0.00068
Br31 0.00035 0.00240 0.00076
Br32 -0.00019 -0.00115 0.00029
Br33 -0.05934 -0.12534 0.04212
Br34 0.00041 -0.00088 -0.00016
Br35 -0.00022 -0.00085 -0.00002
Br36 -0.00043 0.00135 0.00021
Te1 -0.00092 -0.00143 0.00036
Te2 -0.00086 -0.00384 -0.00047
Te3 0.00114 0.00151 0.00167
Te4 0.04711 0.11042 -0.02686
Te5 0.00022 0.00102 0.00719
Te6 -0.00026 -0.00063 0.00323
Er1 -0.00055 -0.00008 0.00207
Er2 -0.00051 -0.00306 0.00165
Er3 0.00222 -0.00054 -0.00118
Er4 0.00183 0.00337 -0.00204
Er5 -0.00083 0.00051 -0.00112
Er6 -0.00162 0.00000 -0.00239

Br33 moved by -0.00303 -0.01469 0.00000
Cl1 -0.00115 0.00043 0.00064
Cl2 -0.00107 -0.00027 0.00072
Cl3 -0.00059 -0.00020 -0.00212
Cl4 0.00125 -0.00089 0.00102
Cl5 0.00128 0.00117 0.00138
Cl6 -0.00041 0.00054 -0.00299
Cl7 0.00112 0.00006 0.00008
Cl8 0.00117 0.00120 -0.00018
K1 0.00043 0.00056 -0.00164
K2 0.00080 0.00009 -0.00066
Br1 -0.00053 -0.00020 0.00020
Br2 -0.00068 -0.00009 0.00074
Br3 -0.00690 0.00462 0.00492
Br4 -0.00110 -0.00204 -0.00005
Br5 0.00109 -0.00196 -0.00100
Br6 -0.00008 0.00055 -0.00021
Br7 0.00044 -0.00254 0.00002
Br8 -0.00053 0.00026 0.00055
Br9 0.00031 0.00040 -0.00014
Br10 0.00046 -0.00248 -0.00139
Br11 0.00019 -0.00196 0.00605
Br12 -0.00023 -0.00128 0.00080
Br13 0.00048 -0.00081 -0.00163
Br14 0.00027 0.00074 -0.00112
Br15 0.00034 -0.00152 0.00409
Br16 0.00078 -0.00104 0.00128
Br17 0.00008 0.00026 0.00151
Br18 -0.00121 -0.00029 0.00486
Br19 0.00040 0.00183 0.00216
Br20 -0.00142 -0.01019 0.01071
Br21 0.00101 0.00049 -0.00121
Br22 0.00000 -0.00107 -0.00153
Br23 -0.00132 -0.00033 0.00223
Br24 -0.00051 -0.00075 0.00092
Br25 -0.00209 -0.00081 0.00053
Br26 -0.00126 0.00067 -0.00047
Br27 -0.00067 0.00091 -0.00067
Br28 -0.00388 -0.00044 -0.00482
Br29 0.00001 -0.00018 0.00068
Br30 -0.00043 -0.00048 0.00026
Br31 -0.00023 0.00062 0.00025
Br32 0.00031 -0.00187 0.00072
Br33 0.05617 0.11879 -0.03923
Br34 -0.00008 0.00096 0.00029
Br35 -0.00034 -0.00120 0.00001
Br36 -0.00013 0.00068 -0.00023
Te1 -0.00157 0.00103 -0.00088
Te2 -0.00165 0.00423 -0.00008
Te3 0.00111 -0.00250 -0.00188
Te4 -0.04143 -0.10316 0.02413
Te5 0.00076 -0.00069 -0.00900
Te6 0.00120 0.00027 -0.00510
Er1 -0.00057 0.00119 0.00157
Er2 -0.00061 0.00196 0.00200
Er3 0.00147 -0.00347 0.00038
Er4 0.00184 0.00069 0.00124
Er5 -0.00143 -0.00016 0.00002
Er6 -0.00066 -0.00033 0.00130

Br33 moved by 0.00278 0.00001 0.01474
Cl1 -0.00108 0.00044 0.00083
Cl2 -0.00072 0.00004 0.00100
Cl3 -0.00072 -0.00013 -0.00170
Cl4 0.00104 -0.00077 0.00168
Cl5 0.00130 0.00115 0.00166
Cl6 -0.00058 0.00060 -0.00134
Cl7 0.00110 -0.00043 -0.00015
Cl8 0.00144 0.00064 0.00000
K1 0.00050 0.00040 -0.00098
K2 0.00042 0.00005 -0.00053
Br1 -0.00092 0.00125 -0.00001
Br2 -0.00080 -0.00022 0.00068
Br3 -0.00385 -0.00171 0.00126
Br4 -0.00100 -0.00160 -0.00006
Br5 -0.00010 0.00002 -0.00046
Br6 0.00002 0.00089 -0.00019
Br7 0.00008 -0.00132 -0.00013
Br8 -0.00068 0.00012 0.00063
Br9 0.00042 0.00065 -0.00015
Br10 0.00102 -0.00044 -0.00049
Br11 -0.00215 -0.01045 0.00884
Br12 -0.00017 -0.00122 0.00046
Br13 0.00035 -0.00074 -0.00140
Br14 0.00033 0.00073 -0.00129
Br15 0.00082 -0.00125 0.00197
Br16 0.00070 -0.00101 0.00105
Br17 0.00013 0.00064 0.00095
Br18 0.00112 0.00081 0.00279
Br19 0.00062 0.00137 0.00100
Br20 0.00046 -0.00161 0.00056
Br21 0.00067 0.00067 -0.00134
Br22 0.00052 -0.00076 -0.00143
Br23 -0.00095 0.00000 0.00063
Br24 -0.00079 -0.00034 0.00056
Br25 -0.00177 -0.00093 0.00135
Br26 -0.00043 0.00005 -0.00069
Br27 -0.00061 0.00023 -0.00087
Br28 0.00428 0.00492 0.00129
Br29 -0.00011 -0.00002 0.00055
Br30 -0.00017 -0.00009 0.00038
Br31 -0.00001 0.00132 0.00044
Br32 0.00012 -0.00153 0.00056
Br33 0.00719 0.02820 -0.03184
Br34 0.00013 0.00022 0.00011
Br35 -0.00028 -0.00092 0.00012
Br36 -0.00021 0.00102 -0.00019
Te1 -0.00131 -0.00010 -0.00048
Te2 -0.00133 0.00096 -0.00027
Te3 0.00101 -0.00088 -0.00086
Te4 -0.00527 -0.01808 0.01745
Te5 0.00040 0.00110 -0.00199
Te6 0.00033 0.00019 -0.00211
Er1 -0.00056 0.00052 0.00157
Er2 -0.00058 0.00018 0.00204
Er3 0.00203 -0.00255 -0.00053
Er4 0.00127 0.00061 -0.00020
Er5 -0.00113 -0.00018 -0.00082
Er6 -0.00151 -0.00073 0.00010

Br33 moved by -0.00278 -0.00001 -0.01474
Cl1 -0.00089 0.00015 0.00103
Cl2 -0.00124 -0.00062 0.00085
Cl3 -0.00054 -0.00047 -0.00204
Cl4 0.00131 -0.00127 0.00166
Cl5 0.00105 0.00090 0.00169
Cl6 -0.00067 -0.00002 -0.00243
Cl7 0.00143 -0.00077 0.00017
Cl8 0.00108 0.00057 0.00000
K1 0.00054 0.00041 -0.00085
K2 0.00062 -0.00086 -0.00130
Br1 -0.00108 0.00188 -0.00012
Br2 -0.00072 -0.00022 0.00061
Br3 0.00232 0.00218 0.00006
Br4 -0.00100 -0.00155 -0.00006
Br5 -0.00109 -0.00018 0.00145
Br6 -0.00005 0.00096 -0.00027
Br7 -0.00010 -0.00054 -0.00032
Br8 -0.00053 0.00003 0.00039
Br9 0.00053 0.00055 -0.00051
Br10 -0.00009 -0.00075 -0.00018
Br11 0.00154 0.01329 -0.00859
Br12 -0.00044 -0.00130 0.00011
Br13 0.00036 -0.00070 -0.00138
Br14 0.00038 0.00070 -0.00149
Br15 0.00084 -0.00115 0.00140
Br16 0.00018 -0.00043 0.00085
Br17 0.00074 0.00080 0.00097
Br18 0.00053 0.00159 0.00062
Br19 0.00076 0.00118 0.00020
Br20 0.00091 -0.00099 0.00071
Br21 0.00057 0.00070 -0.00148
Br22 0.00072 -0.00061 -0.00139
Br23 -0.00065 0.00052 0.00037
Br24 -0.00081 -0.00018 0.00043
Br25 -0.00028 0.00009 -0.00294
Br26 -0.00160 0.00077 -0.00098
Br27 -0.00064 -0.00060 -0.00171
Br28 -0.00540 -0.00445 -0.00381
Br29 -0.00008 -0.00003 0.00040
Br30 -0.00002 0.00014 0.00056
Br31 0.00012 0.00169 0.00057
Br32 0.00000 -0.00149 0.00045
Br33 -0.00690 -0.02847 0.03183
Br34 0.00020 -0.00013 0.00002
Br35 -0.00027 -0.00111 -0.00014
Br36 -0.00035 0.00101 0.00017
Te1 -0.00119 -0.00029 -0.00006
Te2 -0.00117 -0.00055 -0.00026
Te3 0.00125 -0.00013 0.00063
Te4 0.00753 0.01895 -0.01744
Te5 0.00058 -0.00081 0.00005
Te6 0.00064 -0.00053 0.00014
Er1 -0.00056 0.00059 0.00207
Er2 -0.00052 -0.00129 0.00162
Er3 0.00166 -0.00146 -0.00027
Er4 0.00241 0.00338 -0.00059
Er5 -0.00115 0.00049 -0.00027
Er6 -0.00076 0.00040 -0.00121

Br35 moved by 0.01500 0.00000 0.00002
Cl1 -0.00102 0.00029 0.00086
Cl2 0.00298 0.00193 0.00244
Cl3 -0.00070 -0.00242 -0.00209
Cl4 0.00093 -0.00237 0.00148
Cl5 0.00120 0.00104 0.00161
Cl6 -0.00060 0.00033 -0.00194
Cl7 0.00123 -0.00056 -0.00004
Cl8 0.00311 0.00192 0.00024
K1 0.00049 0.00041 -0.00103
K2 0.00054 -0.00029 -0.00082
Br1 -0.00104 0.00158 -0.00015
Br2 -0.00062 -0.00023 0.00062
Br3 -0.00078 0.00023 0.00065
Br4 -0.00097 -0.00159 -0.00009
Br5 -0.00067 -0.00005 0.00068
Br6 -0.00016 0.00109 0.00199
Br7 -0.00007 -0.00084 -0.00030
Br8 -0.00055 0.00011 0.00046
Br9 0.00193 0.00394 -0.00376
Br10 0.00047 -0.00045 -0.00048
Br11 -0.00032 0.00126 0.00027
Br12 -0.00029 -0.00131 0.00034
Br13 0.00074 -0.00071 -0.00234
Br14 0.00070 0.00072 -0.00205
Br15 0.00080 -0.00125 0.00148
Br16 0.00049 -0.00076 0.00094
Br17 0.00051 0.00080 0.00100
Br18 0.00083 0.00123 0.00174
Br19 0.00066 0.00140 0.00079
Br20 0.00070 -0.00129 0.00035
Br21 0.00258 0.00010 -0.00307
Br22 0.00060 -0.00079 -0.00178
Br23 -0.00084 0.00022 0.00046
Br24 -0.00096 -0.00019 0.00039
Br25 -0.00080 -0.00022 -0.00080
Br26 -0.00105 0.00043 -0.00087
Br27 -0.00065 -0.00013 -0.00133
Br28 -0.00046 0.00032 -0.00123
Br29 0.00571 -0.00218 -0.00216
Br30 0.00005 0.00006 0.00009
Br31 -0.00017 0.00147 0.00037
Br32 0.00029 -0.00159 0.00146
Br33 0.00019 0.00001 0.00005
Br34 0.00013 0.00019 0.00014
Br35 -0.03473 -0.02068 0.02874
Br36 -0.00022 0.00109 -0.00024
Te1 -0.00334 -0.00016 0.00049
Te2 -0.00084 0.00034 0.00098
Te3 0.00102 -0.00078 -0.00022
Te4 0.00119 0.00043 -0.00010
Te5 0.00051 0.00021 -0.00041
Te6 0.00043 -0.00073 -0.00108
Er1 0.01208 0.00159 -0.02206
Er2 -0.00067 -0.00083 0.00244
Er3 0.00184 -0.00209 -0.00026
Er4 0.00009 0.00175 -0.00059
Er5 0.00867 0.01826 -0.00198
Er6 -0.00113 -0.00027 -0.00029

Br35 moved by -0.01500 0.00000 -0.00002
Cl1 -0.00095 0.00029 0.00099
Cl2 -0.00499 -0.00260 -0.00062
Cl3 -0.00057 0.00182 -0.00164
Cl4 0.00141 0.00033 0.00188
Cl5 0.00115 0.00100 0.00173
Cl6 -0.00066 0.00026 -0.00180
Cl7 0.00130 -0.00064 0.00005
Cl8 -0.00056 -0.00067 -0.00023
K1 0.00056 0.00040 -0.00080
K2 0.00050 -0.00052 -0.00100
Br1 -0.00097 0.00157 0.00002
Br2 -0.00090 -0.00021 0.00066
Br3 -0.00074 0.00021 0.00063
Br4 -0.00103 -0.00156 -0.00003
Br5 -0.00054 -0.00010 0.00034
Br6 0.00012 0.00076 -0.00244
Br7 0.00005 -0.00101 -0.00015
Br8 -0.00066 0.00004 0.00055
Br9 -0.00099 -0.00278 0.00313
Br10 0.00047 -0.00074 -0.00018
Br11 -0.00029 0.00126 0.00030
Br12 -0.00031 -0.00121 0.00023
Br13 -0.00003 -0.00071 -0.00047
Br14 0.00001 0.00071 -0.00071
Br15 0.00087 -0.00114 0.00186
Br16 0.00039 -0.00068 0.00096
Br17 0.00036 0.00064 0.00090
Br18 0.00084 0.00117 0.00161
Br19 0.00073 0.00115 0.00040
Br20 0.00068 -0.00125 0.00084
Br21 -0.00132 0.00126 0.00021
Br22 0.00063 -0.00059 -0.00104
Br23 -0.00076 0.00030 0.00052
Br24 -0.00064 -0.00033 0.00059
Br25 -0.00122 -0.00060 -0.00088
Br26 -0.00097 0.00039 -0.00080
Br27 -0.00060 -0.00024 -0.00126
Br28 -0.00080 0.00005 -0.00136
Br29 -0.00594 0.00220 0.00321
Br30 -0.00023 -0.00001 0.00085
Br31 0.00028 0.00154 0.00065
Br32 -0.00017 -0.00143 -0.00045
Br33 0.00015 -0.00010 0.00007
Br34 0.00021 -0.00010 -0.00001
Br35 0.03392 0.01885 -0.02915
Br36 -0.00034 0.00094 0.00022
Te1 0.00084 -0.00022 -0.00105
Te2 -0.00164 0.00005 -0.00150
Te3 0.00124 -0.00022 -0.00001
Te4 0.00106 0.00057 -0.00013
Te5 0.00048 0.00010 -0.00147
Te6 0.00056 0.00040 -0.00081
Er1 -0.01302 -0.00042 0.02610
Er2 -0.00044 -0.00028 0.00121
Er3 0.00185 -0.00192 -0.00053
Er4 0.00359 0.00226 -0.00022
Er5 -0.01080 -0.01820 0.00083
Er6 -0.00114 -0.00005 -0.00081

Br35 moved by 0.00303 0.01469 0.00000
Cl1 -0.00102 0.00075 0.00098
Cl2 0.00339 0.00028 0.00281
Cl3 -0.00359 0.00351 -0.00221
Cl4 -0.00044 0.00170 0.00564
Cl5 0.00135 0.00133 0.00175
Cl6 -0.00047 0.00055 -0.00180
Cl7 0.00121 -0.00025 0.00007
Cl8 0.00758 0.00806 0.00040
K1 0.00048 -0.00044 -0.00074
K2 0.00054 0.00000 -0.00122
Br1 -0.00084 0.00089 -0.00023
Br2 -0.00018 0.00009 0.00049
Br3 -0.00102 0.00042 0.00087
Br4 -0.00090 -0.00142 0.00000
Br5 -0.00139 0.00022 0.00190
Br6 0.00034 -0.00065 0.00023
Br7 0.00016 -0.00099 -0.00018
Br8 -0.00024 0.00048 0.00024
Br9 0.00410 0.00075 -0.00748
Br10 0.00041 -0.00030 -0.00035
Br11 -0.00025 0.00134 0.00063
Br12 -0.00046 -0.00131 -0.00002
Br13 0.00054 -0.00074 -0.00245
Br14 -0.00015 0.00072 0.00005
Br15 0.00074 -0.00141 0.00190
Br16 0.00080 -0.00111 0.00106
Br17 0.00095 0.00127 0.00096
Br18 0.00089 0.00138 0.00144
Br19 0.00056 0.00206 0.00075
Br20 0.00069 -0.00155 0.00104
Br21 0.00086 0.00095 0.00003
Br22 0.00052 -0.00082 -0.00174
Br23 -0.00097 -0.00014 0.00048
Br24 -0.00152 0.00040 0.00035
Br25 -0.00002 0.00053 -0.00080
Br26 -0.00077 0.00020 -0.00078
Br27 -0.00087 0.00009 -0.00153
Br28 0.00008 0.00160 -0.00072
Br29 -0.00187 0.00017 0.00336
Br30 0.00017 0.00007 0.00029
Br31 -0.00018 0.00129 0.00030
Br32 0.00130 0.00001 0.00401
Br33 0.00024 0.00013 0.00014
Br34 0.00010 0.00040 0.00009
Br35 -0.02594 -0.06908 0.00307
Br36 -0.00034 0.00130 0.00003
Te1 -0.00244 0.00074 -0.00449
Te2 -0.00131 0.00162 0.00159
Te3 0.00073 -0.00195 0.00074
Te4 0.00143 -0.00027 -0.00167
Te5 0.00018 0.00121 -0.00133
Te6 -0.00028 -0.00298 -0.00053
Er1 0.00474 0.00994 -0.00602
Er2 -0.00085 -0.00096 0.00191
Er3 0.00185 -0.00303 -0.00025
Er4 0.00095 0.00024 -0.00384
Er5 0.01170 0.04384 0.00151
Er6 -0.00124 -0.00112 -0.00076

Br35 moved by -0.00303 -0.01469 0.00000
Cl1 -0.00095 -0.00018 0.00087
Cl2 -0.00542 -0.00084 -0.00097
Cl3 0.00238 -0.00417 -0.00151
Cl4 0.00282 -0.00378 -0.00236
Cl5 0.00100 0.00071 0.00159
Cl6 -0.00079 0.00004 -0.00194
Cl7 0.00131 -0.00096 -0.00006
Cl8 -0.00518 -0.00699 -0.00039
K1 0.00057 0.00126 -0.00110
K2 0.00050 -0.00081 -0.00060
Br1 -0.00116 0.00226 0.00010
Br2 -0.00135 -0.00054 0.00080
Br3 -0.00050 0.00002 0.00042
Br4 -0.00111 -0.00175 -0.00013
Br5 0.00019 -0.00036 -0.00089
Br6 -0.00039 0.00250 -0.00074
Br7 -0.00018 -0.00086 -0.00028
Br8 -0.00097 -0.00034 0.00077
Br9 -0.00321 0.00044 0.00691
Br10 0.00053 -0.00089 -0.00032
Br11 -0.00036 0.00117 -0.00007
Br12 -0.00014 -0.00120 0.00059
Br13 0.00017 -0.00070 -0.00034
Br14 0.00086 0.00070 -0.00284
Br15 0.00093 -0.00098 0.00144
Br16 0.00007 -0.00033 0.00084
Br17 -0.00008 0.00017 0.00094
Br18 0.00078 0.00102 0.00191
Br19 0.00083 0.00049 0.00044
Br20 0.00069 -0.00099 0.00014
Br21 0.00044 0.00041 -0.00293
Br22 0.00072 -0.00055 -0.00109
Br23 -0.00063 0.00066 0.00050
Br24 -0.00009 -0.00093 0.00063
Br25 -0.00201 -0.00135 -0.00087
Br26 -0.00126 0.00062 -0.00090
Br27 -0.00039 -0.00046 -0.00105
Br28 -0.00134 -0.00124 -0.00187
Br29 0.00174 -0.00025 -0.00242
Br30 -0.00035 -0.00002 0.00064
Br31 0.00029 0.00172 0.00071
Br32 -0.00116 -0.00301 -0.00292
Br33 0.00010 -0.00022 -0.00002
Br34 0.00024 -0.00031 0.00004
Br35 0.02664 0.07073 -0.00246
Br36 -0.00021 0.00073 -0.00006
Te1 -0.00009 -0.00106 0.00397
Te2 -0.00117 -0.00123 -0.00211
Te3 0.00153 0.00095 -0.00098
Te4 0.00082 0.00127 0.00146
Te5 0.00081 -0.00091 -0.00054
Te6 0.00128 0.00267 -0.00135
Er1 -0.00577 -0.00877 0.00946
Er2 -0.00026 -0.00014 0.00174
Er3 0.00184 -0.00097 -0.00054
Er4 0.00276 0.00374 0.00307
Er5 -0.01526 -0.04702 -0.00301
Er6 -0.00104 0.00081 -0.00033

Br35 moved by 0.00278 0.00001 0.01474
Cl1 -0.00086 0.00060 0.00119
Cl2 0.00214 0.00278 0.00145
Cl3 -0.00126 -0.00024 -0.00352
Cl4 -0.00005 0.00384 0.00414
Cl5 0.00124 0.00121 0.00203
Cl6 -0.00062 0.00037 -0.00153
Cl7 0.00137 -0.00047 0.00023
Cl8 0.00329 0.00362 0.00012
K1 0.00054 -0.00025 -0.00035
K2 0.00046 -0.00045 -0.00164
Br1 -0.00059 0.00083 0.00007
Br2 -0.00066 -0.00005 0.00067
Br3 -0.00096 0.00041 0.00082
Br4 -0.00061 -0.00042 -0.00003
Br5 -0.00120 0.00037 0.00134
Br6 0.00290 0.00054 0.00480
Br7 0.00041 -0.00139 0.00014
Br8 -0.00054 0.00027 0.00054
Br9 -0.00239 -0.00512 -0.00123
Br10 0.00045 -0.00085 0.00013
Br11 -0.00023 0.00135 0.00066
Br12 -0.00045 -0.00130 0.00000
Br13 0.00025 -0.00066 0.00040
Br14 -0.00013 0.00094 -0.00067
Br15 0.00070 -0.00128 0.00265
Br16 0.00078 -0.00109 0.00128
Br17 0.00052 0.00086 0.00079
Br18 0.00090 0.00126 0.00116
Br19 0.00071 0.00152 0.00002
Br20 0.00067 -0.00146 0.00175
Br21 -0.00333 0.00226 0.00462
Br22 0.00044 -0.00072 -0.00079
Br23 -0.00076 0.00006 0.00062
Br24 -0.00090 0.00024 0.00065
Br25 -0.00083 -0.00018 -0.00096
Br26 -0.00061 0.00014 -0.00061
Br27 -0.00071 -0.00016 -0.00130
Br28 -0.00006 0.00142 -0.00110
Br29 -0.00257 0.00161 -0.00043
Br30 -0.00038 -0.00013 0.00137
Br31 0.00049 0.00135 0.00079
Br32 0.00063 0.00130 0.00211
Br33 0.00015 -0.00005 0.00020
Br34 0.00031 -0.00012 -0.00013
Br35 0.02264 -0.00804 -0.07430
Br36 -0.00050 0.00094 0.00073
Te1 -0.00090 -0.00398 -0.00091
Te2 -0.00177 0.00185 -0.00317
Te3 0.00100 -0.00052 0.00060
Te4 0.00145 -0.00004 -0.00159
Te5 -0.00003 0.00106 -0.00321
Te6 0.00027 -0.00095 0.00016
Er1 -0.01900 0.00374 0.05363
Er2 -0.00054 0.00007 0.00017
Er3 0.00183 -0.00247 -0.00093
Er4 0.00188 -0.00160 -0.00022
Er5 -0.00376 -0.00235 0.00828
Er6 -0.00121 -0.00046 -0.00168

Br35 moved by -0.00278 -0.00001 -0.01474
Cl1 -0.00111 -0.00002 0.00067
Cl2 -0.00412 -0.00338 0.00042
Cl3 -0.00003 -0.00031 -0.00020
Cl4 0.00243 -0.00597 -0.00083
Cl5 0.00111 0.00083 0.00131
Cl6 -0.00064 0.00022 -0.00221
Cl7 0.00116 -0.00073 -0.00022
Cl8 -0.00072 -0.00234 -0.00012
K1 0.00051 0.00106 -0.00148
K2 0.00058 -0.00036 -0.00019
Br1 -0.00142 0.00231 -0.00022
Br2 -0.00086 -0.00039 0.00062
Br3 -0.00056 0.00003 0.00047
Br4 -0.00139 -0.00273 -0.00010
Br5 -0.00002 -0.00051 -0.00031
Br6 -0.00288 0.00129 -0.00514
Br7 -0.00043 -0.00046 -0.00059
Br8 -0.00067 -0.00012 0.00047
Br9 0.00332 0.00628 0.00052
Br10 0.00049 -0.00034 -0.00080
Br11 -0.00038 0.00117 -0.00009
Br12 -0.00016 -0.00122 0.00057
Br13 0.00045 -0.00077 -0.00319
Br14 0.00084 0.00050 -0.00211
Br15 0.00097 -0.00112 0.00070
Br16 0.00010 -0.00035 0.00063
Br17 0.00036 0.00059 0.00111
Br18 0.00076 0.00115 0.00219
Br19 0.00068 0.00103 0.00116
Br20 0.00071 -0.00109 -0.00056
Br21 0.00452 -0.00087 -0.00735
Br22 0.00080 -0.00065 -0.00203
Br23 -0.00084 0.00045 0.00036
Br24 -0.00070 -0.00075 0.00034
Br25 -0.00119 -0.00064 -0.00072
Br26 -0.00142 0.00067 -0.00106
Br27 -0.00055 -0.00021 -0.00129
Br28 -0.00119 -0.00104 -0.00148
Br29 0.00240 -0.00166 0.00131
Br30 0.00020 0.00018 -0.00043
Br31 -0.00038 0.00166 0.00023
Br32 -0.00051 -0.00428 -0.00107
Br33 0.00019 -0.00004 -0.00007
Br34 0.00003 0.00021 0.00025
Br35 -0.02174 0.00558 0.07129
Br36 -0.00006 0.00109 -0.00075
Te1 -0.00158 0.00355 0.00043
Te2 -0.00072 -0.00147 0.00265
Te3 0.00126 -0.00048 -0.00081
Te4 0.00081 0.00105 0.00135
Te5 0.00101 -0.00073 0.00132
Te6 0.00071 0.00061 -0.00204
Er1 0.01639 -0.00229 -0.04711
Er2 -0.00058 -0.00118 0.00348
Er3 0.00186 -0.00155 0.00014
Er4 0.00179 0.00561 -0.00064
Er5 0.00150 0.00279 -0.00936
Er6 -0.00106 0.00013 0.00058

Te1 moved by 0.01500 0.00000 0.00002
Cl1 -0.00019 0.00090 0.00017
Cl2 -0.00106 0.00005 0.00095
Cl3 -0.00072 -0.00044 -0.00254
Cl4 0.00108 -0.00096 0.00160
Cl5 0.00061 0.00079 0.00130
Cl6 -0.00048 0.00034 -0.00221
Cl7 0.00113 -0.00040 -0.00018
Cl8 0.00123 0.00068 0.00006
K1 -0.00229 -0.00040 -0.00263
K2 0.00073 -0.00037 -0.00077
Br1 -0.00103 0.00148 0.00002
Br2 -0.00085 -0.00039 0.00077
Br3 -0.00077 0.00025 0.00063
Br4 0.02753 0.03029 0.00564
Br5 -0.00051 -0.00005 0.00035
Br6 0.00064 0.00807 -0.00158
Br7 0.00006 -0.00092 -0.00016
Br8 -0.00039 -0.00106 0.00003
Br9 -0.00188 0.00038 0.00083
Br10 0.00060 -0.00039 -0.00062
Br11 -0.00037 0.00131 0.00010
Br12 -0.00034 -0.00125 0.00050
Br13 -0.00106 -0.00068 0.00032
Br14 0.02812 -0.00147 -0.03735
Br15 0.00127 -0.00051 0.00039
Br16 0.00171 -0.00193 0.00137
Br17 -0.00001 0.00047 0.00119
Br18 0.00061 0.00167 0.00122
Br19 -0.00021 0.00147 0.00152
Br20 0.00086 -0.00087 -0.00009
Br21 0.03263 -0.01330 0.02695
Br22 0.00042 -0.00073 -0.00136
Br23 -0.00010 0.00156 0.00028
Br24 -0.00238 0.00244 0.00095
Br25 -0.00069 -0.00008 -0.00060
Br26 -0.00086 0.00040 -0.00084
Br27 -0.00039 -0.00009 -0.00122
Br28 -0.00068 0.00038 -0.00155
Br29 0.00148 0.00120 -0.00472
Br30 -0.00043 0.00020 0.00304
Br31 -0.00005 0.00140 0.00052
Br32 0.02227 -0.02401 0.00751
Br33 0.00025 0.00027 -0.00001
Br34 0.00051 -0.00029 -0.00008
Br35 -0.00236 -0.00179 0.00074
Br36 0.00013 0.00116 -0.00062
Te1 -0.15186 -0.00988 0.01147
Te2 0.00139 0.00072 -0.00361
Te3 0.00119 0.00027 -0.00089
Te4 0.00112 -0.00017 0.00050
Te5 -0.00195 -0.00080 0.00067
Te6 0.00211 -0.00293 -0.00202
Er1 0.04403 0.00967 -0.00937
Er2 -0.00177 -0.00120 0.00198
Er3 0.00213 -0.00219 0.00082
Er4 0.00128 0.00171 0.00019
Er5 0.00043 0.00018 -0.00065
Er6 -0.00180 -0.00018 0.00109

Te1 moved by -0.01500 0.00000 -0.00002
Cl1 -0.00178 -0.00031 0.00168
Cl2 -0.00090 -0.00063 0.00091
Cl3 -0.00054 -0.00016 -0.00120
Cl4 0.00128 -0.00108 0.00175
Cl5 0.00176 0.00127 0.00205
Cl6 -0.00078 0.00026 -0.00153
Cl7 0.00139 -0.00080 0.00019
Cl8 0.00130 0.00053 -0.00005
K1 0.00335 0.00122 0.00081
K2 0.00032 -0.00044 -0.00105
Br1 -0.00097 0.00166 -0.00015
Br2 -0.00066 -0.00005 0.00052
Br3 -0.00075 0.00019 0.00066
Br4 -0.02940 -0.03251 -0.00572
Br5 -0.00070 -0.00009 0.00066
Br6 -0.00090 -0.00654 0.00103
Br7 -0.00009 -0.00093 -0.00030
Br8 -0.00081 0.00120 0.00098
Br9 0.00281 0.00084 -0.00148
Br10 0.00034 -0.00081 -0.00004
Br11 -0.00024 0.00121 0.00047
Br12 -0.00027 -0.00127 0.00007
Br13 0.00177 -0.00075 -0.00306
Br14 -0.02752 0.00292 0.03555
Br15 0.00041 -0.00186 0.00294
Br16 -0.00083 0.00049 0.00052
Br17 0.00088 0.00097 0.00071
Br18 0.00105 0.00073 0.00213
Br19 0.00161 0.00109 -0.00036
Br20 0.00053 -0.00167 0.00127
Br21 -0.02900 0.01346 -0.02882
Br22 0.00082 -0.00064 -0.00145
Br23 -0.00149 -0.00103 0.00069
Br24 0.00079 -0.00299 0.00005
Br25 -0.00133 -0.00074 -0.00108
Br26 -0.00116 0.00041 -0.00083
Br27 -0.00087 -0.00027 -0.00136
Br28 -0.00058 -0.00001 -0.00104
Br29 -0.00146 -0.00129 0.00536
Br30 0.00024 -0.00015 -0.00210
Br31 0.00017 0.00161 0.00049
Br32 -0.02396 0.02181 -0.00740
Br33 0.00009 -0.00036 0.00014
Br34 -0.00017 0.00038 0.00021
Br35 0.00182 -0.00024 -0.00073
Br36 -0.00068 0.00086 0.00060
Te1 0.14876 0.00943 -0.01249
Te2 -0.00387 -0.00033 0.00305
Te3 0.00106 -0.00127 0.00066
Te4 0.00114 0.00116 -0.00073
Te5 0.00292 0.00111 -0.00253
Te6 -0.00113 0.00263 0.00015
Er1 -0.04515 -0.00877 0.01279
Er2 0.00065 0.00010 0.00165
Er3 0.00156 -0.00184 -0.00162
Er4 0.00241 0.00230 -0.00099
Er5 -0.00270 0.00013 -0.00045
Er6 -0.00048 -0.00015 -0.00221

Te1 moved by 0.00303 0.01469 0.00000
Cl1 -0.00058 -0.00150 -0.00145
Cl2 -0.00175 -0.00080 -0.00013
Cl3 0.00013 -0.00158 -0.00391
Cl4 0.00184 -0.00158 0.00041
Cl5 -0.00036 -0.00149 -0.00127
Cl6 -0.00066 -0.00032 -0.00347
Cl7 0.00070 -0.00189 -0.00102
Cl8 0.00071 -0.00099 -0.00043
K1 -0.00214 0.00477 -0.00600
K2 0.00053 -0.00032 -0.00141
Br1 -0.00132 0.00255 -0.00013
Br2 -0.00194 -0.00132 0.00118
Br3 -0.00027 -0.00016 0.00051
Br4 0.04283 0.09892 0.01009
Br5 0.00010 -0.00063 -0.00035
Br6 -0.00107 0.03684 -0.00612
Br7 -0.00053 -0.00003 -0.00065
Br8 -0.00155 -0.00280 0.00003
Br9 -0.00129 -0.00019 -0.00443
Br10 0.00046 0.00038 -0.00171
Br11 -0.00043 0.00126 0.00035
Br12 -0.00015 -0.00202 0.00016
Br13 0.00048 -0.00068 -0.00181
Br14 0.00494 0.01294 -0.00437
Br15 0.00059 -0.00111 0.00397
Br16 0.00152 -0.00161 0.00183
Br17 0.00008 0.00051 0.00173
Br18 0.00039 0.00133 0.00344
Br19 0.00040 -0.00295 0.00170
Br20 0.00053 -0.00223 0.00217
Br21 -0.00955 0.01606 -0.01023
Br22 0.00124 -0.00032 -0.00175
Br23 -0.00065 -0.00031 0.00059
Br24 -0.00070 -0.00053 0.00025
Br25 -0.00144 -0.00113 -0.00022
Br26 0.00046 -0.00075 -0.00037
Br27 0.00030 -0.00319 -0.00159
Br28 -0.00107 -0.00142 -0.00139
Br29 -0.00192 0.01037 -0.00290
Br30 0.00048 0.00053 0.00063
Br31 0.00002 0.00227 0.00039
Br32 -0.00776 0.02476 -0.00542
Br33 -0.00016 -0.00114 0.00021
Br34 0.00184 -0.00372 -0.00102
Br35 -0.00066 -0.00029 -0.00361
Br36 -0.00034 0.00245 -0.00177
Te1 -0.04214 -0.17792 0.00499
Te2 -0.00123 -0.00230 0.00053
Te3 0.00113 0.00979 0.00139
Te4 0.00094 0.00341 -0.00021
Te5 -0.00173 0.00395 -0.00528
Te6 0.00145 0.00094 -0.00531
Er1 0.01853 -0.02492 0.02192
Er2 -0.00119 -0.00296 0.00383
Er3 0.00206 0.00403 0.00261
Er4 0.00129 0.00507 0.00242
Er5 -0.00084 0.00297 0.00554
Er6 -0.00054 0.00103 0.00687

Te1 moved by -0.00303 -0.01469 0.00000
Cl1 -0.00139 0.00205 0.00327
Cl2 -0.00022 0.00021 0.00199
Cl3 -0.00139 0.00099 0.00019
Cl4 0.00052 -0.00046 0.00294
Cl5 0.00272 0.00353 0.00460
Cl6 -0.00059 0.00091 -0.00027
Cl7 0.00182 0.00068 0.00102
Cl8 0.00181 0.00220 0.00044
K1 0.00317 -0.00393 0.00414
K2 0.00051 -0.00049 -0.00041
Br1 -0.00068 0.00060 -0.00001
Br2 0.00042 0.00088 0.00011
Br3 -0.00125 0.00060 0.00078
Br4 -0.04179 -0.09575 -0.00980
Br5 -0.00131 0.00048 0.00137
Br6 0.00013 -0.03708 0.00539
Br7 0.00050 -0.00182 0.00020
Br8 0.00034 0.00293 0.00097
Br9 0.00223 0.00137 0.00378
Br10 0.00047 -0.00157 0.00104
Br11 -0.00018 0.00126 0.00021
Br12 -0.00046 -0.00049 0.00041
Br13 0.00024 -0.00075 -0.00096
Br14 -0.00407 -0.01151 0.00115
Br15 0.00108 -0.00128 -0.00065
Br16 -0.00064 0.00018 0.00005
Br17 0.00079 0.00094 0.00018
Br18 0.00128 0.00108 -0.00009
Br19 0.00098 0.00549 -0.00051
Br20 0.00085 -0.00032 -0.00099
Br21 0.01100 -0.01465 0.00742
Br22 0.00000 -0.00105 -0.00106
Br23 -0.00096 0.00081 0.00039
Br24 -0.00091 0.00002 0.00074
Br25 -0.00057 0.00031 -0.00145
Br26 -0.00249 0.00156 -0.00131
Br27 -0.00155 0.00281 -0.00100
Br28 -0.00019 0.00179 -0.00120
Br29 0.00178 -0.01047 0.00388
Br30 -0.00066 -0.00047 0.00031
Br31 0.00010 0.00075 0.00063
Br32 0.00768 -0.02790 0.00636
Br33 0.00050 0.00105 -0.00009
Br34 -0.00151 0.00383 0.00115
Br35 0.00012 -0.00177 0.00360
Br36 -0.00022 -0.00040 0.00174
Te1 0.03751 0.17320 -0.00510
Te2 -0.00126 0.00269 -0.00107
Te3 0.00113 -0.01080 -0.00162
Te4 0.00131 -0.00241 -0.00001
Te5 0.00272 -0.00362 0.00343
Te6 -0.00046 -0.00127 0.00341
Er1 -0.01987 0.02629 -0.01829
Er2 0.00006 0.00184 -0.00018
Er3 0.00161 -0.00802 -0.00339
Er4 0.00240 -0.00106 -0.00323
Er5 -0.00144 -0.00263 -0.00666
Er6 -0.00171 -0.00136 -0.00793

Te1 moved by 0.00278 0.00001 0.01474
Cl1 -0.00163 -0.00335 0.00085
Cl2 -0.00164 -0.00177 0.00004
Cl3 0.00016 -0.00137 -0.00255
Cl4 0.00163 -0.00169 0.00025
Cl5 0.00170 0.00108 0.00332
Cl6 -0.00120 -0.00065 -0.00194
Cl7 0.00152 -0.00199 -0.00010
Cl8 0.00054 -0.00062 -0.00035
K1 -0.00074 -0.00240 -0.00216
K2 0.00057 -0.00080 0.00047
Br1 -0.00123 0.00211 -0.00049
Br2 -0.00119 -0.00040 0.00103
Br3 -0.00045 0.00009 0.00032
Br4 0.00846 0.01062 0.01441
Br5 0.00030 -0.00049 -0.00112
Br6 0.00057 0.00147 0.00888
Br7 -0.00115 -0.00063 -0.00156
Br8 -0.00154 -0.00064 0.00216
Br9 -0.00041 -0.00333 0.00049
Br10 0.00092 -0.00104 -0.00178
Br11 -0.00048 0.00121 -0.00070
Br12 -0.00015 -0.00121 0.00122
Br13 0.00324 -0.00070 -0.00606
Br14 -0.03345 0.00561 0.10244
Br15 0.00083 -0.00059 0.00209
Br16 -0.00193 0.00178 0.00046
Br17 0.00126 0.00193 0.00061
Br18 0.00093 0.00165 0.00058
Br19 -0.00052 0.00120 0.00232
Br20 0.00091 -0.00042 -0.00083
Br21 0.02233 -0.01201 0.03335
Br22 0.00074 -0.00075 -0.00312
Br23 -0.00047 0.00149 0.00124
Br24 -0.00211 0.00211 0.00087
Br25 -0.00031 0.00039 -0.00071
Br26 -0.00260 0.00169 -0.00098
Br27 0.00034 -0.00061 -0.00005
Br28 -0.00139 -0.00023 -0.00248
Br29 0.00284 -0.00617 0.02794
Br30 0.00153 0.00031 -0.00323
Br31 -0.00113 0.00174 -0.00075
Br32 0.01505 -0.01676 0.01526
Br33 0.00033 0.00061 -0.00019
Br34 0.00040 0.00021 0.00000
Br35 0.00010 -0.00555 -0.00069
Br36 0.00102 -0.00057 -0.00326
Te1 -0.01587 0.00061 -0.18270
Te2 -0.00404 -0.00118 0.01101
Te3 0.00133 -0.00057 -0.00322
Te4 0.00071 -0.00034 0.00320
Te5 0.00386 -0.00492 -0.00107
Te6 0.00025 -0.00486 -0.00057
Er1 -0.00033 0.02410 -0.02271
Er2 -0.00056 -0.00106 0.00873
Er3 0.00013 0.00199 -0.00285
Er4 0.00204 0.00468 0.00242
Er5 -0.00067 0.00601 0.00204
Er6 0.00068 0.00496 0.00018

Te1 moved by -0.00278 -0.00001 -0.01474
Cl1 -0.00034 0.00389 0.00101
Cl2 -0.00033 0.00119 0.00181
Cl3 -0.00143 0.00078 -0.00120
Cl4 0.00073 -0.00034 0.00309
Cl5 0.00066 0.00097 0.00004
Cl6 -0.00007 0.00124 -0.00179
Cl7 0.00101 0.00078 0.00011
Cl8 0.00199 0.00184 0.00036
K1 0.00179 0.00321 0.00035
K2 0.00047 -0.00002 -0.00230
Br1 -0.00077 0.00104 0.00036
Br2 -0.00033 -0.00004 0.00026
Br3 -0.00107 0.00035 0.00096
Br4 -0.01057 -0.01403 -0.01469
Br5 -0.00151 0.00034 0.00214
Br6 -0.00068 0.00036 -0.00940
Br7 0.00113 -0.00122 0.00110
Br8 0.00033 0.00079 -0.00114
Br9 0.00134 0.00454 -0.00116
Br10 0.00002 -0.00016 0.00111
Br11 -0.00013 0.00131 0.00126
Br12 -0.00046 -0.00131 -0.00065
Br13 -0.00253 -0.00074 0.00334
Br14 0.03143 -0.00397 -0.09989
Br15 0.00083 -0.00180 0.00127
Br16 0.00280 -0.00319 0.00142
Br17 -0.00039 -0.00050 0.00129
Br18 0.00074 0.00075 0.00277
Br19 0.00190 0.00134 -0.00115
Br20 0.00047 -0.00212 0.00202
Br21 -0.02022 0.01297 -0.03611
Br22 0.00049 -0.00062 0.00030
Br23 -0.00113 -0.00096 -0.00025
Br24 0.00050 -0.00263 0.00011
Br25 -0.00172 -0.00121 -0.00097
Br26 0.00057 -0.00087 -0.00070
Br27 -0.00160 0.00025 -0.00254
Br28 0.00013 0.00060 -0.00011
Br29 -0.00245 0.00607 -0.02850
Br30 -0.00171 -0.00026 0.00418
Br31 0.00124 0.00128 0.00176
Br32 -0.01579 0.01416 -0.01457
Br33 0.00001 -0.00070 0.00031
Br34 -0.00006 -0.00013 0.00013
Br35 -0.00065 0.00354 0.00067
Br36 -0.00157 0.00259 0.00323
Te1 0.01575 -0.00083 0.17863
Te2 0.00156 0.00158 -0.01158
Te3 0.00092 -0.00042 0.00299
Te4 0.00155 0.00133 -0.00342
Te5 -0.00286 0.00522 -0.00083
Te6 0.00075 0.00454 -0.00131
Er1 -0.00080 -0.02307 0.02655
Er2 -0.00056 -0.00005 -0.00507
Er3 0.00355 -0.00599 0.00204
Er4 0.00164 -0.00068 -0.00322
Er5 -0.00161 -0.00571 -0.00313
Er6 -0.00294 -0.00526 -0.00130

Te3 moved by 0.01500 0.00000 0.00002
Cl1 -0.00055 -0.00023 0.00257
Cl2 -0.00064 -0.00033 0.00105
Cl3 0.00066 -0.00031 -0.00169
Cl4 0.00102 -0.00097 0.00196
Cl5 0.00060 0.00129 0.00215
Cl6 -0.00158 0.00064 -0.00069
Cl7 0.00200 -0.00057 0.00150
Cl8 0.00034 -0.00049 0.00108
K1 0.00194 0.00277 0.00121
K2 0.00053 -0.00038 -0.00099
Br1 -0.00097 0.00148 -0.00004
Br2 0.09316 0.04449 -0.04137
Br3 -0.00093 0.00023 0.00052
Br4 -0.00128 -0.00164 0.00039
Br5 -0.00049 0.00000 0.00061
Br6 -0.00021 0.00129 -0.00032
Br7 0.00010 -0.00098 -0.00012
Br8 -0.00251 0.00047 0.00827
Br9 0.00020 0.00017 -0.00045
Br10 0.00038 -0.00085 0.00029
Br11 -0.00102 0.00120 -0.00056
Br12 0.03525 -0.00835 0.04367
Br13 0.00030 -0.00074 -0.00122
Br14 0.00049 0.00079 -0.00162
Br15 0.00201 -0.00082 0.00058
Br16 0.00094 -0.00090 0.00123
Br17 0.00050 0.00069 0.00087
Br18 0.00071 0.00139 0.00293
Br19 0.00721 0.00119 0.00147
Br20 0.00062 -0.00120 0.00037
Br21 0.00068 0.00053 -0.00156
Br22 0.00062 -0.00072 -0.00126
Br23 -0.00103 -0.00017 0.00014
Br24 -0.00080 -0.00035 0.00100
Br25 -0.00084 0.00054 0.00051
Br26 -0.00221 0.00064 -0.00074
Br27 -0.00321 0.00517 -0.00459
Br28 -0.00030 0.00128 -0.00285
Br29 0.00001 -0.00011 0.00025
Br30 -0.00017 -0.00004 0.00066
Br31 0.00011 0.00140 0.00056
Br32 -0.00021 -0.00170 0.00035
Br33 0.00013 -0.00002 -0.00006
Br34 0.02887 -0.03862 -0.01165
Br35 -0.00039 -0.00140 -0.00012
Br36 -0.00021 0.00073 0.00029
Te1 -0.00119 -0.00022 -0.00009
Te2 -0.00125 0.00038 -0.00068
Te3 -0.16996 -0.00408 0.01148
Te4 0.00253 0.00028 0.00124
Te5 0.00079 0.00145 0.00084
Te6 -0.00139 0.00121 -0.00461
Er1 0.00001 0.00116 0.00262
Er2 -0.00063 -0.00017 0.00123
Er3 0.01436 -0.00942 -0.01151
Er4 0.00035 0.00166 -0.00227
Er5 -0.00059 0.00092 -0.00072
Er6 -0.00284 0.00033 -0.00211

Te3 moved by -0.01500 0.00000 -0.00002
Cl1 -0.00143 0.00085 -0.00076
Cl2 -0.00133 -0.00024 0.00080
Cl3 -0.00191 -0.00030 -0.00204
Cl4 0.00134 -0.00107 0.00138
Cl5 0.00176 0.00076 0.00119
Cl6 0.00033 -0.00004 -0.00308
Cl7 0.00051 -0.00063 -0.00153
Cl8 0.00217 0.00173 -0.00108
K1 -0.00090 -0.00199 -0.00310
K2 0.00051 -0.00044 -0.00083
Br1 -0.00103 0.00167 -0.00009
Br2 -0.08948 -0.04183 0.03980
Br3 -0.00059 0.00021 0.00076
Br4 -0.00071 -0.00148 -0.00052
Br5 -0.00071 -0.00015 0.00039
Br6 0.00019 0.00057 -0.00013
Br7 -0.00013 -0.00087 -0.00034
Br8 0.00076 -0.00053 -0.00725
Br9 0.00074 0.00104 -0.00021
Br10 0.00057 -0.00033 -0.00097
Br11 0.00040 0.00131 0.00111
Br12 -0.03648 0.00589 -0.04492
Br13 0.00041 -0.00069 -0.00156
Br14 0.00021 0.00065 -0.00115
Br15 -0.00035 -0.00159 0.00276
Br16 -0.00006 -0.00054 0.00067
Br17 0.00036 0.00075 0.00103
Br18 0.00096 0.00101 0.00040
Br19 -0.00578 0.00122 -0.00039
Br20 0.00076 -0.00135 0.00082
Br21 0.00055 0.00084 -0.00126
Br22 0.00062 -0.00065 -0.00156
Br23 -0.00057 0.00070 0.00085
Br24 -0.00079 -0.00019 -0.00003
Br25 -0.00121 -0.00137 -0.00217
Br26 0.00019 0.00018 -0.00094
Br27 0.00211 -0.00553 0.00214
Br28 -0.00096 -0.00091 0.00026
Br29 -0.00021 0.00007 0.00070
Br30 -0.00002 0.00009 0.00028
Br31 0.00000 0.00162 0.00045
Br32 0.00034 -0.00131 0.00067
Br33 0.00021 -0.00007 0.00018
Br34 -0.02868 0.03982 0.01217
Br35 -0.00017 -0.00063 0.00011
Br36 -0.00034 0.00132 -0.00032
Te1 -0.00132 -0.00021 -0.00047
Te2 -0.00124 0.00000 0.00016
Te3 0.16829 -0.00085 -0.00760
Te4 -0.00027 0.00073 -0.00143
Te5 0.00019 -0.00113 -0.00273
Te6 0.00238 -0.00152 0.00282
Er1 -0.00113 -0.00007 0.00101
Er2 -0.00048 -0.00095 0.00244
Er3 -0.01082 0.00542 0.01095
Er4 0.00335 0.00234 0.00148
Er5 -0.00170 -0.00063 -0.00037
Er6 0.00059 -0.00068 0.00105

Te3 moved by 0.00303 0.01469 0.00000
Cl1 -0.00089 0.00057 0.00211
Cl2 -0.00052 -0.00048 0.00162
Cl3 0.00025 -0.00060 0.00107
Cl4 0.00107 -0.00094 0.00264
Cl5 0.00070 0.00189 0.00542
Cl6 -0.00113 0.00119 -0.00008
Cl7 0.00175 0.00099 0.00178
Cl8 0.00041 0.00134 0.00012
K1 0.00063 0.00168 0.00142
K2 0.00069 -0.00001 0.00032
Br1 -0.00072 0.00035 -0.00006
Br2 0.06508 0.04631 -0.03296
Br3 -0.00121 0.00061 0.00059
Br4 -0.00218 -0.00580 -0.00067
Br5 -0.00100 0.00033 0.00095
Br6 -0.00135 -0.00258 -0.00087
Br7 0.00033 -0.00185 -0.00008
Br8 -0.00245 0.00381 0.00885
Br9 -0.00055 -0.00200 0.00014
Br10 0.00069 -0.00137 -0.00003
Br11 -0.00067 0.00126 -0.00066
Br12 0.00065 0.01061 0.00069
Br13 0.00045 -0.00071 -0.00163
Br14 0.00006 0.00043 -0.00096
Br15 0.00192 -0.00032 -0.00452
Br16 0.00123 -0.00156 -0.00009
Br17 0.00062 0.00093 0.00022
Br18 0.00253 0.00047 -0.00438
Br19 0.00067 0.00594 -0.00732
Br20 0.00113 -0.00020 -0.00265
Br21 0.00234 -0.00047 -0.00127
Br22 -0.00027 -0.00117 -0.00161
Br23 -0.00161 -0.00111 -0.00074
Br24 -0.00016 -0.00064 -0.00279
Br25 0.00327 0.00331 -0.00058
Br26 -0.00034 -0.00013 -0.00229
Br27 -0.00390 0.01079 -0.00092
Br28 -0.00016 0.00257 -0.00215
Br29 0.00078 -0.00119 0.00055
Br30 -0.00046 -0.00041 0.00032
Br31 -0.00036 0.00058 0.00016
Br32 0.00051 -0.00375 0.00096
Br33 0.00065 0.00186 -0.00042
Br34 -0.03556 0.09256 0.02450
Br35 -0.00057 -0.00249 0.00000
Br36 -0.00020 0.00020 0.00058
Te1 -0.00049 0.00991 -0.00045
Te2 -0.00060 0.00326 0.00036
Te3 -0.03473 -0.16451 0.00595
Te4 0.00163 -0.00381 0.00264
Te5 -0.00060 0.00128 0.00964
Te6 -0.00356 -0.00477 0.01956
Er1 -0.00018 0.00665 0.00257
Er2 -0.00060 0.00132 0.00137
Er3 0.00762 -0.01158 -0.01324
Er4 0.00230 -0.00012 -0.00457
Er5 -0.00269 0.00212 -0.00399
Er6 -0.00023 -0.00055 -0.00512

Te3 moved by -0.00303 -0.01469 0.00000
Cl1 -0.00108 0.00001 -0.00027
Cl2 -0.00145 -0.00009 0.00023
Cl3 -0.00151 0.00000 -0.00479
Cl4 0.00129 -0.00109 0.00071
Cl5 0.00164 0.00013 -0.00212
Cl6 -0.00013 -0.00061 -0.00367
Cl7 0.00077 -0.00221 -0.00179
Cl8 0.00211 -0.00011 -0.00012
K1 0.00042 -0.00088 -0.00329
K2 0.00036 -0.00080 -0.00215
Br1 -0.00129 0.00280 -0.00008
Br2 -0.06392 -0.04603 0.03291
Br3 -0.00030 -0.00017 0.00069
Br4 0.00020 0.00269 0.00054
Br5 -0.00021 -0.00047 0.00006
Br6 0.00133 0.00444 0.00042
Br7 -0.00036 -0.00001 -0.00038
Br8 0.00100 -0.00379 -0.00786
Br9 0.00151 0.00321 -0.00079
Br10 0.00025 0.00017 -0.00064
Br11 0.00006 0.00125 0.00122
Br12 -0.00100 -0.01318 0.00030
Br13 0.00026 -0.00072 -0.00115
Br14 0.00065 0.00101 -0.00181
Br15 -0.00025 -0.00209 0.00785
Br16 -0.00035 0.00013 0.00198
Br17 0.00024 0.00051 0.00168
Br18 -0.00087 0.00193 0.00772
Br19 0.00084 -0.00413 0.00813
Br20 0.00025 -0.00235 0.00384
Br21 -0.00111 0.00184 -0.00155
Br22 0.00151 -0.00020 -0.00120
Br23 0.00001 0.00165 0.00172
Br24 -0.00142 0.00010 0.00378
Br25 -0.00532 -0.00415 -0.00107
Br26 -0.00167 0.00094 0.00061
Br27 0.00274 -0.01116 -0.00156
Br28 -0.00110 -0.00220 -0.00045
Br29 -0.00097 0.00114 0.00039
Br30 0.00027 0.00046 0.00062
Br31 0.00047 0.00244 0.00085
Br32 -0.00039 0.00075 0.00006
Br33 -0.00031 -0.00196 0.00055
Br34 0.03346 -0.08845 -0.02278
Br35 0.00002 0.00046 -0.00001
Br36 -0.00036 0.00184 -0.00061
Te1 -0.00201 -0.01036 -0.00009
Te2 -0.00190 -0.00289 -0.00089
Te3 0.03659 0.15968 -0.00653
Te4 0.00063 0.00481 -0.00286
Te5 0.00157 -0.00099 -0.01152
Te6 0.00455 0.00450 -0.02148
Er1 -0.00094 -0.00556 0.00106
Er2 -0.00051 -0.00244 0.00229
Er3 -0.00399 0.00768 0.01254
Er4 0.00140 0.00410 0.00378
Er5 0.00039 -0.00183 0.00288
Er6 -0.00206 0.00023 0.00407

Te3 moved by 0.00278 0.00001 0.01474
Cl1 -0.00262 0.00325 0.00050
Cl2 -0.00101 0.00080 0.00047
Cl3 -0.00104 0.00171 -0.00373
Cl4 0.00071 -0.00029 0.00049
Cl5 0.00300 0.00416 0.00099
Cl6 0.00032 0.00237 -0.00390
Cl7 0.00019 0.00110 -0.00127
Cl8 0.00012 0.00232 -0.00047
K1 0.00168 0.00446 -0.00377
K2 0.00066 -0.00013 0.00062
Br1 -0.00109 0.00159 -0.00016
Br2 -0.02620 -0.01785 0.02499
Br3 -0.00011 -0.00008 0.00003
Br4 -0.00080 -0.00216 -0.00058
Br5 0.00085 -0.00028 -0.00206
Br6 0.00028 0.00025 0.00012
Br7 -0.00053 -0.00092 -0.00076
Br8 -0.00186 0.00238 0.00714
Br9 0.00020 0.00083 0.00112
Br10 0.00102 0.00038 -0.00246
Br11 -0.00228 0.00144 -0.00319
Br12 0.05146 -0.01306 0.09775
Br13 0.00086 -0.00060 -0.00283
Br14 -0.00025 0.00066 0.00016
Br15 0.00048 -0.00213 0.00045
Br16 0.00156 -0.00193 0.00091
Br17 -0.00138 -0.00132 0.00006
Br18 0.00109 0.00059 -0.00181
Br19 0.00162 0.00278 0.00823
Br20 0.00095 -0.00042 -0.00218
Br21 0.00124 0.00035 -0.00064
Br22 0.00026 -0.00078 -0.00223
Br23 -0.00150 -0.00141 0.00010
Br24 -0.00034 -0.00158 0.00001
Br25 -0.00381 -0.00226 -0.00169
Br26 -0.00115 -0.00130 -0.00125
Br27 -0.00760 0.00764 -0.00449
Br28 -0.00214 0.00180 -0.00535
Br29 -0.00027 -0.00008 0.00138
Br30 0.00028 0.00019 -0.00047
Br31 -0.00069 0.00139 -0.00018
Br32 0.00097 -0.00212 0.00128
Br33 0.00046 0.00168 -0.00076
Br34 -0.00581 0.01587 0.01731
Br35 -0.00040 -0.00021 0.00069
Br36 -0.00025 0.00254 -0.00143
Te1 -0.00199 0.00147 -0.00320
Te2 -0.00065 0.00045 0.00286
Te3 -0.01883 0.00338 -0.15435
Te4 0.00270 -0.00202 0.00940
Te5 -0.00037 0.00833 0.00360
Te6 0.00263 0.00730 0.00908
Er1 -0.00068 0.00094 -0.00011
Er2 -0.00057 -0.00153 0.00453
Er3 0.01155 -0.01930 0.00264
Er4 0.00132 -0.00044 0.00492
Er5 0.00021 -0.00443 -0.00024
Er6 -0.00241 -0.00577 0.00373

Te3 moved by -0.00278 -0.00001 -0.01474
Cl1 0.00064 -0.00264 0.00136
Cl2 -0.00096 -0.00139 0.00138
Cl3 -0.00022 -0.00233 0.00000
Cl4 0.00165 -0.00175 0.00284
Cl5 -0.00064 -0.00207 0.00235
Cl6 -0.00158 -0.00176 0.00015
Cl7 0.00233 -0.00228 0.00127
Cl8 0.00240 -0.00109 0.00047
K1 -0.00064 -0.00368 0.00195
K2 0.00038 -0.00067 -0.00245
Br1 -0.00091 0.00156 0.00002
Br2 0.02483 0.01743 -0.02335
Br3 -0.00140 0.00051 0.00126
Br4 -0.00119 -0.00097 0.00045
Br5 -0.00205 0.00013 0.00307
Br6 -0.00030 0.00161 -0.00058
Br7 0.00050 -0.00093 0.00030
Br8 0.00056 -0.00224 -0.00602
Br9 0.00076 0.00037 -0.00179
Br10 -0.00007 -0.00156 0.00178
Br11 0.00165 0.00107 0.00371
Br12 -0.05623 0.01095 -0.10360
Br13 -0.00015 -0.00083 0.00005
Br14 0.00096 0.00077 -0.00292
Br15 0.00117 -0.00029 0.00293
Br16 -0.00068 0.00048 0.00100
Br17 0.00225 0.00276 0.00184
Br18 0.00057 0.00181 0.00513
Br19 -0.00018 -0.00048 -0.00724
Br20 0.00043 -0.00213 0.00337
Br21 0.00000 0.00102 -0.00217
Br22 0.00098 -0.00059 -0.00059
Br23 -0.00010 0.00193 0.00089
Br24 -0.00125 0.00104 0.00095
Br25 0.00178 0.00143 0.00003
Br26 -0.00087 0.00208 -0.00043
Br27 0.00647 -0.00770 0.00236
Br28 0.00088 -0.00143 0.00276
Br29 0.00008 0.00003 -0.00044
Br30 -0.00047 -0.00014 0.00141
Br31 0.00080 0.00162 0.00119
Br32 -0.00084 -0.00089 -0.00027
Br33 -0.00012 -0.00177 0.00089
Br34 0.00617 -0.01592 -0.01741
Br35 -0.00015 -0.00183 -0.00071
Br36 -0.00031 -0.00049 0.00141
Te1 -0.00050 -0.00187 0.00265
Te2 -0.00184 -0.00007 -0.00338
Te3 0.02485 -0.00448 0.16005
Te4 -0.00042 0.00303 -0.00956
Te5 0.00131 -0.00795 -0.00553
Te6 -0.00164 -0.00764 -0.01088
Er1 -0.00044 0.00015 0.00375
Er2 -0.00055 0.00041 -0.00087
Er3 -0.00767 0.01505 -0.00349
Er4 0.00238 0.00447 -0.00570
Er5 -0.00250 0.00476 -0.00084
Er6 0.00011 0.00539 -0.00480

Te5 moved by 0.01500 0.00000 0.00002
Cl1 -0.00055 0.00140 0.00134
Cl2 -0.00122 -0.00072 0.00069
Cl3 -0.00033 -0.00067 -0.00203
Cl4 0.00138 -0.00131 0.00185
Cl5 0.00125 0.00123 0.00225
Cl6 -0.00051 0.00061 -0.00174
Cl7 0.00082 0.00357 0.00043
Cl8 0.00107 0.00020 -0.00011
K1 0.00057 -0.00010 -0.00083
K2 0.00810 0.00422 -0.00228
Br1 -0.00110 0.00204 0.00011
Br2 -0.00090 0.00004 0.00079
Br3 0.00030 -0.00072 -0.00030
Br4 -0.00039 -0.00043 -0.00034
Br5 0.00029 -0.00069 0.00003
Br6 -0.00028 0.00180 -0.00071
Br7 -0.00011 -0.00058 -0.00022
Br8 -0.00062 0.00033 0.00115
Br9 0.00065 0.00043 -0.00159
Br10 0.00044 0.00026 -0.00075
Br11 0.00169 -0.00059 -0.00022
Br12 -0.00018 -0.00112 0.00064
Br13 0.00024 -0.00076 -0.00127
Br14 0.00146 0.00042 -0.00405
Br15 0.01575 -0.00087 -0.01680
Br16 0.03354 -0.02580 0.00992
Br17 0.00063 0.00095 0.00091
Br18 0.00090 0.00119 0.00137
Br19 0.00071 0.00165 0.00055
Br20 0.00670 -0.00408 0.00534
Br21 0.00096 0.00061 -0.00141
Br22 0.00046 -0.00070 -0.00143
Br23 0.03363 0.04609 0.00768
Br24 -0.00100 0.00012 0.00046
Br25 -0.00084 -0.00019 -0.00088
Br26 0.05455 -0.02843 -0.00086
Br27 0.00145 -0.00145 -0.00031
Br28 -0.00118 -0.00010 -0.00219
Br29 0.00031 -0.00003 -0.00028
Br30 0.00067 0.00054 0.00125
Br31 -0.00087 0.00140 0.00029
Br32 -0.00029 -0.00131 0.00011
Br33 0.00038 -0.00037 -0.00007
Br34 0.00025 0.00082 -0.00010
Br35 -0.00026 -0.00134 -0.00054
Br36 -0.00035 0.00180 -0.00022
Te1 -0.00367 -0.00197 0.00361
Te2 0.00036 -0.00045 -0.00082
Te3 0.00145 -0.00166 -0.00102
Te4 -0.00076 0.00425 0.00246
Te5 -0.15358 0.00609 -0.00103
Te6 0.00030 -0.00100 -0.00047
Er1 0.00028 0.00047 0.00291
Er2 -0.00148 -0.00155 0.00193
Er3 -0.00152 -0.00445 -0.00290
Er4 0.00175 0.00340 0.00031
Er5 -0.00125 0.00139 0.00020
Er6 -0.00003 -0.00390 -0.00079

Te5 moved by -0.01500 0.00000 -0.00002
Cl1 -0.00142 -0.00081 0.00052
Cl2 -0.00075 0.00014 0.00116
Cl3 -0.00093 0.00008 -0.00171
Cl4 0.00098 -0.00073 0.00150
Cl5 0.00110 0.00081 0.00109
Cl6 -0.00075 -0.00002 -0.00200
Cl7 0.00170 -0.00473 -0.00042
Cl8 0.00145 0.00101 0.00012
K1 0.00048 0.00091 -0.00100
K2 -0.00705 -0.00499 0.00055
Br1 -0.00090 0.00110 -0.00025
Br2 -0.00063 -0.00049 0.00050
Br3 -0.00179 0.00116 0.00157
Br4 -0.00161 -0.00272 0.00021
Br5 -0.00150 0.00055 0.00097
Br6 0.00026 0.00005 0.00027
Br7 0.00009 -0.00127 -0.00023
Br8 -0.00059 -0.00018 -0.00013
Br9 0.00030 0.00077 0.00091
Br10 0.00050 -0.00145 0.00009
Br11 -0.00235 0.00313 0.00074
Br12 -0.00043 -0.00140 -0.00007
Br13 0.00047 -0.00068 -0.00151
Br14 -0.00076 0.00099 0.00130
Br15 -0.01426 -0.00155 0.02048
Br16 -0.03516 0.02616 -0.00832
Br17 0.00024 0.00050 0.00099
Br18 0.00076 0.00121 0.00199
Br19 0.00067 0.00091 0.00063
Br20 -0.00535 0.00148 -0.00415
Br21 0.00027 0.00076 -0.00141
Br22 0.00078 -0.00067 -0.00138
Br23 -0.03474 -0.04389 -0.00639
Br24 -0.00060 -0.00064 0.00053
Br25 -0.00118 -0.00063 -0.00080
Br26 -0.05339 0.02728 -0.00050
Br27 -0.00269 0.00107 -0.00228
Br28 -0.00007 0.00047 -0.00040
Br29 -0.00050 -0.00002 0.00122
Br30 -0.00086 -0.00050 -0.00032
Br31 0.00099 0.00162 0.00073
Br32 0.00041 -0.00170 0.00090
Br33 -0.00004 0.00025 0.00020
Br34 0.00006 -0.00070 0.00025
Br35 -0.00029 -0.00069 0.00053
Br36 -0.00021 0.00024 0.00020
Te1 0.00120 0.00157 -0.00416
Te2 -0.00287 0.00083 0.00030
Te3 0.00084 0.00064 0.00078
Te4 0.00303 -0.00319 -0.00264
Te5 0.15363 -0.00729 -0.00160
Te6 0.00069 0.00068 -0.00141
Er1 -0.00141 0.00062 0.00073
Er2 0.00037 0.00044 0.00172
Er3 0.00518 0.00043 0.00209
Er4 0.00193 0.00061 -0.00110
Er5 -0.00102 -0.00106 -0.00129
Er6 -0.00223 0.00354 -0.00031

Te5 moved by 0.00303 0.01469 0.00000
Cl1 -0.00016 -0.00222 0.00114
Cl2 -0.00076 0.00070 0.00102
Cl3 -0.00102 0.00030 -0.00165
Cl4 0.00077 -0.00041 0.00228
Cl5 -0.00004 -0.00148 0.00194
Cl6 -0.00153 -0.00126 -0.00113
Cl7 0.00211 -0.00292 0.00029
Cl8 0.00145 0.00137 0.00003
K1 0.00051 0.00149 -0.00079
K2 0.00191 -0.00731 0.00305
Br1 -0.00098 0.00158 -0.00049
Br2 0.00018 0.00046 0.00015
Br3 -0.00100 0.00083 0.00141
Br4 -0.00140 -0.00303 0.00019
Br5 -0.00143 0.00086 0.00111
Br6 0.00001 0.00055 0.00012
Br7 -0.00029 -0.00180 -0.00038
Br8 0.00020 -0.00064 -0.00059
Br9 0.00105 0.00198 -0.00068
Br10 0.00074 -0.00276 0.00056
Br11 0.00098 0.00287 0.00359
Br12 -0.00110 -0.00113 -0.00191
Br13 0.00060 -0.00070 -0.00269
Br14 -0.00020 0.00117 0.00027
Br15 0.00372 0.00988 -0.01230
Br16 -0.02402 0.02980 -0.00617
Br17 -0.00019 0.00000 0.00083
Br18 0.00085 0.00108 0.00147
Br19 0.00091 0.00008 -0.00029
Br20 0.00171 0.00625 0.00602
Br21 0.00209 0.00062 -0.00029
Br22 -0.00079 -0.00157 -0.00191
Br23 0.05506 0.11138 0.01359
Br24 -0.00041 -0.00115 0.00041
Br25 -0.00177 -0.00110 -0.00092
Br26 -0.01116 0.01562 -0.00038
Br27 0.00010 -0.00594 -0.00506
Br28 0.00022 0.00044 -0.00015
Br29 -0.00037 0.00005 0.00140
Br30 -0.00037 -0.00085 -0.00095
Br31 -0.00186 -0.00067 -0.00025
Br32 0.00120 -0.00208 0.00149
Br33 0.00060 0.00065 0.00092
Br34 0.00027 -0.00025 -0.00034
Br35 -0.00022 -0.00003 0.00077
Br36 0.00026 -0.00154 0.00062
Te1 -0.00268 0.00341 -0.00437
Te2 0.00180 0.00173 0.00380
Te3 0.00243 0.00016 0.00754
Te4 -0.00056 -0.00363 -0.00677
Te5 -0.02590 -0.16717 0.00013
Te6 0.00127 0.00221 -0.00006
Er1 -0.00049 -0.00146 -0.00087
Er2 -0.00034 0.00450 0.00178
Er3 -0.00140 0.00706 -0.00144
Er4 0.00155 -0.00006 -0.00136
Er5 -0.00090 -0.00230 -0.00122
Er6 -0.00119 0.00635 -0.00250

Te5 moved by -0.00303 -0.01469 0.00000
Cl1 -0.00182 0.00281 0.00071
Cl2 -0.00121 -0.00128 0.00084
Cl3 -0.00024 -0.00090 -0.00209
Cl4 0.00159 -0.00163 0.00107
Cl5 0.00240 0.00356 0.00139
Cl6 0.00027 0.00187 -0.00263
Cl7 0.00041 0.00171 -0.00030
Cl8 0.00107 -0.00016 -0.00001
K1 0.00054 -0.00069 -0.00104
K2 -0.00085 0.00646 -0.00487
Br1 -0.00102 0.00157 0.00035
Br2 -0.00171 -0.00091 0.00115
Br3 -0.00051 -0.00039 -0.00013
Br4 -0.00060 -0.00010 -0.00031
Br5 0.00022 -0.00101 -0.00010
Br6 -0.00003 0.00132 -0.00057
Br7 0.00026 -0.00004 -0.00007
Br8 -0.00143 0.00079 0.00162
Br9 -0.00010 -0.00077 0.00000
Br10 0.00020 0.00157 -0.00123
Br11 -0.00164 -0.00036 -0.00303
Br12 0.00049 -0.00140 0.00249
Br13 0.00011 -0.00074 -0.00009
Br14 0.00091 0.00026 -0.00304
Br15 -0.00213 -0.01237 0.01614
Br16 0.02433 -0.03125 0.00803
Br17 0.00107 0.00145 0.00107
Br18 0.00081 0.00132 0.00188
Br19 0.00047 0.00247 0.00147
Br20 -0.00037 -0.00889 -0.00487
Br21 -0.00085 0.00075 -0.00250
Br22 0.00203 0.00020 -0.00090
Br23 -0.05246 -0.10373 -0.01111
Br24 -0.00119 0.00064 0.00058
Br25 -0.00025 0.00028 -0.00076
Br26 0.00938 -0.01474 -0.00122
Br27 -0.00138 0.00558 0.00247
Br28 -0.00148 -0.00008 -0.00243
Br29 0.00018 -0.00009 -0.00046
Br30 0.00019 0.00089 0.00188
Br31 0.00197 0.00366 0.00124
Br32 -0.00107 -0.00093 -0.00047
Br33 -0.00028 -0.00078 -0.00078
Br34 0.00006 0.00031 0.00048
Br35 -0.00033 -0.00200 -0.00078
Br36 -0.00082 0.00357 -0.00064
Te1 0.00017 -0.00383 0.00382
Te2 -0.00429 -0.00136 -0.00431
Te3 -0.00020 -0.00111 -0.00785
Te4 0.00286 0.00470 0.00657
Te5 0.02311 0.16057 -0.00398
Te6 -0.00028 -0.00253 -0.00183
Er1 -0.00062 0.00253 0.00450
Er2 -0.00077 -0.00561 0.00188
Er3 0.00519 -0.01118 0.00067
Er4 0.00213 0.00408 0.00056
Er5 -0.00138 0.00262 0.00013
Er6 -0.00110 -0.00669 0.00143

Te5 moved by 0.00278 0.00001 0.01474
Cl1 0.00011 0.00004 0.00212
Cl2 -0.00230 -0.00119 -0.00098
Cl3 0.00017 -0.00081 -0.00511
Cl4 0.00236 -0.00152 -0.00351
Cl5 0.00060 0.00013 0.00322
Cl6 -0.00093 0.00015 0.00049
Cl7 0.00205 0.00111 0.00169
Cl8 0.00002 0.00037 -0.00208
K1 0.00061 0.00043 0.00020
K2 0.00260 0.00334 -0.00239
Br1 -0.00085 -0.00024 0.00086
Br2 -0.00177 -0.00159 0.00122
Br3 -0.00180 0.00133 0.00036
Br4 -0.00067 0.00009 -0.00009
Br5 0.00107 -0.00038 -0.00333
Br6 -0.00022 0.00325 -0.00052
Br7 0.00088 -0.00180 0.00020
Br8 -0.00166 -0.00081 0.00194
Br9 0.00199 0.00095 -0.00352
Br10 0.00030 -0.00058 0.00057
Br11 0.00066 0.00242 -0.00119
Br12 -0.00105 -0.00191 -0.00119
Br13 0.00098 -0.00102 -0.00212
Br14 0.00008 0.00068 -0.00101
Br15 -0.01115 -0.01110 0.11332
Br16 0.01215 -0.01136 0.01692
Br17 0.00039 0.00067 0.00024
Br18 0.00154 0.00087 -0.00167
Br19 0.00119 -0.00121 -0.00327
Br20 0.00607 0.00988 0.00436
Br21 -0.00072 0.00175 -0.00269
Br22 0.00006 -0.00107 -0.00136
Br23 0.01280 0.02091 0.01269
Br24 -0.00119 0.00033 -0.00029
Br25 -0.00150 -0.00046 -0.00168
Br26 0.01092 -0.00626 0.00935
Br27 0.00142 -0.00417 0.00088
Br28 -0.00219 0.00059 -0.00486
Br29 -0.00070 0.00061 -0.00045
Br30 0.00015 0.00005 0.00112
Br31 0.00023 0.00154 0.00121
Br32 -0.00047 -0.00055 -0.00012
Br33 0.00275 0.00751 -0.00146
Br34 -0.00097 -0.00419 -0.00086
Br35 0.00025 -0.00158 -0.00247
Br36 -0.00043 0.00073 0.00108
Te1 -0.00013 -0.00521 0.00006
Te2 -0.00202 0.00424 0.00019
Te3 0.00294 0.00951 0.00396
Te4 -0.00289 -0.02022 0.01108
Te5 -0.02822 0.00290 -0.15982
Te6 0.00090 -0.00111 0.00648
Er1 -0.00025 -0.00242 0.00611
Er2 -0.00128 -0.00028 0.00014
Er3 -0.00160 0.00119 -0.00671
Er4 0.00257 0.00391 0.00852
Er5 -0.00306 0.00254 0.00895
Er6 -0.00079 -0.00096 -0.00477

Te5 moved by -0.00278 -0.00001 -0.01474
Cl1 -0.00208 0.00055 -0.00027
Cl2 0.00032 0.00060 0.00283
Cl3 -0.00142 0.00021 0.00137
Cl4 0.00001 -0.00052 0.00683
Cl5 0.00175 0.00192 0.00012
Cl6 -0.00033 0.00045 -0.00423
Cl7 0.00048 -0.00232 -0.00168
Cl8 0.00249 0.00083 0.00209
K1 0.00043 0.00038 -0.00202
K2 -0.00154 -0.00412 0.00051
Br1 -0.00114 0.00334 -0.00100
Br2 0.00026 0.00117 0.00007
Br3 0.00028 -0.00087 0.00092
Br4 -0.00133 -0.00324 -0.00004
Br5 -0.00227 0.00024 0.00433
Br6 0.00020 -0.00141 0.00007
Br7 -0.00090 -0.00006 -0.00065
Br8 0.00046 0.00096 -0.00093
Br9 -0.00102 0.00026 0.00281
Br10 0.00064 -0.00061 -0.00123
Br11 -0.00127 0.00014 0.00175
Br12 0.00043 -0.00060 0.00174
Br13 -0.00027 -0.00042 -0.00065
Br14 0.00064 0.00075 -0.00179
Br15 0.01426 0.00928 -0.11775
Br16 -0.01136 0.01000 -0.01488
Br17 0.00049 0.00078 0.00166
Br18 0.00014 0.00154 0.00500
Br19 0.00020 0.00376 0.00444
Br20 -0.00455 -0.01225 -0.00196
Br21 0.00195 -0.00042 -0.00011
Br22 0.00119 -0.00030 -0.00145
Br23 -0.01437 -0.02032 -0.01190
Br24 -0.00042 -0.00085 0.00127
Br25 -0.00053 -0.00036 0.00000
Br26 -0.01290 0.00704 -0.01105
Br27 -0.00268 0.00379 -0.00352
Br28 0.00092 -0.00023 0.00226
Br29 0.00051 -0.00066 0.00138
Br30 -0.00034 0.00000 -0.00017
Br31 -0.00011 0.00147 -0.00019
Br32 0.00058 -0.00247 0.00114
Br33 -0.00241 -0.00758 0.00160
Br34 0.00126 0.00435 0.00103
Br35 -0.00081 -0.00045 0.00245
Br36 -0.00013 0.00131 -0.00109
Te1 -0.00237 0.00483 -0.00055
Te2 -0.00049 -0.00383 -0.00074
Te3 -0.00066 -0.01057 -0.00417
Te4 0.00513 0.02106 -0.01122
Te5 0.02765 -0.00338 0.16464
Te6 0.00008 0.00078 -0.00834
Er1 -0.00088 0.00352 -0.00248
Er2 0.00016 -0.00084 0.00349
Er3 0.00529 -0.00518 0.00591
Er4 0.00112 0.00012 -0.00928
Er5 0.00077 -0.00220 -0.01001
Er6 -0.00149 0.00063 0.00366

Er1 moved by 0.01500 0.00000 0.00002
Cl1 -0.00112 0.00032 0.00088
Cl2 -0.00074 -0.00030 0.00031
Cl3 -0.00036 0.00026 -0.00178
Cl4 0.00149 -0.00042 0.00138
Cl5 0.00110 0.00090 0.00131
Cl6 -0.00060 0.00034 -0.00201
Cl7 0.00118 -0.00056 -0.00008
Cl8 0.00151 0.00083 -0.00080
K1 0.00103 0.00069 -0.00155
K2 0.00046 -0.00037 -0.00083
Br1 -0.00080 0.00124 -0.00001
Br2 -0.00105 -0.00016 0.00079
Br3 -0.00074 0.00020 0.00064
Br4 -0.00354 -0.00720 0.00026
Br5 -0.00060 -0.00011 0.00042
Br6 0.03151 -0.02845 0.01831
Br7 0.00003 -0.00093 -0.00021
Br8 -0.00066 -0.00008 0.00044
Br9 0.01435 0.02251 -0.00284
Br10 0.00044 -0.00045 -0.00038
Br11 -0.00031 0.00125 0.00027
Br12 -0.00029 -0.00127 0.00034
Br13 0.00124 -0.00069 -0.00088
Br14 -0.00205 0.00036 0.00380
Br15 0.00117 -0.00098 0.00126
Br16 -0.00013 -0.00027 0.00053
Br17 0.00096 0.00138 0.00085
Br18 0.00087 0.00121 0.00190
Br19 0.00073 0.00094 0.00101
Br20 0.00066 -0.00133 0.00075
Br21 0.00020 0.00333 -0.01432
Br22 0.00079 -0.00057 -0.00117
Br23 -0.00106 -0.00014 0.00045
Br24 -0.00050 -0.00023 0.00031
Br25 -0.00086 -0.00032 -0.00076
Br26 -0.00116 0.00045 -0.00094
Br27 -0.00059 -0.00031 -0.00130
Br28 -0.00063 0.00025 -0.00125
Br29 0.03346 -0.01968 0.02651
Br30 0.00024 0.00014 0.00044
Br31 0.00012 0.00149 0.00047
Br32 0.00005 0.01197 -0.00039
Br33 0.00019 -0.00004 0.00006
Br34 -0.00006 -0.00005 0.00007
Br35 0.01223 0.00172 -0.02045
Br36 -0.00039 0.00129 0.00003
Te1 0.04334 0.01035 -0.00835
Te2 -0.00245 0.00057 -0.00003
Te3 0.00170 -0.00022 -0.00035
Te4 0.00105 0.00053 -0.00010
Te5 0.00134 0.00004 -0.00078
Te6 -0.00043 -0.00057 -0.00150
Er1 -0.12574 0.00896 -0.00754
Er2 -0.00062 -0.00080 0.00148
Er3 0.00195 -0.00190 -0.00003
Er4 0.00306 0.00202 -0.00042
Er5 -0.00983 -0.00653 0.00581
Er6 -0.00113 -0.00063 0.00000

Er1 moved by -0.01500 0.00000 -0.00002
Cl1 -0.00085 0.00026 0.00098
Cl2 -0.00124 -0.00028 0.00154
Cl3 -0.00089 -0.00086 -0.00194
Cl4 0.00087 -0.00164 0.00195
Cl5 0.00125 0.00114 0.00203
Cl6 -0.00067 0.00025 -0.00173
Cl7 0.00134 -0.00064 0.00009
Cl8 0.00100 0.00037 0.00080
K1 0.00001 0.00012 -0.00027
K2 0.00059 -0.00045 -0.00099
Br1 -0.00120 0.00192 -0.00013
Br2 -0.00048 -0.00029 0.00050
Br3 -0.00077 0.00024 0.00065
Br4 0.00155 0.00407 -0.00039
Br5 -0.00060 -0.00003 0.00059
Br6 -0.02947 0.02895 -0.01739
Br7 -0.00006 -0.00093 -0.00024
Br8 -0.00055 0.00022 0.00058
Br9 -0.01336 -0.02170 0.00213
Br10 0.00050 -0.00075 -0.00028
Br11 -0.00030 0.00127 0.00030
Br12 -0.00031 -0.00124 0.00023
Br13 -0.00054 -0.00075 -0.00188
Br14 0.00275 0.00106 -0.00656
Br15 0.00050 -0.00141 0.00209
Br16 0.00100 -0.00117 0.00137
Br17 -0.00009 0.00006 0.00105
Br18 0.00079 0.00120 0.00145
Br19 0.00066 0.00160 0.00017
Br20 0.00072 -0.00121 0.00044
Br21 0.00108 -0.00194 0.01173
Br22 0.00045 -0.00080 -0.00165
Br23 -0.00054 0.00066 0.00053
Br24 -0.00111 -0.00029 0.00068
Br25 -0.00117 -0.00050 -0.00092
Br26 -0.00087 0.00037 -0.00074
Br27 -0.00067 -0.00007 -0.00129
Br28 -0.00063 0.00011 -0.00134
Br29 -0.03604 0.02117 -0.02690
Br30 -0.00043 -0.00009 0.00050
Br31 0.00000 0.00152 0.00055
Br32 0.00004 -0.01471 0.00145
Br33 0.00015 -0.00005 0.00007
Br34 0.00040 0.00014 0.00005
Br35 -0.01286 -0.00381 0.02012
Br36 -0.00016 0.00074 -0.00005
Te1 -0.04583 -0.01051 0.00809
Te2 -0.00003 -0.00020 -0.00051
Te3 0.00056 -0.00077 0.00012
Te4 0.00120 0.00048 -0.00012
Te5 -0.00035 0.00026 -0.00111
Te6 0.00142 0.00026 -0.00038
Er1 0.12496 -0.00821 0.01088
Er2 -0.00050 -0.00030 0.00217
Er3 0.00174 -0.00210 -0.00076
Er4 0.00063 0.00199 -0.00037
Er5 0.00755 0.00694 -0.00683
Er6 -0.00115 0.00031 -0.00109

Er1 moved by 0.00303 0.01469 0.00000
Cl1 -0.00101 -0.00083 0.00063
Cl2 -0.00267 -0.00009 -0.00197
Cl3 0.00129 -0.00140 -0.00444
Cl4 0.00299 -0.00135 -0.00149
Cl5 0.00091 0.00027 0.00124
Cl6 -0.00093 -0.00022 -0.00212
Cl7 0.00133 -0.00139 -0.00019
Cl8 0.00014 -0.00168 -0.00235
K1 0.00118 0.00365 -0.00173
K2 0.00051 -0.00084 -0.00064
Br1 -0.00131 0.00272 -0.00009
Br2 -0.00219 -0.00056 0.00129
Br3 -0.00038 -0.00010 0.00040
Br4 -0.00015 0.00305 -0.00028
Br5 0.00042 -0.00059 -0.00121
Br6 -0.00840 0.01917 -0.00529
Br7 -0.00041 -0.00055 -0.00050
Br8 -0.00154 -0.00112 0.00089
Br9 0.02795 0.05840 -0.00215
Br10 0.00053 -0.00075 -0.00064
Br11 -0.00032 0.00114 0.00008
Br12 -0.00012 -0.00157 0.00031
Br13 0.00004 -0.00067 -0.00194
Br14 0.00109 0.00135 -0.00471
Br15 0.00135 -0.00009 0.00224
Br16 -0.00024 0.00003 0.00099
Br17 -0.00030 -0.00027 0.00117
Br18 0.00073 0.00075 0.00262
Br19 0.00129 -0.00135 -0.00034
Br20 0.00070 -0.00125 0.00133
Br21 -0.00798 0.00689 -0.00339
Br22 0.00089 -0.00054 -0.00163
Br23 -0.00031 0.00130 0.00075
Br24 0.00056 -0.00264 -0.00034
Br25 -0.00235 -0.00173 -0.00085
Br26 -0.00106 0.00052 -0.00070
Br27 -0.00004 -0.00127 -0.00089
Br28 -0.00134 -0.00167 -0.00181
Br29 -0.01399 0.01081 -0.00839
Br30 -0.00016 0.00007 -0.00009
Br31 0.00008 0.00193 0.00058
Br32 0.00257 0.04178 0.00002
Br33 -0.00001 -0.00064 0.00006
Br34 0.00102 -0.00229 -0.00084
Br35 0.00313 0.00867 -0.00107
Br36 -0.00003 0.00072 -0.00068
Te1 0.01693 -0.02570 0.01993
Te2 -0.00086 -0.00199 0.00019
Te3 0.00185 0.00553 0.00011
Te4 0.00073 0.00230 0.00093
Te5 0.00059 -0.00183 -0.00384
Te6 0.00127 0.00502 -0.00152
Er1 -0.01713 -0.12926 -0.00982
Er2 -0.00033 -0.00070 0.00309
Er3 0.00174 0.00079 -0.00047
Er4 0.00257 0.00532 0.00451
Er5 -0.00991 0.00307 0.02441
Er6 -0.00091 0.00168 0.00065

Er1 moved by -0.00303 -0.01469 0.00000
Cl1 -0.00097 0.00141 0.00122
Cl2 0.00071 -0.00051 0.00385
Cl3 -0.00257 0.00080 0.00073
Cl4 -0.00065 -0.00070 0.00486
Cl5 0.00145 0.00178 0.00211
Cl6 -0.00033 0.00081 -0.00162
Cl7 0.00120 0.00019 0.00020
Cl8 0.00237 0.00289 0.00237
K1 -0.00013 -0.00284 -0.00009
K2 0.00053 0.00003 -0.00119
Br1 -0.00069 0.00043 -0.00004
Br2 0.00067 0.00012 0.00000
Br3 -0.00114 0.00054 0.00089
Br4 -0.00181 -0.00614 0.00017
Br5 -0.00163 0.00044 0.00223
Br6 0.00824 -0.01711 0.00473
Br7 0.00039 -0.00131 0.00004
Br8 0.00034 0.00127 0.00011
Br9 -0.02894 -0.06164 0.00108
Br10 0.00041 -0.00044 -0.00003
Br11 -0.00029 0.00137 0.00049
Br12 -0.00049 -0.00094 0.00025
Br13 0.00067 -0.00077 -0.00084
Br14 -0.00040 0.00009 0.00196
Br15 0.00032 -0.00232 0.00107
Br16 0.00112 -0.00147 0.00091
Br17 0.00118 0.00172 0.00073
Br18 0.00093 0.00165 0.00074
Br19 0.00010 0.00390 0.00152
Br20 0.00068 -0.00130 -0.00014
Br21 0.00927 -0.00554 0.00019
Br22 0.00035 -0.00083 -0.00119
Br23 -0.00130 -0.00078 0.00023
Br24 -0.00215 0.00211 0.00133
Br25 0.00033 0.00091 -0.00082
Br26 -0.00097 0.00029 -0.00097
Br27 -0.00122 0.00091 -0.00170
Br28 0.00008 0.00204 -0.00077
Br29 0.01376 -0.01110 0.00936
Br30 -0.00002 -0.00002 0.00103
Br31 0.00004 0.00109 0.00044
Br32 -0.00127 -0.04187 0.00149
Br33 0.00035 0.00055 0.00007
Br34 -0.00069 0.00239 0.00097
Br35 -0.00390 -0.01076 0.00153
Br36 -0.00053 0.00131 0.00066
Te1 -0.01910 0.02502 -0.02039
Te2 -0.00164 0.00238 -0.00070
Te3 0.00041 -0.00654 -0.00034
Te4 0.00153 -0.00131 -0.00116
Te5 0.00039 0.00216 0.00199
Te6 -0.00030 -0.00533 -0.00037
Er1 0.01670 0.13225 0.01345
Er2 -0.00079 -0.00041 0.00056
Er3 0.00195 -0.00481 -0.00032
Er4 0.00112 -0.00132 -0.00533
Er5 0.00774 -0.00276 -0.02579
Er6 -0.00137 -0.00201 -0.00175

Er1 moved by 0.00278 0.00001 0.01474
Cl1 -0.00124 -0.00044 0.00045
Cl2 -0.00271 -0.00320 0.00015
Cl3 0.00126 -0.00282 -0.00106
Cl4 0.00238 -0.00358 -0.00040
Cl5 0.00092 0.00049 0.00090
Cl6 -0.00070 0.00009 -0.00253
Cl7 0.00108 -0.00088 -0.00042
Cl8 -0.00063 -0.00289 -0.00003
K1 0.00068 0.00168 -0.00258
K2 0.00064 -0.00035 0.00055
Br1 -0.00149 0.00241 -0.00037
Br2 -0.00152 -0.00053 0.00100
Br3 -0.00042 -0.00008 0.00032
Br4 -0.00206 -0.00695 0.00111
Br5 0.00049 -0.00086 -0.00125
Br6 0.02650 -0.02015 0.01822
Br7 -0.00077 -0.00017 -0.00102
Br8 -0.00099 -0.00058 0.00070
Br9 0.00161 0.00687 0.00771
Br10 0.00058 -0.00009 -0.00139
Br11 -0.00045 0.00111 -0.00049
Br12 -0.00003 -0.00129 0.00102
Br13 0.00116 -0.00104 -0.00446
Br14 -0.00111 0.00042 0.00400
Br15 0.00148 -0.00074 -0.00082
Br16 -0.00059 0.00036 0.00021
Br17 0.00076 0.00109 0.00115
Br18 0.00078 0.00115 0.00250
Br19 0.00060 0.00058 0.00199
Br20 0.00082 -0.00078 -0.00134
Br21 -0.00095 -0.00278 0.03868
Br22 0.00084 -0.00074 -0.00268
Br23 -0.00078 0.00094 0.00037
Br24 -0.00091 -0.00098 0.00027
Br25 -0.00101 -0.00048 -0.00058
Br26 -0.00202 0.00114 -0.00130
Br27 -0.00029 -0.00020 -0.00099
Br28 -0.00160 -0.00152 -0.00200
Br29 0.01905 -0.01198 0.02620
Br30 0.00083 0.00038 -0.00154
Br31 -0.00087 0.00171 -0.00031
Br32 0.00910 0.00509 0.00773
Br33 0.00028 0.00018 -0.00021
Br34 -0.00009 0.00015 0.00031
Br35 -0.02098 -0.00352 0.04956
Br36 0.00031 0.00110 -0.00177
Te1 -0.00387 0.02419 -0.02448
Te2 -0.00132 -0.00171 0.00663
Te3 0.00203 0.00015 -0.00223
Te4 0.00052 0.00085 0.00270
Te5 0.00172 -0.00278 0.00318
Te6 0.00042 -0.00017 -0.00274
Er1 -0.03311 -0.00766 -0.13195
Er2 -0.00091 -0.00194 0.00557
Er3 0.00197 -0.00082 0.00039
Er4 0.00217 0.00755 0.00181
Er5 0.00357 0.02430 0.00367
Er6 -0.00110 0.00066 0.00188

Er1 moved by -0.00278 -0.00001 -0.01474
Cl1 -0.00072 0.00102 0.00141
Cl2 0.00075 0.00264 0.00170
Cl3 -0.00252 0.00224 -0.00269
Cl4 -0.00002 0.00154 0.00374
Cl5 0.00143 0.00156 0.00244
Cl6 -0.00056 0.00050 -0.00121
Cl7 0.00144 -0.00032 0.00042
Cl8 0.00316 0.00412 0.00004
K1 0.00037 -0.00087 0.00076
K2 0.00040 -0.00047 -0.00238
Br1 -0.00051 0.00074 0.00024
Br2 -0.00001 0.00009 0.00029
Br3 -0.00109 0.00052 0.00096
Br4 0.00008 0.00381 -0.00123
Br5 -0.00170 0.00072 0.00226
Br6 -0.02537 0.02135 -0.01838
Br7 0.00075 -0.00169 0.00057
Br8 -0.00022 0.00072 0.00032
Br9 -0.00048 -0.00532 -0.00836
Br10 0.00036 -0.00111 0.00072
Br11 -0.00016 0.00140 0.00106
Br12 -0.00058 -0.00123 -0.00045
Br13 -0.00047 -0.00040 0.00170
Br14 0.00178 0.00102 -0.00672
Br15 0.00019 -0.00165 0.00416
Br16 0.00146 -0.00180 0.00168
Br17 0.00011 0.00035 0.00075
Br18 0.00089 0.00125 0.00085
Br19 0.00078 0.00196 -0.00081
Br20 0.00056 -0.00177 0.00254
Br21 0.00131 0.00431 -0.03945
Br22 0.00040 -0.00063 -0.00013
Br23 -0.00082 -0.00042 0.00061
Br24 -0.00068 0.00045 0.00073
Br25 -0.00102 -0.00035 -0.00110
Br26 -0.00001 -0.00032 -0.00037
Br27 -0.00097 -0.00018 -0.00159
Br28 0.00034 0.00189 -0.00058
Br29 -0.02002 0.01238 -0.02537
Br30 -0.00102 -0.00034 0.00248
Br31 0.00099 0.00131 0.00132
Br32 -0.00898 -0.00824 -0.00683
Br33 0.00005 -0.00027 0.00034
Br34 0.00042 -0.00007 -0.00019
Br35 0.02187 0.00117 -0.05260
Br36 -0.00086 0.00092 0.00175
Te1 0.00129 -0.02445 0.02371
Te2 -0.00117 0.00210 -0.00718
Te3 0.00023 -0.00114 0.00201
Te4 0.00174 0.00016 -0.00292
Te5 -0.00073 0.00309 -0.00507
Te6 0.00056 -0.00015 0.00086
Er1 0.03100 0.00894 0.13669
Er2 -0.00020 0.00084 -0.00193
Er3 0.00172 -0.00318 -0.00119
Er4 0.00151 -0.00355 -0.00260
Er5 -0.00587 -0.02420 -0.00477
Er6 -0.00117 -0.00098 -0.00298

Er3 moved by 0.01500 0.00000 0.00002
Cl1 0.00330 -0.01403 0.00087
Cl2 -0.00099 -0.00030 0.00092
Cl3 -0.00060 -0.00036 -0.00183
Cl4 0.00120 -0.00103 0.00170
Cl5 0.02312 0.01733 0.02248
Cl6 0.00643 0.00229 -0.02039
Cl7 0.03970 0.02328 0.02283
Cl8 0.00119 0.00064 -0.00001
K1 0.00042 -0.00064 -0.00257
K2 0.00057 -0.00037 -0.00096
Br1 -0.00092 0.00145 -0.00009
Br2 -0.00182 -0.00138 0.00076
Br3 0.00000 0.00034 0.00166
Br4 -0.00050 -0.00134 0.00086
Br5 -0.00039 -0.00015 0.00050
Br6 -0.00016 0.00082 -0.00019
Br7 -0.00008 -0.00135 -0.00026
Br8 0.01044 0.00187 -0.02092
Br9 0.00049 0.00062 -0.00038
Br10 -0.00139 0.00037 -0.00036
Br11 0.00062 0.00241 0.00019
Br12 -0.00228 -0.00120 -0.00179
Br13 0.00041 -0.00074 -0.00146
Br14 -0.00003 0.00096 -0.00039
Br15 0.00127 -0.00037 0.00196
Br16 0.00052 -0.00090 0.00102
Br17 0.00026 0.00063 0.00111
Br18 0.00084 0.00113 0.00135
Br19 0.00071 0.00124 -0.00029
Br20 0.00066 -0.00155 0.00104
Br21 0.00055 0.00083 -0.00141
Br22 0.00062 -0.00064 -0.00144
Br23 -0.00023 0.00058 0.00058
Br24 -0.00071 -0.00034 0.00051
Br25 -0.00095 -0.00050 -0.00073
Br26 0.00133 -0.00031 -0.00054
Br27 0.01603 -0.02596 0.00081
Br28 -0.00064 0.00022 -0.00144
Br29 -0.00027 0.00008 0.00069
Br30 -0.00011 0.00008 0.00016
Br31 0.00001 0.00163 0.00048
Br32 0.00009 -0.00160 0.00058
Br33 0.00034 0.00030 0.00022
Br34 -0.00074 -0.00014 -0.00034
Br35 -0.00028 -0.00101 -0.00002
Br36 -0.00203 0.00160 0.00036
Te1 -0.00096 -0.00002 -0.00207
Te2 -0.00181 0.00063 0.00005
Te3 0.01366 0.00281 0.00731
Te4 -0.00038 -0.00026 -0.00035
Te5 -0.00288 -0.00252 -0.00384
Te6 0.00041 0.00012 -0.00017
Er1 -0.00045 0.00042 0.00193
Er2 0.00066 -0.00106 0.00194
Er3 -0.15581 0.00097 -0.00263
Er4 0.00186 0.00205 -0.00038
Er5 -0.00120 0.00019 -0.00052
Er6 0.05088 -0.00787 -0.00708

Er3 moved by -0.01500 0.00000 -0.00002
Cl1 -0.00507 0.01427 0.00107
Cl2 -0.00098 -0.00028 0.00094
Cl3 -0.00066 -0.00024 -0.00191
Cl4 0.00116 -0.00100 0.00164
Cl5 -0.02281 -0.01669 -0.02017
Cl6 -0.00796 -0.00187 0.01722
Cl7 -0.03423 -0.02338 -0.02103
Cl8 0.00133 0.00058 0.00002
K1 0.00063 0.00146 0.00074
K2 0.00047 -0.00045 -0.00087
Br1 -0.00108 0.00170 -0.00004
Br2 0.00032 0.00095 0.00051
Br3 -0.00150 0.00010 -0.00038
Br4 -0.00150 -0.00181 -0.00098
Br5 -0.00082 0.00000 0.00052
Br6 0.00013 0.00103 -0.00027
Br7 0.00006 -0.00050 -0.00019
Br8 -0.01139 -0.00162 0.02122
Br9 0.00046 0.00058 -0.00028
Br10 0.00233 -0.00154 -0.00033
Br11 -0.00123 0.00010 0.00037
Br12 0.00167 -0.00132 0.00233
Br13 0.00030 -0.00069 -0.00132
Br14 0.00073 0.00047 -0.00238
Br15 0.00041 -0.00203 0.00139
Br16 0.00036 -0.00054 0.00088
Br17 0.00061 0.00081 0.00078
Br18 0.00082 0.00127 0.00200
Br19 0.00068 0.00130 0.00148
Br20 0.00072 -0.00100 0.00015
Br21 0.00068 0.00054 -0.00141
Br22 0.00062 -0.00073 -0.00138
Br23 -0.00137 -0.00005 0.00041
Br24 -0.00089 -0.00018 0.00048
Br25 -0.00108 -0.00032 -0.00095
Br26 -0.00333 0.00109 -0.00114
Br27 -0.01768 0.02661 -0.00359
Br28 -0.00062 0.00015 -0.00115
Br29 0.00008 -0.00013 0.00025
Br30 -0.00007 -0.00003 0.00078
Br31 0.00011 0.00138 0.00053
Br32 0.00003 -0.00142 0.00044
Br33 0.00000 -0.00039 -0.00009
Br34 0.00107 0.00023 0.00047
Br35 -0.00027 -0.00103 0.00000
Br36 0.00147 0.00046 -0.00040
Te1 -0.00153 -0.00038 0.00153
Te2 -0.00068 -0.00025 -0.00058
Te3 -0.01146 -0.00381 -0.00750
Te4 0.00262 0.00127 0.00014
Te5 0.00382 0.00282 0.00193
Te6 0.00059 -0.00044 -0.00171
Er1 -0.00067 0.00068 0.00172
Er2 -0.00177 -0.00006 0.00172
Er3 0.15880 -0.00489 0.00108
Er4 0.00182 0.00195 -0.00041
Er5 -0.00108 0.00012 -0.00057
Er6 -0.05316 0.00712 0.00629

Er3 moved by 0.00303 0.01469 0.00000
Cl1 -0.00832 0.04750 0.00129
Cl2 -0.00106 -0.00111 0.00099
Cl3 -0.00026 -0.00088 -0.00159
Cl4 0.00150 -0.00152 0.00165
Cl5 0.02609 0.02508 0.01877
Cl6 0.00779 0.00927 -0.01374
Cl7 0.02043 0.02478 0.01312
Cl8 0.00123 -0.00022 0.00029
K1 0.00037 -0.00139 -0.00068
K2 0.00072 0.00063 0.00019
Br1 -0.00062 0.00010 0.00017
Br2 -0.00089 0.00007 0.00154
Br3 -0.00062 0.00030 0.00116
Br4 -0.00156 -0.00419 0.00009
Br5 -0.00033 -0.00037 0.00015
Br6 -0.00099 -0.00101 -0.00089
Br7 0.00102 -0.00192 0.00070
Br8 0.00496 0.00522 -0.00836
Br9 0.00002 -0.00081 -0.00056
Br10 -0.00024 -0.00080 0.00374
Br11 -0.00135 0.00201 -0.00020
Br12 0.00128 -0.00119 0.00402
Br13 -0.00002 -0.00094 -0.00029
Br14 0.00113 0.00079 -0.00334
Br15 0.00078 -0.00188 0.00107
Br16 0.00223 -0.00263 0.00109
Br17 0.00105 0.00145 0.00121
Br18 0.00099 0.00116 0.00195
Br19 -0.00015 0.00424 0.00153
Br20 0.00090 -0.00130 -0.00105
Br21 0.00154 0.00024 -0.00176
Br22 0.00006 -0.00114 -0.00052
Br23 -0.00175 -0.00214 0.00002
Br24 -0.00108 0.00052 0.00081
Br25 0.00029 0.00063 -0.00051
Br26 0.00086 -0.00173 -0.00114
Br27 -0.02274 0.04260 -0.00392
Br28 -0.00095 0.00018 -0.00157
Br29 0.00077 -0.00078 -0.00051
Br30 -0.00095 -0.00071 0.00176
Br31 0.00025 0.00038 0.00079
Br32 -0.00032 -0.00242 0.00024
Br33 0.00065 0.00140 -0.00054
Br34 0.00035 0.00143 0.00129
Br35 -0.00036 -0.00203 -0.00045
Br36 -0.00038 -0.00058 0.00361
Te1 -0.00136 0.00589 0.00337
Te2 -0.00107 0.00341 -0.00292
Te3 -0.00358 -0.00799 -0.01433
Te4 0.00115 -0.00170 0.00223
Te5 -0.00261 0.00923 0.00209
Te6 -0.00089 -0.00245 -0.00240
Er1 -0.00044 0.00330 0.00299
Er2 -0.00032 0.00266 -0.00368
Er3 -0.02646 -0.13516 0.01234
Er4 0.00180 0.00340 -0.00060
Er5 -0.00133 0.00257 -0.00064
Er6 0.00280 -0.01944 -0.02006

Er3 moved by -0.00303 -0.01469 0.00000
Cl1 0.00771 -0.04931 0.00085
Cl2 -0.00091 0.00053 0.00086
Cl3 -0.00101 0.00029 -0.00215
Cl4 0.00085 -0.00052 0.00169
Cl5 -0.02517 -0.02356 -0.01619
Cl6 -0.00907 -0.00855 0.00991
Cl7 -0.01708 -0.02605 -0.01267
Cl8 0.00129 0.00143 -0.00028
K1 0.00068 0.00221 -0.00114
K2 0.00032 -0.00144 -0.00201
Br1 -0.00138 0.00305 -0.00030
Br2 -0.00061 -0.00050 -0.00026
Br3 -0.00090 0.00014 0.00011
Br4 -0.00044 0.00106 -0.00020
Br5 -0.00088 0.00023 0.00086
Br6 0.00097 0.00286 0.00044
Br7 -0.00105 0.00007 -0.00116
Br8 -0.00630 -0.00519 0.00963
Br9 0.00093 0.00201 -0.00010
Br10 0.00118 -0.00040 -0.00443
Br11 0.00075 0.00049 0.00075
Br12 -0.00190 -0.00132 -0.00349
Br13 0.00073 -0.00049 -0.00249
Br14 -0.00043 0.00065 0.00058
Br15 0.00089 -0.00052 0.00228
Br16 -0.00135 0.00119 0.00081
Br17 -0.00018 -0.00001 0.00069
Br18 0.00067 0.00124 0.00139
Br19 0.00154 -0.00170 -0.00035
Br20 0.00048 -0.00124 0.00224
Br21 -0.00031 0.00113 -0.00106
Br22 0.00118 -0.00023 -0.00230
Br23 0.00016 0.00267 0.00096
Br24 -0.00052 -0.00104 0.00017
Br25 -0.00232 -0.00145 -0.00117
Br26 -0.00288 0.00250 -0.00055
Br27 0.01993 -0.04107 0.00088
Br28 -0.00030 0.00019 -0.00102
Br29 -0.00097 0.00073 0.00146
Br30 0.00076 0.00077 -0.00083
Br31 -0.00013 0.00264 0.00022
Br32 0.00044 -0.00060 0.00078
Br33 -0.00031 -0.00149 0.00066
Br34 -0.00002 -0.00132 -0.00117
Br35 -0.00020 0.00000 0.00044
Br36 -0.00016 0.00259 -0.00364
Te1 -0.00112 -0.00631 -0.00393
Te2 -0.00142 -0.00302 0.00241
Te3 0.00581 0.00694 0.01417
Te4 0.00110 0.00269 -0.00244
Te5 0.00353 -0.00892 -0.00399
Te6 0.00188 0.00214 0.00053
Er1 -0.00067 -0.00221 0.00064
Er2 -0.00079 -0.00376 0.00734
Er3 0.03124 0.13205 -0.01293
Er4 0.00189 0.00060 -0.00019
Er5 -0.00094 -0.00227 -0.00046
Er6 -0.00515 0.01937 0.01912

Er3 moved by 0.00278 0.00001 0.01474
Cl1 0.00355 -0.00335 0.00731
Cl2 -0.00142 -0.00010 0.00020
Cl3 -0.00061 -0.00003 -0.00331
Cl4 0.00130 -0.00092 0.00063
Cl5 0.01632 0.01352 0.02974
Cl6 -0.01170 -0.00329 0.04624
Cl7 0.03335 0.01621 0.02360
Cl8 0.00084 0.00139 -0.00117
K1 0.00050 0.00276 0.00259
K2 0.00044 -0.00012 -0.00133
Br1 -0.00135 0.00261 -0.00025
Br2 0.00217 0.00237 -0.00119
Br3 0.00187 -0.00096 -0.00005
Br4 -0.00175 -0.00307 0.00076
Br5 0.00093 -0.00085 -0.00149
Br6 -0.00047 0.00049 -0.00032
Br7 -0.00091 0.00064 -0.00089
Br8 -0.01655 -0.00168 0.04189
Br9 0.00062 0.00084 -0.00075
Br10 0.00061 0.00295 -0.00123
Br11 -0.00034 0.00172 -0.00128
Br12 0.00001 -0.00083 -0.00091
Br13 0.00089 -0.00054 -0.00269
Br14 -0.00034 0.00076 0.00033
Br15 0.00063 -0.00133 0.00420
Br16 0.00067 -0.00107 0.00150
Br17 0.00004 0.00011 0.00009
Br18 0.00139 0.00083 -0.00179
Br19 0.00066 -0.00007 -0.00364
Br20 0.00036 -0.00245 0.00227
Br21 0.00094 0.00035 -0.00119
Br22 0.00082 -0.00034 -0.00212
Br23 -0.00010 0.00066 0.00099
Br24 -0.00088 -0.00046 -0.00032
Br25 -0.00200 -0.00082 -0.00184
Br26 0.00114 -0.00045 -0.00007
Br27 0.00897 -0.01325 0.00753
Br28 -0.00154 0.00042 -0.00375
Br29 -0.00042 0.00005 0.00056
Br30 0.00074 0.00084 0.00001
Br31 -0.00038 0.00239 0.00014
Br32 0.00024 -0.00204 0.00072
Br33 -0.00006 -0.00071 0.00001
Br34 0.00039 0.00173 0.00011
Br35 -0.00014 -0.00090 -0.00057
Br36 -0.00078 0.00455 0.00031
Te1 0.00001 0.00260 -0.00326
Te2 -0.00077 -0.00245 0.00250
Te3 -0.00761 -0.01053 0.00644
Te4 -0.00102 0.00419 0.00551
Te5 -0.00258 -0.00091 -0.00734
Te6 0.00115 0.00101 0.00797
Er1 -0.00018 0.00038 0.00257
Er2 -0.00036 -0.00559 0.00405
Er3 -0.02936 0.01150 -0.13836
Er4 0.00185 0.00223 0.00373
Er5 -0.00096 -0.00097 0.00187
Er6 0.00117 -0.02003 -0.02527

Er3 moved by -0.00278 -0.00001 -0.01474
Cl1 -0.00562 0.00431 -0.00552
Cl2 -0.00055 -0.00049 0.00166
Cl3 -0.00065 -0.00056 -0.00043
Cl4 0.00105 -0.00112 0.00271
Cl5 -0.01481 -0.01202 -0.02654
Cl6 0.00898 0.00329 -0.04780
Cl7 -0.02925 -0.01685 -0.02318
Cl8 0.00168 -0.00018 0.00118
K1 0.00055 -0.00196 -0.00444
K2 0.00060 -0.00069 -0.00050
Br1 -0.00066 0.00054 0.00012
Br2 -0.00366 -0.00279 0.00244
Br3 -0.00336 0.00138 0.00131
Br4 -0.00025 -0.00007 -0.00088
Br5 -0.00214 0.00070 0.00250
Br6 0.00044 0.00136 -0.00014
Br7 0.00088 -0.00248 0.00043
Br8 0.01695 0.00214 -0.04313
Br9 0.00033 0.00036 0.00008
Br10 0.00031 -0.00413 0.00059
Br11 -0.00027 0.00078 0.00182
Br12 -0.00063 -0.00168 0.00144
Br13 -0.00018 -0.00089 -0.00009
Br14 0.00105 0.00068 -0.00312
Br15 0.00104 -0.00107 -0.00085
Br16 0.00021 -0.00036 0.00040
Br17 0.00083 0.00133 0.00181
Br18 0.00028 0.00157 0.00512
Br19 0.00074 0.00261 0.00482
Br20 0.00102 -0.00011 -0.00107
Br21 0.00030 0.00102 -0.00163
Br22 0.00042 -0.00103 -0.00069
Br23 -0.00150 -0.00013 0.00000
Br24 -0.00073 -0.00006 0.00130
Br25 -0.00003 -0.00001 0.00016
Br26 -0.00316 0.00124 -0.00160
Br27 -0.01014 0.01279 -0.00994
Br28 0.00028 -0.00006 0.00116
Br29 0.00023 -0.00010 0.00038
Br30 -0.00092 -0.00079 0.00094
Br31 0.00050 0.00062 0.00087
Br32 -0.00012 -0.00097 0.00030
Br33 0.00040 0.00061 0.00012
Br34 -0.00006 -0.00165 0.00002
Br35 -0.00041 -0.00114 0.00055
Br36 0.00023 -0.00251 -0.00032
Te1 -0.00250 -0.00299 0.00274
Te2 -0.00172 0.00282 -0.00304
Te3 0.00981 0.00955 -0.00661
Te4 0.00324 -0.00315 -0.00570
Te5 0.00355 0.00119 0.00542
Te6 -0.00016 -0.00132 -0.00985
Er1 -0.00094 0.00072 0.00108
Er2 -0.00075 0.00447 -0.00042
Er3 0.03215 -0.01548 0.13747
Er4 0.00183 0.00179 -0.00452
Er5 -0.00132 0.00129 -0.00297
Er6 -0.00342 0.01965 0.02400

Er5 moved by 0.01500 0.00000 0.00002
Cl1 -0.00103 0.00037 0.00088
Cl2 0.04121 -0.02718 0.02050
Cl3 0.03324 -0.01729 0.02667
Cl4 0.01491 -0.00192 -0.02492
Cl5 0.00122 0.00107 0.00163
Cl6 -0.00058 0.00036 -0.00193
Cl7 0.00123 -0.00053 -0.00001
Cl8 0.01259 0.02450 -0.00065
K1 0.00049 0.00029 -0.00103
K2 0.00059 -0.00032 -0.00065
Br1 -0.00143 0.00205 -0.00071
Br2 -0.00098 0.00047 -0.00027
Br3 -0.00078 0.00021 0.00073
Br4 -0.00108 -0.00154 -0.00002
Br5 -0.00203 -0.00096 -0.00026
Br6 0.00029 0.00087 -0.00059
Br7 -0.00006 -0.00084 -0.00041
Br8 -0.00060 0.00017 0.00034
Br9 0.01174 0.00444 -0.01414
Br10 0.00044 -0.00048 -0.00039
Br11 -0.00008 0.00137 0.00050
Br12 -0.00068 -0.00029 -0.00006
Br13 0.00101 -0.00041 -0.00256
Br14 0.00031 0.00065 -0.00148
Br15 0.00110 -0.00096 0.00219
Br16 0.00046 -0.00077 0.00093
Br17 0.00032 0.00060 0.00095
Br18 0.00075 0.00132 0.00166
Br19 0.00062 0.00139 0.00075
Br20 0.00079 -0.00122 0.00203
Br21 0.00047 0.00128 -0.00163
Br22 0.00079 -0.00054 -0.00135
Br23 -0.00084 0.00017 0.00056
Br24 -0.00073 -0.00045 0.00061
Br25 -0.00211 -0.00082 -0.00093
Br26 -0.00093 0.00031 -0.00081
Br27 -0.00068 -0.00018 -0.00136
Br28 -0.00193 0.00117 -0.00066
Br29 0.00017 0.00051 0.00032
Br30 0.00015 0.00022 0.00011
Br31 0.00003 0.00151 0.00045
Br32 0.00003 -0.00109 0.00006
Br33 0.00040 0.00021 0.00003
Br34 0.00004 0.00051 -0.00030
Br35 0.00946 0.01083 -0.00450
Br36 -0.00027 0.00112 -0.00009
Te1 0.00032 -0.00020 -0.00008
Te2 -0.00191 -0.00054 0.00170
Te3 0.00169 -0.00219 0.00117
Te4 -0.00058 -0.00078 -0.00108
Te5 0.00038 0.00042 -0.00286
Te6 0.00159 0.00010 -0.00080
Er1 -0.00924 -0.00667 0.00823
Er2 -0.00055 -0.00079 0.00186
Er3 0.00178 -0.00219 -0.00020
Er4 0.05386 0.00852 -0.00809
Er5 -0.16426 0.00452 0.00032
Er6 -0.00112 -0.00041 -0.00040

Er5 moved by -0.01500 0.00000 -0.00002
Cl1 -0.00094 0.00021 0.00097
Cl2 -0.04680 0.02804 -0.02037
Cl3 -0.03171 0.01520 -0.02896
Cl4 -0.01218 -0.00028 0.02731
Cl5 0.00114 0.00098 0.00172
Cl6 -0.00068 0.00024 -0.00180
Cl7 0.00129 -0.00068 0.00002
Cl8 -0.01028 -0.02397 0.00060
K1 0.00056 0.00051 -0.00080
K2 0.00045 -0.00049 -0.00118
Br1 -0.00057 0.00107 0.00060
Br2 -0.00054 -0.00091 0.00156
Br3 -0.00074 0.00023 0.00056
Br4 -0.00092 -0.00160 -0.00011
Br5 0.00080 0.00085 0.00132
Br6 -0.00031 0.00098 0.00014
Br7 0.00004 -0.00102 -0.00004
Br8 -0.00061 -0.00002 0.00067
Br9 -0.01086 -0.00320 0.01378
Br10 0.00050 -0.00071 -0.00027
Br11 -0.00054 0.00114 0.00007
Br12 0.00007 -0.00222 0.00061
Br13 -0.00030 -0.00104 -0.00021
Br14 0.00040 0.00078 -0.00129
Br15 0.00057 -0.00144 0.00116
Br16 0.00041 -0.00067 0.00097
Br17 0.00055 0.00084 0.00095
Br18 0.00092 0.00109 0.00168
Br19 0.00076 0.00116 0.00043
Br20 0.00058 -0.00133 -0.00083
Br21 0.00075 0.00010 -0.00118
Br22 0.00045 -0.00084 -0.00146
Br23 -0.00076 0.00035 0.00042
Br24 -0.00088 -0.00006 0.00037
Br25 0.00008 -0.00001 -0.00075
Br26 -0.00109 0.00050 -0.00086
Br27 -0.00058 -0.00019 -0.00123
Br28 0.00069 -0.00076 -0.00190
Br29 -0.00037 -0.00055 0.00062
Br30 -0.00034 -0.00017 0.00084
Br31 0.00008 0.00150 0.00057
Br32 0.00010 -0.00191 0.00096
Br33 -0.00006 -0.00030 0.00010
Br34 0.00029 -0.00042 0.00042
Br35 -0.01002 -0.01268 0.00452
Br36 -0.00028 0.00091 0.00007
Te1 -0.00281 -0.00020 -0.00046
Te2 -0.00058 0.00095 -0.00224
Te3 0.00058 0.00119 -0.00138
Te4 0.00285 0.00178 0.00084
Te5 0.00060 -0.00010 0.00096
Te6 -0.00060 -0.00044 -0.00108
Er1 0.00814 0.00769 -0.00470
Er2 -0.00057 -0.00032 0.00178
Er3 0.00190 -0.00182 -0.00060
Er4 -0.05018 -0.00496 0.00697
Er5 0.16272 -0.00306 -0.00015
Er6 -0.00116 0.00008 -0.00071

Er5 moved by 0.00303 0.01469 0.00000
Cl1 -0.00079 -0.00084 0.00097
Cl2 -0.00590 0.01583 -0.00249
Cl3 -0.01516 0.01175 -0.00971
Cl4 -0.00142 0.00599 -0.00049
Cl5 0.00067 0.00029 0.00176
Cl6 -0.00109 -0.00036 -0.00181
Cl7 0.00148 -0.00138 0.00001
Cl8 0.01899 0.06255 -0.00473
K1 0.00047 0.00225 -0.00154
K2 0.00042 -0.00177 -0.00040
Br1 -0.00053 0.00133 0.00031
Br2 -0.00228 -0.00096 0.00014
Br3 -0.00026 -0.00008 0.00005
Br4 -0.00145 -0.00313 -0.00038
Br5 -0.00005 0.00108 -0.00391
Br6 -0.00194 0.00131 -0.00288
Br7 0.00017 -0.00170 0.00003
Br8 -0.00178 -0.00095 0.00161
Br9 0.00378 0.01023 -0.00047
Br10 0.00073 -0.00169 -0.00009
Br11 -0.00051 0.00119 -0.00093
Br12 0.00047 0.00021 0.00191
Br13 -0.00008 -0.00014 0.00081
Br14 0.00119 0.00043 -0.00363
Br15 0.00075 -0.00115 0.00126
Br16 -0.00032 0.00015 0.00069
Br17 -0.00125 -0.00117 0.00077
Br18 0.00075 0.00070 0.00161
Br19 0.00101 -0.00039 0.00066
Br20 0.00083 0.00009 -0.00087
Br21 0.00157 0.00035 -0.00404
Br22 0.00043 -0.00062 -0.00063
Br23 -0.00047 0.00119 0.00035
Br24 0.00023 -0.00262 0.00080
Br25 -0.00438 -0.00267 -0.00103
Br26 -0.00196 0.00122 -0.00103
Br27 0.00019 -0.00045 -0.00007
Br28 -0.00135 -0.00084 -0.00371
Br29 0.00212 -0.00085 -0.00248
Br30 -0.00089 -0.00042 0.00123
Br31 0.00063 0.00143 0.00101
Br32 -0.00092 -0.00313 -0.00123
Br33 0.00023 0.00033 -0.00028
Br34 -0.00001 0.00027 0.00058
Br35 0.02024 0.04491 -0.00670
Br36 -0.00017 0.00009 0.00025
Te1 -0.00092 0.00260 0.00561
Te2 -0.00136 0.00123 -0.00497
Te3 0.00201 0.00099 -0.00456
Te4 0.00028 -0.00023 0.00535
Te5 0.00167 -0.00250 0.00081
Te6 0.00435 0.00717 -0.00081
Er1 -0.00899 0.00340 0.02868
Er2 -0.00009 0.00134 0.00093
Er3 0.00187 0.00037 -0.00148
Er4 0.01954 -0.01437 0.01644
Er5 -0.02988 -0.14023 -0.00657
Er6 -0.00090 0.00235 -0.00069

Er5 moved by -0.00303 -0.01469 0.00000
Cl1 -0.00119 0.00142 0.00088
Cl2 0.00437 -0.01673 0.00457
Cl3 0.01384 -0.01205 0.00590
Cl4 0.00357 -0.00805 0.00426
Cl5 0.00168 0.00175 0.00158
Cl6 -0.00017 0.00095 -0.00193
Cl7 0.00105 0.00018 0.00000
Cl8 -0.01902 -0.06590 0.00473
K1 0.00058 -0.00144 -0.00029
K2 0.00062 0.00095 -0.00142
Br1 -0.00147 0.00182 -0.00042
Br2 0.00077 0.00053 0.00114
Br3 -0.00125 0.00052 0.00124
Br4 -0.00055 -0.00002 0.00026
Br5 -0.00113 -0.00125 0.00494
Br6 0.00191 0.00056 0.00240
Br7 -0.00020 -0.00015 -0.00048
Br8 0.00057 0.00109 -0.00060
Br9 -0.00266 -0.00909 -0.00064
Br10 0.00021 0.00049 -0.00057
Br11 -0.00010 0.00133 0.00149
Br12 -0.00109 -0.00274 -0.00136
Br13 0.00078 -0.00129 -0.00357
Br14 -0.00048 0.00100 0.00085
Br15 0.00092 -0.00124 0.00208
Br16 0.00120 -0.00159 0.00121
Br17 0.00212 0.00262 0.00113
Br18 0.00092 0.00171 0.00174
Br19 0.00038 0.00294 0.00052
Br20 0.00055 -0.00264 0.00205
Br21 -0.00033 0.00101 0.00120
Br22 0.00081 -0.00075 -0.00218
Br23 -0.00113 -0.00066 0.00064
Br24 -0.00183 0.00208 0.00019
Br25 0.00236 0.00185 -0.00064
Br26 -0.00007 -0.00041 -0.00064
Br27 -0.00144 0.00008 -0.00252
Br28 0.00005 0.00118 0.00114
Br29 -0.00229 0.00080 0.00339
Br30 0.00070 0.00047 -0.00029
Br31 -0.00051 0.00159 0.00001
Br32 0.00104 0.00012 0.00224
Br33 0.00010 -0.00043 0.00041
Br34 0.00035 -0.00019 -0.00046
Br35 -0.01943 -0.04333 0.00702
Br36 -0.00039 0.00194 -0.00027
Te1 -0.00158 -0.00300 -0.00613
Te2 -0.00113 -0.00086 0.00441
Te3 0.00025 -0.00196 0.00437
Te4 0.00198 0.00127 -0.00558
Te5 -0.00069 0.00281 -0.00268
Te6 -0.00337 -0.00749 -0.00108
Er1 0.00780 -0.00225 -0.02477
Er2 -0.00102 -0.00245 0.00272
Er3 0.00182 -0.00438 0.00070
Er4 -0.01618 0.01864 -0.01728
Er5 0.02879 0.14130 0.00484
Er6 -0.00138 -0.00267 -0.00041

Er5 moved by 0.00278 0.00001 0.01474
Cl1 -0.00137 0.00008 0.00028
Cl2 0.02969 -0.01710 0.01927
Cl3 0.02334 -0.01302 0.03008
Cl4 -0.01630 -0.00242 0.05219
Cl5 0.00123 0.00091 0.00079
Cl6 -0.00052 0.00028 -0.00289
Cl7 0.00089 -0.00083 -0.00072
Cl8 0.00690 0.00332 0.00697
K1 0.00040 0.00088 -0.00181
K2 0.00058 -0.00060 0.00139
Br1 -0.00241 0.00491 0.00107
Br2 -0.00003 -0.00021 -0.00031
Br3 0.00007 -0.00065 0.00004
Br4 -0.00174 -0.00387 -0.00029
Br5 0.00019 -0.00262 -0.00060
Br6 -0.00211 -0.00234 -0.00132
Br7 -0.00134 0.00064 -0.00102
Br8 0.00007 0.00034 -0.00042
Br9 -0.01834 -0.00171 0.03924
Br10 0.00044 -0.00010 -0.00117
Br11 -0.00046 0.00092 -0.00067
Br12 -0.00023 -0.00076 0.00025
Br13 0.00042 -0.00042 -0.00186
Br14 0.00104 0.00049 -0.00277
Br15 0.00105 -0.00140 -0.00147
Br16 0.00014 -0.00032 0.00021
Br17 0.00031 0.00058 0.00136
Br18 0.00062 0.00113 0.00329
Br19 0.00045 0.00192 0.00241
Br20 0.00053 -0.00093 -0.00378
Br21 0.00165 -0.00083 -0.00266
Br22 0.00134 -0.00019 -0.00164
Br23 -0.00107 0.00011 -0.00010
Br24 -0.00031 -0.00107 0.00086
Br25 -0.00114 -0.00071 -0.00044
Br26 -0.00179 0.00079 -0.00161
Br27 -0.00102 -0.00002 -0.00226
Br28 -0.00156 -0.00407 0.00036
Br29 0.00179 -0.00236 0.00124
Br30 0.00016 0.00047 -0.00063
Br31 -0.00030 0.00236 0.00032
Br32 -0.00064 -0.00402 0.00018
Br33 0.00020 -0.00056 -0.00022
Br34 -0.00064 0.00183 0.00080
Br35 0.00008 0.00356 0.00822
Br36 -0.00002 0.00130 -0.00121
Te1 -0.00105 0.00596 0.00237
Te2 0.00024 -0.00701 0.00055
Te3 0.00106 -0.00423 0.00045
Te4 -0.00075 0.00454 0.00428
Te5 0.00119 -0.00062 0.00806
Te6 0.00047 0.00181 -0.00509
Er1 0.00404 0.02324 0.00608
Er2 -0.00003 -0.00168 0.00416
Er3 0.00185 -0.00213 0.00205
Er4 0.00495 0.02155 -0.02513
Er5 -0.03122 -0.00512 -0.13869
Er6 -0.00098 -0.00003 0.00196

Er5 moved by -0.00278 -0.00001 -0.01474
Cl1 -0.00060 0.00050 0.00157
Cl2 -0.03294 0.01697 -0.01752
Cl3 -0.02351 0.01189 -0.03364
Cl4 0.02051 0.00003 -0.05128
Cl5 0.00112 0.00114 0.00255
Cl6 -0.00074 0.00031 -0.00085
Cl7 0.00164 -0.00038 0.00073
Cl8 -0.00421 -0.00168 -0.00694
K1 0.00065 -0.00007 -0.00002
K2 0.00046 -0.00021 -0.00322
Br1 0.00044 -0.00181 -0.00119
Br2 -0.00150 -0.00024 0.00159
Br3 -0.00158 0.00109 0.00124
Br4 -0.00026 0.00071 0.00016
Br5 -0.00135 0.00250 0.00162
Br6 0.00207 0.00416 0.00085
Br7 0.00132 -0.00250 0.00056
Br8 -0.00128 -0.00020 0.00143
Br9 0.01803 0.00323 -0.03759
Br10 0.00050 -0.00109 0.00050
Br11 -0.00015 0.00160 0.00123
Br12 -0.00038 -0.00175 0.00032
Br13 0.00029 -0.00102 -0.00093
Br14 -0.00033 0.00094 -0.00001
Br15 0.00063 -0.00098 0.00478
Br16 0.00073 -0.00112 0.00169
Br17 0.00056 0.00086 0.00054
Br18 0.00104 0.00127 0.00006
Br19 0.00093 0.00063 -0.00122
Br20 0.00085 -0.00162 0.00497
Br21 -0.00041 0.00219 -0.00015
Br22 -0.00010 -0.00118 -0.00118
Br23 -0.00053 0.00042 0.00109
Br24 -0.00130 0.00054 0.00012
Br25 -0.00090 -0.00012 -0.00124
Br26 -0.00023 0.00002 -0.00007
Br27 -0.00024 -0.00035 -0.00032
Br28 0.00029 0.00444 -0.00296
Br29 -0.00198 0.00229 -0.00028
Br30 -0.00035 -0.00042 0.00157
Br31 0.00041 0.00065 0.00070
Br32 0.00075 0.00098 0.00083
Br33 0.00014 0.00047 0.00034
Br34 0.00097 -0.00172 -0.00067
Br35 -0.00076 -0.00593 -0.00827
Br36 -0.00054 0.00072 0.00119
Te1 -0.00143 -0.00632 -0.00290
Te2 -0.00276 0.00744 -0.00105
Te3 0.00120 0.00321 -0.00069
Te4 0.00301 -0.00355 -0.00448
Te5 -0.00021 0.00093 -0.00991
Te6 0.00053 -0.00211 0.00320
Er1 -0.00513 -0.02189 -0.00242
Er2 -0.00109 0.00058 -0.00051
Er3 0.00184 -0.00187 -0.00285
Er4 -0.00128 -0.01753 0.02448
Er5 0.02845 0.00523 0.13749
Er6 -0.00129 -0.00029 -0.00306
```

### The stretched cell

Its vectors, as rows in Å, are:

```
 6.8287   0.0021   0.0043
 3.4091  16.6740  -0.0039
 3.2530   0.0073  17.3085
```

It returned this stress in GPa, positive in tension:

```
 0.1228   0.0000  -0.0005
 0.0000   0.1211   0.0000
-0.0005   0.0000   0.1219
```

So its pressure is -0.1217 GPa from the relaxed cell's -0.0002, at a volume +1.20% from it. The largest force left on an atom is 2.6 meV/Å. Its displaced cells returned these forces in eV/Å, with the shifts in Å:

```
at rest
Cl1 -0.00091 0.00014 0.00091
Cl2 -0.00091 -0.00014 0.00091
Cl3 -0.00063 -0.00028 -0.00176
Cl4 0.00116 -0.00093 0.00157
Cl5 0.00116 0.00093 0.00157
Cl6 -0.00063 0.00028 -0.00176
Cl7 0.00122 -0.00049 0.00004
Cl8 0.00122 0.00049 0.00004
K1 0.00047 0.00036 -0.00090
K2 0.00048 -0.00036 -0.00090
Br1 -0.00083 0.00132 -0.00001
Br2 -0.00074 -0.00017 0.00063
Br3 -0.00074 0.00017 0.00063
Br4 -0.00083 -0.00132 -0.00001
Br5 -0.00060 -0.00005 0.00045
Br6 -0.00009 0.00077 -0.00026
Br7 -0.00009 -0.00077 -0.00026
Br8 -0.00060 0.00005 0.00045
Br9 0.00033 0.00047 -0.00028
Br10 0.00033 -0.00047 -0.00028
Br11 -0.00035 0.00126 0.00024
Br12 -0.00035 -0.00126 0.00024
Br13 0.00026 -0.00063 -0.00126
Br14 0.00027 0.00063 -0.00126
Br15 0.00088 -0.00117 0.00149
Br16 0.00042 -0.00063 0.00092
Br17 0.00042 0.00063 0.00092
Br18 0.00088 0.00117 0.00149
Br19 0.00073 0.00117 0.00060
Br20 0.00073 -0.00117 0.00060
Br21 0.00062 0.00066 -0.00129
Br22 0.00062 -0.00066 -0.00129
Br23 -0.00076 0.00030 0.00051
Br24 -0.00076 -0.00030 0.00051
Br25 -0.00099 -0.00042 -0.00083
Br26 -0.00100 0.00042 -0.00083
Br27 -0.00066 -0.00007 -0.00123
Br28 -0.00065 0.00007 -0.00123
Br29 -0.00006 -0.00001 0.00039
Br30 -0.00006 0.00001 0.00039
Br31 0.00015 0.00128 0.00052
Br32 0.00015 -0.00128 0.00052
Br33 0.00011 -0.00010 0.00008
Br34 0.00010 0.00010 0.00008
Br35 -0.00014 -0.00085 -0.00008
Br36 -0.00015 0.00085 -0.00008
Te1 -0.00129 -0.00026 -0.00029
Te2 -0.00129 0.00026 -0.00029
Te3 0.00119 -0.00049 -0.00010
Te4 0.00119 0.00048 -0.00010
Te5 0.00038 0.00007 -0.00091
Te6 0.00038 -0.00007 -0.00091
Er1 -0.00055 0.00054 0.00180
Er2 -0.00055 -0.00054 0.00180
Er3 0.00181 -0.00188 -0.00037
Er4 0.00181 0.00188 -0.00038
Er5 -0.00113 0.00010 -0.00059
Er6 -0.00113 -0.00010 -0.00059

Cl1 moved by 0.01500 0.00000 0.00001
Cl1 -0.08397 -0.00718 -0.02871
Cl2 -0.00085 -0.00023 0.00101
Cl3 -0.00062 -0.00033 -0.00157
Cl4 0.00117 -0.00098 0.00172
Cl5 0.01483 0.00084 -0.00044
Cl6 0.01639 0.00340 -0.00357
Cl7 -0.00189 0.00589 0.00033
Cl8 0.00128 0.00038 0.00018
K1 0.00050 0.00016 -0.00134
K2 0.00048 -0.00023 -0.00075
Br1 -0.00072 0.00098 0.00002
Br2 -0.00099 -0.00034 0.00084
Br3 -0.00098 0.00031 0.00076
Br4 -0.00043 -0.00227 -0.00199
Br5 -0.00072 -0.00002 0.00060
Br6 -0.00003 0.00079 -0.00017
Br7 0.00029 -0.00103 0.00011
Br8 -0.00265 -0.00070 0.00156
Br9 0.00030 0.00043 -0.00019
Br10 0.00024 -0.00107 0.00354
Br11 -0.00047 0.00114 0.00024
Br12 -0.00025 -0.00133 0.00075
Br13 0.00013 -0.00067 -0.00096
Br14 -0.00029 0.00149 -0.00057
Br15 0.00088 -0.00123 0.00112
Br16 0.00046 -0.00066 0.00084
Br17 0.00051 0.00075 0.00104
Br18 0.00086 0.00116 0.00201
Br19 0.00066 0.00149 0.00123
Br20 0.00075 -0.00110 0.00029
Br21 0.00052 0.00071 -0.00128
Br22 0.00045 -0.00084 -0.00097
Br23 -0.00095 0.00011 0.00043
Br24 -0.00075 -0.00026 0.00061
Br25 -0.00077 -0.00028 -0.00069
Br26 -0.00119 0.00045 -0.00092
Br27 0.00391 -0.00486 0.00021
Br28 -0.00060 0.00008 -0.00103
Br29 -0.00007 -0.00008 0.00050
Br30 -0.00033 -0.00026 0.00044
Br31 0.00032 0.00088 0.00072
Br32 0.00015 -0.00122 0.00050
Br33 0.00017 0.00005 -0.00003
Br34 0.00020 0.00004 0.00034
Br35 -0.00018 -0.00088 0.00006
Br36 0.00387 -0.00289 0.00251
Te1 -0.00062 -0.00013 -0.00100
Te2 -0.00138 0.00104 -0.00096
Te3 0.00160 -0.00049 -0.00190
Te4 0.00151 0.00007 -0.00020
Te5 0.00074 0.00075 0.00010
Te6 0.00015 -0.00036 -0.00222
Er1 -0.00066 0.00054 0.00157
Er2 -0.00026 0.00126 -0.00007
Er3 0.00598 -0.01050 0.00351
Er4 0.00180 0.00196 -0.00083
Er5 -0.00117 0.00031 -0.00098
Er6 0.04270 0.01496 0.02364

Cl1 moved by -0.01500 0.00000 -0.00001
Cl1 0.07908 0.00530 0.02871
Cl2 -0.00097 -0.00006 0.00080
Cl3 -0.00064 -0.00023 -0.00195
Cl4 0.00116 -0.00088 0.00143
Cl5 -0.01264 0.00114 0.00348
Cl6 -0.01751 -0.00270 0.00015
Cl7 0.00426 -0.00691 -0.00027
Cl8 0.00116 0.00060 -0.00011
K1 0.00044 0.00055 -0.00046
K2 0.00047 -0.00048 -0.00104
Br1 -0.00093 0.00165 -0.00004
Br2 -0.00050 0.00001 0.00042
Br3 -0.00052 0.00003 0.00050
Br4 -0.00123 -0.00036 0.00197
Br5 -0.00048 -0.00009 0.00030
Br6 -0.00014 0.00076 -0.00035
Br7 -0.00046 -0.00052 -0.00062
Br8 0.00146 0.00075 -0.00062
Br9 0.00035 0.00051 -0.00037
Br10 0.00037 0.00013 -0.00409
Br11 -0.00023 0.00137 0.00024
Br12 -0.00045 -0.00118 -0.00026
Br13 0.00040 -0.00059 -0.00156
Br14 0.00083 -0.00020 -0.00194
Br15 0.00089 -0.00112 0.00186
Br16 0.00038 -0.00059 0.00100
Br17 0.00033 0.00051 0.00080
Br18 0.00090 0.00118 0.00098
Br19 0.00079 0.00086 -0.00003
Br20 0.00070 -0.00124 0.00091
Br21 0.00072 0.00061 -0.00130
Br22 0.00079 -0.00048 -0.00160
Br23 -0.00058 0.00049 0.00059
Br24 -0.00078 -0.00034 0.00041
Br25 -0.00121 -0.00056 -0.00096
Br26 -0.00080 0.00038 -0.00073
Br27 -0.00522 0.00468 -0.00267
Br28 -0.00071 0.00006 -0.00142
Br29 -0.00006 0.00007 0.00028
Br30 0.00020 0.00027 0.00034
Br31 -0.00002 0.00167 0.00031
Br32 0.00015 -0.00134 0.00053
Br33 0.00004 -0.00026 0.00019
Br34 0.00001 0.00017 -0.00017
Br35 -0.00011 -0.00082 -0.00022
Br36 -0.00410 0.00449 -0.00260
Te1 -0.00196 -0.00041 0.00039
Te2 -0.00120 -0.00051 0.00037
Te3 0.00081 -0.00048 0.00170
Te4 0.00088 0.00088 -0.00001
Te5 0.00002 -0.00060 -0.00191
Te6 0.00061 0.00021 0.00040
Er1 -0.00043 0.00054 0.00203
Er2 -0.00082 -0.00233 0.00365
Er3 -0.00262 0.00741 -0.00429
Er4 0.00182 0.00181 0.00007
Er5 -0.00109 -0.00012 -0.00021
Er6 -0.04161 -0.01370 -0.02304

Cl1 moved by 0.00300 0.01470 0.00000
Cl1 -0.02310 -0.09935 -0.01752
Cl2 -0.00081 0.00024 0.00096
Cl3 -0.00082 0.00000 -0.00173
Cl4 0.00099 -0.00069 0.00167
Cl5 0.00123 -0.00143 0.00052
Cl6 0.00005 0.00140 0.00025
Cl7 0.00681 0.01231 0.00527
Cl8 0.00131 0.00085 0.00002
K1 0.00043 0.00126 -0.00086
K2 0.00044 -0.00079 -0.00106
Br1 -0.00088 0.00166 -0.00012
Br2 -0.00054 -0.00001 0.00033
Br3 -0.00100 0.00037 0.00056
Br4 -0.00123 -0.00008 0.00170
Br5 -0.00087 0.00020 0.00073
Br6 0.00031 0.00150 0.00024
Br7 -0.00031 -0.00090 -0.00056
Br8 0.00024 0.00309 -0.00515
Br9 0.00048 0.00109 -0.00006
Br10 0.00003 -0.00225 0.00015
Br11 -0.00010 0.00099 0.00068
Br12 -0.00043 -0.00119 -0.00050
Br13 0.00043 -0.00055 -0.00177
Br14 -0.00007 0.00624 0.00240
Br15 0.00090 -0.00098 0.00151
Br16 -0.00024 0.00007 0.00083
Br17 0.00015 0.00031 0.00087
Br18 0.00085 0.00112 0.00137
Br19 0.00083 0.00044 0.00001
Br20 0.00078 -0.00081 0.00069
Br21 0.00025 0.00081 -0.00103
Br22 0.00065 -0.00068 -0.00156
Br23 -0.00054 0.00096 0.00060
Br24 -0.00059 -0.00068 0.00042
Br25 -0.00135 -0.00073 -0.00090
Br26 -0.00191 0.00110 -0.00089
Br27 -0.00474 0.00584 -0.00335
Br28 -0.00043 0.00022 -0.00096
Br29 -0.00059 0.00040 0.00113
Br30 0.00006 0.00017 -0.00068
Br31 0.00008 0.00143 0.00041
Br32 0.00043 -0.00110 0.00071
Br33 0.00005 -0.00019 0.00022
Br34 0.00001 0.00003 -0.00018
Br35 -0.00015 -0.00038 0.00025
Br36 -0.00158 0.00013 -0.00224
Te1 -0.00059 -0.00212 -0.00394
Te2 -0.00164 -0.00019 0.00114
Te3 0.00084 -0.00009 0.00264
Te4 0.00130 0.00020 -0.00120
Te5 0.00154 -0.00233 -0.00114
Te6 0.00076 0.00093 -0.00031
Er1 -0.00054 -0.00059 0.00105
Er2 -0.00051 0.00002 0.00434
Er3 -0.01220 0.04759 -0.00095
Er4 0.00181 0.00106 -0.00066
Er5 -0.00106 -0.00101 -0.00088
Er6 0.03475 0.02508 0.01656

Cl1 moved by -0.00300 -0.01470 0.00000
Cl1 0.02163 0.09716 0.01909
Cl2 -0.00101 -0.00053 0.00085
Cl3 -0.00044 -0.00056 -0.00179
Cl4 0.00134 -0.00117 0.00148
Cl5 0.00108 0.00327 0.00265
Cl6 -0.00136 -0.00088 -0.00378
Cl7 -0.00420 -0.01287 -0.00502
Cl8 0.00113 0.00013 0.00006
K1 0.00052 -0.00054 -0.00093
K2 0.00052 0.00008 -0.00073
Br1 -0.00078 0.00098 0.00011
Br2 -0.00095 -0.00033 0.00094
Br3 -0.00049 -0.00004 0.00069
Br4 -0.00042 -0.00253 -0.00171
Br5 -0.00033 -0.00031 0.00017
Br6 -0.00049 0.00003 -0.00077
Br7 0.00014 -0.00063 0.00004
Br8 -0.00145 -0.00295 0.00599
Br9 0.00017 -0.00015 -0.00051
Br10 0.00060 0.00134 -0.00078
Br11 -0.00060 0.00152 -0.00020
Br12 -0.00026 -0.00132 0.00098
Br13 0.00009 -0.00071 -0.00074
Br14 0.00060 -0.00524 -0.00505
Br15 0.00086 -0.00136 0.00148
Br16 0.00108 -0.00133 0.00101
Br17 0.00069 0.00095 0.00097
Br18 0.00091 0.00123 0.00162
Br19 0.00062 0.00190 0.00118
Br20 0.00068 -0.00154 0.00051
Br21 0.00099 0.00052 -0.00155
Br22 0.00059 -0.00064 -0.00102
Br23 -0.00099 -0.00036 0.00042
Br24 -0.00094 0.00009 0.00060
Br25 -0.00064 -0.00011 -0.00075
Br26 -0.00008 -0.00028 -0.00076
Br27 0.00340 -0.00591 0.00087
Br28 -0.00088 -0.00008 -0.00149
Br29 0.00047 -0.00041 -0.00036
Br30 -0.00019 -0.00017 0.00148
Br31 0.00021 0.00113 0.00062
Br32 -0.00014 -0.00146 0.00032
Br33 0.00016 -0.00002 -0.00005
Br34 0.00020 0.00017 0.00034
Br35 -0.00014 -0.00132 -0.00042
Br36 0.00129 0.00158 0.00209
Te1 -0.00202 0.00158 0.00343
Te2 -0.00093 0.00070 -0.00173
Te3 0.00157 -0.00086 -0.00284
Te4 0.00108 0.00078 0.00100
Te5 -0.00078 0.00248 -0.00069
Te6 0.00000 -0.00109 -0.00150
Er1 -0.00056 0.00168 0.00257
Er2 -0.00058 -0.00115 -0.00074
Er3 0.01429 -0.04900 -0.00011
Er4 0.00181 0.00271 -0.00009
Er5 -0.00120 0.00122 -0.00029
Er6 -0.03585 -0.02535 -0.01717

Cl1 moved by 0.00277 0.00001 0.01474
Cl1 -0.04487 -0.01383 -0.03748
Cl2 -0.00080 -0.00020 0.00109
Cl3 -0.00066 -0.00031 -0.00144
Cl4 0.00114 -0.00096 0.00184
Cl5 0.00702 -0.00015 -0.00112
Cl6 0.00410 0.00477 -0.00084
Cl7 0.00106 0.00631 -0.00181
Cl8 0.00133 0.00039 0.00027
K1 0.00043 0.00014 -0.00174
K2 0.00050 -0.00026 -0.00073
Br1 -0.00068 0.00081 0.00006
Br2 -0.00106 -0.00051 0.00089
Br3 -0.00102 0.00029 0.00080
Br4 -0.00205 0.00122 0.00291
Br5 -0.00083 0.00004 0.00077
Br6 0.00019 0.00110 -0.00008
Br7 0.00048 -0.00134 0.00004
Br8 -0.00216 -0.00584 0.00511
Br9 0.00032 0.00057 -0.00008
Br10 0.00339 -0.00121 0.00687
Br11 -0.00038 0.00122 0.00039
Br12 -0.00047 -0.00138 0.00063
Br13 0.00005 -0.00068 -0.00081
Br14 0.00034 0.00243 -0.00113
Br15 0.00093 -0.00116 0.00094
Br16 0.00036 -0.00057 0.00078
Br17 0.00049 0.00074 0.00113
Br18 0.00086 0.00116 0.00233
Br19 0.00070 0.00143 0.00149
Br20 0.00079 -0.00101 0.00019
Br21 0.00042 0.00081 -0.00128
Br22 0.00041 -0.00089 -0.00099
Br23 -0.00092 0.00018 0.00042
Br24 -0.00069 -0.00032 0.00066
Br25 -0.00074 -0.00030 -0.00062
Br26 -0.00130 0.00052 -0.00096
Br27 0.00115 -0.00220 -0.00044
Br28 -0.00050 0.00010 -0.00085
Br29 -0.00013 0.00020 0.00071
Br30 -0.00044 -0.00043 0.00059
Br31 0.00033 0.00081 0.00066
Br32 0.00019 -0.00115 0.00048
Br33 0.00023 0.00017 -0.00006
Br34 0.00008 -0.00013 0.00021
Br35 -0.00021 -0.00079 0.00021
Br36 0.00217 -0.00144 0.00066
Te1 -0.00182 -0.00231 -0.00040
Te2 -0.00129 0.00147 -0.00130
Te3 0.00289 0.00038 -0.00119
Te4 0.00137 -0.00024 -0.00060
Te5 0.00080 0.00031 0.00037
Te6 0.00013 -0.00029 -0.00302
Er1 -0.00063 0.00027 0.00131
Er2 -0.00108 0.00255 0.00076
Er3 0.00251 -0.00322 0.00704
Er4 0.00180 0.00183 -0.00117
Er5 -0.00118 0.00020 -0.00128
Er6 0.02696 0.01070 0.01882

Cl1 moved by -0.00277 -0.00001 -0.01474
Cl1 0.04159 0.01377 0.03913
Cl2 -0.00103 -0.00009 0.00072
Cl3 -0.00061 -0.00025 -0.00208
Cl4 0.00119 -0.00090 0.00131
Cl5 -0.00476 0.00204 0.00428
Cl6 -0.00535 -0.00421 -0.00265
Cl7 0.00137 -0.00729 0.00183
Cl8 0.00111 0.00059 -0.00019
K1 0.00051 0.00058 -0.00005
K2 0.00046 -0.00045 -0.00106
Br1 -0.00098 0.00182 -0.00008
Br2 -0.00043 0.00018 0.00037
Br3 -0.00046 0.00004 0.00046
Br4 0.00045 -0.00392 -0.00301
Br5 -0.00037 -0.00015 0.00013
Br6 -0.00037 0.00043 -0.00045
Br7 -0.00064 -0.00020 -0.00056
Br8 0.00100 0.00608 -0.00428
Br9 0.00033 0.00038 -0.00048
Br10 -0.00264 0.00030 -0.00721
Br11 -0.00032 0.00129 0.00008
Br12 -0.00022 -0.00113 -0.00014
Br13 0.00048 -0.00058 -0.00171
Br14 0.00019 -0.00116 -0.00138
Br15 0.00083 -0.00119 0.00205
Br16 0.00048 -0.00069 0.00106
Br17 0.00035 0.00052 0.00071
Br18 0.00090 0.00119 0.00065
Br19 0.00075 0.00092 -0.00030
Br20 0.00067 -0.00133 0.00101
Br21 0.00083 0.00051 -0.00130
Br22 0.00083 -0.00043 -0.00159
Br23 -0.00061 0.00041 0.00060
Br24 -0.00083 -0.00027 0.00036
Br25 -0.00125 -0.00054 -0.00103
Br26 -0.00070 0.00031 -0.00069
Br27 -0.00241 0.00199 -0.00201
Br28 -0.00081 0.00004 -0.00161
Br29 0.00001 -0.00021 0.00007
Br30 0.00032 0.00044 0.00019
Br31 -0.00004 0.00174 0.00037
Br32 0.00011 -0.00142 0.00055
Br33 -0.00002 -0.00038 0.00022
Br34 0.00013 0.00035 -0.00004
Br35 -0.00008 -0.00091 -0.00037
Br36 -0.00243 0.00313 -0.00083
Te1 -0.00075 0.00181 -0.00019
Te2 -0.00129 -0.00094 0.00072
Te3 -0.00053 -0.00137 0.00097
Te4 0.00102 0.00120 0.00041
Te5 -0.00005 -0.00015 -0.00219
Te6 0.00063 0.00013 0.00121
Er1 -0.00047 0.00082 0.00230
Er2 -0.00001 -0.00361 0.00286
Er3 0.00112 -0.00070 -0.00776
Er4 0.00182 0.00194 0.00043
Er5 -0.00108 0.00000 0.00011
Er6 -0.02797 -0.01047 -0.01993

Cl3 moved by 0.01500 0.00000 0.00001
Cl1 -0.00090 -0.00005 0.00088
Cl2 0.01598 0.00263 0.00248
Cl3 -0.07437 0.02651 -0.00550
Cl4 -0.00202 -0.00044 0.00672
Cl5 0.00109 0.00081 0.00152
Cl6 -0.00071 0.00015 -0.00183
Cl7 0.00123 -0.00066 -0.00003
Cl8 0.01387 0.00345 0.00130
K1 0.00045 0.00061 -0.00097
K2 0.00054 -0.00077 -0.00060
Br1 -0.00086 0.00141 -0.00013
Br2 -0.00058 -0.00189 0.00209
Br3 -0.00042 -0.00007 0.00036
Br4 -0.00093 -0.00168 -0.00005
Br5 0.00395 -0.00056 -0.00499
Br6 -0.00036 0.00062 -0.00055
Br7 -0.00005 -0.00089 -0.00022
Br8 -0.00067 -0.00010 0.00053
Br9 0.00496 -0.00240 -0.00385
Br10 0.00038 -0.00066 -0.00026
Br11 -0.00029 0.00113 -0.00020
Br12 -0.00001 0.00002 -0.00023
Br13 0.00014 -0.00061 -0.00093
Br14 0.00041 0.00058 -0.00161
Br15 0.00082 -0.00124 0.00122
Br16 0.00030 -0.00047 0.00082
Br17 0.00024 0.00043 0.00094
Br18 0.00086 0.00114 0.00166
Br19 0.00066 0.00101 0.00063
Br20 0.00086 -0.00078 0.00021
Br21 0.00081 0.00044 -0.00166
Br22 0.00058 -0.00066 -0.00121
Br23 -0.00073 0.00044 0.00044
Br24 -0.00059 -0.00056 0.00056
Br25 -0.00113 -0.00059 -0.00082
Br26 -0.00126 0.00060 -0.00093
Br27 -0.00061 -0.00012 -0.00115
Br28 -0.00227 -0.00090 -0.00194
Br29 0.00031 -0.00039 0.00016
Br30 -0.00017 -0.00005 0.00047
Br31 0.00021 0.00124 0.00057
Br32 -0.00001 -0.00166 0.00034
Br33 0.00007 -0.00014 0.00000
Br34 0.00006 0.00030 0.00019
Br35 -0.00020 -0.00388 -0.00070
Br36 -0.00011 0.00069 -0.00008
Te1 -0.00138 0.00054 0.00053
Te2 -0.00115 0.00035 -0.00088
Te3 0.00244 0.00009 -0.00070
Te4 0.00027 0.00082 0.00111
Te5 0.00068 -0.00038 -0.00012
Te6 0.00054 0.00081 -0.00124
Er1 -0.00029 0.00248 0.00365
Er2 -0.00051 -0.00023 0.00173
Er3 0.00183 -0.00150 -0.00034
Er4 0.00904 -0.00483 -0.01233
Er5 0.03010 -0.02056 0.01540
Er6 -0.00108 0.00039 -0.00048

Cl3 moved by -0.01500 0.00000 -0.00001
Cl1 -0.00092 0.00034 0.00093
Cl2 -0.01792 -0.00287 -0.00077
Cl3 0.07551 -0.02855 0.00428
Cl4 0.00440 -0.00144 -0.00352
Cl5 0.00124 0.00106 0.00162
Cl6 -0.00056 0.00041 -0.00168
Cl7 0.00121 -0.00032 0.00010
Cl8 -0.01142 -0.00255 -0.00132
K1 0.00050 0.00010 -0.00082
K2 0.00042 0.00005 -0.00119
Br1 -0.00080 0.00123 0.00011
Br2 -0.00091 0.00153 -0.00081
Br3 -0.00106 0.00040 0.00090
Br4 -0.00073 -0.00096 0.00004
Br5 -0.00513 0.00045 0.00591
Br6 0.00019 0.00091 0.00003
Br7 -0.00012 -0.00065 -0.00030
Br8 -0.00051 0.00022 0.00036
Br9 -0.00439 0.00343 0.00337
Br10 0.00028 -0.00028 -0.00030
Br11 -0.00041 0.00138 0.00068
Br12 -0.00069 -0.00253 0.00069
Br13 0.00039 -0.00066 -0.00160
Br14 0.00012 0.00068 -0.00091
Br15 0.00094 -0.00111 0.00177
Br16 0.00054 -0.00079 0.00102
Br17 0.00059 0.00083 0.00090
Br18 0.00090 0.00121 0.00133
Br19 0.00078 0.00134 0.00056
Br20 0.00060 -0.00156 0.00099
Br21 0.00043 0.00088 -0.00092
Br22 0.00066 -0.00067 -0.00137
Br23 -0.00080 0.00016 0.00058
Br24 -0.00093 -0.00004 0.00047
Br25 -0.00086 -0.00025 -0.00083
Br26 -0.00073 0.00023 -0.00073
Br27 -0.00070 -0.00002 -0.00131
Br28 0.00095 0.00106 -0.00047
Br29 -0.00044 0.00038 0.00062
Br30 0.00005 0.00007 0.00031
Br31 0.00008 0.00131 0.00046
Br32 0.00031 -0.00090 0.00069
Br33 0.00015 -0.00007 0.00017
Br34 0.00014 -0.00009 -0.00002
Br35 -0.00005 0.00220 0.00055
Br36 -0.00018 0.00101 -0.00009
Te1 -0.00119 -0.00105 -0.00112
Te2 -0.00143 0.00016 0.00031
Te3 -0.00003 -0.00109 0.00052
Te4 0.00210 0.00016 -0.00132
Te5 0.00008 0.00053 -0.00170
Te6 0.00023 -0.00097 -0.00058
Er1 -0.00083 -0.00142 -0.00006
Er2 -0.00058 -0.00086 0.00189
Er3 0.00179 -0.00227 -0.00040
Er4 -0.00512 0.00847 0.01078
Er5 -0.03499 0.02234 -0.01812
Er6 -0.00117 -0.00059 -0.00069

Cl3 moved by 0.00300 0.01470 0.00000
Cl1 -0.00096 0.00040 0.00088
Cl2 -0.00043 0.00094 -0.00270
Cl3 0.01140 -0.02656 0.00594
Cl4 0.00078 -0.00328 -0.00233
Cl5 0.00127 0.00109 0.00155
Cl6 -0.00052 0.00043 -0.00178
Cl7 0.00117 -0.00031 0.00003
Cl8 0.00201 -0.00122 0.00111
K1 0.00045 -0.00009 -0.00080
K2 0.00048 -0.00007 -0.00090
Br1 -0.00090 0.00157 -0.00006
Br2 -0.00154 0.00097 -0.00045
Br3 -0.00078 0.00017 0.00089
Br4 -0.00069 -0.00085 0.00005
Br5 -0.00142 0.00032 0.00182
Br6 0.00024 0.00142 0.00029
Br7 -0.00019 -0.00053 -0.00034
Br8 -0.00037 0.00027 0.00011
Br9 -0.00081 0.00063 0.00084
Br10 0.00026 -0.00021 -0.00035
Br11 -0.00020 0.00130 0.00077
Br12 0.00071 0.00246 -0.00144
Br13 0.00039 -0.00067 -0.00166
Br14 0.00014 0.00072 -0.00087
Br15 0.00091 -0.00114 0.00154
Br16 0.00058 -0.00081 0.00097
Br17 0.00069 0.00094 0.00095
Br18 0.00086 0.00131 0.00145
Br19 0.00060 0.00147 0.00057
Br20 0.00064 -0.00159 0.00077
Br21 0.00046 0.00077 -0.00100
Br22 0.00072 -0.00062 -0.00139
Br23 -0.00083 0.00012 0.00054
Br24 -0.00097 0.00006 0.00048
Br25 -0.00071 -0.00018 -0.00083
Br26 -0.00074 0.00019 -0.00078
Br27 -0.00082 -0.00004 -0.00150
Br28 -0.00018 0.00247 0.00331
Br29 -0.00044 0.00018 0.00077
Br30 0.00010 0.00012 0.00024
Br31 0.00005 0.00136 0.00044
Br32 0.00027 -0.00098 0.00066
Br33 0.00019 -0.00024 0.00022
Br34 0.00024 -0.00006 -0.00018
Br35 -0.00232 0.00289 0.00026
Br36 -0.00017 0.00106 -0.00015
Te1 -0.00142 -0.00130 -0.00118
Te2 -0.00130 -0.00034 0.00051
Te3 0.00146 -0.00070 0.00172
Te4 0.00055 0.00139 -0.00194
Te5 0.00007 0.00064 -0.00120
Te6 0.00007 -0.00141 -0.00080
Er1 0.00005 -0.00026 -0.00048
Er2 -0.00059 -0.00101 0.00200
Er3 0.00177 -0.00239 -0.00010
Er4 0.00152 0.00887 0.00038
Er5 -0.01063 0.01098 -0.00633
Er6 -0.00117 -0.00067 -0.00053

Cl3 moved by -0.00300 -0.01470 0.00000
Cl1 -0.00086 -0.00011 0.00093
Cl2 -0.00127 -0.00121 0.00448
Cl3 -0.01250 0.02631 -0.00989
Cl4 0.00155 0.00138 0.00552
Cl5 0.00105 0.00078 0.00160
Cl6 -0.00075 0.00013 -0.00173
Cl7 0.00127 -0.00066 0.00004
Cl8 0.00038 0.00222 -0.00106
K1 0.00050 0.00081 -0.00099
K2 0.00048 -0.00064 -0.00090
Br1 -0.00075 0.00106 0.00004
Br2 0.00007 -0.00132 0.00173
Br3 -0.00071 0.00017 0.00037
Br4 -0.00097 -0.00179 -0.00006
Br5 0.00018 -0.00042 -0.00085
Br6 -0.00042 0.00013 -0.00080
Br7 0.00002 -0.00102 -0.00018
Br8 -0.00083 -0.00017 0.00079
Br9 0.00147 0.00030 -0.00142
Br10 0.00039 -0.00073 -0.00021
Br11 -0.00050 0.00122 -0.00029
Br12 -0.00148 -0.00515 0.00199
Br13 0.00014 -0.00060 -0.00086
Br14 0.00039 0.00055 -0.00165
Br15 0.00085 -0.00121 0.00146
Br16 0.00026 -0.00044 0.00087
Br17 0.00015 0.00032 0.00089
Br18 0.00090 0.00104 0.00153
Br19 0.00085 0.00087 0.00062
Br20 0.00081 -0.00075 0.00043
Br21 0.00078 0.00055 -0.00158
Br22 0.00052 -0.00070 -0.00119
Br23 -0.00070 0.00048 0.00048
Br24 -0.00056 -0.00066 0.00055
Br25 -0.00128 -0.00066 -0.00083
Br26 -0.00125 0.00064 -0.00087
Br27 -0.00049 -0.00010 -0.00095
Br28 -0.00113 -0.00237 -0.00586
Br29 0.00031 -0.00019 0.00001
Br30 -0.00023 -0.00011 0.00055
Br31 0.00024 0.00120 0.00059
Br32 0.00003 -0.00159 0.00037
Br33 0.00002 0.00003 -0.00005
Br34 -0.00003 0.00027 0.00035
Br35 0.00197 -0.00449 -0.00044
Br36 -0.00012 0.00063 -0.00001
Te1 -0.00116 0.00079 0.00059
Te2 -0.00127 0.00088 -0.00110
Te3 0.00093 -0.00027 -0.00194
Te4 0.00186 -0.00045 0.00175
Te5 0.00069 -0.00050 -0.00063
Te6 0.00069 0.00126 -0.00101
Er1 -0.00114 0.00135 0.00408
Er2 -0.00051 -0.00007 0.00161
Er3 0.00185 -0.00138 -0.00065
Er4 0.00199 -0.00504 -0.00081
Er5 0.00839 -0.01103 0.00526
Er6 -0.00108 0.00047 -0.00065

Cl3 moved by 0.00277 0.00001 0.01474
Cl1 -0.00072 0.00010 0.00119
Cl2 0.00040 -0.00204 0.00247
Cl3 -0.01933 0.01359 -0.09685
Cl4 0.00562 -0.00486 0.01388
Cl5 0.00107 0.00090 0.00193
Cl6 -0.00072 0.00026 -0.00126
Cl7 0.00141 -0.00037 0.00041
Cl8 0.00163 0.00169 -0.00210
K1 0.00056 0.00056 -0.00057
K2 0.00043 0.00001 -0.00174
Br1 -0.00061 0.00056 -0.00022
Br2 -0.00038 -0.00230 0.00255
Br3 -0.00119 0.00056 0.00102
Br4 -0.00062 -0.00073 0.00005
Br5 -0.00434 0.00074 0.00652
Br6 0.00014 0.00228 0.00003
Br7 0.00022 -0.00112 -0.00009
Br8 -0.00111 -0.00031 0.00116
Br9 -0.00094 0.00253 -0.00131
Br10 0.00031 -0.00059 -0.00001
Br11 -0.00032 0.00147 0.00085
Br12 -0.00067 -0.00276 0.00094
Br13 0.00029 -0.00068 -0.00121
Br14 0.00016 0.00074 -0.00096
Br15 0.00059 -0.00132 0.00271
Br16 0.00051 -0.00076 0.00118
Br17 0.00042 0.00060 0.00074
Br18 0.00095 0.00121 0.00066
Br19 0.00093 0.00054 -0.00033
Br20 0.00068 -0.00141 0.00214
Br21 0.00058 0.00075 -0.00129
Br22 0.00045 -0.00077 -0.00122
Br23 -0.00068 0.00036 0.00076
Br24 -0.00087 -0.00013 0.00032
Br25 -0.00114 -0.00042 -0.00105
Br26 -0.00080 0.00036 -0.00052
Br27 -0.00031 -0.00011 -0.00043
Br28 0.00021 0.00424 0.00090
Br29 -0.00024 0.00028 0.00011
Br30 -0.00012 -0.00007 0.00063
Br31 0.00022 0.00107 0.00055
Br32 0.00014 -0.00102 0.00043
Br33 0.00017 0.00013 0.00022
Br34 0.00029 -0.00082 0.00041
Br35 -0.00038 -0.00168 -0.00182
Br36 -0.00020 0.00073 0.00026
Te1 -0.00191 -0.00194 -0.00068
Te2 -0.00159 0.00177 -0.00040
Te3 0.00161 0.00244 -0.00214
Te4 0.00213 -0.00099 -0.00220
Te5 0.00031 0.00027 -0.00400
Te6 0.00048 -0.00053 0.00134
Er1 -0.00048 -0.00172 0.00289
Er2 -0.00067 -0.00027 0.00118
Er3 0.00184 -0.00152 -0.00180
Er4 -0.01431 0.00741 0.04676
Er5 0.03105 -0.01679 0.02855
Er6 -0.00118 -0.00008 -0.00156

Cl3 moved by -0.00277 -0.00001 -0.01474
Cl1 -0.00110 0.00019 0.00063
Cl2 -0.00220 0.00174 -0.00064
Cl3 0.01778 -0.01432 0.09600
Cl4 -0.00341 0.00314 -0.01113
Cl5 0.00126 0.00097 0.00121
Cl6 -0.00055 0.00029 -0.00225
Cl7 0.00103 -0.00060 -0.00033
Cl8 0.00083 -0.00068 0.00220
K1 0.00039 0.00016 -0.00122
K2 0.00052 -0.00072 -0.00006
Br1 -0.00105 0.00207 0.00021
Br2 -0.00109 0.00191 -0.00125
Br3 -0.00030 -0.00023 0.00024
Br4 -0.00104 -0.00190 -0.00006
Br5 0.00315 -0.00085 -0.00566
Br6 -0.00031 -0.00072 -0.00055
Br7 -0.00039 -0.00042 -0.00043
Br8 -0.00008 0.00041 -0.00026
Br9 0.00160 -0.00157 0.00072
Br10 0.00034 -0.00035 -0.00055
Br11 -0.00038 0.00105 -0.00036
Br12 -0.00003 0.00025 -0.00048
Br13 0.00024 -0.00059 -0.00130
Br14 0.00037 0.00052 -0.00157
Br15 0.00116 -0.00102 0.00028
Br16 0.00033 -0.00049 0.00066
Br17 0.00042 0.00066 0.00110
Br18 0.00081 0.00114 0.00232
Br19 0.00052 0.00179 0.00151
Br20 0.00078 -0.00093 -0.00094
Br21 0.00066 0.00057 -0.00130
Br22 0.00079 -0.00055 -0.00135
Br23 -0.00084 0.00024 0.00027
Br24 -0.00066 -0.00047 0.00070
Br25 -0.00085 -0.00042 -0.00061
Br26 -0.00120 0.00047 -0.00113
Br27 -0.00100 -0.00003 -0.00202
Br28 -0.00150 -0.00412 -0.00336
Br29 0.00012 -0.00029 0.00065
Br30 -0.00001 0.00008 0.00015
Br31 0.00008 0.00148 0.00048
Br32 0.00015 -0.00155 0.00060
Br33 0.00004 -0.00034 -0.00006
Br34 -0.00008 0.00100 -0.00022
Br35 0.00011 -0.00007 0.00163
Br36 -0.00009 0.00096 -0.00042
Te1 -0.00068 0.00141 0.00011
Te2 -0.00099 -0.00124 -0.00020
Te3 0.00080 -0.00336 0.00194
Te4 0.00025 0.00196 0.00197
Te5 0.00046 -0.00012 0.00217
Te6 0.00028 0.00038 -0.00313
Er1 -0.00062 0.00279 0.00076
Er2 -0.00042 -0.00081 0.00242
Er3 0.00178 -0.00225 0.00105
Er4 0.01954 -0.00424 -0.04969
Er5 -0.03464 0.01770 -0.02983
Er6 -0.00108 -0.00011 0.00038

Cl4 moved by 0.01500 0.00000 0.00001
Cl1 -0.00091 -0.00004 0.00088
Cl2 0.01288 0.00263 0.00439
Cl3 -0.00387 -0.00001 0.00342
Cl4 -0.06656 0.02872 0.00493
Cl5 0.00110 0.00082 0.00154
Cl6 -0.00071 0.00015 -0.00184
Cl7 0.00123 -0.00068 -0.00005
Cl8 0.01341 0.00342 0.00372
K1 0.00046 0.00057 -0.00103
K2 0.00040 -0.00075 -0.00055
Br1 0.00111 -0.00170 0.00085
Br2 -0.00067 -0.00022 0.00060
Br3 -0.00023 -0.00012 0.00031
Br4 -0.00091 -0.00163 -0.00004
Br5 0.00574 -0.00113 -0.00209
Br6 -0.00039 0.00060 -0.00050
Br7 0.00035 -0.00135 -0.00008
Br8 -0.00062 -0.00002 0.00047
Br9 0.00256 -0.00138 -0.00646
Br10 0.00041 -0.00072 -0.00022
Br11 -0.00043 0.00122 -0.00023
Br12 -0.00017 -0.00122 0.00045
Br13 0.00026 -0.00056 -0.00132
Br14 0.00036 0.00059 -0.00150
Br15 0.00088 -0.00122 0.00105
Br16 0.00029 -0.00046 0.00082
Br17 0.00020 0.00040 0.00093
Br18 0.00089 0.00107 0.00167
Br19 0.00074 0.00108 0.00079
Br20 0.00055 -0.00067 0.00001
Br21 0.00084 0.00037 -0.00164
Br22 0.00048 -0.00066 -0.00124
Br23 -0.00072 0.00044 0.00042
Br24 -0.00058 -0.00062 0.00057
Br25 -0.00113 -0.00058 -0.00079
Br26 -0.00126 0.00061 -0.00091
Br27 -0.00060 -0.00011 -0.00122
Br28 -0.00248 -0.00348 -0.00145
Br29 0.00021 -0.00025 0.00029
Br30 -0.00016 -0.00012 0.00048
Br31 0.00026 0.00120 0.00061
Br32 0.00003 -0.00165 0.00038
Br33 0.00005 -0.00016 -0.00005
Br34 0.00006 0.00020 0.00022
Br35 -0.00039 -0.00251 -0.00140
Br36 -0.00012 0.00067 -0.00003
Te1 -0.00138 0.00046 0.00021
Te2 -0.00180 0.00155 0.00018
Te3 0.00105 -0.00056 -0.00054
Te4 0.00071 0.00077 0.00184
Te5 0.00058 -0.00038 0.00028
Te6 0.00050 0.00107 -0.00149
Er1 -0.00027 0.00238 0.00301
Er2 -0.00060 -0.00027 0.00159
Er3 0.00183 -0.00155 -0.00025
Er4 0.02555 -0.01992 0.01082
Er5 0.01207 -0.00472 -0.02024
Er6 -0.00109 0.00042 -0.00052

Cl4 moved by -0.01500 0.00000 -0.00001
Cl1 -0.00092 0.00032 0.00093
Cl2 -0.01458 -0.00285 -0.00244
Cl3 0.00255 -0.00053 -0.00700
Cl4 0.06731 -0.02923 -0.00400
Cl5 0.00123 0.00104 0.00161
Cl6 -0.00056 0.00041 -0.00167
Cl7 0.00121 -0.00029 0.00013
Cl8 -0.01088 -0.00243 -0.00358
K1 0.00049 0.00015 -0.00076
K2 0.00056 0.00003 -0.00124
Br1 -0.00279 0.00438 -0.00090
Br2 -0.00082 -0.00011 0.00066
Br3 -0.00125 0.00045 0.00095
Br4 -0.00075 -0.00101 0.00002
Br5 -0.00689 0.00096 0.00291
Br6 0.00021 0.00094 -0.00002
Br7 -0.00052 -0.00019 -0.00044
Br8 -0.00057 0.00013 0.00043
Br9 -0.00193 0.00233 0.00591
Br10 0.00024 -0.00022 -0.00034
Br11 -0.00027 0.00130 0.00071
Br12 -0.00053 -0.00129 0.00004
Br13 0.00027 -0.00071 -0.00120
Br14 0.00017 0.00067 -0.00102
Br15 0.00088 -0.00112 0.00195
Br16 0.00055 -0.00079 0.00102
Br17 0.00064 0.00086 0.00091
Br18 0.00087 0.00128 0.00132
Br19 0.00071 0.00127 0.00040
Br20 0.00091 -0.00166 0.00122
Br21 0.00040 0.00095 -0.00094
Br22 0.00075 -0.00066 -0.00133
Br23 -0.00081 0.00016 0.00061
Br24 -0.00094 0.00002 0.00045
Br25 -0.00087 -0.00026 -0.00086
Br26 -0.00074 0.00022 -0.00074
Br27 -0.00071 -0.00003 -0.00123
Br28 0.00111 0.00366 -0.00102
Br29 -0.00034 0.00024 0.00048
Br30 0.00004 0.00013 0.00030
Br31 0.00003 0.00136 0.00043
Br32 0.00027 -0.00091 0.00065
Br33 0.00016 -0.00005 0.00021
Br34 0.00015 0.00001 -0.00005
Br35 0.00013 0.00079 0.00120
Br36 -0.00017 0.00102 -0.00014
Te1 -0.00119 -0.00097 -0.00079
Te2 -0.00078 -0.00101 -0.00078
Te3 0.00134 -0.00041 0.00033
Te4 0.00165 0.00018 -0.00204
Te5 0.00019 0.00053 -0.00211
Te6 0.00027 -0.00122 -0.00032
Er1 -0.00084 -0.00130 0.00061
Er2 -0.00049 -0.00081 0.00202
Er3 0.00180 -0.00221 -0.00050
Er4 -0.02002 0.02215 -0.01048
Er5 -0.01477 0.00499 0.02019
Er6 -0.00117 -0.00061 -0.00066

Cl4 moved by 0.00300 0.01470 0.00000
Cl1 -0.00096 0.00036 0.00088
Cl2 0.00202 -0.00192 0.00267
Cl3 -0.00079 -0.00263 -0.00482
Cl4 0.01587 -0.03320 0.01702
Cl5 0.00126 0.00107 0.00152
Cl6 -0.00053 0.00043 -0.00176
Cl7 0.00118 -0.00028 0.00006
Cl8 -0.00122 0.00007 -0.00275
K1 0.00050 0.00010 -0.00072
K2 0.00046 0.00012 -0.00081
Br1 -0.00309 0.00436 -0.00122
Br2 -0.00063 -0.00010 0.00065
Br3 -0.00084 0.00021 0.00082
Br4 -0.00077 -0.00109 0.00003
Br5 -0.00064 -0.00009 0.00162
Br6 0.00017 0.00071 0.00001
Br7 -0.00053 -0.00009 -0.00047
Br8 -0.00047 0.00018 0.00030
Br9 0.00028 0.00053 -0.00019
Br10 0.00021 -0.00009 -0.00040
Br11 -0.00018 0.00128 0.00082
Br12 -0.00055 -0.00137 0.00003
Br13 0.00028 -0.00083 -0.00147
Br14 0.00019 0.00067 -0.00102
Br15 0.00091 -0.00120 0.00149
Br16 0.00058 -0.00081 0.00095
Br17 0.00078 0.00101 0.00095
Br18 0.00079 0.00149 0.00145
Br19 0.00072 0.00130 0.00037
Br20 0.00064 -0.00185 0.00143
Br21 0.00042 0.00081 -0.00087
Br22 0.00091 -0.00058 -0.00136
Br23 -0.00087 0.00007 0.00058
Br24 -0.00102 0.00019 0.00043
Br25 -0.00081 -0.00010 -0.00089
Br26 -0.00075 0.00020 -0.00080
Br27 -0.00078 0.00000 -0.00136
Br28 -0.00274 0.00922 -0.00221
Br29 -0.00035 0.00010 0.00070
Br30 0.00011 0.00018 0.00018
Br31 -0.00005 0.00150 0.00050
Br32 0.00027 -0.00100 0.00073
Br33 0.00013 -0.00028 0.00030
Br34 0.00014 0.00000 -0.00002
Br35 -0.00160 0.00193 0.00509
Br36 -0.00016 0.00112 -0.00026
Te1 -0.00126 -0.00068 -0.00089
Te2 -0.00117 -0.00177 -0.00019
Te3 0.00121 -0.00048 0.00051
Te4 0.00069 0.00129 -0.00293
Te5 0.00013 0.00064 -0.00110
Te6 0.00011 -0.00212 -0.00017
Er1 0.00018 0.00055 -0.00064
Er2 -0.00045 -0.00122 0.00226
Er3 0.00180 -0.00232 -0.00025
Er4 -0.00992 0.01861 -0.00736
Er5 0.00137 0.00652 -0.00696
Er6 -0.00116 -0.00073 -0.00046

Cl4 moved by -0.00300 -0.01470 0.00000
Cl1 -0.00087 -0.00007 0.00093
Cl2 -0.00379 0.00161 -0.00083
Cl3 -0.00048 0.00212 0.00125
Cl4 -0.01407 0.03134 -0.01357
Cl5 0.00107 0.00080 0.00162
Cl6 -0.00074 0.00013 -0.00175
Cl7 0.00126 -0.00070 0.00001
Cl8 0.00363 0.00090 0.00284
K1 0.00045 0.00061 -0.00107
K2 0.00049 -0.00083 -0.00098
Br1 0.00138 -0.00169 0.00118
Br2 -0.00085 -0.00023 0.00061
Br3 -0.00065 0.00012 0.00044
Br4 -0.00089 -0.00155 -0.00004
Br5 -0.00058 -0.00001 -0.00071
Br6 -0.00034 0.00082 -0.00053
Br7 0.00035 -0.00145 -0.00005
Br8 -0.00072 -0.00007 0.00059
Br9 0.00039 0.00038 -0.00044
Br10 0.00044 -0.00084 -0.00016
Br11 -0.00052 0.00123 -0.00034
Br12 -0.00014 -0.00115 0.00045
Br13 0.00025 -0.00044 -0.00105
Br14 0.00034 0.00059 -0.00150
Br15 0.00085 -0.00115 0.00149
Br16 0.00026 -0.00044 0.00089
Br17 0.00006 0.00025 0.00089
Br18 0.00097 0.00086 0.00154
Br19 0.00073 0.00105 0.00083
Br20 0.00082 -0.00048 -0.00023
Br21 0.00082 0.00051 -0.00171
Br22 0.00033 -0.00075 -0.00121
Br23 -0.00066 0.00053 0.00045
Br24 -0.00050 -0.00079 0.00059
Br25 -0.00118 -0.00073 -0.00076
Br26 -0.00124 0.00063 -0.00085
Br27 -0.00053 -0.00014 -0.00109
Br28 0.00151 -0.00935 -0.00019
Br29 0.00023 -0.00012 0.00008
Br30 -0.00023 -0.00016 0.00060
Br31 0.00033 0.00106 0.00053
Br32 0.00003 -0.00156 0.00030
Br33 0.00008 0.00007 -0.00014
Br34 0.00006 0.00021 0.00018
Br35 0.00128 -0.00358 -0.00514
Br36 -0.00013 0.00058 0.00009
Te1 -0.00131 0.00017 0.00031
Te2 -0.00140 0.00227 -0.00040
Te3 0.00118 -0.00050 -0.00072
Te4 0.00170 -0.00036 0.00270
Te5 0.00063 -0.00049 -0.00070
Te6 0.00064 0.00199 -0.00166
Er1 -0.00126 0.00057 0.00424
Er2 -0.00064 0.00013 0.00136
Er3 0.00182 -0.00145 -0.00050
Er4 0.01386 -0.01473 0.00666
Er5 -0.00343 -0.00623 0.00540
Er6 -0.00109 0.00053 -0.00072

Cl4 moved by 0.00277 0.00001 0.01474
Cl1 -0.00077 0.00018 0.00114
Cl2 -0.00031 0.00103 -0.00082
Cl3 0.00385 -0.00526 0.01096
Cl4 -0.00626 0.01902 -0.09794
Cl5 0.00111 0.00096 0.00190
Cl6 -0.00070 0.00027 -0.00140
Cl7 0.00136 -0.00038 0.00030
Cl8 0.00179 -0.00113 0.00074
K1 0.00049 0.00033 -0.00076
K2 0.00058 -0.00033 -0.00150
Br1 0.00123 -0.00255 0.00028
Br2 -0.00119 -0.00042 0.00089
Br3 -0.00111 0.00055 0.00077
Br4 -0.00068 -0.00086 0.00007
Br5 -0.00024 0.00131 -0.00096
Br6 0.00040 0.00128 0.00006
Br7 0.00063 -0.00166 0.00002
Br8 -0.00095 -0.00010 0.00093
Br9 -0.00087 0.00279 0.00556
Br10 0.00037 -0.00068 -0.00002
Br11 -0.00034 0.00142 0.00014
Br12 -0.00025 -0.00124 0.00060
Br13 0.00049 -0.00060 -0.00189
Br14 0.00000 0.00071 -0.00067
Br15 0.00052 -0.00135 0.00362
Br16 0.00061 -0.00086 0.00111
Br17 0.00031 0.00051 0.00077
Br18 0.00098 0.00109 0.00087
Br19 0.00080 0.00097 0.00022
Br20 0.00115 -0.00035 0.00796
Br21 0.00041 0.00098 -0.00077
Br22 0.00024 -0.00083 -0.00134
Br23 -0.00076 0.00024 0.00073
Br24 -0.00092 -0.00025 0.00042
Br25 -0.00138 -0.00057 -0.00099
Br26 -0.00103 0.00048 -0.00061
Br27 -0.00042 0.00004 -0.00063
Br28 -0.00150 -0.00072 -0.00370
Br29 -0.00058 0.00041 0.00061
Br30 -0.00003 -0.00008 0.00052
Br31 0.00019 0.00088 0.00042
Br32 0.00041 -0.00080 0.00078
Br33 0.00021 0.00051 0.00004
Br34 0.00022 -0.00012 0.00006
Br35 -0.00046 0.00305 0.00239
Br36 -0.00020 0.00071 0.00029
Te1 -0.00137 -0.00138 -0.00157
Te2 -0.00178 0.00325 0.00133
Te3 0.00144 0.00038 -0.00137
Te4 0.00151 -0.00308 -0.00052
Te5 0.00063 0.00056 -0.00576
Te6 0.00090 -0.00002 0.00040
Er1 -0.00077 -0.00224 0.00003
Er2 -0.00088 -0.00012 0.00108
Er3 0.00184 -0.00183 -0.00136
Er4 0.02703 -0.01524 0.02541
Er5 -0.02480 0.00123 0.05264
Er6 -0.00116 -0.00010 -0.00143

Cl4 moved by -0.00277 -0.00001 -0.01474
Cl1 -0.00105 0.00011 0.00067
Cl2 -0.00154 -0.00133 0.00260
Cl3 -0.00501 0.00456 -0.01408
Cl4 0.00951 -0.02047 0.09858
Cl5 0.00121 0.00091 0.00125
Cl6 -0.00057 0.00029 -0.00211
Cl7 0.00108 -0.00060 -0.00023
Cl8 0.00060 0.00212 -0.00070
K1 0.00046 0.00039 -0.00102
K2 0.00037 -0.00039 -0.00029
Br1 -0.00292 0.00525 -0.00029
Br2 -0.00029 0.00009 0.00037
Br3 -0.00038 -0.00022 0.00049
Br4 -0.00098 -0.00178 -0.00008
Br5 -0.00099 -0.00143 0.00189
Br6 -0.00058 0.00026 -0.00059
Br7 -0.00081 0.00013 -0.00054
Br8 -0.00024 0.00021 -0.00004
Br9 0.00154 -0.00184 -0.00610
Br10 0.00028 -0.00026 -0.00055
Br11 -0.00035 0.00109 0.00035
Br12 -0.00045 -0.00128 -0.00013
Br13 0.00004 -0.00067 -0.00062
Br14 0.00053 0.00056 -0.00186
Br15 0.00125 -0.00099 -0.00067
Br16 0.00022 -0.00040 0.00073
Br17 0.00053 0.00075 0.00107
Br18 0.00078 0.00126 0.00212
Br19 0.00065 0.00138 0.00097
Br20 0.00031 -0.00203 -0.00702
Br21 0.00083 0.00034 -0.00181
Br22 0.00101 -0.00049 -0.00123
Br23 -0.00076 0.00036 0.00029
Br24 -0.00061 -0.00035 0.00060
Br25 -0.00060 -0.00026 -0.00067
Br26 -0.00096 0.00035 -0.00105
Br27 -0.00089 -0.00018 -0.00183
Br28 0.00020 0.00096 0.00126
Br29 0.00046 -0.00042 0.00016
Br30 -0.00009 0.00009 0.00027
Br31 0.00010 0.00168 0.00062
Br32 -0.00012 -0.00176 0.00025
Br33 0.00000 -0.00072 0.00013
Br34 -0.00001 0.00033 0.00011
Br35 0.00016 -0.00472 -0.00257
Br36 -0.00009 0.00098 -0.00045
Te1 -0.00120 0.00086 0.00100
Te2 -0.00080 -0.00275 -0.00195
Te3 0.00095 -0.00135 0.00118
Te4 0.00087 0.00409 0.00028
Te5 0.00012 -0.00043 0.00402
Te6 -0.00015 -0.00015 -0.00220
Er1 -0.00034 0.00332 0.00361
Er2 -0.00021 -0.00096 0.00253
Er3 0.00178 -0.00193 0.00062
Er4 -0.02240 0.01831 -0.02610
Er5 0.02066 -0.00076 -0.05150
Er6 -0.00109 -0.00010 0.00025

Cl7 moved by 0.01500 0.00000 0.00001
Cl1 -0.00395 0.00642 0.00133
Cl2 -0.00085 -0.00023 0.00100
Cl3 -0.00062 -0.00033 -0.00157
Cl4 0.00117 -0.00097 0.00171
Cl5 0.01325 0.00585 -0.00011
Cl6 0.01202 0.00198 -0.00369
Cl7 -0.07312 0.00278 -0.02917
Cl8 0.00128 0.00037 0.00018
K1 0.00045 0.00006 -0.00131
K2 0.00053 -0.00024 -0.00070
Br1 -0.00075 0.00106 0.00002
Br2 -0.00106 -0.00040 0.00085
Br3 0.00054 -0.00058 -0.00076
Br4 -0.00070 -0.00097 -0.00004
Br5 -0.00062 -0.00008 0.00054
Br6 0.00002 0.00084 -0.00021
Br7 0.00021 -0.00090 0.00001
Br8 -0.00229 0.00009 0.00422
Br9 0.00029 0.00041 -0.00020
Br10 -0.00019 -0.00186 0.00134
Br11 0.00146 0.00185 0.00279
Br12 -0.00029 -0.00133 0.00065
Br13 0.00013 -0.00067 -0.00094
Br14 0.00029 0.00074 -0.00137
Br15 0.00093 -0.00119 0.00119
Br16 0.00048 -0.00073 0.00085
Br17 0.00050 0.00075 0.00105
Br18 0.00085 0.00118 0.00197
Br19 0.00067 0.00147 0.00121
Br20 0.00094 -0.00090 0.00030
Br21 0.00057 0.00071 -0.00133
Br22 0.00047 -0.00083 -0.00095
Br23 -0.00091 -0.00015 0.00040
Br24 -0.00076 -0.00024 0.00062
Br25 -0.00079 -0.00031 -0.00069
Br26 -0.00085 -0.00133 -0.00097
Br27 0.00454 -0.00192 -0.00118
Br28 -0.00042 0.00001 -0.00086
Br29 -0.00002 -0.00001 0.00043
Br30 -0.00038 -0.00024 0.00054
Br31 0.00035 0.00088 0.00080
Br32 0.00013 -0.00123 0.00050
Br33 0.00015 0.00003 -0.00008
Br34 0.00017 0.00002 0.00026
Br35 -0.00018 -0.00090 0.00003
Br36 0.00170 -0.00528 0.00165
Te1 -0.00141 -0.00076 0.00000
Te2 -0.00133 0.00083 -0.00103
Te3 0.00187 -0.00016 -0.00142
Te4 0.00030 0.00108 -0.00104
Te5 -0.00006 0.00097 -0.00004
Te6 0.00020 -0.00033 -0.00214
Er1 -0.00063 0.00063 0.00164
Er2 -0.00028 0.00067 -0.00019
Er3 0.03477 0.00856 0.02273
Er4 0.00174 0.00190 -0.00079
Er5 -0.00116 0.00033 -0.00096
Er6 0.01067 -0.01740 0.00295

Cl7 moved by -0.01500 0.00000 -0.00001
Cl1 0.00219 -0.00609 0.00050
Cl2 -0.00097 -0.00006 0.00081
Cl3 -0.00064 -0.00022 -0.00195
Cl4 0.00116 -0.00088 0.00143
Cl5 -0.01105 -0.00409 0.00325
Cl6 -0.01327 -0.00154 0.00025
Cl7 0.07781 -0.00171 0.03100
Cl8 0.00116 0.00061 -0.00011
K1 0.00050 0.00066 -0.00048
K2 0.00043 -0.00048 -0.00109
Br1 -0.00091 0.00158 -0.00004
Br2 -0.00042 0.00007 0.00041
Br3 -0.00201 0.00092 0.00205
Br4 -0.00097 -0.00168 0.00003
Br5 -0.00058 -0.00003 0.00035
Br6 -0.00020 0.00069 -0.00032
Br7 -0.00039 -0.00064 -0.00053
Br8 0.00116 0.00003 -0.00331
Br9 0.00036 0.00053 -0.00037
Br10 0.00082 0.00098 -0.00193
Br11 -0.00212 0.00069 -0.00226
Br12 -0.00041 -0.00118 -0.00018
Br13 0.00040 -0.00060 -0.00158
Br14 0.00024 0.00053 -0.00115
Br15 0.00084 -0.00116 0.00181
Br16 0.00036 -0.00053 0.00099
Br17 0.00033 0.00051 0.00079
Br18 0.00092 0.00117 0.00101
Br19 0.00079 0.00087 -0.00003
Br20 0.00052 -0.00144 0.00090
Br21 0.00067 0.00061 -0.00125
Br22 0.00077 -0.00049 -0.00163
Br23 -0.00061 0.00075 0.00063
Br24 -0.00077 -0.00035 0.00041
Br25 -0.00120 -0.00053 -0.00097
Br26 -0.00111 0.00213 -0.00068
Br27 -0.00583 0.00186 -0.00133
Br28 -0.00089 0.00013 -0.00160
Br29 -0.00011 0.00000 0.00035
Br30 0.00025 0.00025 0.00024
Br31 -0.00006 0.00168 0.00024
Br32 0.00016 -0.00134 0.00053
Br33 0.00006 -0.00023 0.00024
Br34 0.00003 0.00019 -0.00009
Br35 -0.00011 -0.00081 -0.00019
Br36 -0.00198 0.00697 -0.00181
Te1 -0.00116 0.00026 -0.00058
Te2 -0.00124 -0.00030 0.00045
Te3 0.00052 -0.00083 0.00124
Te4 0.00207 -0.00010 0.00085
Te5 0.00080 -0.00082 -0.00180
Te6 0.00057 0.00018 0.00035
Er1 -0.00047 0.00045 0.00197
Er2 -0.00080 -0.00177 0.00379
Er3 -0.03380 -0.01343 -0.02530
Er4 0.00188 0.00186 0.00005
Er5 -0.00110 -0.00014 -0.00022
Er6 -0.01261 0.01628 -0.00416

Cl7 moved by 0.00300 0.01470 0.00000
Cl1 0.00466 0.01251 0.00650
Cl2 -0.00079 0.00023 0.00100
Cl3 -0.00080 -0.00008 -0.00157
Cl4 0.00097 -0.00069 0.00175
Cl5 0.00077 0.00096 0.00340
Cl6 -0.00102 -0.00167 -0.00279
Cl7 -0.01209 -0.10144 -0.02375
Cl8 0.00135 0.00066 0.00017
K1 0.00046 0.00061 -0.00110
K2 0.00038 -0.00097 -0.00131
Br1 -0.00102 0.00203 -0.00009
Br2 -0.00080 -0.00034 0.00063
Br3 -0.00196 0.00072 0.00057
Br4 -0.00063 -0.00073 0.00003
Br5 -0.00120 0.00033 0.00102
Br6 0.00015 0.00128 -0.00009
Br7 -0.00068 -0.00039 -0.00072
Br8 -0.00134 -0.00175 0.00135
Br9 0.00044 0.00087 -0.00017
Br10 0.00006 0.00306 -0.00468
Br11 0.00192 0.00149 0.00353
Br12 -0.00046 -0.00135 -0.00002
Br13 0.00042 -0.00054 -0.00171
Br14 0.00001 0.00076 -0.00049
Br15 0.00083 -0.00105 0.00101
Br16 -0.00051 0.00040 0.00077
Br17 0.00022 0.00041 0.00091
Br18 0.00078 0.00126 0.00163
Br19 0.00082 0.00070 0.00051
Br20 0.00086 -0.00065 0.00077
Br21 0.00035 0.00078 -0.00117
Br22 0.00096 -0.00033 -0.00179
Br23 -0.00073 0.00170 0.00061
Br24 -0.00066 -0.00055 0.00052
Br25 -0.00127 -0.00070 -0.00081
Br26 -0.00537 0.00827 -0.00108
Br27 0.00143 -0.00199 -0.00261
Br28 -0.00017 0.00008 -0.00032
Br29 -0.00035 0.00021 0.00066
Br30 0.00043 0.00036 -0.00006
Br31 -0.00006 0.00199 0.00022
Br32 0.00026 -0.00107 0.00060
Br33 -0.00017 -0.00067 0.00028
Br34 0.00023 -0.00050 0.00005
Br35 -0.00011 -0.00051 0.00007
Br36 -0.00100 0.00667 -0.00246
Te1 -0.00112 -0.00168 -0.00162
Te2 -0.00135 -0.00124 0.00081
Te3 0.00140 0.00119 0.00138
Te4 0.00203 0.00145 -0.00223
Te5 0.00408 -0.00281 0.00017
Te6 0.00076 0.00070 -0.00098
Er1 -0.00052 -0.00024 0.00149
Er2 -0.00075 -0.00259 0.00490
Er3 0.03060 0.02153 0.01642
Er4 0.00175 0.00102 -0.00123
Er5 -0.00106 -0.00067 -0.00092
Er6 -0.02142 0.05300 0.00205

Cl7 moved by -0.00300 -0.01470 0.00000
Cl1 -0.00663 -0.01262 -0.00486
Cl2 -0.00103 -0.00051 0.00081
Cl3 -0.00047 -0.00048 -0.00194
Cl4 0.00135 -0.00117 0.00140
Cl5 0.00161 0.00096 -0.00024
Cl6 -0.00022 0.00226 -0.00074
Cl7 0.01359 0.10299 0.02434
Cl8 0.00109 0.00032 -0.00010
K1 0.00049 0.00011 -0.00070
K2 0.00058 0.00025 -0.00049
Br1 -0.00064 0.00061 0.00007
Br2 -0.00069 0.00000 0.00063
Br3 0.00049 -0.00039 0.00067
Br4 -0.00103 -0.00190 -0.00004
Br5 0.00000 -0.00044 -0.00012
Br6 -0.00032 0.00026 -0.00044
Br7 0.00050 -0.00115 0.00020
Br8 0.00014 0.00186 -0.00037
Br9 0.00022 0.00008 -0.00039
Br10 0.00060 -0.00401 0.00417
Br11 -0.00256 0.00102 -0.00297
Br12 -0.00024 -0.00116 0.00051
Br13 0.00010 -0.00073 -0.00081
Br14 0.00052 0.00050 -0.00204
Br15 0.00093 -0.00129 0.00197
Br16 0.00134 -0.00164 0.00107
Br17 0.00061 0.00085 0.00093
Br18 0.00098 0.00108 0.00136
Br19 0.00063 0.00165 0.00069
Br20 0.00060 -0.00169 0.00043
Br21 0.00089 0.00055 -0.00141
Br22 0.00028 -0.00099 -0.00079
Br23 -0.00080 -0.00108 0.00041
Br24 -0.00086 -0.00004 0.00051
Br25 -0.00072 -0.00013 -0.00084
Br26 0.00324 -0.00716 -0.00058
Br27 -0.00269 0.00181 0.00014
Br28 -0.00113 0.00006 -0.00212
Br29 0.00022 -0.00022 0.00011
Br30 -0.00055 -0.00034 0.00085
Br31 0.00035 0.00057 0.00081
Br32 0.00003 -0.00149 0.00043
Br33 0.00038 0.00045 -0.00012
Br34 -0.00002 0.00070 0.00012
Br35 -0.00018 -0.00119 -0.00024
Br36 0.00071 -0.00501 0.00231
Te1 -0.00146 0.00115 0.00104
Te2 -0.00123 0.00175 -0.00140
Te3 0.00101 -0.00213 -0.00159
Te4 0.00034 -0.00044 0.00201
Te5 -0.00325 0.00293 -0.00197
Te6 0.00000 -0.00085 -0.00084
Er1 -0.00057 0.00132 0.00212
Er2 -0.00034 0.00148 -0.00130
Er3 -0.02788 -0.02518 -0.01773
Er4 0.00186 0.00275 0.00047
Er5 -0.00120 0.00086 -0.00027
Er6 0.02102 -0.05574 -0.00318

Cl7 moved by 0.00277 0.00001 0.01474
Cl1 -0.00117 0.00641 -0.00086
Cl2 -0.00076 -0.00011 0.00113
Cl3 -0.00069 -0.00028 -0.00134
Cl4 0.00108 -0.00089 0.00188
Cl5 0.00696 0.00537 0.00130
Cl6 0.00301 -0.00024 -0.00452
Cl7 -0.04136 -0.01805 -0.04210
Cl8 0.00137 0.00036 0.00035
K1 0.00049 -0.00013 -0.00175
K2 0.00051 -0.00044 -0.00067
Br1 -0.00077 0.00112 0.00001
Br2 -0.00126 -0.00063 0.00095
Br3 -0.00288 0.00096 0.00191
Br4 -0.00058 -0.00075 -0.00012
Br5 -0.00125 0.00027 0.00104
Br6 0.00013 0.00102 -0.00014
Br7 0.00023 -0.00102 -0.00012
Br8 0.00079 0.00114 0.00970
Br9 0.00031 0.00053 -0.00008
Br10 0.00147 -0.00678 0.00293
Br11 0.00211 0.00235 0.00296
Br12 -0.00034 -0.00138 0.00062
Br13 0.00013 -0.00066 -0.00100
Br14 0.00027 0.00071 -0.00121
Br15 0.00093 -0.00116 0.00079
Br16 0.00033 -0.00053 0.00077
Br17 0.00046 0.00073 0.00114
Br18 0.00077 0.00123 0.00240
Br19 0.00075 0.00146 0.00165
Br20 0.00100 -0.00062 0.00001
Br21 0.00049 0.00076 -0.00126
Br22 0.00047 -0.00094 -0.00101
Br23 -0.00087 0.00015 0.00038
Br24 -0.00071 -0.00032 0.00071
Br25 -0.00076 -0.00035 -0.00057
Br26 -0.00138 -0.00001 -0.00142
Br27 0.00055 -0.00241 -0.00110
Br28 -0.00028 0.00005 -0.00038
Br29 -0.00009 0.00005 0.00054
Br30 -0.00035 -0.00029 0.00028
Br31 0.00037 0.00079 0.00071
Br32 0.00018 -0.00113 0.00053
Br33 0.00010 -0.00015 -0.00009
Br34 0.00017 -0.00009 0.00011
Br35 -0.00019 -0.00078 0.00017
Br36 0.00043 -0.00061 0.00028
Te1 -0.00149 -0.00131 -0.00031
Te2 -0.00125 0.00082 -0.00078
Te3 0.00276 0.00103 -0.00194
Te4 0.00200 0.00063 -0.00102
Te5 0.00070 0.00037 0.00084
Te6 0.00025 -0.00019 -0.00321
Er1 -0.00064 0.00038 0.00138
Er2 -0.00129 0.00189 0.00158
Er3 0.02790 0.00835 0.02343
Er4 0.00178 0.00158 -0.00160
Er5 -0.00115 0.00015 -0.00137
Er6 0.00028 0.00159 0.00748

Cl7 moved by -0.00277 -0.00001 -0.01474
Cl1 -0.00063 -0.00611 0.00273
Cl2 -0.00106 -0.00018 0.00069
Cl3 -0.00057 -0.00028 -0.00217
Cl4 0.00125 -0.00096 0.00127
Cl5 -0.00470 -0.00354 0.00183
Cl6 -0.00424 0.00077 0.00099
Cl7 0.04556 0.01738 0.04263
Cl8 0.00107 0.00062 -0.00028
K1 0.00046 0.00085 -0.00005
K2 0.00044 -0.00028 -0.00112
Br1 -0.00089 0.00152 -0.00003
Br2 -0.00022 0.00030 0.00031
Br3 0.00133 -0.00060 -0.00061
Br4 -0.00108 -0.00189 0.00011
Br5 0.00004 -0.00037 -0.00013
Br6 -0.00030 0.00052 -0.00038
Br7 -0.00040 -0.00052 -0.00041
Br8 -0.00206 -0.00109 -0.00907
Br9 0.00035 0.00042 -0.00048
Br10 -0.00080 0.00571 -0.00344
Br11 -0.00273 0.00021 -0.00243
Br12 -0.00036 -0.00113 -0.00013
Br13 0.00040 -0.00061 -0.00152
Br14 0.00026 0.00055 -0.00131
Br15 0.00084 -0.00118 0.00220
Br16 0.00051 -0.00073 0.00107
Br17 0.00037 0.00052 0.00069
Br18 0.00099 0.00112 0.00059
Br19 0.00070 0.00089 -0.00045
Br20 0.00046 -0.00171 0.00118
Br21 0.00075 0.00057 -0.00132
Br22 0.00077 -0.00038 -0.00157
Br23 -0.00065 0.00045 0.00064
Br24 -0.00082 -0.00028 0.00032
Br25 -0.00123 -0.00049 -0.00108
Br26 -0.00061 0.00081 -0.00023
Br27 -0.00187 0.00227 -0.00135
Br28 -0.00102 0.00009 -0.00206
Br29 -0.00004 -0.00006 0.00024
Br30 0.00023 0.00030 0.00050
Br31 -0.00008 0.00177 0.00032
Br32 0.00012 -0.00143 0.00050
Br33 0.00011 -0.00006 0.00025
Br34 0.00003 0.00030 0.00006
Br35 -0.00010 -0.00092 -0.00033
Br36 -0.00073 0.00239 -0.00047
Te1 -0.00108 0.00079 -0.00029
Te2 -0.00132 -0.00030 0.00021
Te3 -0.00038 -0.00202 0.00172
Te4 0.00040 0.00036 0.00083
Te5 0.00006 -0.00023 -0.00264
Te6 0.00051 0.00005 0.00140
Er1 -0.00046 0.00070 0.00222
Er2 0.00017 -0.00297 0.00206
Er3 -0.02584 -0.01262 -0.02461
Er4 0.00184 0.00218 0.00084
Er5 -0.00110 0.00004 0.00018
Er6 -0.00265 -0.00151 -0.00863

K1 moved by 0.01500 0.00000 0.00001
Cl1 -0.00088 0.00009 0.00086
Cl2 -0.00091 -0.00010 0.00092
Cl3 -0.00066 -0.00030 -0.00167
Cl4 0.00115 -0.00090 0.00160
Cl5 0.00108 0.00093 0.00169
Cl6 -0.00057 0.00029 -0.00181
Cl7 0.00120 -0.00050 0.00006
Cl8 0.00127 0.00060 0.00006
K1 -0.01498 0.00180 -0.00306
K2 0.00048 -0.00037 -0.00087
Br1 -0.00084 0.00132 -0.00001
Br2 -0.00099 -0.00027 0.00068
Br3 -0.00074 0.00018 0.00063
Br4 0.00140 -0.00129 0.00206
Br5 -0.00061 -0.00003 0.00045
Br6 0.00039 0.00113 -0.00007
Br7 -0.00008 -0.00075 -0.00025
Br8 -0.00092 0.00075 0.00095
Br9 0.00031 0.00043 -0.00022
Br10 0.00035 -0.00049 -0.00031
Br11 -0.00037 0.00127 0.00018
Br12 -0.00092 -0.00083 -0.00052
Br13 0.00023 -0.00063 -0.00124
Br14 0.00048 0.00074 -0.00141
Br15 0.00088 -0.00117 0.00147
Br16 0.00039 -0.00060 0.00091
Br17 0.00063 -0.00167 -0.00351
Br18 0.00061 0.00125 0.00119
Br19 0.00649 0.00095 0.00048
Br20 0.00074 -0.00112 0.00053
Br21 0.00077 0.00065 -0.00113
Br22 0.00054 -0.00070 -0.00136
Br23 -0.00077 0.00031 0.00051
Br24 0.00056 0.00278 0.00302
Br25 -0.00148 -0.00231 0.00076
Br26 -0.00103 0.00043 -0.00084
Br27 -0.00065 -0.00011 -0.00132
Br28 -0.00068 0.00018 -0.00127
Br29 -0.00027 0.00021 0.00035
Br30 -0.00008 0.00000 0.00035
Br31 0.00011 0.00126 0.00049
Br32 0.00090 -0.00170 0.00073
Br33 0.00012 0.00000 0.00006
Br34 -0.00007 0.00033 0.00002
Br35 -0.00018 -0.00088 -0.00005
Br36 -0.00012 0.00083 -0.00014
Te1 -0.00395 -0.00238 -0.00105
Te2 -0.00110 0.00030 -0.00028
Te3 0.00257 -0.00063 0.00081
Te4 0.00120 0.00031 0.00004
Te5 0.00043 0.00004 -0.00082
Te6 0.00799 0.00013 -0.00028
Er1 -0.00012 0.00106 0.00181
Er2 -0.00061 -0.00054 0.00194
Er3 0.00172 -0.00204 -0.00040
Er4 0.00186 0.00169 -0.00046
Er5 -0.00117 0.00004 -0.00071
Er6 -0.00107 0.00001 -0.00055

K1 moved by -0.01500 0.00000 -0.00001
Cl1 -0.00094 0.00019 0.00095
Cl2 -0.00092 -0.00019 0.00089
Cl3 -0.00061 -0.00026 -0.00185
Cl4 0.00118 -0.00095 0.00155
Cl5 0.00125 0.00093 0.00145
Cl6 -0.00070 0.00026 -0.00170
Cl7 0.00125 -0.00047 0.00002
Cl8 0.00117 0.00038 0.00001
K1 0.01616 -0.00107 0.00148
K2 0.00048 -0.00034 -0.00092
Br1 -0.00081 0.00131 -0.00001
Br2 -0.00049 -0.00006 0.00058
Br3 -0.00075 0.00015 0.00063
Br4 -0.00305 -0.00140 -0.00202
Br5 -0.00059 -0.00008 0.00045
Br6 -0.00057 0.00041 -0.00045
Br7 -0.00009 -0.00079 -0.00027
Br8 -0.00028 -0.00068 -0.00011
Br9 0.00034 0.00051 -0.00034
Br10 0.00031 -0.00045 -0.00025
Br11 -0.00032 0.00124 0.00030
Br12 0.00024 -0.00167 0.00100
Br13 0.00030 -0.00063 -0.00128
Br14 0.00005 0.00053 -0.00112
Br15 0.00088 -0.00118 0.00152
Br16 0.00045 -0.00066 0.00093
Br17 0.00022 0.00291 0.00526
Br18 0.00115 0.00110 0.00181
Br19 -0.00517 0.00149 0.00080
Br20 0.00072 -0.00122 0.00066
Br21 0.00047 0.00067 -0.00145
Br22 0.00070 -0.00063 -0.00122
Br23 -0.00076 0.00029 0.00052
Br24 -0.00216 -0.00345 -0.00210
Br25 -0.00052 0.00148 -0.00243
Br26 -0.00097 0.00040 -0.00081
Br27 -0.00066 -0.00002 -0.00113
Br28 -0.00063 -0.00004 -0.00119
Br29 0.00015 -0.00022 0.00043
Br30 -0.00004 0.00002 0.00043
Br31 0.00018 0.00129 0.00054
Br32 -0.00061 -0.00088 0.00030
Br33 0.00009 -0.00020 0.00010
Br34 0.00029 -0.00015 0.00014
Br35 -0.00011 -0.00082 -0.00011
Br36 -0.00017 0.00087 -0.00002
Te1 0.00138 0.00187 0.00046
Te2 -0.00148 0.00022 -0.00031
Te3 -0.00022 -0.00028 -0.00099
Te4 0.00119 0.00066 -0.00024
Te5 0.00033 0.00011 -0.00100
Te6 -0.00724 -0.00027 -0.00165
Er1 -0.00098 0.00003 0.00180
Er2 -0.00049 -0.00055 0.00167
Er3 0.00192 -0.00173 -0.00036
Er4 0.00176 0.00207 -0.00029
Er5 -0.00109 0.00016 -0.00047
Er6 -0.00120 -0.00020 -0.00063

K1 moved by 0.00300 0.01470 0.00000
Cl1 -0.00110 0.00107 0.00071
Cl2 -0.00103 -0.00059 0.00084
Cl3 -0.00039 -0.00079 -0.00159
Cl4 0.00137 -0.00122 0.00151
Cl5 0.00153 0.00148 0.00150
Cl6 -0.00022 0.00065 -0.00221
Cl7 0.00092 -0.00018 -0.00039
Cl8 0.00111 -0.00012 0.00015
K1 -0.00122 -0.01397 -0.00839
K2 0.00049 -0.00018 -0.00089
Br1 -0.00082 0.00123 -0.00003
Br2 -0.00107 -0.00016 0.00041
Br3 -0.00074 0.00014 0.00066
Br4 -0.00247 -0.00157 -0.00137
Br5 -0.00056 -0.00019 0.00047
Br6 -0.00023 -0.00020 -0.00034
Br7 -0.00009 -0.00067 -0.00027
Br8 0.00044 0.00497 0.00734
Br9 0.00008 -0.00074 -0.00070
Br10 0.00028 -0.00013 -0.00039
Br11 -0.00038 0.00126 0.00029
Br12 -0.00150 -0.00009 -0.00206
Br13 0.00038 -0.00061 -0.00141
Br14 -0.00005 0.00054 -0.00051
Br15 0.00092 -0.00119 0.00141
Br16 0.00074 -0.00098 0.00096
Br17 0.00121 0.00306 0.00334
Br18 0.00112 0.00181 0.00175
Br19 0.00154 0.00296 0.00188
Br20 0.00070 -0.00138 0.00067
Br21 0.00145 -0.00005 -0.00104
Br22 0.00060 -0.00066 -0.00135
Br23 -0.00089 -0.00006 0.00045
Br24 0.00083 0.00442 0.00329
Br25 0.00023 0.00452 -0.00402
Br26 -0.00067 0.00010 -0.00085
Br27 -0.00091 -0.00021 -0.00210
Br28 -0.00062 -0.00016 -0.00098
Br29 0.00021 -0.00054 0.00054
Br30 0.00006 0.00009 0.00041
Br31 0.00007 0.00128 0.00044
Br32 0.00089 -0.00299 0.00082
Br33 0.00007 -0.00023 0.00007
Br34 0.00017 -0.00029 -0.00039
Br35 -0.00015 -0.00170 -0.00072
Br36 -0.00025 0.00123 -0.00005
Te1 -0.00242 0.00386 -0.00281
Te2 -0.00129 0.00034 0.00010
Te3 0.00383 0.00020 0.00366
Te4 0.00116 0.00082 -0.00032
Te5 -0.00011 0.00120 -0.00078
Te6 -0.00265 -0.00792 -0.00365
Er1 -0.00013 0.00372 0.00304
Er2 -0.00060 -0.00099 0.00180
Er3 0.00077 -0.00355 0.00218
Er4 0.00179 0.00284 -0.00065
Er5 -0.00124 0.00193 -0.00012
Er6 -0.00118 -0.00145 -0.00033

K1 moved by -0.00300 -0.01470 0.00000
Cl1 -0.00073 -0.00079 0.00110
Cl2 -0.00079 0.00031 0.00097
Cl3 -0.00088 0.00023 -0.00193
Cl4 0.00096 -0.00063 0.00164
Cl5 0.00080 0.00038 0.00165
Cl6 -0.00105 -0.00009 -0.00131
Cl7 0.00152 -0.00080 0.00047
Cl8 0.00133 0.00110 -0.00007
K1 0.00219 0.01454 0.00647
K2 0.00047 -0.00054 -0.00091
Br1 -0.00084 0.00140 0.00001
Br2 -0.00041 -0.00017 0.00084
Br3 -0.00075 0.00019 0.00059
Br4 0.00085 -0.00112 0.00141
Br5 -0.00064 0.00008 0.00043
Br6 0.00005 0.00174 -0.00019
Br7 -0.00008 -0.00088 -0.00025
Br8 -0.00163 -0.00479 -0.00620
Br9 0.00058 0.00169 0.00014
Br10 0.00038 -0.00081 -0.00018
Br11 -0.00032 0.00125 0.00018
Br12 0.00083 -0.00231 0.00250
Br13 0.00015 -0.00066 -0.00111
Br14 0.00058 0.00072 -0.00202
Br15 0.00084 -0.00116 0.00158
Br16 0.00010 -0.00027 0.00088
Br17 -0.00037 -0.00176 -0.00147
Br18 0.00064 0.00053 0.00123
Br19 -0.00004 -0.00060 -0.00069
Br20 0.00076 -0.00096 0.00052
Br21 -0.00021 0.00137 -0.00155
Br22 0.00064 -0.00066 -0.00123
Br23 -0.00064 0.00066 0.00057
Br24 -0.00244 -0.00506 -0.00236
Br25 -0.00228 -0.00528 0.00224
Br26 -0.00132 0.00074 -0.00081
Br27 -0.00041 0.00007 -0.00036
Br28 -0.00069 0.00030 -0.00147
Br29 -0.00034 0.00053 0.00024
Br30 -0.00019 -0.00008 0.00037
Br31 0.00022 0.00128 0.00059
Br32 -0.00063 0.00040 0.00022
Br33 0.00014 0.00003 0.00009
Br34 0.00003 0.00050 0.00056
Br35 -0.00014 0.00000 0.00056
Br36 -0.00004 0.00046 -0.00011
Te1 -0.00011 -0.00438 0.00227
Te2 -0.00129 0.00019 -0.00069
Te3 -0.00141 -0.00121 -0.00382
Te4 0.00122 0.00013 0.00012
Te5 0.00087 -0.00106 -0.00103
Te6 0.00339 0.00775 0.00187
Er1 -0.00097 -0.00266 0.00056
Er2 -0.00050 -0.00009 0.00181
Er3 0.00286 -0.00022 -0.00293
Er4 0.00183 0.00092 -0.00011
Er5 -0.00102 -0.00174 -0.00107
Er6 -0.00107 0.00126 -0.00085

K1 moved by 0.00277 0.00001 0.01474
Cl1 -0.00134 0.00026 0.00013
Cl2 -0.00077 0.00006 0.00105
Cl3 -0.00071 -0.00017 -0.00140
Cl4 0.00103 -0.00072 0.00173
Cl5 0.00148 0.00091 0.00093
Cl6 -0.00033 0.00033 -0.00266
Cl7 0.00081 -0.00061 -0.00073
Cl8 0.00142 0.00096 0.00023
K1 -0.00465 -0.00654 -0.03507
K2 0.00050 -0.00036 -0.00063
Br1 -0.00077 0.00114 -0.00008
Br2 -0.00129 -0.00079 0.00117
Br3 -0.00061 0.00020 0.00058
Br4 0.00266 -0.00067 0.00271
Br5 -0.00057 0.00005 0.00036
Br6 0.00076 0.00173 0.00017
Br7 -0.00029 -0.00097 -0.00050
Br8 -0.00056 0.00725 0.01115
Br9 0.00039 0.00084 0.00019
Br10 0.00051 -0.00022 -0.00111
Br11 -0.00058 0.00138 -0.00031
Br12 -0.00029 -0.00198 0.00159
Br13 0.00044 -0.00052 -0.00189
Br14 0.00040 0.00079 -0.00122
Br15 0.00094 -0.00114 0.00106
Br16 0.00036 -0.00056 0.00081
Br17 -0.00216 0.00474 0.01011
Br18 0.00092 0.00167 0.00133
Br19 0.00122 0.00209 0.00438
Br20 0.00081 -0.00083 -0.00006
Br21 0.00035 0.00105 -0.00103
Br22 0.00039 -0.00073 -0.00168
Br23 -0.00080 0.00024 0.00042
Br24 0.00206 0.00305 0.00366
Br25 0.00064 -0.00408 0.00365
Br26 -0.00106 0.00043 -0.00093
Br27 0.00005 -0.00081 -0.00121
Br28 -0.00077 0.00089 -0.00169
Br29 -0.00012 0.00009 0.00120
Br30 0.00003 0.00002 -0.00010
Br31 -0.00016 0.00122 0.00023
Br32 0.00065 -0.00097 0.00087
Br33 0.00032 0.00060 -0.00003
Br34 -0.00017 0.00037 0.00051
Br35 -0.00025 -0.00064 0.00048
Br36 -0.00006 0.00119 -0.00083
Te1 -0.00352 -0.00519 -0.00139
Te2 -0.00112 0.00079 0.00103
Te3 0.00356 0.00138 -0.00329
Te4 0.00112 -0.00078 0.00145
Te5 0.00044 0.00017 0.00018
Te6 0.00041 -0.00425 -0.00210
Er1 -0.00104 0.00001 0.00036
Er2 -0.00049 -0.00083 0.00327
Er3 0.00012 -0.00132 0.00350
Er4 0.00178 0.00080 -0.00078
Er5 -0.00125 -0.00051 -0.00145
Er6 -0.00084 -0.00055 0.00168

K1 moved by -0.00277 -0.00001 -0.01474
Cl1 -0.00048 0.00003 0.00168
Cl2 -0.00106 -0.00035 0.00076
Cl3 -0.00055 -0.00039 -0.00212
Cl4 0.00130 -0.00114 0.00141
Cl5 0.00084 0.00095 0.00222
Cl6 -0.00093 0.00022 -0.00085
Cl7 0.00164 -0.00037 0.00081
Cl8 0.00102 0.00002 -0.00016
K1 0.00551 0.00697 0.03342
K2 0.00045 -0.00035 -0.00116
Br1 -0.00089 0.00150 0.00007
Br2 -0.00019 0.00045 0.00009
Br3 -0.00088 0.00013 0.00068
Br4 -0.00423 -0.00208 -0.00262
Br5 -0.00063 -0.00016 0.00054
Br6 -0.00093 -0.00019 -0.00070
Br7 0.00011 -0.00057 -0.00002
Br8 -0.00063 -0.00672 -0.00972
Br9 0.00027 0.00010 -0.00076
Br10 0.00015 -0.00072 0.00055
Br11 -0.00012 0.00113 0.00079
Br12 -0.00040 -0.00053 -0.00110
Br13 0.00009 -0.00074 -0.00063
Br14 0.00013 0.00047 -0.00130
Br15 0.00082 -0.00121 0.00193
Br16 0.00048 -0.00070 0.00103
Br17 0.00322 -0.00363 -0.00869
Br18 0.00085 0.00068 0.00165
Br19 0.00027 0.00027 -0.00320
Br20 0.00064 -0.00151 0.00126
Br21 0.00089 0.00027 -0.00155
Br22 0.00085 -0.00059 -0.00090
Br23 -0.00072 0.00036 0.00060
Br24 -0.00374 -0.00376 -0.00277
Br25 -0.00274 0.00346 -0.00551
Br26 -0.00094 0.00040 -0.00072
Br27 -0.00136 0.00066 -0.00124
Br28 -0.00054 -0.00076 -0.00076
Br29 -0.00001 -0.00011 -0.00042
Br30 -0.00015 -0.00001 0.00088
Br31 0.00045 0.00134 0.00080
Br32 -0.00035 -0.00160 0.00016
Br33 -0.00011 -0.00081 0.00019
Br34 0.00037 -0.00016 -0.00034
Br35 -0.00003 -0.00106 -0.00064
Br36 -0.00024 0.00050 0.00066
Te1 0.00093 0.00466 0.00080
Te2 -0.00146 -0.00027 -0.00161
Te3 -0.00116 -0.00236 0.00305
Te4 0.00127 0.00175 -0.00165
Te5 0.00032 -0.00002 -0.00200
Te6 0.00032 0.00412 0.00031
Er1 -0.00005 0.00108 0.00325
Er2 -0.00061 -0.00026 0.00034
Er3 0.00351 -0.00242 -0.00423
Er4 0.00184 0.00297 0.00003
Er5 -0.00101 0.00071 0.00027
Er6 -0.00141 0.00036 -0.00285

Br1 moved by 0.01500 0.00000 0.00001
Cl1 -0.00081 0.00007 0.00104
Cl2 -0.00051 0.00035 -0.00043
Cl3 -0.00066 -0.00035 -0.00153
Cl4 0.00314 -0.00365 0.00335
Cl5 0.00108 0.00086 0.00174
Cl6 -0.00074 0.00012 -0.00152
Cl7 0.00130 -0.00069 0.00009
Cl8 0.00136 0.00032 0.00027
K1 0.00046 0.00037 -0.00083
K2 0.00270 0.00177 0.00216
Br1 -0.04033 0.04525 -0.00430
Br2 -0.00082 -0.00021 0.00065
Br3 -0.00056 -0.00002 0.00051
Br4 -0.00078 -0.00118 0.00001
Br5 -0.00064 -0.00073 0.00068
Br6 0.00001 0.00089 -0.00017
Br7 0.00386 -0.00452 0.00106
Br8 -0.00070 -0.00002 0.00057
Br9 0.00029 0.00059 -0.00005
Br10 0.00072 -0.00083 0.00017
Br11 -0.00033 0.00121 0.00016
Br12 -0.00032 -0.00125 0.00027
Br13 0.00215 -0.00360 -0.00440
Br14 0.00023 0.00064 -0.00115
Br15 0.00090 -0.00116 0.00145
Br16 0.00049 -0.00068 0.00081
Br17 0.00010 0.00024 0.00076
Br18 0.00086 0.00126 0.00141
Br19 0.00074 0.00108 0.00046
Br20 0.00172 -0.00275 0.00010
Br21 0.00053 0.00071 -0.00120
Br22 -0.00162 0.00297 -0.00245
Br23 -0.00077 0.00032 0.00049
Br24 -0.00082 -0.00034 0.00054
Br25 -0.00124 -0.00060 -0.00087
Br26 -0.00098 0.00039 -0.00088
Br27 -0.00059 -0.00024 -0.00118
Br28 -0.00089 -0.00036 -0.00121
Br29 -0.00019 0.00009 0.00045
Br30 -0.00061 0.00161 0.00077
Br31 0.00523 -0.00236 0.00172
Br32 0.00018 -0.00117 0.00056
Br33 -0.00007 -0.00053 0.00020
Br34 0.00014 0.00000 0.00007
Br35 -0.00019 -0.00068 0.00031
Br36 -0.00012 0.00073 0.00032
Te1 -0.00131 -0.00059 -0.00050
Te2 0.02702 -0.03560 0.00367
Te3 0.00122 -0.00018 -0.00019
Te4 0.00094 0.00163 0.00013
Te5 0.00026 0.00015 -0.00070
Te6 0.00096 0.00045 -0.00065
Er1 -0.00035 0.00017 0.00128
Er2 -0.00310 -0.00195 0.00108
Er3 0.00188 -0.00151 -0.00073
Er4 0.00223 0.00257 -0.00115
Er5 -0.00148 0.00060 -0.00188
Er6 -0.00120 0.00036 -0.00133

Br1 moved by -0.01500 0.00000 -0.00001
Cl1 -0.00102 0.00021 0.00077
Cl2 -0.00131 -0.00064 0.00226
Cl3 -0.00060 -0.00021 -0.00198
Cl4 -0.00076 0.00171 -0.00014
Cl5 0.00124 0.00101 0.00141
Cl6 -0.00053 0.00044 -0.00199
Cl7 0.00114 -0.00028 -0.00001
Cl8 0.00109 0.00067 -0.00019
K1 0.00049 0.00035 -0.00096
K2 -0.00175 -0.00254 -0.00402
Br1 0.03865 -0.04362 0.00441
Br2 -0.00067 -0.00012 0.00061
Br3 -0.00093 0.00035 0.00074
Br4 -0.00088 -0.00146 -0.00002
Br5 -0.00056 0.00064 0.00021
Br6 -0.00018 0.00065 -0.00036
Br7 -0.00399 0.00297 -0.00157
Br8 -0.00050 0.00013 0.00032
Br9 0.00036 0.00036 -0.00051
Br10 -0.00007 -0.00010 -0.00072
Br11 -0.00037 0.00130 0.00032
Br12 -0.00038 -0.00127 0.00022
Br13 -0.00163 0.00242 0.00191
Br14 0.00030 0.00062 -0.00137
Br15 0.00086 -0.00118 0.00154
Br16 0.00035 -0.00058 0.00103
Br17 0.00074 0.00102 0.00107
Br18 0.00090 0.00108 0.00157
Br19 0.00071 0.00127 0.00073
Br20 -0.00024 0.00037 0.00107
Br21 0.00070 0.00061 -0.00138
Br22 0.00290 -0.00425 -0.00011
Br23 -0.00075 0.00028 0.00054
Br24 -0.00071 -0.00026 0.00048
Br25 -0.00075 -0.00024 -0.00078
Br26 -0.00101 0.00044 -0.00078
Br27 -0.00072 0.00009 -0.00128
Br28 -0.00042 0.00050 -0.00125
Br29 0.00006 -0.00010 0.00033
Br30 0.00047 -0.00161 0.00003
Br31 -0.00501 0.00513 -0.00078
Br32 0.00011 -0.00139 0.00047
Br33 0.00028 0.00031 -0.00003
Br34 0.00007 0.00021 0.00010
Br35 -0.00010 -0.00102 -0.00047
Br36 -0.00017 0.00097 -0.00049
Te1 -0.00127 0.00007 -0.00008
Te2 -0.02961 0.03700 -0.00433
Te3 0.00117 -0.00079 -0.00001
Te4 0.00146 -0.00064 -0.00034
Te5 0.00051 0.00000 -0.00111
Te6 -0.00020 -0.00059 -0.00116
Er1 -0.00074 0.00092 0.00232
Er2 0.00197 0.00081 0.00252
Er3 0.00174 -0.00225 -0.00002
Er4 0.00137 0.00119 0.00041
Er5 -0.00076 -0.00041 0.00068
Er6 -0.00105 -0.00056 0.00014

Br1 moved by 0.00300 0.01470 0.00000
Cl1 -0.00122 0.00053 0.00048
Cl2 0.00010 0.00138 -0.00209
Cl3 -0.00055 -0.00006 -0.00248
Cl4 -0.00139 0.00215 -0.00137
Cl5 0.00145 0.00121 0.00109
Cl6 -0.00030 0.00079 -0.00236
Cl7 0.00098 0.00023 -0.00011
Cl8 0.00090 0.00097 -0.00042
K1 0.00048 0.00028 -0.00106
K2 0.00083 -0.00021 -0.00102
Br1 0.03602 -0.10563 0.00915
Br2 -0.00054 -0.00001 0.00058
Br3 -0.00126 0.00064 0.00083
Br4 -0.00096 -0.00169 -0.00003
Br5 -0.00087 0.00198 0.00000
Br6 -0.00030 0.00036 -0.00043
Br7 -0.01055 0.00831 -0.00394
Br8 -0.00031 0.00031 0.00010
Br9 0.00030 -0.00003 -0.00091
Br10 -0.00057 0.00033 -0.00183
Br11 -0.00027 0.00155 0.00021
Br12 -0.00041 -0.00125 0.00025
Br13 -0.00235 -0.00147 0.00425
Br14 0.00043 0.00067 -0.00148
Br15 0.00068 -0.00126 0.00220
Br16 0.00020 -0.00052 0.00135
Br17 0.00097 0.00121 0.00119
Br18 0.00074 0.00135 0.00225
Br19 0.00065 0.00157 0.00116
Br20 -0.00045 0.00249 0.00165
Br21 0.00090 0.00049 -0.00142
Br22 0.00175 0.00386 -0.00116
Br23 -0.00086 0.00022 0.00058
Br24 -0.00071 -0.00006 0.00058
Br25 -0.00036 0.00009 -0.00068
Br26 -0.00101 0.00069 -0.00046
Br27 -0.00085 0.00057 -0.00128
Br28 -0.00024 0.00128 -0.00135
Br29 0.00028 -0.00028 0.00039
Br30 -0.00021 0.00137 -0.00341
Br31 -0.00165 -0.00366 -0.00179
Br32 0.00010 -0.00159 0.00045
Br33 0.00073 0.00140 -0.00034
Br34 -0.00003 0.00054 0.00014
Br35 -0.00014 -0.00149 -0.00075
Br36 -0.00012 0.00105 -0.00120
Te1 -0.00139 0.00072 0.00021
Te2 -0.02648 0.08469 -0.00541
Te3 0.00112 -0.00167 -0.00010
Te4 0.00123 -0.00349 0.00051
Te5 0.00093 -0.00010 -0.00278
Te6 -0.00063 -0.00161 -0.00232
Er1 -0.00085 0.00171 0.00261
Er2 0.00460 0.00473 0.00621
Er3 0.00171 -0.00328 0.00062
Er4 0.00168 -0.00059 0.00101
Er5 -0.00075 -0.00012 0.00235
Er6 -0.00119 -0.00164 0.00159

Br1 moved by -0.00300 -0.01470 0.00000
Cl1 -0.00061 -0.00025 0.00132
Cl2 -0.00193 -0.00165 0.00393
Cl3 -0.00072 -0.00050 -0.00103
Cl4 0.00379 -0.00405 0.00458
Cl5 0.00087 0.00065 0.00205
Cl6 -0.00096 -0.00023 -0.00115
Cl7 0.00146 -0.00120 0.00018
Cl8 0.00154 0.00002 0.00050
K1 0.00047 0.00044 -0.00073
K2 0.00005 -0.00060 -0.00088
Br1 -0.03533 0.10406 -0.00891
Br2 -0.00095 -0.00032 0.00068
Br3 -0.00023 -0.00031 0.00043
Br4 -0.00071 -0.00095 0.00002
Br5 -0.00035 -0.00215 0.00091
Br6 0.00012 0.00118 -0.00010
Br7 0.01021 -0.00964 0.00335
Br8 -0.00089 -0.00020 0.00079
Br9 0.00036 0.00097 0.00035
Br10 0.00122 -0.00127 0.00127
Br11 -0.00042 0.00096 0.00027
Br12 -0.00028 -0.00126 0.00023
Br13 0.00285 0.00020 -0.00672
Br14 0.00010 0.00059 -0.00105
Br15 0.00108 -0.00109 0.00079
Br16 0.00064 -0.00073 0.00049
Br17 -0.00014 0.00005 0.00065
Br18 0.00102 0.00100 0.00074
Br19 0.00080 0.00077 0.00003
Br20 0.00194 -0.00488 -0.00049
Br21 0.00034 0.00083 -0.00116
Br22 -0.00050 -0.00494 -0.00140
Br23 -0.00066 0.00038 0.00044
Br24 -0.00082 -0.00054 0.00044
Br25 -0.00163 -0.00092 -0.00097
Br26 -0.00099 0.00014 -0.00120
Br27 -0.00046 -0.00071 -0.00118
Br28 -0.00107 -0.00113 -0.00110
Br29 -0.00040 0.00026 0.00039
Br30 0.00006 -0.00131 0.00412
Br31 0.00193 0.00613 0.00279
Br32 0.00019 -0.00097 0.00058
Br33 -0.00051 -0.00160 0.00050
Br34 0.00024 -0.00033 0.00003
Br35 -0.00015 -0.00020 0.00058
Br36 -0.00017 0.00064 0.00103
Te1 -0.00118 -0.00123 -0.00079
Te2 0.02174 -0.08020 0.00470
Te3 0.00127 0.00070 -0.00011
Te4 0.00115 0.00445 -0.00071
Te5 -0.00016 0.00023 0.00097
Te6 0.00139 0.00146 0.00050
Er1 -0.00025 -0.00062 0.00101
Er2 -0.00563 -0.00571 -0.00257
Er3 0.00191 -0.00049 -0.00136
Er4 0.00193 0.00435 -0.00177
Er5 -0.00150 0.00028 -0.00353
Er6 -0.00107 0.00145 -0.00276

Br1 moved by 0.00277 0.00001 0.01474
Cl1 -0.00086 0.00001 0.00099
Cl2 -0.00283 -0.00220 0.00403
Cl3 -0.00076 -0.00032 -0.00191
Cl4 0.00239 -0.00283 0.00202
Cl5 0.00112 0.00088 0.00168
Cl6 -0.00070 0.00018 -0.00165
Cl7 0.00127 -0.00062 0.00006
Cl8 0.00121 0.00042 -0.00003
K1 0.00047 0.00034 -0.00096
K2 0.00285 0.00178 0.00192
Br1 -0.01234 0.01960 -0.02197
Br2 -0.00076 -0.00018 0.00065
Br3 -0.00071 0.00010 0.00065
Br4 -0.00081 -0.00127 0.00001
Br5 -0.00066 -0.00005 0.00060
Br6 -0.00002 0.00081 -0.00018
Br7 0.00173 -0.00301 0.00007
Br8 -0.00066 0.00001 0.00055
Br9 0.00036 0.00045 -0.00031
Br10 0.00045 -0.00081 -0.00024
Br11 -0.00042 0.00118 0.00025
Br12 -0.00035 -0.00127 0.00027
Br13 -0.00311 0.00529 -0.00173
Br14 0.00016 0.00062 -0.00111
Br15 0.00092 -0.00111 0.00126
Br16 0.00023 -0.00049 0.00087
Br17 0.00055 0.00078 0.00093
Br18 0.00085 0.00127 0.00147
Br19 0.00072 0.00119 0.00063
Br20 0.00081 -0.00152 0.00008
Br21 0.00059 0.00067 -0.00121
Br22 -0.00059 0.00195 -0.00285
Br23 -0.00070 0.00037 0.00040
Br24 -0.00077 -0.00026 0.00049
Br25 -0.00092 -0.00036 -0.00083
Br26 -0.00093 0.00044 -0.00087
Br27 -0.00060 -0.00018 -0.00118
Br28 -0.00069 0.00012 -0.00121
Br29 -0.00015 0.00002 0.00046
Br30 0.00037 -0.00448 0.00169
Br31 0.00136 -0.00201 0.00052
Br32 0.00020 -0.00125 0.00057
Br33 -0.00005 -0.00040 0.00018
Br34 0.00010 0.00010 0.00009
Br35 -0.00025 -0.00097 0.00008
Br36 -0.00016 0.00076 0.00003
Te1 -0.00122 -0.00039 -0.00075
Te2 0.00930 -0.01489 0.01422
Te3 0.00122 -0.00044 -0.00022
Te4 0.00156 0.00132 -0.00062
Te5 0.00054 -0.00037 -0.00004
Te6 0.00023 -0.00028 -0.00084
Er1 -0.00047 0.00045 0.00141
Er2 -0.00071 -0.00054 0.00273
Er3 0.00180 -0.00159 -0.00061
Er4 0.00272 0.00202 0.00006
Er5 -0.00180 0.00064 0.00030
Er6 -0.00110 0.00029 -0.00095

Br1 moved by -0.00277 -0.00001 -0.01474
Cl1 -0.00096 0.00028 0.00082
Cl2 0.00092 0.00183 -0.00212
Cl3 -0.00051 -0.00024 -0.00161
Cl4 -0.00004 0.00092 0.00113
Cl5 0.00121 0.00098 0.00147
Cl6 -0.00057 0.00037 -0.00186
Cl7 0.00118 -0.00036 0.00001
Cl8 0.00123 0.00056 0.00011
K1 0.00048 0.00038 -0.00083
K2 -0.00198 -0.00262 -0.00379
Br1 0.01076 -0.01657 0.02178
Br2 -0.00073 -0.00015 0.00061
Br3 -0.00078 0.00023 0.00061
Br4 -0.00085 -0.00137 -0.00002
Br5 -0.00054 -0.00007 0.00030
Br6 -0.00016 0.00073 -0.00034
Br7 -0.00182 0.00141 -0.00056
Br8 -0.00054 0.00010 0.00034
Br9 0.00030 0.00050 -0.00025
Br10 0.00021 -0.00013 -0.00031
Br11 -0.00027 0.00133 0.00023
Br12 -0.00035 -0.00125 0.00021
Br13 0.00357 -0.00649 -0.00078
Br14 0.00037 0.00064 -0.00141
Br15 0.00084 -0.00124 0.00172
Br16 0.00061 -0.00076 0.00097
Br17 0.00028 0.00048 0.00091
Br18 0.00091 0.00108 0.00151
Br19 0.00073 0.00115 0.00055
Br20 0.00064 -0.00081 0.00110
Br21 0.00065 0.00065 -0.00137
Br22 0.00183 -0.00326 0.00026
Br23 -0.00082 0.00023 0.00063
Br24 -0.00075 -0.00034 0.00053
Br25 -0.00107 -0.00048 -0.00083
Br26 -0.00107 0.00039 -0.00078
Br27 -0.00071 0.00003 -0.00127
Br28 -0.00062 0.00002 -0.00124
Br29 0.00002 -0.00003 0.00032
Br30 -0.00048 0.00464 -0.00098
Br31 -0.00113 0.00463 0.00052
Br32 0.00009 -0.00131 0.00047
Br33 0.00026 0.00019 -0.00001
Br34 0.00011 0.00011 0.00008
Br35 -0.00004 -0.00073 -0.00023
Br36 -0.00012 0.00093 -0.00018
Te1 -0.00136 -0.00013 0.00016
Te2 -0.01172 0.01507 -0.01463
Te3 0.00117 -0.00053 0.00001
Te4 0.00082 -0.00034 0.00041
Te5 0.00022 0.00051 -0.00176
Te6 0.00054 0.00014 -0.00096
Er1 -0.00063 0.00063 0.00219
Er2 -0.00044 -0.00059 0.00084
Er3 0.00182 -0.00217 -0.00015
Er4 0.00091 0.00176 -0.00082
Er5 -0.00047 -0.00044 -0.00148
Er6 -0.00116 -0.00048 -0.00025

Br2 moved by 0.01500 0.00000 0.00001
Cl1 -0.00116 0.00040 0.00063
Cl2 -0.00114 0.00007 0.00066
Cl3 -0.00045 -0.00113 -0.00142
Cl4 0.00124 -0.00083 0.00111
Cl5 0.00167 0.00113 0.00111
Cl6 -0.00032 0.00038 -0.00227
Cl7 0.00090 -0.00048 -0.00043
Cl8 0.00249 0.00202 -0.00237
K1 0.00023 0.00007 -0.00141
K2 0.00048 -0.00036 -0.00076
Br1 -0.00090 0.00154 -0.00001
Br2 -0.11853 -0.04608 0.04432
Br3 -0.00057 0.00005 0.00054
Br4 -0.00065 -0.00076 0.00000
Br5 -0.00033 -0.00019 -0.00016
Br6 0.00023 0.00115 -0.00009
Br7 -0.00020 -0.00060 -0.00034
Br8 0.00775 0.00119 -0.00131
Br9 0.00071 0.00135 -0.00025
Br10 0.00034 -0.00024 -0.00055
Br11 -0.00041 0.00123 0.00003
Br12 0.01186 0.00217 0.00366
Br13 0.00032 -0.00062 -0.00141
Br14 0.00021 0.00068 -0.00108
Br15 0.00079 -0.00207 0.00213
Br16 0.00043 -0.00071 0.00091
Br17 0.00045 0.00066 0.00104
Br18 0.00074 0.00122 0.00184
Br19 -0.00020 0.00295 0.00240
Br20 0.00075 -0.00123 0.00065
Br21 0.00042 0.00083 -0.00114
Br22 0.00071 -0.00060 -0.00136
Br23 -0.00068 0.00038 0.00078
Br24 -0.00088 -0.00036 0.00079
Br25 -0.00077 -0.00102 -0.00137
Br26 -0.00060 0.00005 -0.00100
Br27 -0.00132 -0.00099 -0.00200
Br28 -0.00100 -0.00047 -0.00155
Br29 -0.00029 0.00022 0.00052
Br30 0.00004 0.00009 0.00029
Br31 0.00012 0.00140 0.00049
Br32 0.00027 -0.00090 0.00058
Br33 0.00008 -0.00019 0.00005
Br34 0.00797 -0.00452 -0.00455
Br35 -0.00002 -0.00029 0.00000
Br36 -0.00016 0.00111 -0.00029
Te1 -0.00139 -0.00144 -0.00071
Te2 -0.00130 -0.00024 0.00002
Te3 0.08991 0.04533 -0.04176
Te4 0.00105 0.00092 0.00060
Te5 0.00020 0.00100 -0.00191
Te6 0.00147 0.00040 -0.00219
Er1 -0.00081 -0.00082 0.00112
Er2 -0.00054 -0.00093 0.00214
Er3 0.00069 -0.00181 0.00279
Er4 0.00253 0.00189 0.00205
Er5 -0.00133 -0.00141 0.00015
Er6 -0.00113 -0.00060 0.00025

Br2 moved by -0.01500 0.00000 -0.00001
Cl1 -0.00067 -0.00012 0.00118
Cl2 -0.00068 -0.00036 0.00115
Cl3 -0.00079 0.00058 -0.00208
Cl4 0.00109 -0.00102 0.00205
Cl5 0.00065 0.00073 0.00204
Cl6 -0.00095 0.00018 -0.00124
Cl7 0.00154 -0.00050 0.00051
Cl8 -0.00005 -0.00100 0.00239
K1 0.00072 0.00065 -0.00038
K2 0.00048 -0.00036 -0.00104
Br1 -0.00076 0.00109 -0.00001
Br2 0.12263 0.04900 -0.04594
Br3 -0.00091 0.00028 0.00072
Br4 -0.00101 -0.00188 -0.00001
Br5 -0.00087 0.00008 0.00106
Br6 -0.00041 0.00039 -0.00044
Br7 0.00003 -0.00094 -0.00018
Br8 -0.00902 -0.00118 0.00228
Br9 -0.00005 -0.00040 -0.00032
Br10 0.00031 -0.00069 -0.00001
Br11 -0.00028 0.00128 0.00045
Br12 -0.01280 -0.00484 -0.00330
Br13 0.00021 -0.00064 -0.00111
Br14 0.00032 0.00058 -0.00145
Br15 0.00097 -0.00029 0.00085
Br16 0.00041 -0.00055 0.00093
Br17 0.00038 0.00060 0.00079
Br18 0.00101 0.00113 0.00114
Br19 0.00166 -0.00059 -0.00120
Br20 0.00071 -0.00112 0.00055
Br21 0.00082 0.00049 -0.00144
Br22 0.00052 -0.00072 -0.00122
Br23 -0.00085 0.00021 0.00025
Br24 -0.00065 -0.00024 0.00024
Br25 -0.00126 0.00018 -0.00028
Br26 -0.00139 0.00078 -0.00065
Br27 0.00001 0.00086 -0.00049
Br28 -0.00031 0.00061 -0.00090
Br29 0.00016 -0.00023 0.00026
Br30 -0.00016 -0.00008 0.00050
Br31 0.00017 0.00115 0.00054
Br32 0.00002 -0.00166 0.00045
Br33 0.00013 -0.00002 0.00012
Br34 -0.00794 0.00477 0.00488
Br35 -0.00027 -0.00141 -0.00017
Br36 -0.00013 0.00058 0.00013
Te1 -0.00118 0.00093 0.00012
Te2 -0.00127 0.00077 -0.00061
Te3 -0.09262 -0.04939 0.04445
Te4 0.00134 0.00005 -0.00081
Te5 0.00056 -0.00085 0.00009
Te6 -0.00069 -0.00055 0.00037
Er1 -0.00030 0.00190 0.00249
Er2 -0.00056 -0.00015 0.00146
Er3 0.00295 -0.00197 -0.00355
Er4 0.00114 0.00187 -0.00284
Er5 -0.00099 0.00160 -0.00134
Er6 -0.00113 0.00041 -0.00144

Br2 moved by 0.00300 0.01470 0.00000
Cl1 -0.00113 0.00039 0.00054
Cl2 -0.00110 0.00007 0.00076
Cl3 -0.00229 0.00105 -0.00350
Cl4 0.00112 -0.00083 0.00123
Cl5 0.00155 0.00107 0.00104
Cl6 -0.00034 0.00035 -0.00229
Cl7 0.00092 -0.00061 -0.00048
Cl8 0.00222 0.00152 -0.00138
K1 0.00033 0.00031 -0.00160
K2 0.00046 -0.00039 -0.00090
Br1 -0.00089 0.00153 -0.00001
Br2 -0.07013 -0.05107 0.03139
Br3 -0.00060 0.00007 0.00057
Br4 -0.00061 -0.00069 0.00002
Br5 -0.00039 -0.00015 0.00008
Br6 0.00018 0.00108 -0.00015
Br7 -0.00019 -0.00062 -0.00034
Br8 0.00496 0.00406 -0.00395
Br9 0.00044 0.00098 -0.00009
Br10 0.00035 -0.00026 -0.00056
Br11 -0.00042 0.00125 0.00007
Br12 0.00601 -0.00162 0.00493
Br13 0.00029 -0.00062 -0.00136
Br14 0.00027 0.00068 -0.00120
Br15 0.00049 -0.00122 0.00348
Br16 0.00030 -0.00060 0.00098
Br17 0.00030 0.00049 0.00103
Br18 0.00070 0.00120 0.00193
Br19 0.00272 0.00484 0.00179
Br20 0.00071 -0.00126 0.00085
Br21 0.00043 0.00079 -0.00124
Br22 0.00072 -0.00059 -0.00135
Br23 -0.00062 0.00053 0.00090
Br24 -0.00081 -0.00050 0.00068
Br25 -0.00176 -0.00035 0.00004
Br26 -0.00084 0.00024 -0.00076
Br27 -0.00063 -0.00114 -0.00196
Br28 -0.00092 -0.00027 -0.00147
Br29 -0.00020 0.00012 0.00050
Br30 0.00002 0.00009 0.00030
Br31 0.00014 0.00142 0.00051
Br32 0.00019 -0.00104 0.00053
Br33 0.00006 -0.00025 0.00008
Br34 -0.00265 -0.00639 0.00181
Br35 -0.00013 -0.00043 0.00011
Br36 -0.00016 0.00110 -0.00031
Te1 -0.00147 -0.00154 -0.00053
Te2 -0.00132 -0.00022 -0.00009
Te3 0.06086 0.04690 -0.03380
Te4 0.00117 0.00096 0.00035
Te5 0.00057 0.00082 -0.00249
Te6 0.00155 0.00081 -0.00246
Er1 -0.00054 -0.00010 0.00135
Er2 -0.00053 -0.00094 0.00217
Er3 0.00044 -0.00139 0.00304
Er4 0.00183 0.00194 0.00129
Er5 -0.00052 -0.00109 -0.00054
Er6 -0.00112 -0.00050 0.00044

Br2 moved by -0.00300 -0.01470 0.00000
Cl1 -0.00070 -0.00010 0.00127
Cl2 -0.00073 -0.00036 0.00105
Cl3 0.00099 -0.00159 -0.00005
Cl4 0.00120 -0.00102 0.00191
Cl5 0.00078 0.00079 0.00210
Cl6 -0.00092 0.00021 -0.00122
Cl7 0.00152 -0.00037 0.00054
Cl8 0.00023 -0.00051 0.00141
K1 0.00063 0.00038 -0.00019
K2 0.00050 -0.00033 -0.00089
Br1 -0.00077 0.00111 -0.00001
Br2 0.07131 0.05141 -0.03132
Br3 -0.00089 0.00026 0.00069
Br4 -0.00105 -0.00194 -0.00004
Br5 -0.00080 0.00004 0.00081
Br6 -0.00035 0.00046 -0.00037
Br7 0.00002 -0.00092 -0.00018
Br8 -0.00617 -0.00398 0.00486
Br9 0.00023 -0.00001 -0.00047
Br10 0.00030 -0.00068 0.00000
Br11 -0.00027 0.00126 0.00041
Br12 -0.00675 -0.00087 -0.00445
Br13 0.00023 -0.00065 -0.00116
Br14 0.00026 0.00058 -0.00132
Br15 0.00127 -0.00113 -0.00044
Br16 0.00054 -0.00066 0.00086
Br17 0.00054 0.00078 0.00081
Br18 0.00107 0.00115 0.00107
Br19 -0.00136 -0.00268 -0.00061
Br20 0.00075 -0.00108 0.00035
Br21 0.00081 0.00053 -0.00134
Br22 0.00052 -0.00073 -0.00123
Br23 -0.00090 0.00007 0.00014
Br24 -0.00072 -0.00009 0.00035
Br25 -0.00020 -0.00047 -0.00168
Br26 -0.00115 0.00059 -0.00090
Br27 -0.00068 0.00100 -0.00051
Br28 -0.00039 0.00040 -0.00098
Br29 0.00007 -0.00013 0.00028
Br30 -0.00015 -0.00007 0.00048
Br31 0.00015 0.00113 0.00052
Br32 0.00010 -0.00152 0.00050
Br33 0.00016 0.00003 0.00008
Br34 0.00293 0.00664 -0.00167
Br35 -0.00016 -0.00127 -0.00027
Br36 -0.00013 0.00060 0.00015
Te1 -0.00110 0.00101 -0.00006
Te2 -0.00126 0.00074 -0.00050
Te3 -0.06106 -0.04845 0.03484
Te4 0.00122 0.00002 -0.00055
Te5 0.00019 -0.00065 0.00064
Te6 -0.00083 -0.00099 0.00065
Er1 -0.00055 0.00117 0.00225
Er2 -0.00056 -0.00015 0.00144
Er3 0.00317 -0.00239 -0.00375
Er4 0.00180 0.00184 -0.00202
Er5 -0.00174 0.00126 -0.00064
Er6 -0.00114 0.00029 -0.00161

Br2 moved by 0.00277 0.00001 0.01474
Cl1 -0.00075 -0.00016 0.00108
Cl2 -0.00083 -0.00002 0.00101
Cl3 0.00080 -0.00179 -0.00008
Cl4 0.00114 -0.00088 0.00175
Cl5 0.00094 0.00071 0.00169
Cl6 -0.00084 -0.00002 -0.00141
Cl7 0.00137 -0.00053 0.00023
Cl8 0.00009 0.00053 0.00110
K1 0.00048 0.00008 -0.00046
K2 0.00048 -0.00039 -0.00092
Br1 -0.00082 0.00130 0.00000
Br2 0.02132 0.01339 -0.03130
Br3 -0.00080 0.00018 0.00065
Br4 -0.00091 -0.00144 0.00003
Br5 -0.00072 0.00001 0.00047
Br6 -0.00017 0.00067 -0.00031
Br7 -0.00003 -0.00080 -0.00021
Br8 -0.00217 -0.00272 0.00257
Br9 0.00020 0.00028 -0.00013
Br10 0.00029 -0.00060 -0.00007
Br11 -0.00017 0.00122 0.00045
Br12 0.00564 0.00273 -0.00255
Br13 0.00022 -0.00064 -0.00115
Br14 0.00032 0.00063 -0.00140
Br15 0.00093 -0.00011 0.00223
Br16 0.00038 -0.00058 0.00088
Br17 0.00059 0.00083 0.00097
Br18 0.00097 0.00121 0.00173
Br19 0.00158 0.00194 -0.00033
Br20 0.00073 -0.00115 0.00055
Br21 0.00064 0.00064 -0.00135
Br22 0.00063 -0.00067 -0.00122
Br23 -0.00075 0.00037 0.00052
Br24 -0.00078 -0.00022 0.00042
Br25 -0.00086 0.00121 0.00089
Br26 -0.00112 0.00049 -0.00089
Br27 -0.00149 -0.00177 0.00340
Br28 -0.00056 0.00002 -0.00118
Br29 0.00000 -0.00007 0.00032
Br30 -0.00011 -0.00003 0.00046
Br31 0.00019 0.00125 0.00056
Br32 0.00007 -0.00134 0.00047
Br33 0.00010 -0.00020 0.00010
Br34 -0.00341 0.00248 0.00082
Br35 -0.00014 -0.00089 -0.00004
Br36 -0.00014 0.00067 0.00005
Te1 -0.00119 0.00002 -0.00003
Te2 -0.00131 0.00030 -0.00054
Te3 -0.02175 -0.01663 0.02347
Te4 0.00105 0.00057 -0.00056
Te5 0.00050 -0.00027 -0.00050
Te6 -0.00032 -0.00096 -0.00122
Er1 -0.00047 0.00088 0.00198
Er2 -0.00055 -0.00036 0.00155
Er3 0.00166 -0.00092 -0.00154
Er4 0.00288 0.00157 -0.00075
Er5 -0.00202 -0.00047 -0.00120
Er6 -0.00103 0.00042 -0.00104

Br2 moved by -0.00277 -0.00001 -0.01474
Cl1 -0.00108 0.00044 0.00073
Cl2 -0.00100 -0.00027 0.00080
Cl3 -0.00211 0.00129 -0.00348
Cl4 0.00118 -0.00098 0.00139
Cl5 0.00138 0.00115 0.00146
Cl6 -0.00043 0.00057 -0.00210
Cl7 0.00107 -0.00044 -0.00016
Cl8 0.00239 0.00045 -0.00106
K1 0.00047 0.00064 -0.00134
K2 0.00048 -0.00032 -0.00087
Br1 -0.00083 0.00133 -0.00002
Br2 -0.02279 -0.01376 0.03286
Br3 -0.00068 0.00015 0.00061
Br4 -0.00075 -0.00120 -0.00005
Br5 -0.00048 -0.00012 0.00043
Br6 0.00000 0.00087 -0.00022
Br7 -0.00014 -0.00074 -0.00031
Br8 0.00103 0.00281 -0.00168
Br9 0.00046 0.00068 -0.00043
Br10 0.00037 -0.00034 -0.00049
Br11 -0.00053 0.00129 0.00003
Br12 -0.00639 -0.00527 0.00304
Br13 0.00031 -0.00062 -0.00137
Br14 0.00021 0.00064 -0.00112
Br15 0.00084 -0.00220 0.00077
Br16 0.00046 -0.00067 0.00096
Br17 0.00024 0.00043 0.00087
Br18 0.00079 0.00114 0.00126
Br19 -0.00012 0.00042 0.00154
Br20 0.00073 -0.00119 0.00064
Br21 0.00060 0.00069 -0.00123
Br22 0.00061 -0.00065 -0.00136
Br23 -0.00078 0.00023 0.00050
Br24 -0.00074 -0.00038 0.00060
Br25 -0.00111 -0.00209 -0.00259
Br26 -0.00087 0.00034 -0.00076
Br27 0.00015 0.00157 -0.00565
Br28 -0.00075 0.00012 -0.00128
Br29 -0.00013 0.00006 0.00046
Br30 -0.00001 0.00004 0.00032
Br31 0.00010 0.00130 0.00047
Br32 0.00022 -0.00122 0.00056
Br33 0.00012 0.00000 0.00006
Br34 0.00360 -0.00228 -0.00066
Br35 -0.00015 -0.00080 -0.00013
Br36 -0.00015 0.00103 -0.00022
Te1 -0.00138 -0.00054 -0.00056
Te2 -0.00127 0.00022 -0.00004
Te3 0.02415 0.01571 -0.02413
Te4 0.00134 0.00039 0.00036
Te5 0.00026 0.00042 -0.00130
Te6 0.00109 0.00082 -0.00059
Er1 -0.00063 0.00019 0.00162
Er2 -0.00055 -0.00073 0.00206
Er3 0.00194 -0.00284 0.00084
Er4 0.00072 0.00220 0.00001
Er5 -0.00022 0.00067 0.00004
Er6 -0.00122 -0.00062 -0.00013

Br5 moved by 0.01500 0.00000 0.00001
Cl1 -0.00103 -0.00011 0.00069
Cl2 -0.00297 -0.00145 -0.00035
Cl3 0.00390 -0.00203 -0.00643
Cl4 0.00748 -0.00222 0.00081
Cl5 0.00114 0.00080 0.00122
Cl6 -0.00071 0.00002 -0.00227
Cl7 0.00120 -0.00110 -0.00062
Cl8 -0.00051 0.00089 0.00181
K1 0.00046 0.00040 -0.00086
K2 0.00017 -0.00151 -0.00077
Br1 -0.00086 0.00105 -0.00006
Br2 -0.00047 -0.00001 0.00046
Br3 0.00773 -0.00388 -0.00264
Br4 -0.00093 -0.00164 -0.00005
Br5 -0.03295 0.00664 0.02946
Br6 -0.00036 0.00048 -0.00048
Br7 0.00007 -0.00110 -0.00013
Br8 -0.00026 0.00016 -0.00015
Br9 0.00063 -0.00018 -0.00133
Br10 0.00050 -0.00101 -0.00023
Br11 0.00078 0.00056 -0.00147
Br12 -0.00066 -0.00128 -0.00019
Br13 0.00006 -0.00065 -0.00073
Br14 0.00041 0.00058 -0.00167
Br15 0.00088 -0.00110 0.00098
Br16 0.00011 -0.00031 0.00083
Br17 0.00046 0.00067 0.00106
Br18 0.00066 0.00142 0.00229
Br19 0.00069 0.00123 0.00071
Br20 0.00280 0.00037 -0.00014
Br21 0.00070 0.00056 -0.00155
Br22 0.00050 -0.00072 -0.00113
Br23 -0.00070 0.00059 0.00028
Br24 -0.00070 -0.00030 0.00064
Br25 -0.00082 -0.00031 -0.00069
Br26 -0.00159 0.00085 -0.00115
Br27 -0.00095 -0.00008 -0.00198
Br28 0.00557 0.00591 -0.00123
Br29 0.00017 -0.00020 0.00012
Br30 -0.00028 -0.00018 0.00060
Br31 0.00027 0.00104 0.00060
Br32 0.00000 -0.00151 0.00038
Br33 -0.00007 -0.00181 0.00063
Br34 0.00005 0.00017 0.00003
Br35 -0.00020 -0.00164 -0.00068
Br36 -0.00009 0.00049 -0.00002
Te1 -0.00120 0.00045 0.00059
Te2 -0.00111 0.00125 -0.00125
Te3 0.00131 -0.00092 0.00133
Te4 -0.00090 0.00209 -0.00114
Te5 0.00127 -0.00095 0.00064
Te6 0.00035 -0.00079 -0.00198
Er1 -0.00055 0.00160 0.00292
Er2 -0.00061 0.00040 0.00143
Er3 0.00201 -0.00166 0.00111
Er4 0.01276 -0.00199 -0.01871
Er5 -0.00249 0.00089 0.00041
Er6 -0.00112 0.00108 0.00007

Br5 moved by -0.01500 0.00000 -0.00001
Cl1 -0.00080 0.00039 0.00112
Cl2 0.00114 0.00112 0.00209
Cl3 -0.00517 0.00147 0.00289
Cl4 -0.00515 0.00043 0.00242
Cl5 0.00119 0.00107 0.00193
Cl6 -0.00055 0.00053 -0.00125
Cl7 0.00124 0.00011 0.00069
Cl8 0.00294 0.00009 -0.00176
K1 0.00049 0.00031 -0.00093
K2 0.00081 0.00075 -0.00099
Br1 -0.00079 0.00156 0.00004
Br2 -0.00101 -0.00032 0.00080
Br3 -0.00904 0.00404 0.00376
Br4 -0.00073 -0.00101 0.00004
Br5 0.03156 -0.00642 -0.02931
Br6 0.00018 0.00106 -0.00004
Br7 -0.00024 -0.00045 -0.00039
Br8 -0.00093 -0.00006 0.00104
Br9 0.00002 0.00112 0.00076
Br10 0.00016 0.00006 -0.00033
Br11 -0.00150 0.00195 0.00191
Br12 -0.00004 -0.00123 0.00067
Br13 0.00047 -0.00061 -0.00179
Br14 0.00012 0.00069 -0.00086
Br15 0.00088 -0.00124 0.00200
Br16 0.00072 -0.00094 0.00101
Br17 0.00037 0.00059 0.00078
Br18 0.00110 0.00093 0.00070
Br19 0.00076 0.00112 0.00048
Br20 -0.00133 -0.00267 0.00128
Br21 0.00054 0.00076 -0.00103
Br22 0.00074 -0.00060 -0.00144
Br23 -0.00082 0.00001 0.00075
Br24 -0.00082 -0.00030 0.00039
Br25 -0.00116 -0.00053 -0.00096
Br26 -0.00041 -0.00001 -0.00050
Br27 -0.00037 -0.00006 -0.00048
Br28 -0.00691 -0.00581 -0.00114
Br29 -0.00030 0.00019 0.00066
Br30 0.00015 0.00019 0.00019
Br31 0.00002 0.00151 0.00043
Br32 0.00029 -0.00105 0.00065
Br33 0.00024 0.00159 -0.00045
Br34 0.00016 0.00004 0.00014
Br35 -0.00009 -0.00007 0.00052
Br36 -0.00020 0.00120 -0.00014
Te1 -0.00137 -0.00095 -0.00117
Te2 -0.00148 -0.00070 0.00066
Te3 0.00108 -0.00006 -0.00152
Te4 0.00362 -0.00128 0.00086
Te5 -0.00050 0.00108 -0.00244
Te6 0.00041 0.00064 0.00015
Er1 -0.00054 -0.00051 0.00069
Er2 -0.00049 -0.00146 0.00217
Er3 0.00161 -0.00210 -0.00183
Er4 -0.00942 0.00581 0.01891
Er5 0.00028 -0.00069 -0.00158
Er6 -0.00114 -0.00125 -0.00125

Br5 moved by 0.00300 0.01470 0.00000
Cl1 -0.00090 0.00034 0.00095
Cl2 -0.00062 0.00279 0.00652
Cl3 -0.00019 -0.00017 -0.00183
Cl4 0.00142 -0.00103 0.00299
Cl5 0.00123 0.00104 0.00165
Cl6 -0.00049 0.00048 -0.00153
Cl7 0.00119 -0.00022 0.00023
Cl8 0.00084 -0.00124 -0.00072
K1 0.00050 0.00022 -0.00079
K2 -0.00030 0.00417 -0.00780
Br1 -0.00151 0.00350 0.00012
Br2 -0.00082 -0.00021 0.00068
Br3 -0.00025 0.00312 0.00293
Br4 -0.00078 -0.00111 0.00001
Br5 -0.00073 -0.02065 0.00446
Br6 0.00003 0.00087 -0.00017
Br7 -0.00052 -0.00004 -0.00047
Br8 -0.00064 0.00007 0.00053
Br9 0.00031 0.00046 0.00016
Br10 0.00017 0.00002 -0.00041
Br11 -0.00118 0.00157 0.00266
Br12 -0.00047 -0.00127 0.00023
Br13 0.00030 -0.00064 -0.00133
Br14 0.00024 0.00066 -0.00116
Br15 0.00096 -0.00120 0.00138
Br16 0.00076 -0.00085 0.00076
Br17 0.00064 0.00086 0.00089
Br18 0.00089 0.00107 0.00117
Br19 0.00075 0.00117 0.00037
Br20 0.00102 -0.00255 0.00054
Br21 0.00054 0.00072 -0.00121
Br22 0.00088 -0.00037 -0.00136
Br23 -0.00093 0.00004 0.00054
Br24 -0.00091 -0.00001 0.00041
Br25 -0.00082 -0.00029 -0.00081
Br26 -0.00069 0.00002 -0.00092
Br27 -0.00065 -0.00011 -0.00109
Br28 0.00255 0.00088 -0.00422
Br29 -0.00014 0.00007 0.00055
Br30 0.00010 0.00021 0.00020
Br31 0.00001 0.00155 0.00046
Br32 0.00015 -0.00115 0.00053
Br33 -0.00179 0.00179 0.00063
Br34 0.00016 -0.00006 0.00001
Br35 -0.00013 -0.00073 0.00024
Br36 -0.00017 0.00118 -0.00026
Te1 -0.00125 -0.00068 -0.00054
Te2 -0.00026 -0.00209 0.00001
Te3 0.00128 -0.00018 -0.00003
Te4 0.00059 0.00433 -0.00257
Te5 -0.00006 0.00093 -0.00082
Te6 0.00012 -0.00095 -0.00018
Er1 -0.00059 0.00024 0.00123
Er2 -0.00042 -0.00151 0.00233
Er3 0.00178 -0.00212 -0.00082
Er4 0.00230 0.00625 -0.00188
Er5 -0.00231 0.00167 -0.00276
Er6 -0.00122 -0.00090 -0.00071

Br5 moved by -0.00300 -0.01470 0.00000
Cl1 -0.00092 -0.00005 0.00086
Cl2 -0.00121 -0.00303 -0.00460
Cl3 -0.00102 -0.00041 -0.00174
Cl4 0.00094 -0.00084 0.00018
Cl5 0.00110 0.00082 0.00150
Cl6 -0.00077 0.00008 -0.00199
Cl7 0.00125 -0.00076 -0.00016
Cl8 0.00159 0.00223 0.00076
K1 0.00045 0.00049 -0.00100
K2 0.00122 -0.00484 0.00581
Br1 -0.00015 -0.00080 -0.00014
Br2 -0.00067 -0.00012 0.00058
Br3 -0.00130 -0.00286 -0.00173
Br4 -0.00088 -0.00153 -0.00002
Br5 -0.00059 0.02050 -0.00302
Br6 -0.00020 0.00066 -0.00036
Br7 0.00035 -0.00150 -0.00005
Br8 -0.00056 0.00004 0.00036
Br9 0.00034 0.00048 -0.00072
Br10 0.00048 -0.00096 -0.00016
Br11 0.00050 0.00094 -0.00221
Br12 -0.00023 -0.00124 0.00025
Br13 0.00023 -0.00062 -0.00119
Br14 0.00029 0.00061 -0.00137
Br15 0.00080 -0.00114 0.00161
Br16 0.00008 -0.00041 0.00108
Br17 0.00020 0.00040 0.00095
Br18 0.00087 0.00128 0.00182
Br19 0.00070 0.00118 0.00082
Br20 0.00045 0.00021 0.00064
Br21 0.00070 0.00060 -0.00137
Br22 0.00036 -0.00095 -0.00121
Br23 -0.00060 0.00055 0.00048
Br24 -0.00062 -0.00059 0.00061
Br25 -0.00117 -0.00054 -0.00084
Br26 -0.00131 0.00081 -0.00074
Br27 -0.00066 -0.00003 -0.00136
Br28 -0.00392 -0.00074 0.00182
Br29 0.00001 -0.00008 0.00022
Br30 -0.00023 -0.00020 0.00058
Br31 0.00028 0.00100 0.00057
Br32 0.00014 -0.00142 0.00050
Br33 0.00206 -0.00209 -0.00048
Br34 0.00005 0.00027 0.00015
Br35 -0.00016 -0.00098 -0.00041
Br36 -0.00012 0.00051 0.00009
Te1 -0.00133 0.00017 -0.00004
Te2 -0.00229 0.00260 -0.00060
Te3 0.00111 -0.00079 -0.00016
Te4 0.00173 -0.00332 0.00236
Te5 0.00082 -0.00078 -0.00099
Te6 0.00064 0.00079 -0.00163
Er1 -0.00051 0.00086 0.00238
Er2 -0.00068 0.00043 0.00128
Er3 0.00184 -0.00165 0.00008
Er4 0.00149 -0.00248 0.00081
Er5 0.00004 -0.00145 0.00158
Er6 -0.00104 0.00071 -0.00047

Br5 moved by 0.00277 0.00001 0.01474
Cl1 -0.00078 0.00035 0.00116
Cl2 -0.00023 0.00548 0.00520
Cl3 -0.00518 0.00185 0.00452
Cl4 -0.00013 0.00050 0.00044
Cl5 0.00118 0.00106 0.00199
Cl6 -0.00056 0.00059 -0.00116
Cl7 0.00131 -0.00004 0.00048
Cl8 0.00463 0.00045 0.00920
K1 0.00048 0.00038 -0.00098
K2 0.00093 -0.00703 0.00919
Br1 -0.00060 0.00076 0.00009
Br2 -0.00129 -0.00038 0.00073
Br3 -0.00099 0.00348 0.00249
Br4 -0.00073 -0.00100 0.00007
Br5 0.02317 -0.00140 -0.07851
Br6 0.00029 0.00111 0.00005
Br7 -0.00010 -0.00078 -0.00034
Br8 -0.00112 -0.00013 0.00121
Br9 0.00011 0.00157 0.00105
Br10 0.00027 -0.00023 -0.00029
Br11 -0.00424 0.00405 0.00342
Br12 0.00000 -0.00108 0.00096
Br13 0.00063 -0.00067 -0.00215
Br14 0.00002 0.00071 -0.00062
Br15 0.00068 -0.00127 0.00284
Br16 0.00039 -0.00087 0.00153
Br17 0.00025 0.00045 0.00076
Br18 0.00108 0.00091 0.00072
Br19 0.00077 0.00106 0.00053
Br20 0.00064 -0.00155 0.00234
Br21 0.00058 0.00077 -0.00088
Br22 0.00052 -0.00082 -0.00150
Br23 -0.00069 0.00017 0.00086
Br24 -0.00085 -0.00041 0.00042
Br25 -0.00152 -0.00063 -0.00104
Br26 -0.00054 0.00034 -0.00042
Br27 -0.00025 0.00016 -0.00011
Br28 -0.00608 -0.00396 -0.00383
Br29 -0.00040 0.00028 0.00080
Br30 0.00013 0.00009 0.00014
Br31 -0.00005 0.00113 0.00033
Br32 0.00041 -0.00100 0.00076
Br33 0.00048 0.00101 -0.00086
Br34 0.00012 0.00019 0.00017
Br35 0.00001 0.00037 0.00063
Br36 -0.00018 0.00103 -0.00003
Te1 -0.00141 -0.00095 -0.00171
Te2 -0.00171 0.00081 0.00122
Te3 0.00131 -0.00014 -0.00238
Te4 0.00846 -0.00598 0.00507
Te5 0.00011 0.00058 -0.00440
Te6 0.00099 0.00090 0.00021
Er1 -0.00063 -0.00100 0.00024
Er2 -0.00063 -0.00078 0.00193
Er3 0.00183 -0.00215 -0.00202
Er4 -0.01735 0.00665 0.04226
Er5 -0.00223 -0.00397 -0.00143
Er6 -0.00128 -0.00099 -0.00134

Br5 moved by -0.00277 -0.00001 -0.01474
Cl1 -0.00104 -0.00006 0.00065
Cl2 -0.00161 -0.00567 -0.00333
Cl3 0.00387 -0.00238 -0.00796
Cl4 0.00245 -0.00235 0.00267
Cl5 0.00115 0.00081 0.00116
Cl6 -0.00070 -0.00003 -0.00235
Cl7 0.00113 -0.00093 -0.00040
Cl8 -0.00212 0.00051 -0.00885
K1 0.00047 0.00033 -0.00081
K2 0.00002 0.00676 -0.01153
Br1 -0.00105 0.00186 -0.00011
Br2 -0.00020 0.00005 0.00053
Br3 -0.00056 -0.00317 -0.00123
Br4 -0.00094 -0.00164 -0.00008
Br5 -0.02280 0.00057 0.07779
Br6 -0.00046 0.00043 -0.00058
Br7 -0.00007 -0.00076 -0.00018
Br8 -0.00008 0.00023 -0.00032
Br9 0.00054 -0.00062 -0.00161
Br10 0.00038 -0.00070 -0.00027
Br11 0.00364 -0.00164 -0.00309
Br12 -0.00069 -0.00143 -0.00047
Br13 -0.00010 -0.00060 -0.00037
Br14 0.00051 0.00055 -0.00190
Br15 0.00108 -0.00108 0.00015
Br16 0.00046 -0.00039 0.00031
Br17 0.00059 0.00081 0.00108
Br18 0.00068 0.00143 0.00226
Br19 0.00068 0.00128 0.00066
Br20 0.00082 -0.00079 -0.00113
Br21 0.00066 0.00055 -0.00170
Br22 0.00072 -0.00050 -0.00108
Br23 -0.00084 0.00042 0.00017
Br24 -0.00068 -0.00018 0.00061
Br25 -0.00047 -0.00021 -0.00061
Br26 -0.00145 0.00048 -0.00123
Br27 -0.00106 -0.00030 -0.00235
Br28 0.00476 0.00409 0.00134
Br29 0.00028 -0.00029 -0.00002
Br30 -0.00025 -0.00007 0.00064
Br31 0.00035 0.00142 0.00070
Br32 -0.00011 -0.00156 0.00027
Br33 -0.00028 -0.00121 0.00103
Br34 0.00009 0.00002 -0.00001
Br35 -0.00030 -0.00206 -0.00080
Br36 -0.00011 0.00066 -0.00013
Te1 -0.00117 0.00043 0.00113
Te2 -0.00088 -0.00028 -0.00180
Te3 0.00108 -0.00082 0.00218
Te4 -0.00611 0.00698 -0.00537
Te5 0.00065 -0.00043 0.00257
Te6 -0.00022 -0.00105 -0.00200
Er1 -0.00046 0.00207 0.00337
Er2 -0.00047 -0.00031 0.00168
Er3 0.00179 -0.00161 0.00127
Er4 0.01942 -0.00259 -0.04099
Er5 -0.00002 0.00414 0.00030
Er6 -0.00098 0.00079 0.00015

Br6 moved by 0.01500 0.00000 0.00001
Cl1 -0.00086 0.00054 0.00118
Cl2 -0.00054 0.00016 0.00140
Cl3 -0.00091 0.00012 -0.00147
Cl4 0.00086 -0.00061 0.00212
Cl5 0.00160 0.00147 0.00222
Cl6 -0.00060 0.00039 -0.00145
Cl7 0.00133 -0.00027 0.00023
Cl8 0.00152 0.00115 0.00030
K1 0.00095 0.00012 -0.00012
K2 0.00049 -0.00035 -0.00110
Br1 -0.00073 0.00108 0.00004
Br2 -0.00042 0.00004 0.00048
Br3 -0.00086 0.00025 0.00070
Br4 0.00309 0.01009 0.00105
Br5 -0.00087 0.00012 0.00088
Br6 -0.06072 0.01343 -0.02716
Br7 0.00009 -0.00096 -0.00010
Br8 -0.00044 0.00053 0.00040
Br9 0.00672 0.00437 0.00306
Br10 0.00030 -0.00064 0.00004
Br11 -0.00030 0.00128 0.00040
Br12 -0.00042 -0.00118 0.00009
Br13 0.00010 -0.00065 -0.00078
Br14 -0.00059 -0.00006 -0.00070
Br15 0.00145 -0.00193 0.00223
Br16 0.00063 -0.00087 0.00111
Br17 0.00038 0.00056 0.00083
Br18 0.00096 0.00111 0.00121
Br19 0.00100 0.00194 -0.00010
Br20 0.00074 -0.00116 0.00072
Br21 0.01035 -0.00253 -0.00269
Br22 0.00054 -0.00070 -0.00107
Br23 -0.00075 0.00034 0.00052
Br24 -0.00067 -0.00042 0.00048
Br25 -0.00095 -0.00036 -0.00095
Br26 -0.00092 0.00038 -0.00075
Br27 -0.00086 0.00032 -0.00131
Br28 -0.00044 0.00048 -0.00103
Br29 0.01111 -0.00462 0.00044
Br30 -0.00025 -0.00010 0.00076
Br31 0.00028 0.00117 0.00065
Br32 -0.00208 -0.00601 -0.00007
Br33 0.00012 -0.00004 0.00011
Br34 0.00001 0.00051 0.00020
Br35 -0.00028 -0.00040 0.00290
Br36 -0.00021 0.00067 0.00035
Te1 -0.00034 -0.00116 0.00033
Te2 -0.00121 0.00082 -0.00144
Te3 0.00103 -0.00183 0.00020
Te4 0.00130 0.00015 -0.00065
Te5 0.00014 0.00016 -0.00106
Te6 0.00025 0.00016 0.00003
Er1 0.02897 -0.01267 0.02199
Er2 -0.00050 -0.00012 0.00104
Er3 0.00168 -0.00284 -0.00079
Er4 0.00175 0.00081 -0.00128
Er5 -0.00086 -0.00193 -0.00277
Er6 -0.00118 -0.00031 -0.00188

Br6 moved by -0.01500 0.00000 -0.00001
Cl1 -0.00096 -0.00026 0.00063
Cl2 -0.00129 -0.00045 0.00040
Cl3 -0.00035 -0.00067 -0.00203
Cl4 0.00147 -0.00125 0.00102
Cl5 0.00073 0.00039 0.00092
Cl6 -0.00067 0.00016 -0.00206
Cl7 0.00111 -0.00070 -0.00016
Cl8 0.00092 -0.00018 -0.00023
K1 -0.00001 0.00060 -0.00167
K2 0.00047 -0.00036 -0.00069
Br1 -0.00092 0.00155 -0.00006
Br2 -0.00107 -0.00037 0.00078
Br3 -0.00063 0.00008 0.00055
Br4 -0.00475 -0.01271 -0.00107
Br5 -0.00033 -0.00023 0.00002
Br6 0.06254 -0.01341 0.02813
Br7 -0.00026 -0.00058 -0.00042
Br8 -0.00075 -0.00042 0.00049
Br9 -0.00617 -0.00354 -0.00374
Br10 0.00035 -0.00030 -0.00061
Br11 -0.00040 0.00123 0.00008
Br12 -0.00027 -0.00134 0.00039
Br13 0.00043 -0.00062 -0.00174
Br14 0.00109 0.00130 -0.00181
Br15 0.00034 -0.00044 0.00078
Br16 0.00020 -0.00038 0.00072
Br17 0.00046 0.00070 0.00100
Br18 0.00081 0.00124 0.00178
Br19 0.00045 0.00041 0.00130
Br20 0.00072 -0.00118 0.00048
Br21 -0.00918 0.00404 0.00014
Br22 0.00070 -0.00062 -0.00150
Br23 -0.00078 0.00026 0.00050
Br24 -0.00086 -0.00017 0.00055
Br25 -0.00104 -0.00048 -0.00070
Br26 -0.00108 0.00046 -0.00090
Br27 -0.00045 -0.00046 -0.00115
Br28 -0.00087 -0.00034 -0.00142
Br29 -0.01133 0.00469 0.00033
Br30 0.00013 0.00011 0.00002
Br31 0.00001 0.00139 0.00038
Br32 0.00233 0.00345 0.00107
Br33 0.00009 -0.00017 0.00005
Br34 0.00019 -0.00030 -0.00003
Br35 0.00002 -0.00131 -0.00307
Br36 -0.00008 0.00103 -0.00051
Te1 -0.00197 0.00080 -0.00087
Te2 -0.00137 -0.00029 0.00086
Te3 0.00137 0.00085 -0.00041
Te4 0.00109 0.00082 0.00045
Te5 0.00063 -0.00003 -0.00075
Te6 0.00051 -0.00031 -0.00185
Er1 -0.03202 0.01501 -0.01985
Er2 -0.00060 -0.00096 0.00257
Er3 0.00194 -0.00093 0.00004
Er4 0.00187 0.00296 0.00053
Er5 -0.00142 0.00213 0.00162
Er6 -0.00108 0.00012 0.00070

Br6 moved by 0.00300 0.01470 0.00000
Cl1 -0.00089 0.00095 0.00130
Cl2 -0.00058 -0.00016 0.00153
Cl3 -0.00084 0.00047 -0.00019
Cl4 0.00093 -0.00088 0.00223
Cl5 0.00182 0.00184 0.00250
Cl6 -0.00051 0.00057 -0.00136
Cl7 0.00132 0.00005 0.00031
Cl8 0.00141 0.00104 0.00032
K1 0.00093 -0.00074 0.00016
K2 0.00046 -0.00026 -0.00074
Br1 -0.00069 0.00083 0.00002
Br2 -0.00030 0.00011 0.00043
Br3 -0.00093 0.00030 0.00070
Br4 0.00369 0.01088 0.00172
Br5 -0.00094 0.00015 0.00093
Br6 0.00029 -0.06508 0.00505
Br7 0.00014 -0.00102 -0.00009
Br8 -0.00025 0.00095 0.00039
Br9 0.00494 0.00114 0.00385
Br10 0.00029 -0.00058 0.00009
Br11 -0.00031 0.00126 0.00026
Br12 -0.00044 -0.00100 0.00028
Br13 0.00026 -0.00066 -0.00097
Br14 -0.00074 0.00119 0.00246
Br15 0.00046 -0.00095 0.00009
Br16 0.00002 -0.00029 0.00032
Br17 0.00061 0.00083 0.00076
Br18 0.00101 0.00119 0.00095
Br19 0.00089 0.00295 0.00019
Br20 0.00075 -0.00095 0.00002
Br21 0.00346 -0.00288 -0.00071
Br22 0.00045 -0.00077 -0.00113
Br23 -0.00104 0.00009 0.00037
Br24 -0.00094 0.00011 0.00054
Br25 -0.00065 -0.00006 -0.00097
Br26 -0.00144 0.00071 -0.00106
Br27 -0.00101 0.00086 -0.00128
Br28 -0.00043 0.00071 -0.00104
Br29 0.00209 -0.00085 -0.00125
Br30 -0.00019 -0.00011 0.00068
Br31 0.00016 0.00101 0.00054
Br32 -0.00030 -0.00022 -0.00008
Br33 0.00023 0.00027 0.00003
Br34 -0.00067 0.00140 0.00063
Br35 0.00004 -0.00233 0.00025
Br36 -0.00024 0.00073 0.00048
Te1 0.00606 0.03543 -0.00126
Te2 -0.00126 0.00128 -0.00083
Te3 0.00145 -0.00422 -0.00072
Te4 0.00126 -0.00051 -0.00023
Te5 0.00119 -0.00045 0.00119
Te6 -0.00001 -0.00095 0.00023
Er1 -0.02200 0.02075 -0.00926
Er2 -0.00054 -0.00007 0.00090
Er3 0.00170 -0.00394 -0.00087
Er4 0.00218 0.00077 -0.00212
Er5 -0.00109 -0.00003 -0.00420
Er6 -0.00122 -0.00092 -0.00234

Br6 moved by -0.00300 -0.01470 0.00000
Cl1 -0.00093 -0.00067 0.00052
Cl2 -0.00124 -0.00012 0.00028
Cl3 -0.00043 -0.00104 -0.00335
Cl4 0.00139 -0.00097 0.00092
Cl5 0.00051 0.00003 0.00066
Cl6 -0.00076 -0.00002 -0.00214
Cl7 0.00113 -0.00102 -0.00023
Cl8 0.00104 -0.00004 -0.00024
K1 0.00003 0.00145 -0.00194
K2 0.00050 -0.00046 -0.00106
Br1 -0.00096 0.00180 -0.00004
Br2 -0.00118 -0.00044 0.00083
Br3 -0.00056 0.00003 0.00056
Br4 -0.00522 -0.01317 -0.00172
Br5 -0.00026 -0.00025 -0.00003
Br6 -0.00133 0.06463 -0.00586
Br7 -0.00030 -0.00053 -0.00043
Br8 -0.00094 -0.00083 0.00051
Br9 -0.00437 -0.00019 -0.00447
Br10 0.00037 -0.00036 -0.00065
Br11 -0.00039 0.00125 0.00022
Br12 -0.00026 -0.00151 0.00020
Br13 0.00026 -0.00060 -0.00154
Br14 0.00126 0.00008 -0.00493
Br15 0.00131 -0.00140 0.00292
Br16 0.00082 -0.00096 0.00151
Br17 0.00022 0.00042 0.00107
Br18 0.00076 0.00115 0.00203
Br19 0.00056 -0.00059 0.00098
Br20 0.00071 -0.00139 0.00119
Br21 -0.00211 0.00409 -0.00187
Br22 0.00079 -0.00056 -0.00144
Br23 -0.00048 0.00051 0.00065
Br24 -0.00058 -0.00072 0.00048
Br25 -0.00134 -0.00078 -0.00069
Br26 -0.00055 0.00012 -0.00059
Br27 -0.00030 -0.00099 -0.00118
Br28 -0.00088 -0.00057 -0.00142
Br29 -0.00209 0.00078 0.00202
Br30 0.00006 0.00012 0.00010
Br31 0.00013 0.00154 0.00050
Br32 0.00057 -0.00223 0.00109
Br33 -0.00002 -0.00048 0.00014
Br34 0.00089 -0.00120 -0.00047
Br35 -0.00031 0.00066 -0.00035
Br36 -0.00005 0.00096 -0.00064
Te1 -0.00782 -0.03407 0.00097
Te2 -0.00131 -0.00074 0.00022
Te3 0.00093 0.00324 0.00053
Te4 0.00113 0.00146 0.00002
Te5 -0.00042 0.00058 -0.00302
Te6 0.00077 0.00082 -0.00202
Er1 0.02070 -0.01985 0.01281
Er2 -0.00056 -0.00100 0.00270
Er3 0.00191 0.00016 0.00011
Er4 0.00144 0.00298 0.00137
Er5 -0.00118 0.00016 0.00303
Er6 -0.00103 0.00073 0.00113

Br6 moved by 0.00277 0.00001 0.01474
Cl1 -0.00082 0.00071 0.00112
Cl2 -0.00049 0.00029 0.00123
Cl3 -0.00097 0.00039 -0.00137
Cl4 0.00087 -0.00055 0.00205
Cl5 0.00141 0.00128 0.00194
Cl6 -0.00059 0.00039 -0.00154
Cl7 0.00130 -0.00028 0.00018
Cl8 0.00154 0.00113 0.00018
K1 0.00075 0.00020 -0.00036
K2 0.00049 -0.00035 -0.00118
Br1 -0.00072 0.00109 0.00007
Br2 -0.00051 -0.00005 0.00053
Br3 -0.00084 0.00024 0.00071
Br4 0.00117 0.00467 0.00026
Br5 -0.00087 0.00012 0.00089
Br6 -0.03795 0.01394 -0.03382
Br7 0.00010 -0.00094 -0.00008
Br8 -0.00044 0.00038 0.00033
Br9 0.00422 0.00340 0.00129
Br10 0.00030 -0.00060 0.00002
Br11 -0.00030 0.00129 0.00042
Br12 -0.00042 -0.00121 0.00008
Br13 0.00007 -0.00064 -0.00064
Br14 0.00176 0.00470 0.00000
Br15 0.00146 -0.00177 0.00210
Br16 0.00090 -0.00118 0.00195
Br17 0.00035 0.00053 0.00087
Br18 0.00092 0.00114 0.00131
Br19 0.00089 0.00160 0.00012
Br20 0.00073 -0.00124 0.00086
Br21 0.00161 0.00137 -0.00351
Br22 0.00056 -0.00068 -0.00102
Br23 -0.00072 0.00027 0.00043
Br24 -0.00071 -0.00032 0.00050
Br25 -0.00098 -0.00039 -0.00091
Br26 -0.00079 0.00030 -0.00075
Br27 -0.00084 0.00019 -0.00135
Br28 -0.00043 0.00046 -0.00101
Br29 0.00705 -0.00549 0.00025
Br30 -0.00028 -0.00010 0.00087
Br31 0.00033 0.00119 0.00068
Br32 -0.00246 -0.00446 -0.00162
Br33 0.00010 -0.00011 0.00013
Br34 0.00003 0.00040 0.00020
Br35 0.00197 -0.00061 0.00489
Br36 -0.00023 0.00075 0.00036
Te1 -0.00262 -0.00645 0.00943
Te2 -0.00119 0.00081 -0.00179
Te3 0.00108 -0.00129 0.00032
Te4 0.00131 0.00030 -0.00075
Te5 -0.00012 0.00053 -0.00118
Te6 0.00035 0.00011 -0.00033
Er1 0.02236 -0.01008 0.02092
Er2 -0.00052 -0.00020 0.00090
Er3 0.00183 -0.00270 -0.00053
Er4 0.00176 0.00075 -0.00118
Er5 -0.00145 -0.00282 -0.00196
Er6 -0.00131 -0.00042 -0.00153

Br6 moved by -0.00277 -0.00001 -0.01474
Cl1 -0.00101 -0.00042 0.00069
Cl2 -0.00134 -0.00058 0.00058
Cl3 -0.00029 -0.00096 -0.00215
Cl4 0.00146 -0.00131 0.00110
Cl5 0.00091 0.00058 0.00120
Cl6 -0.00068 0.00016 -0.00198
Cl7 0.00115 -0.00069 -0.00011
Cl8 0.00090 -0.00015 -0.00011
K1 0.00020 0.00052 -0.00144
K2 0.00047 -0.00037 -0.00062
Br1 -0.00094 0.00155 -0.00008
Br2 -0.00098 -0.00028 0.00074
Br3 -0.00064 0.00009 0.00055
Br4 -0.00286 -0.00738 -0.00028
Br5 -0.00033 -0.00023 0.00001
Br6 0.03909 -0.01300 0.03362
Br7 -0.00028 -0.00060 -0.00044
Br8 -0.00075 -0.00027 0.00056
Br9 -0.00364 -0.00248 -0.00186
Br10 0.00035 -0.00034 -0.00059
Br11 -0.00040 0.00122 0.00006
Br12 -0.00028 -0.00130 0.00041
Br13 0.00046 -0.00063 -0.00188
Br14 -0.00119 -0.00328 -0.00246
Br15 0.00031 -0.00060 0.00090
Br16 -0.00005 -0.00010 -0.00006
Br17 0.00049 0.00073 0.00097
Br18 0.00084 0.00121 0.00168
Br19 0.00056 0.00074 0.00108
Br20 0.00073 -0.00110 0.00034
Br21 -0.00033 -0.00001 0.00093
Br22 0.00068 -0.00065 -0.00156
Br23 -0.00080 0.00033 0.00059
Br24 -0.00082 -0.00028 0.00052
Br25 -0.00101 -0.00044 -0.00074
Br26 -0.00120 0.00053 -0.00091
Br27 -0.00047 -0.00033 -0.00111
Br28 -0.00088 -0.00032 -0.00144
Br29 -0.00720 0.00552 0.00049
Br30 0.00016 0.00011 -0.00009
Br31 -0.00004 0.00137 0.00035
Br32 0.00275 0.00191 0.00266
Br33 0.00011 -0.00010 0.00003
Br34 0.00018 -0.00019 -0.00003
Br35 -0.00232 -0.00107 -0.00520
Br36 -0.00006 0.00094 -0.00053
Te1 0.00004 0.00580 -0.00995
Te2 -0.00138 -0.00029 0.00121
Te3 0.00131 0.00034 -0.00052
Te4 0.00108 0.00067 0.00055
Te5 0.00088 -0.00038 -0.00064
Te6 0.00041 -0.00026 -0.00150
Er1 -0.02465 0.01176 -0.01762
Er2 -0.00057 -0.00089 0.00271
Er3 0.00179 -0.00106 -0.00021
Er4 0.00186 0.00303 0.00043
Er5 -0.00081 0.00304 0.00078
Er6 -0.00095 0.00023 0.00036

Br9 moved by 0.01500 0.00000 0.00001
Cl1 -0.00094 0.00031 0.00091
Cl2 -0.00097 0.00014 0.00398
Cl3 0.00406 -0.00243 -0.00397
Cl4 0.00340 -0.00144 -0.00005
Cl5 0.00125 0.00107 0.00161
Cl6 -0.00058 0.00035 -0.00178
Cl7 0.00119 -0.00037 0.00002
Cl8 0.00072 0.00067 0.00130
K1 0.00046 0.00011 -0.00083
K2 0.00050 -0.00030 -0.00072
Br1 -0.00086 0.00129 0.00003
Br2 -0.00037 -0.00014 0.00043
Br3 -0.00073 0.00014 0.00058
Br4 -0.00044 -0.00032 0.00004
Br5 -0.00030 -0.00013 0.00018
Br6 0.00639 0.00426 0.00256
Br7 -0.00011 -0.00073 -0.00028
Br8 -0.00043 0.00025 0.00036
Br9 -0.03702 -0.02860 0.02128
Br10 0.00032 -0.00040 -0.00031
Br11 -0.00037 0.00124 0.00010
Br12 -0.00032 -0.00114 0.00036
Br13 0.00028 -0.00065 -0.00150
Br14 0.00022 0.00068 -0.00112
Br15 0.00068 -0.00142 0.00015
Br16 0.00060 -0.00080 0.00092
Br17 0.00047 0.00068 0.00093
Br18 0.00089 0.00119 0.00151
Br19 0.00069 0.00157 0.00080
Br20 0.00073 -0.00104 -0.00041
Br21 0.00091 -0.00041 -0.00139
Br22 0.00059 -0.00069 -0.00139
Br23 -0.00087 0.00013 0.00044
Br24 -0.00086 -0.00018 0.00055
Br25 -0.00088 -0.00033 -0.00081
Br26 -0.00113 0.00048 -0.00090
Br27 -0.00075 0.00015 -0.00128
Br28 -0.00077 -0.00015 -0.00137
Br29 -0.00024 -0.00238 0.00029
Br30 -0.00002 0.00002 0.00031
Br31 0.00005 0.00124 0.00044
Br32 0.00206 0.00044 0.00120
Br33 0.00016 0.00004 0.00002
Br34 0.00021 0.00020 0.00057
Br35 0.00135 0.00272 -0.00348
Br36 -0.00015 0.00091 -0.00010
Te1 -0.00359 -0.00154 -0.00066
Te2 -0.00118 0.00029 0.00012
Te3 0.00098 -0.00147 -0.00034
Te4 0.00112 0.00026 0.00043
Te5 0.00055 0.00057 0.00056
Te6 0.00034 -0.00035 -0.00108
Er1 0.01284 0.02625 0.00028
Er2 -0.00058 -0.00062 0.00191
Er3 0.00183 -0.00233 -0.00023
Er4 -0.00005 0.00219 0.00009
Er5 0.00982 0.00088 -0.02066
Er6 -0.00115 -0.00036 -0.00060

Br9 moved by -0.01500 0.00000 -0.00001
Cl1 -0.00089 -0.00002 0.00090
Cl2 -0.00084 -0.00042 -0.00218
Cl3 -0.00528 0.00182 0.00037
Cl4 -0.00109 -0.00041 0.00324
Cl5 0.00107 0.00080 0.00154
Cl6 -0.00068 0.00020 -0.00173
Cl7 0.00125 -0.00061 0.00005
Cl8 0.00173 0.00032 -0.00121
K1 0.00049 0.00061 -0.00096
K2 0.00046 -0.00041 -0.00108
Br1 -0.00080 0.00134 -0.00005
Br2 -0.00113 -0.00020 0.00084
Br3 -0.00076 0.00019 0.00067
Br4 -0.00122 -0.00231 -0.00005
Br5 -0.00090 0.00003 0.00072
Br6 -0.00650 -0.00261 -0.00301
Br7 -0.00006 -0.00081 -0.00024
Br8 -0.00077 -0.00014 0.00053
Br9 0.03780 0.02910 -0.02149
Br10 0.00033 -0.00054 -0.00025
Br11 -0.00032 0.00127 0.00039
Br12 -0.00038 -0.00137 0.00012
Br13 0.00025 -0.00061 -0.00101
Br14 0.00031 0.00059 -0.00140
Br15 0.00109 -0.00091 0.00283
Br16 0.00024 -0.00045 0.00092
Br17 0.00037 0.00058 0.00091
Br18 0.00088 0.00116 0.00148
Br19 0.00076 0.00078 0.00039
Br20 0.00073 -0.00130 0.00163
Br21 0.00034 0.00173 -0.00120
Br22 0.00065 -0.00063 -0.00119
Br23 -0.00066 0.00047 0.00059
Br24 -0.00066 -0.00042 0.00048
Br25 -0.00111 -0.00051 -0.00085
Br26 -0.00086 0.00034 -0.00075
Br27 -0.00057 -0.00029 -0.00118
Br28 -0.00053 0.00029 -0.00109
Br29 0.00012 0.00238 0.00048
Br30 -0.00011 -0.00001 0.00047
Br31 0.00024 0.00131 0.00059
Br32 -0.00178 -0.00304 -0.00018
Br33 0.00006 -0.00025 0.00015
Br34 0.00000 0.00000 -0.00039
Br35 -0.00164 -0.00438 0.00328
Br36 -0.00014 0.00078 -0.00006
Te1 0.00102 0.00099 0.00010
Te2 -0.00140 0.00024 -0.00071
Te3 0.00143 0.00049 0.00013
Te4 0.00127 0.00071 -0.00064
Te5 0.00022 -0.00043 -0.00240
Te6 0.00042 0.00020 -0.00074
Er1 -0.01410 -0.02471 0.00340
Er2 -0.00051 -0.00046 0.00170
Er3 0.00179 -0.00144 -0.00052
Er4 0.00368 0.00157 -0.00084
Er5 -0.01218 -0.00077 0.01908
Er6 -0.00110 0.00017 -0.00058

Br9 moved by 0.00300 0.01470 0.00000
Cl1 -0.00096 0.00081 0.00101
Cl2 -0.00031 -0.00175 0.00221
Cl3 -0.00258 0.00006 0.00039
Cl4 -0.00024 -0.00058 0.00393
Cl5 0.00142 0.00138 0.00175
Cl6 -0.00044 0.00059 -0.00168
Cl7 0.00116 -0.00005 0.00010
Cl8 0.00250 0.00431 0.00617
K1 0.00043 -0.00091 -0.00050
K2 0.00050 0.00000 -0.00111
Br1 -0.00072 0.00079 -0.00005
Br2 0.00018 0.00015 0.00023
Br3 -0.00096 0.00033 0.00079
Br4 -0.00039 -0.00025 0.00027
Br5 -0.00118 0.00006 0.00161
Br6 0.00510 0.00131 0.00251
Br7 0.00008 -0.00084 -0.00017
Br8 -0.00004 0.00069 0.00010
Br9 -0.03636 -0.08856 -0.00201
Br10 0.00026 -0.00024 -0.00018
Br11 -0.00031 0.00132 0.00047
Br12 -0.00041 -0.00134 0.00010
Br13 0.00044 -0.00073 -0.00145
Br14 -0.00036 0.00073 0.00007
Br15 0.00075 -0.00133 0.00034
Br16 0.00098 -0.00120 0.00104
Br17 0.00093 0.00124 0.00086
Br18 0.00094 0.00134 0.00125
Br19 0.00057 0.00243 0.00093
Br20 0.00071 -0.00133 0.00028
Br21 0.00010 0.00247 0.00188
Br22 0.00054 -0.00074 -0.00132
Br23 -0.00099 -0.00025 0.00043
Br24 -0.00120 0.00061 0.00061
Br25 -0.00019 0.00025 -0.00081
Br26 -0.00079 0.00020 -0.00079
Br27 -0.00108 0.00042 -0.00161
Br28 -0.00025 0.00085 -0.00080
Br29 -0.00332 0.00440 -0.00014
Br30 0.00007 0.00004 0.00051
Br31 0.00007 0.00112 0.00043
Br32 0.00484 0.00583 0.00262
Br33 0.00018 0.00010 0.00011
Br34 -0.00069 0.00167 0.00028
Br35 0.00358 -0.00065 -0.00733
Br36 -0.00029 0.00113 0.00018
Te1 -0.00202 -0.00129 -0.00423
Te2 -0.00148 0.00117 0.00025
Te3 0.00079 -0.00318 0.00020
Te4 0.00141 -0.00025 -0.00109
Te5 0.00022 0.00155 -0.00028
Te6 -0.00047 -0.00240 -0.00083
Er1 0.02394 0.06296 0.00367
Er2 -0.00070 -0.00076 0.00135
Er3 0.00184 -0.00340 -0.00010
Er4 0.00056 0.00156 -0.00368
Er5 0.00490 0.00943 -0.00776
Er6 -0.00124 -0.00127 -0.00104

Br9 moved by -0.00300 -0.01470 0.00000
Cl1 -0.00087 -0.00052 0.00080
Cl2 -0.00147 0.00148 -0.00032
Cl3 0.00126 -0.00058 -0.00390
Cl4 0.00249 -0.00127 -0.00070
Cl5 0.00090 0.00048 0.00140
Cl6 -0.00083 -0.00003 -0.00183
Cl7 0.00129 -0.00092 -0.00003
Cl8 -0.00007 -0.00341 -0.00626
K1 0.00051 0.00161 -0.00129
K2 0.00046 -0.00071 -0.00069
Br1 -0.00093 0.00184 0.00003
Br2 -0.00169 -0.00050 0.00104
Br3 -0.00053 0.00001 0.00047
Br4 -0.00127 -0.00240 -0.00028
Br5 -0.00003 -0.00015 -0.00070
Br6 -0.00522 0.00019 -0.00302
Br7 -0.00025 -0.00071 -0.00035
Br8 -0.00115 -0.00058 0.00080
Br9 0.03516 0.08517 0.00092
Br10 0.00040 -0.00070 -0.00038
Br11 -0.00039 0.00119 0.00001
Br12 -0.00029 -0.00117 0.00038
Br13 0.00009 -0.00053 -0.00107
Br14 0.00089 0.00053 -0.00259
Br15 0.00101 -0.00102 0.00264
Br16 -0.00014 -0.00006 0.00080
Br17 -0.00009 0.00002 0.00098
Br18 0.00082 0.00101 0.00173
Br19 0.00088 -0.00008 0.00026
Br20 0.00075 -0.00101 0.00093
Br21 0.00114 -0.00113 -0.00441
Br22 0.00070 -0.00058 -0.00125
Br23 -0.00053 0.00085 0.00060
Br24 -0.00033 -0.00120 0.00041
Br25 -0.00179 -0.00109 -0.00085
Br26 -0.00120 0.00063 -0.00086
Br27 -0.00023 -0.00056 -0.00084
Br28 -0.00105 -0.00069 -0.00165
Br29 0.00315 -0.00433 0.00089
Br30 -0.00020 -0.00003 0.00027
Br31 0.00023 0.00144 0.00060
Br32 -0.00446 -0.00827 -0.00155
Br33 0.00003 -0.00030 0.00006
Br34 0.00092 -0.00147 -0.00010
Br35 -0.00382 -0.00106 0.00706
Br36 0.00000 0.00056 -0.00034
Te1 -0.00059 0.00083 0.00362
Te2 -0.00110 -0.00063 -0.00085
Te3 0.00161 0.00220 -0.00040
Te4 0.00098 0.00121 0.00087
Te5 0.00055 -0.00140 -0.00155
Te6 0.00123 0.00224 -0.00097
Er1 -0.02320 -0.05763 0.00038
Er2 -0.00040 -0.00032 0.00225
Er3 0.00178 -0.00037 -0.00066
Er4 0.00309 0.00213 0.00292
Er5 -0.00717 -0.00926 0.00671
Er6 -0.00101 0.00107 -0.00015

Br9 moved by 0.00277 0.00001 0.01474
Cl1 -0.00083 0.00038 0.00108
Cl2 0.00278 0.00022 0.00770
Cl3 -0.00332 0.00119 -0.00248
Cl4 -0.00447 0.00034 0.00819
Cl5 0.00123 0.00109 0.00183
Cl6 -0.00060 0.00036 -0.00149
Cl7 0.00130 -0.00037 0.00021
Cl8 0.00272 0.00525 0.00313
K1 0.00053 -0.00012 -0.00042
K2 0.00046 -0.00025 -0.00169
Br1 -0.00061 0.00064 -0.00007
Br2 -0.00064 0.00002 0.00073
Br3 -0.00100 0.00039 0.00088
Br4 -0.00032 0.00051 -0.00005
Br5 -0.00157 0.00058 0.00192
Br6 0.00446 0.00491 0.00119
Br7 0.00023 -0.00107 -0.00002
Br8 -0.00051 0.00022 0.00041
Br9 0.01394 -0.01035 -0.06752
Br10 0.00029 -0.00056 0.00003
Br11 -0.00026 0.00135 0.00079
Br12 -0.00056 -0.00137 -0.00020
Br13 0.00016 -0.00062 -0.00062
Br14 0.00003 0.00065 -0.00108
Br15 0.00017 -0.00139 0.00656
Br16 0.00054 -0.00079 0.00108
Br17 0.00058 0.00082 0.00082
Br18 0.00094 0.00123 0.00110
Br19 0.00077 0.00129 -0.00001
Br20 0.00074 -0.00158 0.00289
Br21 -0.00055 0.00411 0.00061
Br22 0.00051 -0.00071 -0.00103
Br23 -0.00069 0.00021 0.00052
Br24 -0.00089 0.00011 0.00050
Br25 -0.00064 -0.00011 -0.00091
Br26 -0.00048 0.00010 -0.00065
Br27 -0.00072 -0.00013 -0.00131
Br28 0.00004 0.00138 -0.00073
Br29 -0.00042 -0.00042 -0.00120
Br30 -0.00021 -0.00009 0.00091
Br31 0.00036 0.00114 0.00068
Br32 0.00044 0.00053 0.00085
Br33 0.00003 -0.00024 0.00026
Br34 0.00068 -0.00072 -0.00014
Br35 -0.00338 -0.00692 -0.00082
Br36 -0.00029 0.00083 0.00039
Te1 -0.00059 -0.00487 0.00034
Te2 -0.00154 0.00157 -0.00155
Te3 0.00102 -0.00018 0.00130
Te4 0.00175 0.00024 -0.00224
Te5 -0.00071 0.00017 -0.00369
Te6 -0.00006 -0.00106 0.00004
Er1 -0.00076 0.00364 0.01019
Er2 -0.00060 -0.00026 0.00082
Er3 0.00177 -0.00221 -0.00075
Er4 0.00148 -0.00211 -0.00130
Er5 -0.01154 0.00344 0.03540
Er6 -0.00119 -0.00040 -0.00140

Br9 moved by -0.00277 -0.00001 -0.01474
Cl1 -0.00100 -0.00010 0.00072
Cl2 -0.00469 -0.00049 -0.00610
Cl3 0.00205 -0.00174 -0.00099
Cl4 0.00687 -0.00221 -0.00514
Cl5 0.00109 0.00078 0.00131
Cl6 -0.00066 0.00019 -0.00202
Cl7 0.00115 -0.00061 -0.00014
Cl8 -0.00029 -0.00435 -0.00310
K1 0.00042 0.00084 -0.00137
K2 0.00050 -0.00047 -0.00010
Br1 -0.00105 0.00200 0.00006
Br2 -0.00085 -0.00035 0.00053
Br3 -0.00048 -0.00006 0.00038
Br4 -0.00134 -0.00314 0.00003
Br5 0.00037 -0.00069 -0.00102
Br6 -0.00460 -0.00333 -0.00173
Br7 -0.00040 -0.00047 -0.00050
Br8 -0.00068 -0.00012 0.00049
Br9 -0.01437 0.01195 0.06938
Br10 0.00036 -0.00038 -0.00059
Br11 -0.00044 0.00116 -0.00031
Br12 -0.00014 -0.00114 0.00068
Br13 0.00037 -0.00065 -0.00190
Br14 0.00050 0.00061 -0.00146
Br15 0.00155 -0.00097 -0.00343
Br16 0.00029 -0.00046 0.00076
Br17 0.00025 0.00044 0.00102
Br18 0.00083 0.00111 0.00189
Br19 0.00068 0.00105 0.00120
Br20 0.00072 -0.00076 -0.00167
Br21 0.00178 -0.00271 -0.00316
Br22 0.00073 -0.00061 -0.00154
Br23 -0.00083 0.00039 0.00049
Br24 -0.00064 -0.00072 0.00053
Br25 -0.00135 -0.00073 -0.00074
Br26 -0.00151 0.00073 -0.00101
Br27 -0.00059 -0.00001 -0.00115
Br28 -0.00135 -0.00124 -0.00172
Br29 0.00032 0.00037 0.00197
Br30 0.00008 0.00010 -0.00013
Br31 -0.00007 0.00142 0.00036
Br32 -0.00020 -0.00316 0.00016
Br33 0.00018 0.00003 -0.00010
Br34 -0.00046 0.00091 0.00032
Br35 0.00313 0.00526 0.00068
Br36 0.00000 0.00086 -0.00056
Te1 -0.00195 0.00434 -0.00086
Te2 -0.00104 -0.00106 0.00095
Te3 0.00137 -0.00079 -0.00150
Te4 0.00064 0.00075 0.00203
Te5 0.00145 -0.00005 0.00191
Te6 0.00082 0.00093 -0.00186
Er1 -0.00041 -0.00271 -0.00661
Er2 -0.00049 -0.00082 0.00279
Er3 0.00185 -0.00155 0.00001
Er4 0.00213 0.00589 0.00050
Er5 0.01046 -0.00366 -0.03886
Er6 -0.00106 0.00022 0.00023

Br11 moved by 0.01500 0.00000 0.00001
Cl1 -0.00104 0.00042 0.00090
Cl2 -0.00081 -0.00004 0.00076
Cl3 -0.00057 -0.00014 -0.00174
Cl4 0.00108 -0.00074 0.00160
Cl5 0.00134 0.00118 0.00164
Cl6 -0.00029 -0.00077 -0.00214
Cl7 0.00298 0.00141 0.00213
Cl8 0.00128 0.00061 0.00004
K1 0.00045 0.00033 -0.00112
K2 -0.00011 0.00072 -0.00073
Br1 -0.00081 0.00139 -0.00009
Br2 -0.00081 -0.00023 0.00083
Br3 0.01171 -0.00385 0.00455
Br4 -0.00080 -0.00125 -0.00001
Br5 0.00054 -0.00114 -0.00377
Br6 -0.00004 0.00080 -0.00022
Br7 -0.00016 -0.00069 -0.00032
Br8 -0.00091 0.00012 0.00085
Br9 0.00030 0.00052 -0.00018
Br10 0.00036 -0.00041 -0.00050
Br11 -0.05771 -0.00829 -0.05693
Br12 -0.00001 -0.00130 0.00093
Br13 0.00028 -0.00060 -0.00133
Br14 0.00024 0.00064 -0.00118
Br15 0.00092 -0.00117 0.00138
Br16 0.00050 -0.00066 0.00101
Br17 0.00031 0.00051 0.00093
Br18 0.00085 0.00124 0.00176
Br19 0.00067 0.00135 0.00103
Br20 0.00487 0.00689 0.00312
Br21 0.00062 0.00066 -0.00125
Br22 0.00064 -0.00065 -0.00135
Br23 -0.00096 0.00026 0.00050
Br24 -0.00068 -0.00047 0.00062
Br25 -0.00089 -0.00063 -0.00062
Br26 0.00090 -0.00043 0.00138
Br27 -0.00089 0.00065 -0.00022
Br28 0.00182 0.00035 0.00181
Br29 -0.00009 0.00001 0.00046
Br30 -0.00002 0.00004 0.00031
Br31 0.00012 0.00132 0.00049
Br32 0.00020 -0.00128 0.00056
Br33 -0.00182 -0.00027 -0.00149
Br34 0.00011 0.00019 0.00022
Br35 -0.00016 -0.00077 0.00001
Br36 -0.00013 0.00102 -0.00023
Te1 -0.00135 -0.00038 -0.00048
Te2 -0.00131 0.00008 -0.00011
Te3 0.00050 -0.00070 -0.00200
Te4 0.03713 0.00735 0.04810
Te5 0.00216 0.00094 -0.00030
Te6 0.00054 0.00073 -0.00171
Er1 -0.00055 0.00050 0.00164
Er2 -0.00053 -0.00074 0.00210
Er3 0.00266 -0.00306 -0.00063
Er4 -0.00024 -0.00034 0.00027
Er5 -0.00089 -0.00022 -0.00082
Er6 -0.00151 -0.00101 -0.00047

Br11 moved by -0.01500 0.00000 -0.00001
Cl1 -0.00079 -0.00014 0.00091
Cl2 -0.00101 -0.00025 0.00106
Cl3 -0.00069 -0.00042 -0.00177
Cl4 0.00124 -0.00112 0.00156
Cl5 0.00098 0.00069 0.00150
Cl6 -0.00097 0.00132 -0.00137
Cl7 -0.00059 -0.00245 -0.00213
Cl8 0.00117 0.00037 0.00004
K1 0.00050 0.00039 -0.00067
K2 0.00106 -0.00143 -0.00106
Br1 -0.00085 0.00125 0.00007
Br2 -0.00068 -0.00010 0.00044
Br3 -0.01296 0.00412 -0.00305
Br4 -0.00086 -0.00139 0.00000
Br5 -0.00175 0.00105 0.00468
Br6 -0.00014 0.00074 -0.00030
Br7 -0.00001 -0.00085 -0.00020
Br8 -0.00029 -0.00001 0.00004
Br9 0.00035 0.00043 -0.00038
Br10 0.00030 -0.00053 -0.00006
Br11 0.05631 0.01070 0.05538
Br12 -0.00068 -0.00121 -0.00044
Br13 0.00025 -0.00066 -0.00119
Br14 0.00029 0.00063 -0.00135
Br15 0.00085 -0.00118 0.00161
Br16 0.00034 -0.00060 0.00082
Br17 0.00053 0.00075 0.00091
Br18 0.00091 0.00111 0.00123
Br19 0.00078 0.00100 0.00017
Br20 -0.00336 -0.00905 -0.00189
Br21 0.00062 0.00066 -0.00133
Br22 0.00060 -0.00067 -0.00123
Br23 -0.00057 0.00032 0.00051
Br24 -0.00084 -0.00013 0.00041
Br25 -0.00109 -0.00020 -0.00103
Br26 -0.00294 0.00128 -0.00310
Br27 -0.00042 -0.00078 -0.00220
Br28 -0.00311 -0.00021 -0.00423
Br29 -0.00004 -0.00002 0.00032
Br30 -0.00010 -0.00003 0.00047
Br31 0.00017 0.00123 0.00054
Br32 0.00010 -0.00128 0.00047
Br33 0.00200 0.00008 0.00162
Br34 0.00009 0.00002 -0.00005
Br35 -0.00013 -0.00093 -0.00017
Br36 -0.00015 0.00067 0.00007
Te1 -0.00123 -0.00013 -0.00011
Te2 -0.00127 0.00044 -0.00048
Te3 0.00188 -0.00028 0.00177
Te4 -0.03418 -0.00641 -0.04644
Te5 -0.00141 -0.00074 -0.00153
Te6 0.00022 -0.00088 -0.00012
Er1 -0.00055 0.00059 0.00197
Er2 -0.00056 -0.00034 0.00152
Er3 0.00099 -0.00072 -0.00011
Er4 0.00386 0.00410 -0.00104
Er5 -0.00137 0.00041 -0.00037
Er6 -0.00076 0.00083 -0.00071

Br11 moved by 0.00300 0.01470 0.00000
Cl1 -0.00104 -0.00004 0.00089
Cl2 -0.00082 -0.00005 0.00098
Cl3 -0.00074 -0.00019 -0.00152
Cl4 0.00111 -0.00086 0.00175
Cl5 0.00116 0.00087 0.00157
Cl6 -0.00179 0.00355 -0.00013
Cl7 0.00214 0.00002 0.00141
Cl8 0.00131 0.00044 0.00015
K1 0.00048 0.00035 -0.00082
K2 -0.00007 0.00092 -0.00005
Br1 -0.00087 0.00164 -0.00010
Br2 -0.00078 -0.00017 0.00064
Br3 -0.00173 -0.00169 -0.00196
Br4 -0.00083 -0.00130 0.00001
Br5 -0.00106 0.00018 0.00257
Br6 -0.00005 0.00078 -0.00023
Br7 -0.00018 -0.00052 -0.00030
Br8 -0.00063 0.00006 0.00035
Br9 0.00031 0.00055 -0.00017
Br10 0.00022 -0.00056 -0.00019
Br11 -0.02112 -0.03135 -0.01939
Br12 -0.00024 -0.00123 0.00039
Br13 0.00024 -0.00060 -0.00124
Br14 0.00025 0.00063 -0.00121
Br15 0.00114 -0.00114 0.00121
Br16 0.00105 -0.00147 0.00108
Br17 0.00041 0.00065 0.00081
Br18 0.00092 0.00106 0.00123
Br19 0.00075 0.00115 0.00045
Br20 0.01072 0.00972 0.00512
Br21 0.00060 0.00068 -0.00126
Br22 0.00074 -0.00059 -0.00128
Br23 -0.00078 0.00024 0.00041
Br24 -0.00080 -0.00027 0.00045
Br25 -0.00073 -0.00041 -0.00100
Br26 0.00023 -0.00118 -0.00134
Br27 -0.00069 0.00029 -0.00087
Br28 0.00053 -0.00047 0.00055
Br29 -0.00009 0.00002 0.00043
Br30 -0.00002 0.00006 0.00035
Br31 0.00018 0.00145 0.00056
Br32 0.00016 -0.00125 0.00053
Br33 -0.00283 0.00326 -0.01133
Br34 0.00010 0.00014 0.00008
Br35 -0.00015 -0.00075 0.00003
Br36 -0.00010 0.00085 -0.00009
Te1 -0.00126 -0.00031 -0.00039
Te2 -0.00128 -0.00052 -0.00028
Te3 0.00102 -0.00050 -0.00031
Te4 0.01548 0.01548 0.02038
Te5 -0.00105 0.00214 0.00074
Te6 0.00027 0.00017 -0.00042
Er1 -0.00056 0.00041 0.00162
Er2 -0.00053 -0.00089 0.00189
Er3 0.00303 -0.00163 -0.00024
Er4 0.00131 0.00142 -0.00066
Er5 -0.00097 -0.00007 -0.00100
Er6 -0.00208 0.00084 -0.00088

Br11 moved by -0.00300 -0.01470 0.00000
Cl1 -0.00077 0.00033 0.00092
Cl2 -0.00101 -0.00025 0.00083
Cl3 -0.00052 -0.00037 -0.00200
Cl4 0.00122 -0.00100 0.00140
Cl5 0.00116 0.00100 0.00157
Cl6 0.00058 -0.00313 -0.00344
Cl7 0.00029 -0.00099 -0.00137
Cl8 0.00113 0.00054 -0.00007
K1 0.00047 0.00036 -0.00097
K2 0.00098 -0.00155 -0.00172
Br1 -0.00079 0.00100 0.00008
Br2 -0.00070 -0.00016 0.00062
Br3 0.00017 0.00208 0.00321
Br4 -0.00083 -0.00133 -0.00002
Br5 -0.00015 -0.00030 -0.00165
Br6 -0.00013 0.00076 -0.00030
Br7 0.00001 -0.00102 -0.00022
Br8 -0.00056 0.00005 0.00055
Br9 0.00035 0.00039 -0.00040
Br10 0.00043 -0.00037 -0.00037
Br11 0.02026 0.03379 0.01990
Br12 -0.00046 -0.00128 0.00008
Br13 0.00029 -0.00066 -0.00127
Br14 0.00028 0.00063 -0.00132
Br15 0.00062 -0.00121 0.00178
Br16 -0.00022 0.00022 0.00076
Br17 0.00043 0.00061 0.00102
Br18 0.00084 0.00129 0.00175
Br19 0.00070 0.00119 0.00073
Br20 -0.00893 -0.01170 -0.00377
Br21 0.00064 0.00065 -0.00132
Br22 0.00050 -0.00073 -0.00130
Br23 -0.00075 0.00037 0.00062
Br24 -0.00073 -0.00033 0.00057
Br25 -0.00126 -0.00043 -0.00066
Br26 -0.00223 0.00202 -0.00029
Br27 -0.00061 -0.00045 -0.00160
Br28 -0.00187 0.00060 -0.00305
Br29 -0.00003 -0.00003 0.00035
Br30 -0.00010 -0.00004 0.00043
Br31 0.00011 0.00111 0.00048
Br32 0.00013 -0.00132 0.00050
Br33 0.00305 -0.00352 0.01166
Br34 0.00011 0.00007 0.00009
Br35 -0.00014 -0.00096 -0.00020
Br36 -0.00019 0.00085 -0.00008
Te1 -0.00132 -0.00021 -0.00019
Te2 -0.00130 0.00103 -0.00031
Te3 0.00139 -0.00047 0.00013
Te4 -0.01324 -0.01475 -0.02082
Te5 0.00188 -0.00200 -0.00258
Te6 0.00048 -0.00034 -0.00138
Er1 -0.00054 0.00067 0.00199
Er2 -0.00057 -0.00020 0.00171
Er3 0.00056 -0.00212 -0.00052
Er4 0.00232 0.00238 -0.00008
Er5 -0.00129 0.00027 -0.00018
Er6 -0.00015 -0.00107 -0.00030

Br11 moved by 0.00277 0.00001 0.01474
Cl1 -0.00094 0.00063 0.00106
Cl2 -0.00039 0.00072 0.00117
Cl3 -0.00105 0.00037 -0.00106
Cl4 0.00069 -0.00021 0.00156
Cl5 0.00139 0.00123 0.00192
Cl6 -0.00103 0.00172 -0.00102
Cl7 0.00399 0.00257 0.00263
Cl8 0.00164 0.00087 0.00034
K1 0.00042 0.00042 -0.00148
K2 -0.00038 0.00200 0.00062
Br1 -0.00090 0.00131 0.00000
Br2 -0.00096 -0.00030 0.00091
Br3 0.00503 -0.00462 -0.00216
Br4 -0.00080 -0.00131 0.00002
Br5 -0.00208 0.00256 0.00328
Br6 0.00008 0.00076 -0.00010
Br7 -0.00025 -0.00082 -0.00041
Br8 -0.00108 -0.00001 0.00132
Br9 0.00018 0.00074 0.00031
Br10 0.00045 -0.00029 -0.00079
Br11 -0.06807 -0.00903 -0.12487
Br12 0.00039 -0.00129 0.00173
Br13 0.00041 -0.00061 -0.00170
Br14 0.00011 0.00067 -0.00080
Br15 0.00110 -0.00139 0.00222
Br16 0.00138 -0.00136 0.00120
Br17 0.00013 0.00026 0.00099
Br18 0.00094 0.00115 0.00191
Br19 0.00059 0.00154 0.00165
Br20 0.00262 0.00268 -0.00113
Br21 0.00073 0.00063 -0.00104
Br22 0.00050 -0.00072 -0.00153
Br23 -0.00127 -0.00048 0.00043
Br24 -0.00053 -0.00081 0.00071
Br25 -0.00109 -0.00104 -0.00033
Br26 0.00353 -0.00176 0.00124
Br27 -0.00026 0.00105 0.00301
Br28 0.00471 0.00019 0.00556
Br29 -0.00017 0.00004 0.00070
Br30 0.00002 0.00003 0.00007
Br31 -0.00011 0.00116 0.00029
Br32 0.00039 -0.00133 0.00073
Br33 0.00129 -0.00633 0.00844
Br34 0.00001 0.00064 0.00031
Br35 -0.00016 -0.00044 0.00034
Br36 -0.00009 0.00121 -0.00041
Te1 -0.00147 -0.00019 -0.00129
Te2 -0.00108 0.00038 0.00065
Te3 0.00031 -0.00127 -0.00377
Te4 0.05238 0.01135 0.10308
Te5 0.00019 0.00380 -0.00210
Te6 0.00086 0.00226 -0.00261
Er1 -0.00056 0.00028 0.00097
Er2 -0.00049 -0.00063 0.00258
Er3 0.00193 -0.00261 -0.00204
Er4 -0.00077 -0.00305 -0.00106
Er5 -0.00086 -0.00131 -0.00167
Er6 -0.00155 -0.00203 -0.00057

Br11 moved by -0.00277 -0.00001 -0.01474
Cl1 -0.00089 -0.00035 0.00075
Cl2 -0.00142 -0.00101 0.00064
Cl3 -0.00022 -0.00092 -0.00245
Cl4 0.00164 -0.00164 0.00159
Cl5 0.00093 0.00064 0.00124
Cl6 -0.00024 -0.00114 -0.00246
Cl7 -0.00163 -0.00365 -0.00261
Cl8 0.00081 0.00012 -0.00026
K1 0.00053 0.00030 -0.00031
K2 0.00133 -0.00267 -0.00242
Br1 -0.00076 0.00132 -0.00002
Br2 -0.00053 -0.00003 0.00035
Br3 -0.00637 0.00486 0.00331
Br4 -0.00086 -0.00133 -0.00003
Br5 0.00083 -0.00260 -0.00229
Br6 -0.00025 0.00078 -0.00042
Br7 0.00007 -0.00072 -0.00011
Br8 -0.00012 0.00012 -0.00042
Br9 0.00047 0.00021 -0.00087
Br10 0.00020 -0.00065 0.00023
Br11 0.06329 0.01144 0.11897
Br12 -0.00108 -0.00123 -0.00126
Br13 0.00012 -0.00066 -0.00083
Br14 0.00042 0.00059 -0.00172
Br15 0.00065 -0.00096 0.00076
Br16 -0.00056 0.00011 0.00064
Br17 0.00070 0.00100 0.00085
Br18 0.00082 0.00119 0.00107
Br19 0.00086 0.00081 -0.00046
Br20 -0.00118 -0.00502 0.00229
Br21 0.00051 0.00069 -0.00153
Br22 0.00074 -0.00060 -0.00105
Br23 -0.00024 0.00110 0.00060
Br24 -0.00100 0.00020 0.00032
Br25 -0.00090 0.00020 -0.00132
Br26 -0.00560 0.00263 -0.00291
Br27 -0.00103 -0.00121 -0.00557
Br28 -0.00591 -0.00006 -0.00782
Br29 0.00004 -0.00005 0.00008
Br30 -0.00015 -0.00002 0.00071
Br31 0.00040 0.00139 0.00074
Br32 -0.00009 -0.00123 0.00030
Br33 -0.00103 0.00588 -0.00797
Br34 0.00020 -0.00043 -0.00014
Br35 -0.00013 -0.00126 -0.00050
Br36 -0.00020 0.00049 0.00024
Te1 -0.00110 -0.00033 0.00070
Te2 -0.00150 0.00015 -0.00123
Te3 0.00209 0.00029 0.00356
Te4 -0.04593 -0.00998 -0.09713
Te5 0.00056 -0.00367 0.00026
Te6 -0.00010 -0.00239 0.00079
Er1 -0.00053 0.00080 0.00263
Er2 -0.00060 -0.00046 0.00103
Er3 0.00172 -0.00117 0.00127
Er4 0.00435 0.00678 0.00032
Er5 -0.00139 0.00149 0.00048
Er6 -0.00073 0.00183 -0.00063

Br13 moved by 0.01500 0.00000 0.00001
Cl1 -0.00104 0.00034 0.00071
Cl2 -0.00147 0.00009 0.00108
Cl3 -0.00075 -0.00013 -0.00171
Cl4 0.00116 -0.00091 0.00180
Cl5 0.00126 0.00103 0.00129
Cl6 -0.00049 0.00043 -0.00189
Cl7 0.00109 -0.00030 -0.00007
Cl8 0.00125 0.00075 0.00004
K1 0.00044 0.00049 -0.00071
K2 0.00069 0.00000 -0.00080
Br1 0.00107 -0.00173 -0.00380
Br2 -0.00069 -0.00015 0.00058
Br3 -0.00080 0.00015 0.00070
Br4 -0.00087 -0.00150 -0.00010
Br5 -0.00080 0.00002 0.00086
Br6 -0.00025 0.00080 -0.00043
Br7 -0.00092 0.00007 0.00141
Br8 -0.00045 0.00011 0.00017
Br9 0.00034 0.00064 -0.00039
Br10 0.00028 0.00016 -0.00051
Br11 -0.00034 0.00123 0.00039
Br12 -0.00037 -0.00124 0.00009
Br13 -0.03335 -0.00065 0.04741
Br14 0.00107 0.00057 -0.00270
Br15 0.00094 -0.00117 0.00122
Br16 0.00053 -0.00076 0.00081
Br17 -0.00039 -0.00001 0.00090
Br18 0.00081 0.00113 0.00187
Br19 0.00074 0.00105 0.00049
Br20 0.00084 -0.00165 0.00048
Br21 0.00060 0.00070 -0.00160
Br22 0.00558 0.00092 -0.00602
Br23 -0.00081 0.00023 0.00046
Br24 -0.00084 -0.00040 0.00057
Br25 -0.00136 -0.00068 -0.00083
Br26 -0.00096 0.00034 -0.00089
Br27 -0.00078 0.00002 -0.00143
Br28 -0.00048 0.00020 -0.00097
Br29 0.00015 0.00007 -0.00151
Br30 0.00425 0.00127 -0.00426
Br31 -0.00231 0.00019 0.00330
Br32 0.00001 -0.00131 0.00039
Br33 0.00009 -0.00022 0.00009
Br34 0.00012 0.00002 0.00005
Br35 0.00004 -0.00078 -0.00018
Br36 0.00020 0.00144 -0.00062
Te1 -0.00260 0.00020 0.00274
Te2 0.02654 0.00203 -0.03840
Te3 0.00114 -0.00039 0.00041
Te4 0.00133 0.00077 -0.00073
Te5 0.00026 0.00035 -0.00030
Te6 0.00136 0.00068 -0.00137
Er1 0.00026 0.00008 0.00248
Er2 -0.00294 -0.00181 0.00079
Er3 0.00187 -0.00229 0.00016
Er4 0.00144 0.00100 -0.00099
Er5 -0.00051 -0.00050 -0.00062
Er6 -0.00117 -0.00096 0.00010

Br13 moved by -0.01500 0.00000 -0.00001
Cl1 -0.00078 -0.00006 0.00110
Cl2 -0.00035 -0.00035 0.00072
Cl3 -0.00051 -0.00043 -0.00181
Cl4 0.00117 -0.00094 0.00134
Cl5 0.00107 0.00083 0.00186
Cl6 -0.00078 0.00012 -0.00162
Cl7 0.00136 -0.00068 0.00015
Cl8 0.00119 0.00023 0.00003
K1 0.00051 0.00023 -0.00108
K2 0.00026 -0.00072 -0.00099
Br1 -0.00272 0.00435 0.00369
Br2 -0.00080 -0.00018 0.00068
Br3 -0.00069 0.00018 0.00056
Br4 -0.00079 -0.00114 0.00009
Br5 -0.00040 -0.00013 0.00004
Br6 0.00008 0.00074 -0.00009
Br7 0.00077 -0.00163 -0.00191
Br8 -0.00075 0.00000 0.00073
Br9 0.00031 0.00030 -0.00017
Br10 0.00037 -0.00110 -0.00005
Br11 -0.00036 0.00128 0.00009
Br12 -0.00033 -0.00127 0.00039
Br13 0.03378 -0.00069 -0.04881
Br14 -0.00055 0.00069 0.00020
Br15 0.00082 -0.00118 0.00177
Br16 0.00031 -0.00049 0.00103
Br17 0.00124 0.00127 0.00094
Br18 0.00095 0.00122 0.00111
Br19 0.00071 0.00130 0.00071
Br20 0.00062 -0.00069 0.00071
Br21 0.00064 0.00062 -0.00098
Br22 -0.00426 -0.00217 0.00321
Br23 -0.00072 0.00037 0.00057
Br24 -0.00068 -0.00020 0.00045
Br25 -0.00063 -0.00015 -0.00082
Br26 -0.00104 0.00049 -0.00076
Br27 -0.00053 -0.00016 -0.00102
Br28 -0.00083 -0.00005 -0.00148
Br29 -0.00026 -0.00009 0.00230
Br30 -0.00445 -0.00128 0.00507
Br31 0.00257 0.00235 -0.00230
Br32 0.00028 -0.00125 0.00064
Br33 0.00012 0.00002 0.00008
Br34 0.00009 0.00019 0.00012
Br35 -0.00033 -0.00093 0.00003
Br36 -0.00050 0.00025 0.00046
Te1 0.00004 -0.00072 -0.00337
Te2 -0.02908 -0.00145 0.03695
Te3 0.00125 -0.00058 -0.00063
Te4 0.00106 0.00019 0.00053
Te5 0.00050 -0.00021 -0.00152
Te6 -0.00062 -0.00084 -0.00044
Er1 -0.00138 0.00102 0.00112
Er2 0.00189 0.00075 0.00288
Er3 0.00176 -0.00147 -0.00091
Er4 0.00218 0.00278 0.00024
Er5 -0.00175 0.00070 -0.00056
Er6 -0.00109 0.00078 -0.00129

Br13 moved by 0.00300 0.01470 0.00000
Cl1 -0.00098 0.00027 0.00082
Cl2 -0.00183 0.00535 -0.00066
Cl3 -0.00063 -0.00029 -0.00180
Cl4 0.00124 -0.00113 0.00164
Cl5 0.00122 0.00100 0.00144
Cl6 -0.00056 0.00040 -0.00190
Cl7 0.00116 -0.00035 0.00000
Cl8 0.00112 0.00065 -0.00002
K1 0.00047 0.00041 -0.00074
K2 0.00042 -0.00040 -0.00102
Br1 -0.00336 0.00047 0.00564
Br2 -0.00072 -0.00015 0.00061
Br3 -0.00080 0.00020 0.00066
Br4 -0.00085 -0.00132 -0.00001
Br5 -0.00066 -0.00005 0.00050
Br6 -0.00013 0.00075 -0.00030
Br7 0.00041 0.00011 -0.00410
Br8 -0.00051 0.00010 0.00030
Br9 0.00031 0.00041 -0.00029
Br10 0.00027 -0.00025 -0.00034
Br11 -0.00032 0.00127 0.00029
Br12 -0.00036 -0.00125 0.00017
Br13 -0.00640 -0.02137 0.01514
Br14 0.00048 0.00064 -0.00159
Br15 0.00088 -0.00117 0.00155
Br16 0.00047 -0.00069 0.00093
Br17 -0.00007 0.00246 0.00187
Br18 0.00080 0.00108 0.00167
Br19 0.00075 0.00112 0.00047
Br20 0.00065 -0.00090 0.00072
Br21 0.00061 0.00067 -0.00135
Br22 0.00230 -0.00055 -0.00482
Br23 -0.00075 0.00031 0.00049
Br24 -0.00084 -0.00059 0.00057
Br25 -0.00117 -0.00053 -0.00083
Br26 -0.00099 0.00041 -0.00080
Br27 -0.00073 0.00003 -0.00131
Br28 -0.00059 0.00013 -0.00117
Br29 -0.00006 0.00001 0.00010
Br30 0.00166 0.00022 -0.00181
Br31 -0.00132 -0.00013 0.00247
Br32 0.00011 -0.00124 0.00045
Br33 0.00015 -0.00004 0.00005
Br34 0.00012 0.00007 0.00006
Br35 -0.00015 -0.00087 -0.00002
Br36 -0.00007 0.00099 -0.00042
Te1 -0.00152 -0.00013 0.00039
Te2 0.00683 0.01369 -0.01392
Te3 0.00116 -0.00046 0.00013
Te4 0.00116 0.00023 -0.00017
Te5 0.00034 0.00016 -0.00106
Te6 0.00088 0.00053 -0.00106
Er1 -0.00037 0.00050 0.00169
Er2 -0.00070 -0.00011 0.00181
Er3 0.00180 -0.00220 -0.00007
Er4 0.00154 0.00171 -0.00049
Er5 -0.00074 0.00039 -0.00036
Er6 -0.00108 -0.00057 -0.00022

Br13 moved by -0.00300 -0.01470 0.00000
Cl1 -0.00085 0.00001 0.00099
Cl2 0.00005 -0.00588 0.00254
Cl3 -0.00063 -0.00027 -0.00172
Cl4 0.00109 -0.00072 0.00150
Cl5 0.00110 0.00086 0.00171
Cl6 -0.00071 0.00015 -0.00161
Cl7 0.00129 -0.00063 0.00008
Cl8 0.00132 0.00032 0.00010
K1 0.00048 0.00031 -0.00104
K2 0.00054 -0.00032 -0.00077
Br1 0.00178 0.00214 -0.00572
Br2 -0.00076 -0.00018 0.00065
Br3 -0.00068 0.00013 0.00060
Br4 -0.00081 -0.00132 0.00000
Br5 -0.00054 -0.00006 0.00040
Br6 -0.00004 0.00079 -0.00022
Br7 -0.00059 -0.00161 0.00345
Br8 -0.00068 0.00001 0.00059
Br9 0.00034 0.00053 -0.00028
Br10 0.00038 -0.00069 -0.00022
Br11 -0.00038 0.00124 0.00019
Br12 -0.00034 -0.00126 0.00031
Br13 0.00704 0.02044 -0.01813
Br14 0.00004 0.00063 -0.00091
Br15 0.00088 -0.00117 0.00144
Br16 0.00037 -0.00056 0.00091
Br17 0.00088 -0.00113 0.00001
Br18 0.00096 0.00126 0.00132
Br19 0.00070 0.00123 0.00071
Br20 0.00081 -0.00144 0.00048
Br21 0.00063 0.00065 -0.00122
Br22 -0.00101 -0.00079 0.00218
Br23 -0.00077 0.00029 0.00053
Br24 -0.00069 -0.00001 0.00045
Br25 -0.00083 -0.00031 -0.00082
Br26 -0.00100 0.00042 -0.00085
Br27 -0.00058 -0.00017 -0.00114
Br28 -0.00072 0.00001 -0.00129
Br29 -0.00006 -0.00002 0.00072
Br30 -0.00187 -0.00023 0.00266
Br31 0.00161 0.00270 -0.00146
Br32 0.00019 -0.00132 0.00058
Br33 0.00006 -0.00017 0.00011
Br34 0.00009 0.00014 0.00011
Br35 -0.00015 -0.00084 -0.00014
Br36 -0.00022 0.00069 0.00026
Te1 -0.00102 -0.00040 -0.00104
Te2 -0.00962 -0.01334 0.01382
Te3 0.00123 -0.00050 -0.00034
Te4 0.00123 0.00074 -0.00003
Te5 0.00043 -0.00002 -0.00076
Te6 -0.00010 -0.00067 -0.00075
Er1 -0.00074 0.00060 0.00190
Er2 -0.00034 -0.00093 0.00184
Er3 0.00182 -0.00157 -0.00068
Er4 0.00209 0.00207 -0.00025
Er5 -0.00152 -0.00018 -0.00081
Er6 -0.00118 0.00039 -0.00097

Br13 moved by 0.00277 0.00001 0.01474
Cl1 -0.00064 -0.00040 0.00127
Cl2 -0.00035 -0.00370 0.00093
Cl3 -0.00033 -0.00072 -0.00176
Cl4 0.00110 -0.00112 0.00099
Cl5 0.00094 0.00066 0.00216
Cl6 -0.00095 -0.00016 -0.00141
Cl7 0.00151 -0.00097 0.00022
Cl8 0.00111 -0.00026 0.00011
K1 0.00049 0.00022 -0.00150
K2 0.00037 -0.00108 -0.00081
Br1 -0.00357 0.00687 -0.00058
Br2 -0.00088 -0.00023 0.00076
Br3 -0.00057 0.00014 0.00047
Br4 -0.00073 -0.00111 0.00011
Br5 -0.00012 -0.00022 -0.00046
Br6 0.00035 0.00096 0.00024
Br7 0.00032 -0.00418 0.00115
Br8 -0.00097 -0.00012 0.00111
Br9 0.00009 0.00036 0.00039
Br10 0.00045 -0.00166 -0.00016
Br11 -0.00041 0.00128 -0.00015
Br12 -0.00027 -0.00129 0.00065
Br13 0.04003 0.00620 -0.11620
Br14 -0.00101 0.00067 0.00100
Br15 0.00082 -0.00107 0.00198
Br16 0.00017 -0.00029 0.00105
Br17 0.00185 0.00299 0.00148
Br18 0.00103 0.00126 0.00081
Br19 0.00065 0.00145 0.00105
Br20 0.00072 -0.00061 0.00043
Br21 0.00050 0.00068 -0.00060
Br22 -0.00296 -0.00334 -0.00510
Br23 -0.00036 0.00095 0.00051
Br24 -0.00080 -0.00011 0.00014
Br25 -0.00019 0.00019 -0.00078
Br26 -0.00120 0.00067 -0.00079
Br27 -0.00033 -0.00029 -0.00074
Br28 -0.00110 -0.00029 -0.00182
Br29 -0.00132 0.00035 0.00460
Br30 -0.00988 -0.00278 0.00940
Br31 0.00120 0.00182 0.00364
Br32 0.00059 -0.00116 0.00095
Br33 0.00011 0.00011 0.00007
Br34 0.00005 0.00034 0.00019
Br35 -0.00088 -0.00159 0.00168
Br36 -0.00076 -0.00068 0.00065
Te1 0.00002 -0.00100 -0.00466
Te2 -0.03023 -0.00502 0.09751
Te3 0.00134 -0.00072 -0.00146
Te4 0.00099 0.00012 0.00134
Te5 0.00048 -0.00111 -0.00151
Te6 -0.00182 -0.00207 -0.00014
Er1 0.00004 -0.00015 -0.00119
Er2 0.00420 0.00366 0.00605
Er3 0.00174 -0.00080 -0.00157
Er4 0.00267 0.00391 0.00102
Er5 -0.00211 0.00240 -0.00087
Er6 -0.00123 0.00202 -0.00184

Br13 moved by -0.00277 -0.00001 -0.01474
Cl1 -0.00119 0.00069 0.00054
Cl2 -0.00149 0.00342 0.00086
Cl3 -0.00094 0.00016 -0.00175
Cl4 0.00123 -0.00073 0.00215
Cl5 0.00138 0.00120 0.00099
Cl6 -0.00031 0.00071 -0.00210
Cl7 0.00094 -0.00001 -0.00014
Cl8 0.00133 0.00124 -0.00003
K1 0.00046 0.00049 -0.00029
K2 0.00058 0.00037 -0.00099
Br1 0.00194 -0.00428 0.00059
Br2 -0.00061 -0.00010 0.00050
Br3 -0.00091 0.00019 0.00079
Br4 -0.00093 -0.00153 -0.00012
Br5 -0.00108 0.00011 0.00136
Br6 -0.00053 0.00058 -0.00077
Br7 -0.00046 0.00270 -0.00173
Br8 -0.00023 0.00023 -0.00022
Br9 0.00056 0.00058 -0.00095
Br10 0.00020 0.00073 -0.00040
Br11 -0.00028 0.00123 0.00063
Br12 -0.00043 -0.00122 -0.00017
Br13 -0.04235 -0.00774 0.11921
Br14 0.00154 0.00059 -0.00351
Br15 0.00094 -0.00127 0.00101
Br16 0.00068 -0.00097 0.00079
Br17 -0.00102 -0.00172 0.00035
Br18 0.00073 0.00109 0.00218
Br19 0.00080 0.00089 0.00014
Br20 0.00073 -0.00173 0.00077
Br21 0.00074 0.00065 -0.00198
Br22 0.00422 0.00205 0.00263
Br23 -0.00117 -0.00036 0.00051
Br24 -0.00073 -0.00048 0.00088
Br25 -0.00180 -0.00103 -0.00088
Br26 -0.00079 0.00016 -0.00086
Br27 -0.00098 0.00015 -0.00172
Br28 -0.00021 0.00043 -0.00064
Br29 0.00116 -0.00036 -0.00373
Br30 0.00993 0.00285 -0.00888
Br31 -0.00089 0.00072 -0.00277
Br32 -0.00030 -0.00141 0.00008
Br33 0.00010 -0.00031 0.00010
Br34 0.00016 -0.00013 -0.00002
Br35 0.00058 -0.00012 -0.00183
Br36 0.00047 0.00238 -0.00081
Te1 -0.00259 0.00049 0.00409
Te2 0.03031 0.00575 -0.10329
Te3 0.00105 -0.00025 0.00125
Te4 0.00140 0.00084 -0.00155
Te5 0.00028 0.00127 -0.00031
Te6 0.00258 0.00192 -0.00167
Er1 -0.00111 0.00123 0.00481
Er2 -0.00537 -0.00478 -0.00254
Er3 0.00188 -0.00297 0.00083
Er4 0.00095 -0.00016 -0.00177
Er5 -0.00014 -0.00220 -0.00029
Er6 -0.00102 -0.00222 0.00065

Br15 moved by 0.01500 0.00000 0.00001
Cl1 -0.00092 0.00017 0.00096
Cl2 -0.00093 -0.00012 0.00088
Cl3 -0.00069 -0.00024 -0.00204
Cl4 0.00117 -0.00090 0.00119
Cl5 0.00117 0.00103 0.00168
Cl6 -0.00065 0.00029 -0.00168
Cl7 0.00127 -0.00055 0.00008
Cl8 0.00118 0.00059 -0.00007
K1 0.00047 0.00040 -0.00084
K2 0.00021 -0.00066 -0.00081
Br1 -0.00081 0.00111 0.00003
Br2 -0.00084 -0.00055 0.00070
Br3 -0.00088 0.00033 0.00075
Br4 -0.00085 -0.00118 -0.00003
Br5 -0.00060 0.00003 0.00024
Br6 0.00046 0.00023 0.00021
Br7 -0.00001 -0.00088 -0.00024
Br8 -0.00082 -0.00001 0.00070
Br9 0.00014 0.00039 -0.00096
Br10 0.00033 -0.00053 -0.00023
Br11 -0.00032 0.00152 0.00046
Br12 -0.00038 -0.00131 0.00031
Br13 0.00033 -0.00065 -0.00134
Br14 0.00020 0.00070 -0.00109
Br15 -0.02114 0.00274 0.01642
Br16 0.00507 -0.00296 -0.00687
Br17 0.00039 0.00059 0.00086
Br18 0.00093 0.00115 0.00122
Br19 0.00081 0.00068 0.00005
Br20 0.00044 -0.00069 -0.00265
Br21 0.00032 0.00146 -0.00162
Br22 0.00059 -0.00069 -0.00130
Br23 -0.00197 0.00073 0.00456
Br24 -0.00076 -0.00031 0.00043
Br25 -0.00104 -0.00045 -0.00090
Br26 -0.00044 -0.00156 0.00704
Br27 -0.00061 0.00187 -0.00145
Br28 -0.00069 0.00016 -0.00139
Br29 -0.00006 -0.00004 0.00033
Br30 -0.00011 -0.00005 0.00034
Br31 0.00024 0.00130 0.00059
Br32 0.00004 -0.00129 0.00044
Br33 0.00026 0.00039 0.00004
Br34 0.00184 -0.00117 0.00004
Br35 -0.00018 -0.00095 -0.00022
Br36 -0.00015 0.00079 -0.00001
Te1 -0.00090 -0.00062 -0.00037
Te2 -0.00151 0.00068 -0.00016
Te3 0.00228 0.00031 -0.00062
Te4 0.00105 -0.00131 0.00020
Te5 0.01550 -0.00017 -0.01616
Te6 0.00043 -0.00008 -0.00022
Er1 -0.00024 0.00094 0.00239
Er2 -0.00051 -0.00043 0.00173
Er3 0.00218 -0.00198 -0.00066
Er4 0.00182 0.00175 0.00021
Er5 -0.00091 -0.00002 -0.00037
Er6 -0.00120 -0.00003 -0.00079

Br15 moved by -0.01500 0.00000 -0.00001
Cl1 -0.00091 0.00012 0.00086
Cl2 -0.00090 -0.00017 0.00092
Cl3 -0.00057 -0.00032 -0.00148
Cl4 0.00117 -0.00096 0.00193
Cl5 0.00115 0.00084 0.00147
Cl6 -0.00061 0.00026 -0.00183
Cl7 0.00118 -0.00042 0.00000
Cl8 0.00125 0.00039 0.00014
K1 0.00048 0.00032 -0.00095
K2 0.00075 -0.00005 -0.00098
Br1 -0.00085 0.00152 -0.00004
Br2 -0.00066 0.00021 0.00057
Br3 -0.00061 0.00001 0.00051
Br4 -0.00082 -0.00146 0.00002
Br5 -0.00060 -0.00014 0.00065
Br6 -0.00065 0.00133 -0.00075
Br7 -0.00016 -0.00066 -0.00028
Br8 -0.00038 0.00011 0.00021
Br9 0.00054 0.00057 0.00037
Br10 0.00032 -0.00041 -0.00033
Br11 -0.00038 0.00100 0.00001
Br12 -0.00032 -0.00121 0.00017
Br13 0.00020 -0.00062 -0.00119
Br14 0.00033 0.00056 -0.00142
Br15 0.02275 -0.00510 -0.01317
Br16 -0.00433 0.00179 0.00892
Br17 0.00045 0.00066 0.00097
Br18 0.00083 0.00120 0.00176
Br19 0.00065 0.00165 0.00112
Br20 0.00101 -0.00163 0.00376
Br21 0.00091 -0.00014 -0.00096
Br22 0.00065 -0.00064 -0.00128
Br23 0.00041 -0.00013 -0.00355
Br24 -0.00077 -0.00029 0.00060
Br25 -0.00095 -0.00039 -0.00076
Br26 -0.00152 0.00232 -0.00859
Br27 -0.00069 -0.00201 -0.00100
Br28 -0.00062 -0.00002 -0.00108
Br29 -0.00007 0.00003 0.00045
Br30 -0.00001 0.00006 0.00044
Br31 0.00005 0.00125 0.00044
Br32 0.00025 -0.00127 0.00059
Br33 -0.00004 -0.00058 0.00013
Br34 -0.00163 0.00130 0.00010
Br35 -0.00011 -0.00075 0.00005
Br36 -0.00014 0.00090 -0.00015
Te1 -0.00165 0.00010 -0.00022
Te2 -0.00107 -0.00015 -0.00042
Te3 0.00015 -0.00127 0.00039
Te4 0.00133 0.00222 -0.00037
Te5 -0.01451 0.00039 0.01395
Te6 0.00033 -0.00007 -0.00157
Er1 -0.00087 0.00012 0.00121
Er2 -0.00058 -0.00065 0.00187
Er3 0.00144 -0.00178 -0.00010
Er4 0.00180 0.00202 -0.00093
Er5 -0.00136 0.00023 -0.00077
Er6 -0.00105 -0.00017 -0.00039

Br15 moved by 0.00300 0.01470 0.00000
Cl1 -0.00097 0.00035 0.00094
Cl2 -0.00091 -0.00020 0.00091
Cl3 -0.00071 -0.00022 -0.00196
Cl4 0.00112 -0.00094 0.00132
Cl5 0.00126 0.00128 0.00166
Cl6 -0.00060 0.00042 -0.00178
Cl7 0.00121 -0.00037 0.00006
Cl8 0.00121 0.00060 -0.00004
K1 0.00048 0.00035 -0.00085
K2 0.00035 0.00021 -0.00136
Br1 -0.00081 0.00119 0.00006
Br2 -0.00162 -0.00011 0.00184
Br3 -0.00082 0.00021 0.00062
Br4 -0.00092 -0.00113 -0.00009
Br5 -0.00053 -0.00008 0.00029
Br6 -0.00071 0.00104 -0.00061
Br7 -0.00001 -0.00076 -0.00023
Br8 -0.00088 -0.00011 0.00080
Br9 0.00005 0.00036 -0.00059
Br10 0.00031 -0.00032 -0.00033
Br11 -0.00034 0.00134 0.00007
Br12 -0.00042 -0.00139 0.00029
Br13 0.00028 -0.00064 -0.00118
Br14 0.00029 0.00057 -0.00132
Br15 0.00026 -0.02337 0.00898
Br16 -0.00126 -0.00144 0.00502
Br17 0.00043 0.00064 0.00088
Br18 0.00092 0.00116 0.00129
Br19 0.00071 0.00099 0.00039
Br20 0.00053 -0.00114 -0.00265
Br21 0.00094 0.00400 -0.00237
Br22 0.00074 -0.00059 -0.00124
Br23 -0.00070 0.00088 0.00942
Br24 -0.00079 -0.00024 0.00047
Br25 -0.00101 -0.00042 -0.00090
Br26 -0.00235 0.00071 -0.00324
Br27 0.00048 0.00527 -0.00227
Br28 -0.00075 0.00014 -0.00146
Br29 -0.00004 -0.00007 0.00027
Br30 -0.00005 0.00005 0.00047
Br31 0.00044 0.00163 0.00080
Br32 0.00003 -0.00125 0.00037
Br33 0.00026 0.00030 0.00000
Br34 -0.00051 0.00091 0.00056
Br35 -0.00020 -0.00106 -0.00019
Br36 -0.00017 0.00100 -0.00012
Te1 -0.00061 -0.00041 0.00014
Te2 -0.00177 0.00038 -0.00061
Te3 0.00175 0.00045 -0.00115
Te4 0.00096 -0.00065 0.00059
Te5 0.00357 0.01134 -0.01386
Te6 0.00039 -0.00019 -0.00045
Er1 -0.00031 0.00156 0.00232
Er2 -0.00054 -0.00095 0.00185
Er3 0.00261 -0.00267 -0.00068
Er4 0.00189 0.00186 0.00011
Er5 -0.00090 0.00009 -0.00072
Er6 -0.00125 -0.00057 -0.00054

Br15 moved by -0.00300 -0.01470 0.00000
Cl1 -0.00086 -0.00006 0.00087
Cl2 -0.00092 -0.00010 0.00089
Cl3 -0.00055 -0.00034 -0.00157
Cl4 0.00121 -0.00092 0.00181
Cl5 0.00106 0.00058 0.00149
Cl6 -0.00066 0.00013 -0.00173
Cl7 0.00123 -0.00060 0.00002
Cl8 0.00123 0.00038 0.00011
K1 0.00047 0.00036 -0.00094
K2 0.00061 -0.00092 -0.00044
Br1 -0.00084 0.00144 -0.00008
Br2 0.00015 -0.00022 -0.00060
Br3 -0.00067 0.00012 0.00063
Br4 -0.00074 -0.00150 0.00008
Br5 -0.00067 -0.00003 0.00059
Br6 0.00053 0.00051 0.00008
Br7 -0.00016 -0.00078 -0.00028
Br8 -0.00031 0.00022 0.00009
Br9 0.00062 0.00060 0.00001
Br10 0.00034 -0.00062 -0.00023
Br11 -0.00036 0.00117 0.00041
Br12 -0.00027 -0.00112 0.00019
Br13 0.00025 -0.00063 -0.00134
Br14 0.00024 0.00070 -0.00120
Br15 0.00137 0.02082 -0.00549
Br16 0.00210 0.00014 -0.00318
Br17 0.00041 0.00062 0.00096
Br18 0.00085 0.00119 0.00169
Br19 0.00074 0.00136 0.00079
Br20 0.00092 -0.00119 0.00378
Br21 0.00032 -0.00251 -0.00025
Br22 0.00050 -0.00074 -0.00133
Br23 -0.00078 -0.00021 -0.00826
Br24 -0.00074 -0.00035 0.00056
Br25 -0.00098 -0.00042 -0.00076
Br26 0.00035 0.00015 0.00160
Br27 -0.00185 -0.00562 -0.00012
Br28 -0.00056 -0.00001 -0.00100
Br29 -0.00009 0.00006 0.00050
Br30 -0.00008 -0.00004 0.00032
Br31 -0.00015 0.00092 0.00023
Br32 0.00027 -0.00130 0.00066
Br33 -0.00004 -0.00049 0.00017
Br34 0.00072 -0.00071 -0.00041
Br35 -0.00009 -0.00064 0.00001
Br36 -0.00012 0.00070 -0.00004
Te1 -0.00195 -0.00012 -0.00073
Te2 -0.00081 0.00015 0.00003
Te3 0.00061 -0.00143 0.00096
Te4 0.00141 0.00157 -0.00076
Te5 -0.00268 -0.01101 0.01147
Te6 0.00037 0.00003 -0.00135
Er1 -0.00078 -0.00049 0.00128
Er2 -0.00055 -0.00014 0.00176
Er3 0.00100 -0.00109 -0.00008
Er4 0.00173 0.00192 -0.00083
Er5 -0.00137 0.00012 -0.00041
Er6 -0.00101 0.00037 -0.00065

Br15 moved by 0.00277 0.00001 0.01474
Cl1 -0.00128 0.00024 0.00042
Cl2 -0.00041 0.00009 0.00165
Cl3 -0.00091 -0.00018 -0.00054
Cl4 0.00072 -0.00083 0.00374
Cl5 0.00134 0.00103 0.00094
Cl6 -0.00048 0.00035 -0.00260
Cl7 0.00092 -0.00092 -0.00060
Cl8 0.00169 0.00047 0.00084
K1 0.00045 0.00029 -0.00132
K2 0.00012 -0.00073 -0.00098
Br1 -0.00087 0.00200 -0.00022
Br2 -0.00015 0.00158 0.00124
Br3 -0.00042 -0.00017 0.00082
Br4 -0.00091 -0.00207 -0.00002
Br5 -0.00110 -0.00005 0.00185
Br6 0.00072 -0.00088 0.00029
Br7 -0.00035 -0.00031 -0.00039
Br8 0.00014 0.00053 -0.00043
Br9 -0.00101 -0.00040 0.00476
Br10 0.00034 -0.00024 -0.00067
Br11 -0.00046 0.00104 0.00104
Br12 -0.00010 -0.00095 0.00063
Br13 0.00000 -0.00053 -0.00073
Br14 0.00063 0.00055 -0.00199
Br15 0.01212 0.00395 -0.14561
Br16 -0.00438 0.00279 0.00021
Br17 0.00051 0.00074 0.00121
Br18 0.00062 0.00131 0.00289
Br19 0.00046 0.00256 0.00246
Br20 0.00103 -0.00280 0.01199
Br21 0.00134 -0.00032 -0.00051
Br22 0.00109 -0.00035 -0.00119
Br23 0.00206 0.00694 0.00870
Br24 -0.00066 -0.00042 0.00085
Br25 -0.00075 -0.00034 -0.00047
Br26 0.00403 -0.00378 0.00418
Br27 -0.00157 -0.00058 -0.00243
Br28 -0.00008 -0.00009 0.00011
Br29 0.00034 -0.00029 0.00071
Br30 -0.00005 0.00011 0.00033
Br31 0.00064 0.00211 0.00106
Br32 0.00042 -0.00173 0.00081
Br33 -0.00073 -0.00236 0.00056
Br34 0.00104 0.00298 0.00111
Br35 -0.00035 -0.00058 0.00094
Br36 -0.00008 0.00110 -0.00061
Te1 -0.00239 0.00227 0.00032
Te2 -0.00173 -0.00156 -0.00127
Te3 0.00044 -0.00622 -0.00137
Te4 0.00244 0.00669 -0.00388
Te5 -0.01546 -0.01024 0.11788
Te6 0.00015 0.00005 -0.00410
Er1 -0.00083 0.00141 -0.00048
Er2 -0.00032 -0.00141 0.00260
Er3 0.00224 -0.00270 0.00207
Er4 0.00148 0.00140 -0.00381
Er5 -0.00051 -0.00052 -0.00403
Er6 -0.00116 -0.00005 0.00103

Br15 moved by -0.00277 -0.00001 -0.01474
Cl1 -0.00055 0.00005 0.00138
Cl2 -0.00141 -0.00038 0.00017
Cl3 -0.00035 -0.00038 -0.00296
Cl4 0.00161 -0.00103 -0.00058
Cl5 0.00099 0.00084 0.00221
Cl6 -0.00079 0.00020 -0.00092
Cl7 0.00152 -0.00006 0.00067
Cl8 0.00076 0.00051 -0.00076
K1 0.00050 0.00043 -0.00048
K2 0.00083 0.00002 -0.00081
Br1 -0.00079 0.00064 0.00020
Br2 -0.00137 -0.00196 0.00000
Br3 -0.00106 0.00050 0.00044
Br4 -0.00075 -0.00057 0.00001
Br5 -0.00010 -0.00006 -0.00094
Br6 -0.00091 0.00244 -0.00082
Br7 0.00018 -0.00123 -0.00013
Br8 -0.00134 -0.00042 0.00132
Br9 0.00171 0.00139 -0.00548
Br10 0.00031 -0.00070 0.00010
Br11 -0.00024 0.00147 -0.00055
Br12 -0.00060 -0.00156 -0.00014
Br13 0.00053 -0.00074 -0.00179
Br14 -0.00010 0.00072 -0.00054
Br15 -0.00908 -0.00596 0.14045
Br16 0.00516 -0.00402 0.00161
Br17 0.00032 0.00052 0.00063
Br18 0.00114 0.00103 0.00010
Br19 0.00098 -0.00021 -0.00125
Br20 0.00043 0.00043 -0.01050
Br21 -0.00009 0.00162 -0.00205
Br22 0.00016 -0.00097 -0.00138
Br23 -0.00352 -0.00615 -0.00744
Br24 -0.00087 -0.00018 0.00018
Br25 -0.00123 -0.00050 -0.00118
Br26 -0.00590 0.00448 -0.00563
Br27 0.00026 0.00048 -0.00003
Br28 -0.00122 0.00023 -0.00255
Br29 -0.00047 0.00028 0.00007
Br30 -0.00007 -0.00010 0.00045
Br31 -0.00034 0.00046 -0.00002
Br32 -0.00012 -0.00083 0.00022
Br33 0.00093 0.00213 -0.00039
Br34 -0.00087 -0.00272 -0.00094
Br35 0.00006 -0.00111 -0.00110
Br36 -0.00021 0.00060 0.00044
Te1 -0.00021 -0.00277 -0.00092
Te2 -0.00086 0.00207 0.00068
Te3 0.00198 0.00520 0.00112
Te4 -0.00004 -0.00565 0.00365
Te5 0.01482 0.00991 -0.11202
Te6 0.00061 -0.00020 0.00227
Er1 -0.00026 -0.00032 0.00406
Er2 -0.00077 0.00032 0.00101
Er3 0.00140 -0.00110 -0.00279
Er4 0.00213 0.00237 0.00303
Er5 -0.00174 0.00070 0.00281
Er6 -0.00110 -0.00015 -0.00219

Br16 moved by 0.01500 0.00000 0.00001
Cl1 -0.00087 -0.00054 0.00084
Cl2 -0.00082 0.00015 0.00096
Cl3 -0.00076 -0.00009 -0.00164
Cl4 0.00104 -0.00074 0.00180
Cl5 0.00094 0.00052 0.00151
Cl6 -0.00081 -0.00003 -0.00172
Cl7 0.00128 -0.00145 -0.00007
Cl8 0.00131 0.00071 0.00007
K1 0.00044 0.00069 -0.00095
K2 0.00067 -0.00114 -0.00362
Br1 -0.00076 0.00108 -0.00022
Br2 -0.00074 -0.00029 0.00059
Br3 -0.00071 0.00030 0.00080
Br4 -0.00115 -0.00196 0.00019
Br5 -0.00091 0.00036 0.00047
Br6 0.00013 0.00031 0.00018
Br7 -0.00012 -0.00098 -0.00032
Br8 -0.00055 -0.00016 0.00026
Br9 0.00051 0.00101 -0.00019
Br10 0.00038 -0.00098 -0.00012
Br11 -0.00028 0.00189 0.00121
Br12 -0.00046 -0.00127 -0.00003
Br13 0.00037 -0.00061 -0.00154
Br14 -0.00056 0.00093 0.00037
Br15 0.00564 -0.00390 -0.00430
Br16 -0.08346 0.03490 -0.00160
Br17 0.00025 0.00044 0.00093
Br18 0.00085 0.00115 0.00160
Br19 0.00075 0.00079 0.00046
Br20 0.00041 -0.00057 0.00265
Br21 0.00036 0.00075 -0.00114
Br22 0.00052 -0.00075 -0.00138
Br23 0.02437 0.00257 0.00380
Br24 -0.00063 -0.00057 0.00050
Br25 -0.00118 -0.00061 -0.00082
Br26 0.01881 -0.00145 -0.00005
Br27 -0.00059 -0.00103 -0.00181
Br28 -0.00029 0.00019 -0.00073
Br29 -0.00037 0.00007 0.00090
Br30 -0.00035 -0.00030 -0.00022
Br31 0.00016 0.00121 0.00058
Br32 0.00043 -0.00135 0.00079
Br33 -0.00001 -0.00042 0.00037
Br34 -0.00020 -0.00035 -0.00014
Br35 -0.00010 -0.00048 0.00025
Br36 -0.00007 0.00034 0.00000
Te1 -0.00012 0.00059 -0.00275
Te2 -0.00171 0.00061 0.00061
Te3 0.00165 0.00022 0.00091
Te4 0.00125 0.00026 -0.00198
Te5 0.03544 -0.03281 0.00434
Te6 0.00059 0.00059 -0.00097
Er1 -0.00109 -0.00004 0.00089
Er2 -0.00006 0.00034 0.00200
Er3 0.00190 -0.00017 -0.00017
Er4 0.00162 0.00119 -0.00074
Er5 -0.00110 -0.00069 -0.00089
Er6 -0.00126 0.00156 -0.00072

Br16 moved by -0.01500 0.00000 -0.00001
Cl1 -0.00095 0.00082 0.00097
Cl2 -0.00100 -0.00044 0.00085
Cl3 -0.00051 -0.00047 -0.00188
Cl4 0.00129 -0.00112 0.00135
Cl5 0.00138 0.00134 0.00164
Cl6 -0.00046 0.00059 -0.00179
Cl7 0.00116 0.00047 0.00014
Cl8 0.00114 0.00028 0.00001
K1 0.00051 0.00003 -0.00084
K2 0.00026 0.00040 0.00191
Br1 -0.00090 0.00155 0.00020
Br2 -0.00075 -0.00004 0.00067
Br3 -0.00078 0.00004 0.00046
Br4 -0.00051 -0.00069 -0.00020
Br5 -0.00029 -0.00046 0.00043
Br6 -0.00030 0.00122 -0.00070
Br7 -0.00005 -0.00057 -0.00020
Br8 -0.00064 0.00027 0.00063
Br9 0.00015 -0.00006 -0.00037
Br10 0.00027 0.00004 -0.00043
Br11 -0.00043 0.00063 -0.00074
Br12 -0.00024 -0.00125 0.00051
Br13 0.00016 -0.00066 -0.00098
Br14 0.00108 0.00031 -0.00287
Br15 -0.00376 0.00145 0.00717
Br16 0.08135 -0.03396 0.00292
Br17 0.00058 0.00082 0.00091
Br18 0.00091 0.00119 0.00139
Br19 0.00070 0.00155 0.00073
Br20 0.00104 -0.00175 -0.00145
Br21 0.00088 0.00057 -0.00144
Br22 0.00072 -0.00058 -0.00120
Br23 -0.02556 -0.00182 -0.00257
Br24 -0.00089 -0.00004 0.00052
Br25 -0.00081 -0.00023 -0.00084
Br26 -0.02059 0.00211 -0.00156
Br27 -0.00072 0.00087 -0.00066
Br28 -0.00102 -0.00005 -0.00172
Br29 0.00024 -0.00009 -0.00012
Br30 0.00022 0.00031 0.00099
Br31 0.00013 0.00135 0.00045
Br32 -0.00013 -0.00121 0.00025
Br33 0.00022 0.00021 -0.00020
Br34 0.00041 0.00056 0.00031
Br35 -0.00019 -0.00121 -0.00041
Br36 -0.00022 0.00135 -0.00016
Te1 -0.00243 -0.00109 0.00214
Te2 -0.00088 -0.00009 -0.00119
Te3 0.00074 -0.00119 -0.00110
Te4 0.00113 0.00069 0.00177
Te5 -0.03235 0.03093 -0.00586
Te6 0.00018 -0.00073 -0.00084
Er1 -0.00002 0.00112 0.00271
Er2 -0.00103 -0.00142 0.00161
Er3 0.00172 -0.00358 -0.00057
Er4 0.00200 0.00257 -0.00001
Er5 -0.00116 0.00087 -0.00028
Er6 -0.00100 -0.00174 -0.00046

Br16 moved by 0.00300 0.01470 0.00000
Cl1 -0.00094 0.00072 0.00096
Cl2 -0.00101 -0.00044 0.00083
Cl3 -0.00050 -0.00046 -0.00190
Cl4 0.00130 -0.00111 0.00136
Cl5 0.00134 0.00127 0.00164
Cl6 -0.00047 0.00057 -0.00176
Cl7 0.00114 0.00036 0.00013
Cl8 0.00112 0.00029 -0.00004
K1 0.00050 0.00007 -0.00084
K2 0.00276 0.00238 -0.00602
Br1 -0.00086 0.00138 0.00010
Br2 -0.00082 -0.00014 0.00068
Br3 -0.00076 0.00004 0.00047
Br4 -0.00051 -0.00078 -0.00019
Br5 -0.00035 -0.00026 0.00016
Br6 -0.00028 0.00106 -0.00067
Br7 -0.00002 -0.00059 -0.00019
Br8 -0.00062 0.00024 0.00060
Br9 0.00019 0.00004 -0.00040
Br10 0.00028 0.00003 -0.00043
Br11 -0.00037 0.00054 -0.00030
Br12 -0.00026 -0.00121 0.00054
Br13 0.00015 -0.00066 -0.00095
Br14 0.00073 0.00267 -0.00343
Br15 -0.00051 -0.00201 0.00418
Br16 0.01741 -0.03389 0.00922
Br17 0.00058 0.00081 0.00092
Br18 0.00091 0.00119 0.00140
Br19 0.00069 0.00151 0.00072
Br20 0.00103 -0.00184 -0.00067
Br21 0.00056 0.00054 -0.00130
Br22 0.00077 -0.00057 -0.00118
Br23 0.00438 -0.00686 0.00240
Br24 -0.00088 -0.00005 0.00052
Br25 -0.00082 -0.00024 -0.00084
Br26 -0.00620 0.00789 -0.00193
Br27 -0.00049 0.00035 -0.00078
Br28 -0.00095 -0.00001 -0.00168
Br29 0.00013 -0.00007 0.00001
Br30 0.00026 0.00041 0.00103
Br31 0.00020 0.00142 0.00045
Br32 -0.00015 -0.00122 0.00020
Br33 0.00019 0.00013 -0.00017
Br34 0.00004 0.00047 0.00007
Br35 -0.00017 -0.00117 -0.00038
Br36 -0.00021 0.00130 -0.00019
Te1 -0.00211 -0.00083 0.00178
Te2 -0.00115 0.00008 -0.00134
Te3 0.00113 -0.00116 -0.00105
Te4 0.00127 0.00069 0.00158
Te5 -0.01789 0.02983 -0.00555
Te6 0.00019 -0.00069 -0.00085
Er1 -0.00024 0.00109 0.00262
Er2 -0.00104 -0.00150 0.00163
Er3 0.00167 -0.00334 -0.00062
Er4 0.00187 0.00253 0.00016
Er5 -0.00118 0.00084 -0.00023
Er6 -0.00102 -0.00161 -0.00047

Br16 moved by -0.00300 -0.01470 0.00000
Cl1 -0.00088 -0.00042 0.00085
Cl2 -0.00081 0.00014 0.00098
Cl3 -0.00076 -0.00010 -0.00162
Cl4 0.00103 -0.00075 0.00179
Cl5 0.00098 0.00060 0.00151
Cl6 -0.00079 -0.00001 -0.00175
Cl7 0.00130 -0.00133 -0.00006
Cl8 0.00132 0.00069 0.00011
K1 0.00045 0.00065 -0.00095
K2 -0.00181 -0.00305 0.00428
Br1 -0.00079 0.00125 -0.00011
Br2 -0.00067 -0.00019 0.00058
Br3 -0.00072 0.00029 0.00079
Br4 -0.00114 -0.00185 0.00017
Br5 -0.00085 0.00015 0.00074
Br6 0.00011 0.00047 0.00014
Br7 -0.00015 -0.00095 -0.00033
Br8 -0.00057 -0.00013 0.00030
Br9 0.00046 0.00090 -0.00017
Br10 0.00037 -0.00096 -0.00013
Br11 -0.00034 0.00197 0.00076
Br12 -0.00044 -0.00130 -0.00005
Br13 0.00037 -0.00060 -0.00157
Br14 -0.00020 -0.00131 0.00085
Br15 0.00225 -0.00031 -0.00118
Br16 -0.01703 0.03254 -0.00751
Br17 0.00026 0.00045 0.00092
Br18 0.00085 0.00116 0.00159
Br19 0.00076 0.00084 0.00047
Br20 0.00043 -0.00051 0.00187
Br21 0.00068 0.00078 -0.00128
Br22 0.00048 -0.00076 -0.00140
Br23 -0.00582 0.00746 -0.00135
Br24 -0.00064 -0.00054 0.00051
Br25 -0.00116 -0.00060 -0.00082
Br26 0.00410 -0.00723 0.00030
Br27 -0.00083 -0.00047 -0.00167
Br28 -0.00037 0.00015 -0.00078
Br29 -0.00026 0.00006 0.00076
Br30 -0.00038 -0.00038 -0.00023
Br31 0.00009 0.00114 0.00058
Br32 0.00044 -0.00134 0.00082
Br33 0.00002 -0.00033 0.00034
Br34 0.00017 -0.00025 0.00010
Br35 -0.00012 -0.00053 0.00021
Br36 -0.00008 0.00040 0.00003
Te1 -0.00048 0.00032 -0.00234
Te2 -0.00143 0.00045 0.00074
Te3 0.00126 0.00017 0.00083
Te4 0.00112 0.00027 -0.00176
Te5 0.01919 -0.02961 0.00381
Te6 0.00057 0.00054 -0.00096
Er1 -0.00086 0.00001 0.00100
Er2 -0.00006 0.00041 0.00197
Er3 0.00195 -0.00045 -0.00012
Er4 0.00175 0.00124 -0.00090
Er5 -0.00108 -0.00063 -0.00094
Er6 -0.00124 0.00140 -0.00071

Br16 moved by 0.00277 0.00001 0.01474
Cl1 -0.00098 -0.00006 0.00077
Cl2 -0.00078 -0.00002 0.00110
Cl3 -0.00075 -0.00018 -0.00146
Cl4 0.00104 -0.00084 0.00182
Cl5 0.00113 0.00083 0.00141
Cl6 -0.00065 0.00019 -0.00193
Cl7 0.00117 -0.00080 -0.00012
Cl8 0.00136 0.00057 0.00024
K1 0.00046 0.00046 -0.00101
K2 -0.00392 -0.00387 0.00901
Br1 -0.00093 0.00173 -0.00008
Br2 -0.00075 -0.00013 0.00058
Br3 -0.00061 0.00010 0.00069
Br4 -0.00104 -0.00174 0.00007
Br5 -0.00074 -0.00012 0.00108
Br6 0.00014 0.00006 0.00076
Br7 -0.00018 -0.00067 -0.00031
Br8 -0.00045 0.00007 0.00023
Br9 0.00036 0.00069 -0.00011
Br10 0.00035 -0.00050 -0.00035
Br11 -0.00024 0.00151 0.00068
Br12 -0.00036 -0.00115 0.00026
Br13 0.00018 -0.00059 -0.00117
Br14 0.00010 -0.00024 -0.00040
Br15 -0.00596 0.00402 0.00116
Br16 -0.01695 0.01465 -0.02232
Br17 0.00039 0.00060 0.00098
Br18 0.00082 0.00120 0.00181
Br19 0.00067 0.00133 0.00096
Br20 0.00153 -0.00224 -0.00009
Br21 0.00063 0.00083 -0.00125
Br22 0.00069 -0.00060 -0.00129
Br23 0.00643 0.00148 -0.00037
Br24 -0.00070 -0.00040 0.00058
Br25 -0.00100 -0.00046 -0.00076
Br26 0.00425 -0.00108 -0.00118
Br27 -0.00078 -0.00035 -0.00170
Br28 -0.00048 0.00006 -0.00084
Br29 -0.00009 -0.00005 0.00067
Br30 -0.00003 0.00013 0.00038
Br31 0.00016 0.00135 0.00047
Br32 0.00030 -0.00138 0.00067
Br33 0.00000 -0.00048 0.00025
Br34 -0.00017 0.00046 0.00008
Br35 -0.00015 -0.00066 0.00029
Br36 -0.00009 0.00076 -0.00023
Te1 -0.00071 0.00067 -0.00126
Te2 -0.00112 -0.00044 -0.00045
Te3 0.00153 -0.00139 -0.00007
Te4 0.00114 0.00118 -0.00129
Te5 0.01538 -0.01466 0.01427
Te6 0.00039 0.00015 -0.00159
Er1 -0.00102 0.00054 0.00100
Er2 -0.00053 -0.00060 0.00207
Er3 0.00189 -0.00150 0.00017
Er4 0.00194 0.00153 -0.00132
Er5 -0.00114 -0.00030 -0.00137
Er6 -0.00115 0.00036 -0.00022

Br16 moved by -0.00277 -0.00001 -0.01474
Cl1 -0.00084 0.00035 0.00104
Cl2 -0.00105 -0.00027 0.00071
Cl3 -0.00051 -0.00038 -0.00206
Cl4 0.00128 -0.00101 0.00133
Cl5 0.00119 0.00104 0.00174
Cl6 -0.00062 0.00036 -0.00158
Cl7 0.00128 -0.00017 0.00020
Cl8 0.00108 0.00041 -0.00017
K1 0.00049 0.00025 -0.00078
K2 0.00463 0.00301 -0.01039
Br1 -0.00073 0.00090 0.00006
Br2 -0.00073 -0.00020 0.00068
Br3 -0.00087 0.00023 0.00057
Br4 -0.00062 -0.00090 -0.00008
Br5 -0.00045 0.00001 -0.00018
Br6 -0.00032 0.00150 -0.00135
Br7 0.00001 -0.00087 -0.00021
Br8 -0.00075 0.00004 0.00067
Br9 0.00029 0.00025 -0.00046
Br10 0.00030 -0.00044 -0.00021
Br11 -0.00046 0.00100 -0.00021
Br12 -0.00034 -0.00136 0.00022
Br13 0.00035 -0.00067 -0.00136
Br14 0.00044 0.00151 -0.00214
Br15 0.00783 -0.00640 0.00176
Br16 0.01786 -0.01571 0.02408
Br17 0.00044 0.00066 0.00085
Br18 0.00094 0.00115 0.00117
Br19 0.00078 0.00101 0.00023
Br20 -0.00003 -0.00014 0.00130
Br21 0.00061 0.00049 -0.00133
Br22 0.00055 -0.00073 -0.00128
Br23 -0.00796 -0.00093 0.00134
Br24 -0.00083 -0.00019 0.00045
Br25 -0.00099 -0.00037 -0.00090
Br26 -0.00634 0.00197 -0.00048
Br27 -0.00053 0.00022 -0.00075
Br28 -0.00083 0.00008 -0.00162
Br29 -0.00003 0.00004 0.00010
Br30 -0.00009 -0.00012 0.00040
Br31 0.00013 0.00121 0.00056
Br32 -0.00001 -0.00118 0.00036
Br33 0.00021 0.00027 -0.00008
Br34 0.00038 -0.00025 0.00009
Br35 -0.00014 -0.00104 -0.00046
Br36 -0.00021 0.00093 0.00006
Te1 -0.00187 -0.00121 0.00069
Te2 -0.00145 0.00096 -0.00013
Te3 0.00086 0.00042 -0.00015
Te4 0.00125 -0.00021 0.00111
Te5 -0.01451 0.01478 -0.01625
Te6 0.00037 -0.00030 -0.00021
Er1 -0.00006 0.00054 0.00262
Er2 -0.00057 -0.00048 0.00154
Er3 0.00172 -0.00228 -0.00093
Er4 0.00168 0.00225 0.00058
Er5 -0.00112 0.00050 0.00020
Er6 -0.00111 -0.00056 -0.00097

Br19 moved by 0.01500 0.00000 0.00001
Cl1 -0.00097 0.00026 0.00089
Cl2 -0.00089 -0.00019 0.00096
Cl3 -0.00069 -0.00039 -0.00154
Cl4 0.00118 -0.00094 0.00164
Cl5 0.00098 0.00099 0.00204
Cl6 -0.00051 0.00039 -0.00183
Cl7 0.00116 -0.00038 0.00008
Cl8 0.00143 0.00041 0.00027
K1 0.00637 -0.00009 -0.00155
K2 0.00049 -0.00033 -0.00081
Br1 -0.00081 0.00124 -0.00002
Br2 -0.00168 0.00212 0.00166
Br3 -0.00072 0.00019 0.00062
Br4 0.00015 0.00008 -0.00010
Br5 -0.00064 -0.00002 0.00050
Br6 0.00019 0.00088 -0.00014
Br7 -0.00008 -0.00079 -0.00026
Br8 0.00147 0.00021 0.00000
Br9 0.00029 0.00031 -0.00023
Br10 0.00032 -0.00045 -0.00026
Br11 -0.00040 0.00129 0.00011
Br12 0.00376 -0.01035 0.00138
Br13 0.00028 -0.00062 -0.00134
Br14 0.00037 0.00073 -0.00129
Br15 0.00096 -0.00121 0.00122
Br16 0.00045 -0.00067 0.00086
Br17 0.00011 0.00027 0.00175
Br18 0.00058 0.00133 0.00189
Br19 -0.02486 0.01162 0.00351
Br20 0.00076 -0.00108 0.00039
Br21 0.00080 0.00058 -0.00119
Br22 0.00051 -0.00071 -0.00138
Br23 -0.00081 0.00022 0.00047
Br24 -0.00029 -0.00250 -0.00322
Br25 -0.00004 0.00074 -0.00500
Br26 -0.00100 0.00037 -0.00089
Br27 -0.00119 0.00002 -0.00204
Br28 -0.00066 0.00025 -0.00125
Br29 -0.00010 -0.00009 0.00051
Br30 -0.00007 -0.00001 0.00032
Br31 0.00007 0.00122 0.00045
Br32 0.00042 -0.00165 0.00066
Br33 0.00023 0.00018 -0.00001
Br34 0.00077 -0.00196 -0.00029
Br35 -0.00018 -0.00097 -0.00006
Br36 -0.00014 0.00085 -0.00011
Te1 -0.00212 -0.00032 -0.00122
Te2 -0.00113 0.00047 -0.00010
Te3 0.00755 -0.00164 -0.00027
Te4 0.00112 0.00001 0.00019
Te5 0.00039 0.00028 -0.00040
Te6 0.00655 0.00021 0.00343
Er1 -0.00052 0.00111 0.00171
Er2 -0.00058 -0.00056 0.00195
Er3 0.00184 -0.00277 -0.00040
Er4 0.00179 0.00168 -0.00070
Er5 -0.00120 0.00041 -0.00083
Er6 -0.00104 -0.00024 -0.00075

Br19 moved by -0.01500 0.00000 -0.00001
Cl1 -0.00085 0.00003 0.00092
Cl2 -0.00094 -0.00010 0.00085
Cl3 -0.00057 -0.00017 -0.00198
Cl4 0.00115 -0.00092 0.00150
Cl5 0.00134 0.00088 0.00111
Cl6 -0.00076 0.00016 -0.00168
Cl7 0.00128 -0.00060 0.00000
Cl8 0.00101 0.00058 -0.00020
K1 -0.00529 0.00068 -0.00033
K2 0.00047 -0.00039 -0.00098
Br1 -0.00084 0.00140 0.00000
Br2 0.00019 -0.00243 -0.00041
Br3 -0.00077 0.00014 0.00063
Br4 -0.00182 -0.00276 0.00009
Br5 -0.00056 -0.00009 0.00039
Br6 -0.00037 0.00065 -0.00038
Br7 -0.00009 -0.00075 -0.00026
Br8 -0.00266 -0.00006 0.00096
Br9 0.00036 0.00062 -0.00033
Br10 0.00033 -0.00049 -0.00029
Br11 -0.00030 0.00122 0.00037
Br12 -0.00449 0.00802 -0.00094
Br13 0.00025 -0.00065 -0.00118
Br14 0.00015 0.00053 -0.00124
Br15 0.00080 -0.00114 0.00177
Br16 0.00039 -0.00059 0.00098
Br17 0.00074 0.00100 0.00005
Br18 0.00116 0.00104 0.00116
Br19 0.02617 -0.00935 -0.00220
Br20 0.00070 -0.00126 0.00081
Br21 0.00044 0.00074 -0.00139
Br22 0.00074 -0.00061 -0.00119
Br23 -0.00071 0.00038 0.00055
Br24 -0.00125 0.00189 0.00421
Br25 -0.00193 -0.00155 0.00326
Br26 -0.00100 0.00046 -0.00076
Br27 -0.00014 -0.00015 -0.00042
Br28 -0.00065 -0.00012 -0.00121
Br29 -0.00003 0.00008 0.00027
Br30 -0.00005 0.00002 0.00046
Br31 0.00022 0.00133 0.00058
Br32 -0.00012 -0.00092 0.00038
Br33 -0.00002 -0.00039 0.00017
Br34 -0.00054 0.00212 0.00046
Br35 -0.00011 -0.00073 -0.00011
Br36 -0.00015 0.00084 -0.00005
Te1 -0.00045 -0.00016 0.00063
Te2 -0.00145 0.00005 -0.00048
Te3 -0.00518 0.00073 0.00009
Te4 0.00127 0.00096 -0.00040
Te5 0.00038 -0.00013 -0.00141
Te6 -0.00573 -0.00044 -0.00521
Er1 -0.00057 -0.00001 0.00191
Er2 -0.00052 -0.00053 0.00166
Er3 0.00179 -0.00101 -0.00036
Er4 0.00184 0.00210 -0.00004
Er5 -0.00106 -0.00022 -0.00035
Er6 -0.00121 0.00005 -0.00045

Br19 moved by 0.00300 0.01470 0.00000
Cl1 -0.00062 -0.00063 0.00110
Cl2 -0.00098 0.00019 0.00077
Cl3 -0.00080 0.00003 -0.00231
Cl4 0.00108 -0.00079 0.00140
Cl5 0.00064 0.00016 0.00093
Cl6 -0.00099 -0.00020 -0.00145
Cl7 0.00150 -0.00100 0.00028
Cl8 0.00100 0.00094 -0.00041
K1 0.00136 0.00211 -0.00005
K2 0.00043 -0.00057 -0.00121
Br1 -0.00092 0.00172 0.00003
Br2 0.00083 0.00378 0.00128
Br3 -0.00068 0.00009 0.00060
Br4 0.00087 0.00292 0.00005
Br5 -0.00055 -0.00006 0.00034
Br6 0.00071 0.00240 0.00005
Br7 -0.00009 -0.00056 -0.00019
Br8 -0.00168 -0.00161 0.00101
Br9 0.00071 0.00162 -0.00023
Br10 0.00019 -0.00064 0.00017
Br11 -0.00019 0.00121 0.00055
Br12 -0.00742 0.00607 -0.00193
Br13 0.00014 -0.00066 -0.00097
Br14 0.00076 0.00102 -0.00192
Br15 0.00042 -0.00127 0.00292
Br16 0.00006 -0.00022 0.00114
Br17 -0.00022 -0.00021 0.00223
Br18 0.00035 0.00115 0.00331
Br19 0.00608 -0.03408 0.00220
Br20 0.00065 -0.00133 0.00137
Br21 -0.00011 0.00111 -0.00135
Br22 0.00097 -0.00052 -0.00101
Br23 -0.00049 0.00084 0.00079
Br24 -0.00326 0.00231 0.00754
Br25 -0.00191 -0.00147 -0.00357
Br26 -0.00120 0.00072 -0.00059
Br27 0.00098 -0.00091 0.00069
Br28 -0.00071 -0.00051 -0.00118
Br29 -0.00044 0.00031 0.00040
Br30 -0.00008 0.00004 0.00057
Br31 0.00042 0.00150 0.00075
Br32 -0.00011 -0.00045 0.00032
Br33 0.00001 -0.00059 0.00020
Br34 -0.00270 0.00806 0.00096
Br35 -0.00003 -0.00013 0.00015
Br36 -0.00013 0.00056 0.00012
Te1 -0.00139 -0.00441 -0.00053
Te2 -0.00162 -0.00073 -0.00103
Te3 0.00247 0.00398 0.00127
Te4 0.00113 0.00147 -0.00089
Te5 0.00078 -0.00109 -0.00331
Te6 0.00456 0.00810 -0.01170
Er1 -0.00086 -0.00182 0.00117
Er2 -0.00050 -0.00050 0.00131
Er3 0.00174 0.00096 -0.00169
Er4 0.00204 0.00184 0.00064
Er5 -0.00103 -0.00149 -0.00003
Er6 -0.00116 0.00124 -0.00100

Br19 moved by -0.00300 -0.01470 0.00000
Cl1 -0.00120 0.00091 0.00071
Cl2 -0.00085 -0.00049 0.00104
Cl3 -0.00046 -0.00059 -0.00121
Cl4 0.00125 -0.00107 0.00174
Cl5 0.00168 0.00171 0.00223
Cl6 -0.00028 0.00076 -0.00205
Cl7 0.00094 0.00003 -0.00020
Cl8 0.00144 0.00004 0.00048
K1 -0.00044 -0.00140 -0.00172
K2 0.00052 -0.00014 -0.00058
Br1 -0.00074 0.00092 -0.00004
Br2 -0.00227 -0.00393 0.00001
Br3 -0.00080 0.00024 0.00066
Br4 -0.00258 -0.00564 -0.00003
Br5 -0.00064 -0.00005 0.00056
Br6 -0.00090 -0.00088 -0.00058
Br7 -0.00008 -0.00098 -0.00033
Br8 0.00047 0.00171 -0.00012
Br9 -0.00005 -0.00067 -0.00034
Br10 0.00045 -0.00029 -0.00071
Br11 -0.00051 0.00130 -0.00006
Br12 0.00654 -0.00845 0.00235
Br13 0.00039 -0.00061 -0.00155
Br14 -0.00023 0.00024 -0.00060
Br15 0.00133 -0.00108 0.00009
Br16 0.00078 -0.00103 0.00070
Br17 0.00107 0.00150 -0.00043
Br18 0.00139 0.00122 -0.00024
Br19 -0.00426 0.03575 -0.00124
Br20 0.00081 -0.00102 -0.00015
Br21 0.00135 0.00021 -0.00123
Br22 0.00028 -0.00080 -0.00156
Br23 -0.00103 -0.00024 0.00024
Br24 0.00180 -0.00295 -0.00663
Br25 -0.00007 0.00062 0.00188
Br26 -0.00080 0.00011 -0.00106
Br27 -0.00228 0.00076 -0.00313
Br28 -0.00060 0.00063 -0.00127
Br29 0.00032 -0.00032 0.00037
Br30 -0.00004 -0.00002 0.00022
Br31 -0.00012 0.00106 0.00028
Br32 0.00040 -0.00212 0.00071
Br33 0.00020 0.00037 -0.00003
Br34 0.00285 -0.00772 -0.00077
Br35 -0.00026 -0.00157 -0.00032
Br36 -0.00017 0.00113 -0.00027
Te1 -0.00118 0.00390 -0.00002
Te2 -0.00096 0.00124 0.00044
Te3 -0.00022 -0.00443 -0.00115
Te4 0.00126 -0.00047 0.00066
Te5 -0.00002 0.00124 0.00145
Te6 -0.00380 -0.00839 0.00980
Er1 -0.00023 0.00290 0.00246
Er2 -0.00059 -0.00059 0.00229
Er3 0.00187 -0.00472 0.00093
Er4 0.00158 0.00195 -0.00137
Er5 -0.00123 0.00169 -0.00112
Er6 -0.00109 -0.00143 -0.00020

Br19 moved by 0.00277 0.00001 0.01474
Cl1 -0.00031 -0.00054 0.00168
Cl2 -0.00121 -0.00030 0.00057
Cl3 -0.00061 -0.00034 -0.00264
Cl4 0.00136 -0.00120 0.00118
Cl5 0.00053 -0.00003 0.00940
Cl6 -0.00099 0.00005 -0.00016
Cl7 0.00181 -0.00068 0.00098
Cl8 0.00097 0.00024 -0.00044
K1 0.00137 0.00160 0.00280
K2 0.00042 -0.00044 -0.00152
Br1 -0.00096 0.00189 0.00005
Br2 0.00086 0.00108 -0.00046
Br3 -0.00069 -0.00007 0.00058
Br4 -0.00112 -0.00221 -0.00045
Br5 -0.00049 -0.00030 0.00038
Br6 -0.00072 0.00054 -0.00059
Br7 0.00003 -0.00017 -0.00002
Br8 -0.00090 0.00000 0.00222
Br9 0.00052 0.00074 -0.00091
Br10 -0.00067 -0.00035 0.00218
Br11 0.00006 0.00104 0.00119
Br12 0.00287 -0.00690 -0.00173
Br13 0.00016 -0.00073 -0.00080
Br14 0.00017 0.00051 -0.00142
Br15 0.00037 -0.00127 0.00339
Br16 0.00029 -0.00048 0.00130
Br17 0.00236 0.00224 0.00001
Br18 -0.00229 0.00375 0.01324
Br19 -0.00115 0.00416 -0.03433
Br20 0.00053 -0.00195 0.00226
Br21 0.00048 0.00076 -0.00155
Br22 0.00123 -0.00041 -0.00068
Br23 -0.00051 0.00074 0.00087
Br24 -0.00367 0.00397 0.00492
Br25 -0.00576 -0.00307 -0.00087
Br26 -0.00096 0.00054 -0.00045
Br27 0.00022 -0.00021 0.00023
Br28 -0.00077 -0.00170 -0.00083
Br29 -0.00012 0.00017 -0.00028
Br30 0.00000 0.00015 0.00099
Br31 0.00059 0.00163 0.00095
Br32 -0.00030 -0.00099 0.00025
Br33 -0.00009 -0.00160 0.00051
Br34 -0.00324 0.00926 0.00073
Br35 0.00003 -0.00076 -0.00065
Br36 -0.00037 0.00031 0.00112
Te1 -0.00051 0.00059 0.00100
Te2 -0.00189 -0.00143 -0.00156
Te3 0.00339 -0.00898 0.00725
Te4 0.00100 0.00359 -0.00274
Te5 0.00043 -0.00073 -0.00461
Te6 0.00643 -0.00461 0.00216
Er1 -0.00017 -0.00036 0.00301
Er2 -0.00041 -0.00117 -0.00016
Er3 0.00097 -0.00084 -0.00450
Er4 0.00219 0.00347 0.00111
Er5 -0.00098 0.00017 0.00110
Er6 0.00023 0.00162 -0.00525

Br19 moved by -0.00277 -0.00001 -0.01474
Cl1 -0.00152 0.00083 0.00012
Cl2 -0.00061 0.00002 0.00125
Cl3 -0.00066 -0.00022 -0.00086
Cl4 0.00097 -0.00065 0.00198
Cl5 0.00180 0.00186 -0.00598
Cl6 -0.00026 0.00051 -0.00336
Cl7 0.00062 -0.00029 -0.00091
Cl8 0.00148 0.00074 0.00053
K1 -0.00046 -0.00090 -0.00462
K2 0.00054 -0.00028 -0.00027
Br1 -0.00070 0.00073 -0.00007
Br2 -0.00234 -0.00144 0.00170
Br3 -0.00080 0.00041 0.00068
Br4 -0.00053 -0.00039 0.00044
Br5 -0.00071 0.00019 0.00053
Br6 0.00055 0.00101 0.00007
Br7 -0.00020 -0.00138 -0.00050
Br8 -0.00026 0.00013 -0.00134
Br9 0.00013 0.00021 0.00036
Br10 0.00134 -0.00060 -0.00277
Br11 -0.00077 0.00148 -0.00072
Br12 -0.00359 0.00440 0.00219
Br13 0.00037 -0.00054 -0.00172
Br14 0.00036 0.00076 -0.00111
Br15 0.00140 -0.00107 -0.00042
Br16 0.00055 -0.00078 0.00054
Br17 -0.00156 -0.00100 0.00184
Br18 0.00413 -0.00147 -0.01057
Br19 0.00261 -0.00197 0.03646
Br20 0.00093 -0.00038 -0.00108
Br21 0.00075 0.00057 -0.00103
Br22 0.00000 -0.00091 -0.00190
Br23 -0.00102 -0.00015 0.00015
Br24 0.00223 -0.00470 -0.00401
Br25 0.00384 0.00227 -0.00075
Br26 -0.00104 0.00029 -0.00121
Br27 -0.00155 0.00007 -0.00272
Br28 -0.00053 0.00186 -0.00162
Br29 -0.00001 -0.00018 0.00107
Br30 -0.00013 -0.00015 -0.00021
Br31 -0.00030 0.00092 0.00008
Br32 0.00059 -0.00157 0.00078
Br33 0.00030 0.00141 -0.00035
Br34 0.00343 -0.00904 -0.00056
Br35 -0.00032 -0.00093 0.00050
Br36 0.00009 0.00138 -0.00130
Te1 -0.00207 -0.00114 -0.00158
Te2 -0.00068 0.00198 0.00097
Te3 -0.00104 0.00827 -0.00725
Te4 0.00140 -0.00267 0.00255
Te5 0.00033 0.00088 0.00284
Te6 -0.00576 0.00458 -0.00494
Er1 -0.00093 0.00144 0.00058
Er2 -0.00068 0.00011 0.00379
Er3 0.00264 -0.00296 0.00381
Er4 0.00142 0.00028 -0.00189
Er5 -0.00128 0.00003 -0.00230
Er6 -0.00248 -0.00183 0.00410

Br21 moved by 0.01500 0.00000 0.00001
Cl1 -0.00101 -0.00021 0.00072
Cl2 -0.00108 -0.00021 0.00073
Cl3 -0.00044 -0.00048 -0.00183
Cl4 0.00139 -0.00118 0.00132
Cl5 0.00103 0.00061 0.00121
Cl6 -0.00067 0.00017 -0.00192
Cl7 0.00118 -0.00075 -0.00009
Cl8 0.00107 0.00011 -0.00009
K1 0.00062 0.00117 -0.00120
K2 0.00040 -0.00035 -0.00112
Br1 -0.00091 0.00161 -0.00002
Br2 -0.00094 -0.00032 0.00069
Br3 -0.00065 0.00009 0.00062
Br4 -0.00307 -0.00292 -0.00081
Br5 -0.00052 -0.00015 0.00039
Br6 0.00973 0.00158 -0.00117
Br7 -0.00017 -0.00061 -0.00030
Br8 -0.00072 -0.00024 0.00036
Br9 0.00060 -0.00011 -0.00150
Br10 0.00030 -0.00040 -0.00039
Br11 -0.00035 0.00124 0.00035
Br12 -0.00032 -0.00137 0.00012
Br13 0.00024 -0.00063 -0.00139
Br14 0.00513 0.00000 -0.00580
Br15 0.00059 -0.00078 0.00226
Br16 0.00016 -0.00063 0.00098
Br17 0.00032 0.00046 0.00101
Br18 0.00085 0.00105 0.00197
Br19 0.00090 0.00039 0.00043
Br20 0.00062 -0.00154 0.00124
Br21 -0.06040 0.02321 -0.00938
Br22 0.00077 -0.00058 -0.00132
Br23 -0.00125 -0.00040 0.00073
Br24 -0.00024 -0.00131 0.00059
Br25 -0.00126 -0.00074 -0.00080
Br26 -0.00069 0.00012 -0.00074
Br27 -0.00058 -0.00061 -0.00136
Br28 -0.00069 -0.00028 -0.00113
Br29 -0.00216 0.00189 0.00102
Br30 -0.00002 0.00005 0.00018
Br31 0.00023 0.00147 0.00058
Br32 0.02077 0.00012 0.00545
Br33 -0.00001 -0.00047 0.00016
Br34 0.00026 -0.00048 -0.00005
Br35 0.00182 -0.00108 -0.00447
Br36 -0.00015 0.00093 -0.00027
Te1 0.02744 -0.01592 0.01474
Te2 -0.00147 -0.00042 -0.00014
Te3 0.00125 0.00117 0.00047
Te4 0.00120 0.00136 -0.00045
Te5 0.00066 0.00137 -0.00228
Te6 0.00025 0.00129 -0.00140
Er1 -0.00091 -0.00820 0.00076
Er2 -0.00039 -0.00079 0.00200
Er3 0.00175 -0.00096 -0.00006
Er4 0.00180 0.00244 -0.00017
Er5 -0.00125 0.00108 0.00048
Er6 -0.00097 0.00015 0.00008

Br21 moved by -0.01500 0.00000 -0.00001
Cl1 -0.00081 0.00050 0.00110
Cl2 -0.00074 -0.00008 0.00108
Cl3 -0.00082 -0.00008 -0.00168
Cl4 0.00094 -0.00068 0.00183
Cl5 0.00130 0.00126 0.00194
Cl6 -0.00059 0.00039 -0.00159
Cl7 0.00127 -0.00022 0.00016
Cl8 0.00137 0.00087 0.00017
K1 0.00033 -0.00047 -0.00059
K2 0.00056 -0.00036 -0.00067
Br1 -0.00075 0.00102 0.00000
Br2 -0.00055 -0.00001 0.00057
Br3 -0.00084 0.00025 0.00064
Br4 0.00146 0.00031 0.00081
Br5 -0.00068 0.00004 0.00050
Br6 -0.00980 -0.00011 0.00053
Br7 0.00000 -0.00093 -0.00021
Br8 -0.00048 0.00035 0.00053
Br9 0.00003 0.00106 0.00097
Br10 0.00035 -0.00054 -0.00017
Br11 -0.00035 0.00127 0.00013
Br12 -0.00037 -0.00114 0.00037
Br13 0.00029 -0.00063 -0.00114
Br14 -0.00470 0.00135 0.00336
Br15 0.00118 -0.00154 0.00070
Br16 0.00069 -0.00062 0.00085
Br17 0.00052 0.00080 0.00082
Br18 0.00091 0.00130 0.00101
Br19 0.00055 0.00196 0.00077
Br20 0.00084 -0.00079 -0.00005
Br21 0.06371 -0.02330 0.00819
Br22 0.00047 -0.00074 -0.00126
Br23 -0.00027 0.00101 0.00027
Br24 -0.00129 0.00072 0.00044
Br25 -0.00072 -0.00009 -0.00086
Br26 -0.00131 0.00072 -0.00091
Br27 -0.00073 0.00048 -0.00110
Br28 -0.00062 0.00042 -0.00133
Br29 0.00203 -0.00191 -0.00024
Br30 -0.00010 -0.00004 0.00060
Br31 0.00005 0.00108 0.00045
Br32 -0.02076 -0.00256 -0.00465
Br33 0.00022 0.00027 0.00001
Br34 -0.00006 0.00069 0.00022
Br35 -0.00209 -0.00063 0.00433
Br36 -0.00013 0.00076 0.00010
Te1 -0.03196 0.01656 -0.01617
Te2 -0.00110 0.00095 -0.00044
Te3 0.00114 -0.00215 -0.00070
Te4 0.00119 -0.00041 0.00025
Te5 0.00010 -0.00124 0.00051
Te6 0.00052 -0.00146 -0.00041
Er1 -0.00009 0.00936 0.00252
Er2 -0.00070 -0.00030 0.00161
Er3 0.00187 -0.00282 -0.00069
Er4 0.00182 0.00133 -0.00058
Er5 -0.00100 -0.00088 -0.00167
Er6 -0.00129 -0.00034 -0.00126

Br21 moved by 0.00300 0.01470 0.00000
Cl1 -0.00088 0.00020 0.00101
Cl2 -0.00077 -0.00014 0.00107
Cl3 -0.00081 -0.00016 -0.00164
Cl4 0.00093 -0.00077 0.00189
Cl5 0.00114 0.00095 0.00167
Cl6 -0.00065 0.00029 -0.00168
Cl7 0.00126 -0.00044 0.00010
Cl8 0.00136 0.00078 0.00026
K1 0.00050 -0.00019 -0.00056
K2 0.00049 -0.00035 -0.00088
Br1 -0.00080 0.00120 -0.00001
Br2 -0.00061 -0.00010 0.00058
Br3 -0.00079 0.00020 0.00065
Br4 -0.00489 0.00212 -0.00214
Br5 -0.00068 0.00000 0.00057
Br6 -0.00137 -0.00188 0.00085
Br7 -0.00007 -0.00084 -0.00026
Br8 -0.00056 0.00030 0.00058
Br9 -0.00066 0.00235 0.00303
Br10 0.00035 -0.00053 -0.00026
Br11 -0.00035 0.00127 0.00023
Br12 -0.00036 -0.00121 0.00028
Br13 0.00029 -0.00063 -0.00127
Br14 -0.00026 0.00031 0.00077
Br15 0.00159 0.00193 0.00055
Br16 0.00046 -0.00077 0.00108
Br17 0.00048 0.00071 0.00086
Br18 0.00090 0.00123 0.00128
Br19 0.00068 0.00148 0.00067
Br20 0.00075 -0.00109 0.00047
Br21 0.01104 -0.02461 0.01058
Br22 0.00057 -0.00069 -0.00131
Br23 -0.00100 0.00061 -0.00081
Br24 -0.00095 0.00007 0.00057
Br25 -0.00087 -0.00026 -0.00086
Br26 -0.00108 0.00045 -0.00086
Br27 -0.00069 0.00018 -0.00118
Br28 -0.00060 0.00028 -0.00123
Br29 -0.00017 -0.00130 -0.00018
Br30 -0.00006 0.00000 0.00041
Br31 0.00011 0.00123 0.00048
Br32 0.00013 0.00047 -0.00356
Br33 0.00014 0.00001 0.00007
Br34 0.00004 0.00035 0.00015
Br35 -0.00035 -0.00048 0.00080
Br36 -0.00007 0.00073 -0.00013
Te1 -0.00774 0.01433 -0.00689
Te2 -0.00128 0.00051 -0.00023
Te3 0.00107 -0.00126 -0.00028
Te4 0.00122 0.00017 -0.00009
Te5 0.00039 0.00025 -0.00014
Te6 0.00035 -0.00067 -0.00065
Er1 0.00185 0.00469 -0.00206
Er2 -0.00062 -0.00046 0.00188
Er3 0.00192 -0.00218 -0.00065
Er4 0.00178 0.00153 -0.00067
Er5 -0.00060 -0.00016 -0.00199
Er6 -0.00124 -0.00005 -0.00091

Br21 moved by -0.00300 -0.01470 0.00000
Cl1 -0.00094 0.00008 0.00080
Cl2 -0.00105 -0.00015 0.00074
Cl3 -0.00045 -0.00040 -0.00187
Cl4 0.00140 -0.00109 0.00126
Cl5 0.00119 0.00091 0.00148
Cl6 -0.00062 0.00026 -0.00183
Cl7 0.00118 -0.00054 -0.00002
Cl8 0.00108 0.00020 -0.00018
K1 0.00045 0.00091 -0.00123
K2 0.00046 -0.00037 -0.00091
Br1 -0.00086 0.00143 0.00000
Br2 -0.00087 -0.00023 0.00068
Br3 -0.00070 0.00013 0.00061
Br4 0.00309 -0.00458 0.00205
Br5 -0.00052 -0.00011 0.00033
Br6 0.00116 0.00343 -0.00141
Br7 -0.00010 -0.00071 -0.00026
Br8 -0.00063 -0.00019 0.00031
Br9 0.00133 -0.00145 -0.00367
Br10 0.00030 -0.00041 -0.00030
Br11 -0.00035 0.00124 0.00025
Br12 -0.00034 -0.00130 0.00021
Br13 0.00023 -0.00063 -0.00124
Br14 0.00078 0.00095 -0.00332
Br15 0.00014 -0.00443 0.00248
Br16 0.00039 -0.00049 0.00075
Br17 0.00036 0.00055 0.00098
Br18 0.00086 0.00112 0.00171
Br19 0.00077 0.00086 0.00052
Br20 0.00070 -0.00125 0.00073
Br21 -0.00965 0.02613 -0.01337
Br22 0.00067 -0.00063 -0.00127
Br23 -0.00052 -0.00001 0.00185
Br24 -0.00058 -0.00068 0.00046
Br25 -0.00112 -0.00058 -0.00079
Br26 -0.00091 0.00038 -0.00080
Br27 -0.00062 -0.00033 -0.00128
Br28 -0.00071 -0.00014 -0.00123
Br29 0.00005 0.00129 0.00095
Br30 -0.00007 0.00001 0.00037
Br31 0.00018 0.00133 0.00055
Br32 0.00029 -0.00300 0.00454
Br33 0.00007 -0.00022 0.00010
Br34 0.00017 -0.00015 0.00001
Br35 0.00005 -0.00120 -0.00092
Br36 -0.00022 0.00096 -0.00003
Te1 0.00521 -0.01500 0.00640
Te2 -0.00130 0.00000 -0.00037
Te3 0.00132 0.00029 0.00008
Te4 0.00117 0.00079 -0.00012
Te5 0.00037 -0.00009 -0.00168
Te6 0.00041 0.00053 -0.00116
Er1 -0.00306 -0.00369 0.00596
Er2 -0.00048 -0.00063 0.00173
Er3 0.00170 -0.00158 -0.00010
Er4 0.00185 0.00223 -0.00008
Er5 -0.00167 0.00033 0.00082
Er6 -0.00102 -0.00014 -0.00027

Br21 moved by 0.00277 0.00001 0.01474
Cl1 -0.00092 0.00034 0.00088
Cl2 -0.00063 0.00018 0.00112
Cl3 -0.00096 0.00005 -0.00170
Cl4 0.00086 -0.00048 0.00211
Cl5 0.00118 0.00096 0.00144
Cl6 -0.00056 0.00038 -0.00174
Cl7 0.00118 -0.00041 0.00005
Cl8 0.00153 0.00099 0.00023
K1 0.00066 0.00074 -0.00073
K2 0.00040 -0.00031 -0.00132
Br1 -0.00076 0.00122 0.00005
Br2 -0.00063 -0.00017 0.00055
Br3 -0.00079 0.00020 0.00071
Br4 -0.00239 -0.00199 -0.00149
Br5 -0.00084 0.00006 0.00090
Br6 0.00032 0.00180 -0.00237
Br7 0.00011 -0.00086 -0.00004
Br8 -0.00047 0.00010 0.00019
Br9 0.00029 0.00352 0.00138
Br10 0.00022 -0.00044 -0.00003
Br11 -0.00031 0.00127 0.00050
Br12 -0.00040 -0.00130 -0.00001
Br13 -0.00004 -0.00064 -0.00054
Br14 -0.00336 0.00309 -0.00513
Br15 0.00050 -0.00210 0.00247
Br16 0.00052 -0.00067 0.00094
Br17 0.00031 0.00047 0.00095
Br18 0.00087 0.00110 0.00168
Br19 0.00086 0.00095 0.00029
Br20 0.00061 -0.00153 0.00135
Br21 -0.01949 0.01855 -0.07910
Br22 0.00062 -0.00063 -0.00097
Br23 -0.00079 -0.00160 0.00329
Br24 -0.00049 -0.00074 0.00050
Br25 -0.00110 -0.00055 -0.00085
Br26 -0.00065 0.00011 -0.00073
Br27 -0.00078 -0.00026 -0.00147
Br28 -0.00044 0.00027 -0.00094
Br29 0.00424 -0.00203 0.00239
Br30 -0.00032 -0.00011 0.00077
Br31 0.00041 0.00128 0.00074
Br32 0.00273 -0.00420 0.00260
Br33 0.00002 -0.00036 0.00018
Br34 0.00014 -0.00012 0.00004
Br35 -0.00135 0.00095 0.00529
Br36 -0.00049 0.00104 0.00046
Te1 0.03048 -0.01718 0.03225
Te2 -0.00126 0.00049 -0.00196
Te3 0.00107 -0.00003 0.00078
Te4 0.00133 0.00087 -0.00103
Te5 0.00040 0.00143 -0.00242
Te6 0.00033 0.00066 -0.00093
Er1 -0.01280 -0.00001 0.04122
Er2 -0.00030 -0.00033 0.00059
Er3 0.00180 -0.00207 -0.00009
Er4 0.00180 0.00108 -0.00106
Er5 -0.00141 -0.00227 -0.00157
Er6 -0.00106 -0.00077 -0.00070

Br21 moved by -0.00277 -0.00001 -0.01474
Cl1 -0.00091 -0.00005 0.00093
Cl2 -0.00119 -0.00047 0.00070
Cl3 -0.00031 -0.00061 -0.00181
Cl4 0.00147 -0.00137 0.00104
Cl5 0.00114 0.00091 0.00170
Cl6 -0.00071 0.00018 -0.00178
Cl7 0.00126 -0.00057 0.00003
Cl8 0.00091 -0.00001 -0.00016
K1 0.00029 -0.00001 -0.00107
K2 0.00056 -0.00041 -0.00048
Br1 -0.00090 0.00141 -0.00007
Br2 -0.00086 -0.00016 0.00071
Br3 -0.00070 0.00013 0.00055
Br4 0.00074 -0.00067 0.00148
Br5 -0.00036 -0.00017 0.00001
Br6 -0.00050 -0.00024 0.00185
Br7 -0.00028 -0.00069 -0.00048
Br8 -0.00073 0.00000 0.00070
Br9 0.00037 -0.00261 -0.00196
Br10 0.00043 -0.00050 -0.00053
Br11 -0.00039 0.00124 -0.00002
Br12 -0.00029 -0.00121 0.00049
Br13 0.00057 -0.00063 -0.00198
Br14 0.00389 -0.00182 0.00259
Br15 0.00126 -0.00024 0.00051
Br16 0.00032 -0.00058 0.00090
Br17 0.00052 0.00079 0.00089
Br18 0.00089 0.00124 0.00131
Br19 0.00059 0.00139 0.00091
Br20 0.00084 -0.00081 -0.00015
Br21 0.02055 -0.01750 0.07864
Br22 0.00062 -0.00069 -0.00161
Br23 -0.00074 0.00212 -0.00216
Br24 -0.00103 0.00014 0.00052
Br25 -0.00089 -0.00029 -0.00081
Br26 -0.00134 0.00071 -0.00093
Br27 -0.00053 0.00012 -0.00099
Br28 -0.00087 -0.00013 -0.00151
Br29 -0.00446 0.00211 -0.00180
Br30 0.00020 0.00012 0.00001
Br31 -0.00012 0.00128 0.00029
Br32 -0.00240 0.00164 -0.00154
Br33 0.00019 0.00015 -0.00001
Br34 0.00007 0.00033 0.00013
Br35 0.00106 -0.00266 -0.00551
Br36 0.00019 0.00066 -0.00062
Te1 -0.03396 0.01718 -0.03287
Te2 -0.00133 0.00002 0.00137
Te3 0.00132 -0.00093 -0.00098
Te4 0.00106 0.00010 0.00081
Te5 0.00037 -0.00125 0.00062
Te6 0.00043 -0.00080 -0.00089
Er1 0.01281 0.00081 -0.03957
Er2 -0.00079 -0.00076 0.00301
Er3 0.00182 -0.00169 -0.00064
Er4 0.00182 0.00269 0.00030
Er5 -0.00085 0.00248 0.00038
Er6 -0.00120 0.00057 -0.00047

Br23 moved by 0.01500 0.00000 0.00001
Cl1 -0.00110 0.00041 0.00078
Cl2 -0.00090 -0.00032 0.00097
Cl3 -0.00060 -0.00035 -0.00168
Cl4 0.00121 -0.00105 0.00156
Cl5 0.00134 0.00124 0.00138
Cl6 -0.00046 0.00052 -0.00189
Cl7 0.00107 -0.00042 -0.00005
Cl8 0.00123 0.00039 0.00009
K1 0.00047 0.00023 -0.00093
K2 0.00187 -0.00179 0.00186
Br1 -0.00084 0.00121 0.00005
Br2 -0.00066 -0.00004 0.00063
Br3 -0.00086 0.00019 0.00063
Br4 -0.00089 -0.00139 -0.00001
Br5 -0.00054 -0.00024 0.00051
Br6 -0.00007 0.00048 -0.00023
Br7 0.00001 -0.00057 -0.00022
Br8 -0.00053 0.00021 0.00035
Br9 0.00022 0.00026 -0.00019
Br10 0.00022 -0.00005 -0.00039
Br11 -0.00054 0.00128 -0.00024
Br12 -0.00027 -0.00121 0.00047
Br13 0.00022 -0.00061 -0.00084
Br14 0.00018 0.00069 -0.00128
Br15 -0.00030 -0.00088 0.00457
Br16 0.02522 -0.00065 0.00347
Br17 0.00055 0.00078 0.00096
Br18 0.00088 0.00120 0.00160
Br19 0.00068 0.00146 0.00087
Br20 0.00122 0.00150 -0.00249
Br21 0.00013 0.00051 -0.00122
Br22 0.00115 -0.00036 -0.00111
Br23 -0.05984 -0.04458 -0.01264
Br24 -0.00081 -0.00016 0.00054
Br25 -0.00083 -0.00028 -0.00079
Br26 -0.00219 -0.00512 -0.00173
Br27 -0.00090 0.00094 -0.00089
Br28 -0.00078 0.00002 -0.00134
Br29 -0.00003 -0.00006 0.00037
Br30 -0.00028 0.00002 0.00051
Br31 0.00128 0.00266 0.00187
Br32 -0.00005 -0.00128 0.00039
Br33 0.00026 0.00040 -0.00011
Br34 0.00001 0.00040 0.00012
Br35 -0.00018 -0.00101 -0.00004
Br36 -0.00029 0.00145 -0.00018
Te1 -0.00065 -0.00021 -0.00005
Te2 -0.00288 -0.00013 -0.00134
Te3 0.00100 -0.00128 -0.00068
Te4 0.00119 -0.00017 0.00038
Te5 0.03557 0.04825 0.00648
Te6 0.00019 -0.00050 -0.00125
Er1 -0.00080 0.00111 0.00187
Er2 -0.00027 -0.00183 0.00173
Er3 0.00227 -0.00286 0.00018
Er4 0.00190 0.00219 -0.00045
Er5 -0.00117 0.00043 -0.00084
Er6 -0.00107 -0.00107 -0.00013

Br23 moved by -0.01500 0.00000 -0.00001
Cl1 -0.00073 -0.00013 0.00103
Cl2 -0.00093 0.00003 0.00084
Cl3 -0.00067 -0.00021 -0.00183
Cl4 0.00112 -0.00081 0.00159
Cl5 0.00098 0.00063 0.00176
Cl6 -0.00080 0.00003 -0.00162
Cl7 0.00137 -0.00055 0.00013
Cl8 0.00121 0.00059 -0.00002
K1 0.00048 0.00049 -0.00086
K2 -0.00085 0.00101 -0.00355
Br1 -0.00082 0.00142 -0.00007
Br2 -0.00083 -0.00029 0.00063
Br3 -0.00063 0.00014 0.00063
Br4 -0.00078 -0.00125 -0.00001
Br5 -0.00066 0.00012 0.00039
Br6 -0.00010 0.00106 -0.00030
Br7 -0.00018 -0.00097 -0.00030
Br8 -0.00066 -0.00010 0.00054
Br9 0.00043 0.00069 -0.00037
Br10 0.00043 -0.00089 -0.00017
Br11 -0.00016 0.00123 0.00072
Br12 -0.00043 -0.00131 0.00002
Br13 0.00031 -0.00065 -0.00168
Br14 0.00035 0.00057 -0.00123
Br15 0.00209 -0.00146 -0.00156
Br16 -0.02471 -0.00086 -0.00180
Br17 0.00029 0.00048 0.00088
Br18 0.00088 0.00115 0.00139
Br19 0.00077 0.00089 0.00033
Br20 0.00026 -0.00385 0.00369
Br21 0.00111 0.00080 -0.00134
Br22 0.00009 -0.00096 -0.00146
Br23 0.05894 0.04712 0.01401
Br24 -0.00071 -0.00044 0.00049
Br25 -0.00116 -0.00056 -0.00086
Br26 0.00023 0.00594 0.00008
Br27 -0.00042 -0.00109 -0.00157
Br28 -0.00053 0.00012 -0.00112
Br29 -0.00010 0.00005 0.00041
Br30 0.00015 -0.00001 0.00025
Br31 -0.00098 -0.00008 -0.00082
Br32 0.00035 -0.00128 0.00064
Br33 -0.00004 -0.00061 0.00027
Br34 0.00020 -0.00019 0.00005
Br35 -0.00011 -0.00069 -0.00012
Br36 -0.00001 0.00025 0.00001
Te1 -0.00192 -0.00031 -0.00055
Te2 0.00026 0.00064 0.00075
Te3 0.00139 0.00030 0.00048
Te4 0.00119 0.00113 -0.00059
Te5 -0.03525 -0.04969 -0.00865
Te6 0.00057 0.00035 -0.00057
Er1 -0.00029 -0.00002 0.00173
Er2 -0.00081 0.00073 0.00189
Er3 0.00135 -0.00091 -0.00092
Er4 0.00172 0.00158 -0.00030
Er5 -0.00109 -0.00024 -0.00034
Er6 -0.00119 0.00086 -0.00105

Br23 moved by 0.00300 0.01470 0.00000
Cl1 -0.00113 0.00090 0.00080
Cl2 -0.00095 -0.00058 0.00095
Cl3 -0.00049 -0.00050 -0.00171
Cl4 0.00131 -0.00121 0.00149
Cl5 0.00151 0.00155 0.00143
Cl6 -0.00034 0.00074 -0.00200
Cl7 0.00075 0.00101 -0.00004
Cl8 0.00117 0.00020 0.00008
K1 0.00048 -0.00003 -0.00096
K2 -0.00227 0.00347 -0.00313
Br1 -0.00081 0.00120 0.00007
Br2 -0.00064 0.00007 0.00069
Br3 -0.00071 -0.00002 0.00053
Br4 -0.00080 -0.00108 -0.00005
Br5 -0.00030 -0.00040 0.00028
Br6 -0.00005 0.00049 -0.00029
Br7 0.00006 -0.00029 -0.00025
Br8 -0.00058 0.00038 0.00054
Br9 0.00014 -0.00009 -0.00032
Br10 0.00019 0.00050 -0.00069
Br11 -0.00042 0.00120 -0.00063
Br12 -0.00017 -0.00118 0.00076
Br13 0.00019 -0.00061 -0.00051
Br14 0.00035 0.00037 -0.00147
Br15 0.00105 -0.00067 0.00849
Br16 0.00751 -0.00814 0.00226
Br17 0.00071 0.00096 0.00098
Br18 0.00089 0.00124 0.00164
Br19 0.00064 0.00178 0.00111
Br20 0.00295 0.00240 -0.00469
Br21 -0.00017 0.00108 -0.00301
Br22 0.00173 -0.00002 -0.00100
Br23 -0.05549 -0.11570 -0.01438
Br24 -0.00091 0.00006 0.00056
Br25 -0.00065 -0.00011 -0.00076
Br26 -0.00356 0.00729 -0.00129
Br27 -0.00092 0.00158 -0.00043
Br28 -0.00095 -0.00007 -0.00158
Br29 0.00001 -0.00009 0.00011
Br30 -0.00012 0.00029 0.00075
Br31 0.00234 0.00442 0.00356
Br32 -0.00035 -0.00114 0.00015
Br33 0.00031 0.00054 -0.00024
Br34 0.00006 0.00068 0.00017
Br35 -0.00019 -0.00126 -0.00026
Br36 -0.00025 0.00155 -0.00056
Te1 0.00000 -0.00098 0.00075
Te2 -0.00407 -0.00056 -0.00228
Te3 0.00080 -0.00192 -0.00161
Te4 0.00127 0.00002 0.00128
Te5 0.05056 0.10595 0.01188
Te6 -0.00001 -0.00106 -0.00145
Er1 -0.00097 0.00176 0.00254
Er2 -0.00050 -0.00304 0.00248
Er3 0.00206 -0.00427 0.00000
Er4 0.00191 0.00273 -0.00018
Er5 -0.00122 0.00106 -0.00075
Er6 -0.00091 -0.00247 0.00020

Br23 moved by -0.00300 -0.01470 0.00000
Cl1 -0.00069 -0.00061 0.00101
Cl2 -0.00087 0.00028 0.00086
Cl3 -0.00078 -0.00006 -0.00180
Cl4 0.00101 -0.00065 0.00166
Cl5 0.00082 0.00032 0.00172
Cl6 -0.00092 -0.00019 -0.00151
Cl7 0.00169 -0.00198 0.00012
Cl8 0.00127 0.00078 0.00000
K1 0.00047 0.00074 -0.00083
K2 0.00328 -0.00419 0.00141
Br1 -0.00084 0.00141 -0.00009
Br2 -0.00084 -0.00040 0.00057
Br3 -0.00078 0.00036 0.00072
Br4 -0.00086 -0.00156 0.00004
Br5 -0.00089 0.00030 0.00061
Br6 -0.00013 0.00104 -0.00023
Br7 -0.00022 -0.00125 -0.00027
Br8 -0.00061 -0.00027 0.00035
Br9 0.00051 0.00103 -0.00025
Br10 0.00046 -0.00143 0.00013
Br11 -0.00028 0.00131 0.00112
Br12 -0.00053 -0.00133 -0.00028
Br13 0.00034 -0.00066 -0.00200
Br14 0.00018 0.00089 -0.00106
Br15 0.00069 -0.00169 -0.00563
Br16 -0.00680 0.00701 -0.00040
Br17 0.00013 0.00030 0.00086
Br18 0.00087 0.00111 0.00135
Br19 0.00081 0.00056 0.00009
Br20 -0.00154 -0.00480 0.00601
Br21 0.00141 0.00024 0.00042
Br22 -0.00047 -0.00130 -0.00157
Br23 0.05812 0.12333 0.01682
Br24 -0.00061 -0.00065 0.00047
Br25 -0.00134 -0.00073 -0.00089
Br26 0.00165 -0.00671 -0.00038
Br27 -0.00039 -0.00176 -0.00205
Br28 -0.00036 0.00021 -0.00087
Br29 -0.00014 0.00008 0.00067
Br30 -0.00002 -0.00028 0.00003
Br31 -0.00202 -0.00183 -0.00247
Br32 0.00064 -0.00142 0.00087
Br33 -0.00009 -0.00074 0.00041
Br34 0.00015 -0.00046 0.00000
Br35 -0.00010 -0.00044 0.00009
Br36 -0.00004 0.00015 0.00039
Te1 -0.00257 0.00047 -0.00133
Te2 0.00146 0.00109 0.00168
Te3 0.00160 0.00093 0.00142
Te4 0.00111 0.00093 -0.00148
Te5 -0.05386 -0.11259 -0.01524
Te6 0.00077 0.00091 -0.00036
Er1 -0.00014 -0.00066 0.00106
Er2 -0.00060 0.00195 0.00113
Er3 0.00155 0.00050 -0.00075
Er4 0.00171 0.00104 -0.00056
Er5 -0.00104 -0.00087 -0.00043
Er6 -0.00135 0.00226 -0.00138

Br23 moved by 0.00277 0.00001 0.01474
Cl1 -0.00102 0.00030 0.00081
Cl2 -0.00081 -0.00007 0.00105
Cl3 -0.00069 -0.00025 -0.00148
Cl4 0.00108 -0.00086 0.00181
Cl5 0.00126 0.00108 0.00144
Cl6 -0.00056 0.00037 -0.00198
Cl7 0.00108 -0.00035 -0.00009
Cl8 0.00132 0.00049 0.00022
K1 0.00047 0.00028 -0.00099
K2 0.00333 -0.00300 0.00241
Br1 -0.00085 0.00138 -0.00011
Br2 -0.00047 0.00018 0.00059
Br3 -0.00049 0.00006 0.00049
Br4 -0.00081 -0.00140 -0.00003
Br5 -0.00082 -0.00001 0.00085
Br6 -0.00008 0.00057 -0.00034
Br7 -0.00010 -0.00077 -0.00025
Br8 -0.00046 0.00021 0.00031
Br9 0.00023 0.00036 -0.00023
Br10 0.00034 -0.00049 -0.00032
Br11 -0.00039 0.00116 0.00006
Br12 -0.00023 -0.00117 0.00046
Br13 0.00020 -0.00064 -0.00117
Br14 0.00031 0.00059 -0.00165
Br15 0.00459 0.00681 0.00926
Br16 0.00814 0.00061 -0.00001
Br17 0.00043 0.00065 0.00099
Br18 0.00080 0.00121 0.00186
Br19 0.00068 0.00151 0.00101
Br20 -0.00287 -0.00860 0.00523
Br21 0.00076 -0.00071 0.00136
Br22 0.00079 -0.00065 -0.00128
Br23 -0.02481 -0.02096 -0.03056
Br24 -0.00075 -0.00032 0.00060
Br25 -0.00093 -0.00039 -0.00073
Br26 -0.00214 0.00026 -0.00228
Br27 -0.00082 0.00033 -0.00126
Br28 -0.00047 0.00009 -0.00087
Br29 0.00006 -0.00007 0.00036
Br30 -0.00016 -0.00004 0.00050
Br31 0.00087 0.00293 0.00275
Br32 0.00004 -0.00134 0.00046
Br33 -0.00047 -0.00160 0.00031
Br34 0.00012 0.00059 0.00016
Br35 -0.00017 -0.00088 0.00004
Br36 -0.00026 0.00104 0.00006
Te1 -0.00130 -0.00010 0.00046
Te2 -0.00098 0.00049 -0.00018
Te3 0.00084 -0.00176 -0.00054
Te4 0.00167 0.00370 -0.00061
Te5 0.01378 0.01973 0.01191
Te6 0.00033 -0.00007 -0.00172
Er1 -0.00065 0.00093 0.00173
Er2 -0.00069 0.00000 0.00154
Er3 0.00197 -0.00251 0.00018
Er4 0.00185 0.00160 -0.00120
Er5 -0.00107 0.00000 -0.00123
Er6 -0.00101 -0.00050 -0.00019

Br23 moved by -0.00277 -0.00001 -0.01474
Cl1 -0.00080 -0.00001 0.00100
Cl2 -0.00101 -0.00022 0.00076
Cl3 -0.00057 -0.00031 -0.00203
Cl4 0.00125 -0.00099 0.00134
Cl5 0.00107 0.00079 0.00171
Cl6 -0.00071 0.00019 -0.00153
Cl7 0.00136 -0.00062 0.00016
Cl8 0.00112 0.00049 -0.00015
K1 0.00048 0.00044 -0.00080
K2 -0.00221 0.00216 -0.00407
Br1 -0.00080 0.00126 0.00009
Br2 -0.00102 -0.00052 0.00067
Br3 -0.00099 0.00027 0.00077
Br4 -0.00085 -0.00125 0.00002
Br5 -0.00038 -0.00009 0.00005
Br6 -0.00010 0.00097 -0.00019
Br7 -0.00007 -0.00077 -0.00026
Br8 -0.00073 -0.00010 0.00058
Br9 0.00042 0.00058 -0.00032
Br10 0.00031 -0.00045 -0.00024
Br11 -0.00031 0.00135 0.00041
Br12 -0.00046 -0.00134 0.00002
Br13 0.00033 -0.00063 -0.00134
Br14 0.00022 0.00067 -0.00088
Br15 -0.00293 -0.00941 -0.00651
Br16 -0.00735 -0.00190 0.00191
Br17 0.00040 0.00061 0.00085
Br18 0.00096 0.00114 0.00113
Br19 0.00077 0.00083 0.00018
Br20 0.00426 0.00612 -0.00394
Br21 0.00050 0.00210 -0.00403
Br22 0.00046 -0.00067 -0.00130
Br23 0.02331 0.02197 0.03138
Br24 -0.00078 -0.00028 0.00043
Br25 -0.00106 -0.00045 -0.00092
Br26 0.00012 0.00061 0.00061
Br27 -0.00050 -0.00047 -0.00119
Br28 -0.00084 0.00005 -0.00158
Br29 -0.00019 0.00006 0.00042
Br30 0.00003 0.00005 0.00029
Br31 -0.00056 -0.00032 -0.00166
Br32 0.00026 -0.00122 0.00058
Br33 0.00067 0.00137 -0.00014
Br34 0.00009 -0.00038 0.00001
Br35 -0.00012 -0.00082 -0.00020
Br36 -0.00003 0.00067 -0.00022
Te1 -0.00129 -0.00039 -0.00105
Te2 -0.00158 0.00004 -0.00041
Te3 0.00155 0.00079 0.00033
Te4 0.00073 -0.00269 0.00040
Te5 -0.01299 -0.01966 -0.01352
Te6 0.00043 -0.00007 -0.00010
Er1 -0.00044 0.00015 0.00187
Er2 -0.00042 -0.00107 0.00205
Er3 0.00165 -0.00126 -0.00092
Er4 0.00178 0.00216 0.00044
Er5 -0.00119 0.00019 0.00005
Er6 -0.00124 0.00030 -0.00098

Br25 moved by 0.01500 0.00000 0.00001
Cl1 -0.00069 -0.00026 0.00112
Cl2 -0.00111 0.00074 0.00064
Cl3 -0.00077 0.00004 -0.00188
Cl4 0.00104 -0.00072 0.00120
Cl5 0.00090 0.00063 0.00159
Cl6 -0.00090 -0.00004 -0.00150
Cl7 0.00143 -0.00081 0.00024
Cl8 0.00133 0.00489 -0.00038
K1 0.00001 0.00171 0.00093
K2 0.00045 -0.00069 -0.00096
Br1 -0.00107 0.00202 0.00011
Br2 -0.00046 -0.00100 0.00071
Br3 -0.00035 0.00009 0.00043
Br4 -0.00081 -0.00131 0.00006
Br5 -0.00043 0.00008 -0.00011
Br6 -0.00004 0.00111 -0.00026
Br7 -0.00001 -0.00030 -0.00007
Br8 -0.00119 -0.00038 0.00101
Br9 0.00044 0.00126 0.00005
Br10 0.00019 -0.00071 0.00027
Br11 -0.00025 0.00150 0.00013
Br12 0.00158 -0.00213 0.00456
Br13 -0.00010 -0.00073 -0.00038
Br14 0.00031 0.00064 -0.00148
Br15 0.00084 -0.00118 0.00175
Br16 0.00024 -0.00042 0.00095
Br17 0.01999 0.00975 0.00257
Br18 0.00143 0.00266 0.00640
Br19 0.00167 0.00003 -0.00445
Br20 0.00073 -0.00097 0.00064
Br21 0.00035 0.00084 -0.00135
Br22 0.00093 -0.00051 -0.00100
Br23 -0.00060 0.00062 0.00055
Br24 -0.00193 0.00211 -0.00041
Br25 -0.07700 -0.03702 -0.00886
Br26 -0.00115 0.00061 -0.00076
Br27 0.00005 -0.00027 -0.00011
Br28 0.00060 -0.00168 -0.00002
Br29 -0.00030 0.00027 0.00002
Br30 -0.00014 0.00005 0.00078
Br31 0.00047 0.00153 0.00082
Br32 -0.00008 -0.00087 0.00032
Br33 0.00089 0.00088 -0.00067
Br34 0.00016 -0.00019 0.00065
Br35 0.00005 0.00008 0.00008
Br36 -0.00018 0.00058 0.00033
Te1 -0.00095 -0.00081 0.00037
Te2 -0.00117 -0.00121 -0.00185
Te3 0.00127 0.00391 -0.00296
Te4 0.00004 -0.00047 0.00011
Te5 0.00057 -0.00071 -0.00135
Te6 0.05224 0.02028 0.00091
Er1 -0.00041 -0.00086 0.00173
Er2 -0.00069 -0.00050 0.00082
Er3 0.00187 -0.00053 -0.00136
Er4 0.00393 0.00048 0.00125
Er5 -0.00218 -0.00301 -0.00056
Er6 -0.00106 0.00090 -0.00138

Br25 moved by -0.01500 0.00000 -0.00001
Cl1 -0.00113 0.00055 0.00069
Cl2 -0.00072 -0.00104 0.00117
Cl3 -0.00049 -0.00060 -0.00163
Cl4 0.00129 -0.00114 0.00195
Cl5 0.00142 0.00124 0.00156
Cl6 -0.00037 0.00059 -0.00201
Cl7 0.00101 -0.00016 -0.00016
Cl8 0.00107 -0.00394 0.00045
K1 0.00097 -0.00105 -0.00269
K2 0.00051 -0.00002 -0.00084
Br1 -0.00058 0.00061 -0.00013
Br2 -0.00095 0.00069 0.00053
Br3 -0.00114 0.00024 0.00083
Br4 -0.00085 -0.00133 -0.00007
Br5 -0.00077 -0.00020 0.00102
Br6 -0.00014 0.00043 -0.00027
Br7 -0.00016 -0.00124 -0.00045
Br8 -0.00001 0.00049 -0.00013
Br9 0.00021 -0.00032 -0.00062
Br10 0.00046 -0.00023 -0.00083
Br11 -0.00045 0.00101 0.00036
Br12 -0.00226 -0.00041 -0.00401
Br13 0.00063 -0.00053 -0.00215
Br14 0.00022 0.00063 -0.00105
Br15 0.00093 -0.00117 0.00124
Br16 0.00060 -0.00084 0.00089
Br17 -0.01941 -0.00885 -0.00079
Br18 0.00035 -0.00033 -0.00350
Br19 -0.00022 0.00230 0.00568
Br20 0.00073 -0.00137 0.00056
Br21 0.00089 0.00048 -0.00123
Br22 0.00031 -0.00081 -0.00158
Br23 -0.00093 -0.00002 0.00047
Br24 0.00050 -0.00271 0.00144
Br25 0.07816 0.03865 0.00757
Br26 -0.00085 0.00022 -0.00089
Br27 -0.00135 0.00013 -0.00232
Br28 -0.00192 0.00186 -0.00246
Br29 0.00017 -0.00028 0.00076
Br30 0.00001 -0.00004 0.00000
Br31 -0.00018 0.00103 0.00021
Br32 0.00037 -0.00170 0.00072
Br33 -0.00068 -0.00109 0.00084
Br34 0.00005 0.00041 -0.00047
Br35 -0.00034 -0.00179 -0.00025
Br36 -0.00011 0.00112 -0.00050
Te1 -0.00163 0.00030 -0.00096
Te2 -0.00142 0.00174 0.00127
Te3 0.00109 -0.00486 0.00277
Te4 0.00235 0.00146 -0.00033
Te5 0.00019 0.00085 -0.00047
Te6 -0.05452 -0.02254 -0.00306
Er1 -0.00069 0.00195 0.00188
Er2 -0.00041 -0.00059 0.00280
Er3 0.00174 -0.00323 0.00061
Er4 -0.00033 0.00335 -0.00202
Er5 -0.00008 0.00323 -0.00062
Er6 -0.00120 -0.00110 0.00020

Br25 moved by 0.00300 0.01470 0.00000
Cl1 -0.00073 -0.00028 0.00105
Cl2 -0.00098 0.00072 0.00075
Cl3 -0.00082 0.00006 -0.00175
Cl4 0.00099 -0.00054 0.00137
Cl5 0.00092 0.00062 0.00155
Cl6 -0.00087 -0.00005 -0.00161
Cl7 0.00137 -0.00086 0.00012
Cl8 0.00297 0.00963 0.00005
K1 -0.00144 0.00587 -0.00386
K2 0.00046 -0.00075 -0.00092
Br1 -0.00106 0.00200 0.00011
Br2 -0.00128 -0.00015 0.00241
Br3 -0.00030 0.00005 0.00044
Br4 -0.00080 -0.00103 -0.00003
Br5 -0.00046 0.00008 0.00011
Br6 -0.00002 0.00119 -0.00025
Br7 -0.00003 -0.00037 -0.00011
Br8 -0.00114 -0.00051 0.00071
Br9 0.00043 0.00128 0.00008
Br10 0.00023 -0.00075 0.00016
Br11 -0.00054 0.00136 -0.00036
Br12 0.00086 -0.00289 0.00314
Br13 -0.00007 -0.00071 -0.00042
Br14 0.00035 0.00064 -0.00157
Br15 0.00085 -0.00117 0.00164
Br16 0.00019 -0.00037 0.00092
Br17 0.00609 0.01036 0.00244
Br18 0.00287 0.00215 0.00622
Br19 0.00204 -0.00033 -0.00330
Br20 0.00077 -0.00082 0.00047
Br21 0.00025 0.00092 -0.00137
Br22 0.00097 -0.00053 -0.00098
Br23 -0.00059 0.00064 0.00053
Br24 0.00432 0.00809 -0.00051
Br25 -0.05252 -0.05763 -0.00367
Br26 -0.00122 0.00066 -0.00080
Br27 0.00004 -0.00036 -0.00022
Br28 -0.00227 0.00036 -0.00258
Br29 -0.00027 0.00029 0.00001
Br30 -0.00013 0.00004 0.00075
Br31 0.00048 0.00153 0.00083
Br32 -0.00019 -0.00076 0.00030
Br33 0.00069 0.00049 -0.00061
Br34 0.00011 -0.00025 0.00055
Br35 0.00006 0.00019 0.00016
Br36 -0.00017 0.00057 0.00027
Te1 -0.00088 -0.00118 0.00057
Te2 -0.00127 -0.00119 -0.00183
Te3 0.00210 0.00400 -0.00272
Te4 0.00077 -0.00029 0.00165
Te5 0.00064 -0.00080 -0.00105
Te6 0.03749 0.02482 0.00095
Er1 -0.00044 -0.00108 0.00166
Er2 -0.00062 -0.00041 0.00088
Er3 0.00172 -0.00052 -0.00095
Er4 0.00285 -0.00031 0.00062
Er5 -0.00173 -0.00267 -0.00084
Er6 -0.00103 0.00095 -0.00115

Br25 moved by -0.00300 -0.01470 0.00000
Cl1 -0.00109 0.00056 0.00077
Cl2 -0.00084 -0.00101 0.00106
Cl3 -0.00044 -0.00062 -0.00177
Cl4 0.00134 -0.00132 0.00177
Cl5 0.00140 0.00124 0.00160
Cl6 -0.00039 0.00060 -0.00190
Cl7 0.00107 -0.00012 -0.00005
Cl8 -0.00046 -0.00827 0.00003
K1 0.00247 -0.00524 0.00224
K2 0.00050 0.00003 -0.00087
Br1 -0.00060 0.00064 -0.00012
Br2 -0.00020 -0.00017 -0.00113
Br3 -0.00118 0.00028 0.00082
Br4 -0.00086 -0.00160 0.00001
Br5 -0.00074 -0.00019 0.00079
Br6 -0.00016 0.00035 -0.00028
Br7 -0.00014 -0.00117 -0.00041
Br8 -0.00006 0.00062 0.00018
Br9 0.00022 -0.00034 -0.00064
Br10 0.00042 -0.00019 -0.00072
Br11 -0.00016 0.00115 0.00084
Br12 -0.00159 0.00032 -0.00265
Br13 0.00060 -0.00055 -0.00210
Br14 0.00019 0.00062 -0.00096
Br15 0.00091 -0.00117 0.00136
Br16 0.00065 -0.00089 0.00092
Br17 -0.00531 -0.00921 -0.00061
Br18 -0.00115 0.00020 -0.00329
Br19 -0.00059 0.00266 0.00447
Br20 0.00068 -0.00152 0.00073
Br21 0.00099 0.00041 -0.00121
Br22 0.00027 -0.00079 -0.00159
Br23 -0.00093 -0.00004 0.00050
Br24 -0.00603 -0.00910 0.00156
Br25 0.05264 0.05781 0.00203
Br26 -0.00078 0.00017 -0.00086
Br27 -0.00134 0.00022 -0.00222
Br28 0.00095 -0.00022 0.00011
Br29 0.00014 -0.00030 0.00077
Br30 0.00001 -0.00003 0.00004
Br31 -0.00019 0.00103 0.00020
Br32 0.00049 -0.00180 0.00073
Br33 -0.00048 -0.00072 0.00077
Br34 0.00010 0.00045 -0.00037
Br35 -0.00035 -0.00189 -0.00032
Br36 -0.00012 0.00112 -0.00044
Te1 -0.00170 0.00065 -0.00115
Te2 -0.00131 0.00170 0.00124
Te3 0.00031 -0.00492 0.00252
Te4 0.00163 0.00128 -0.00185
Te5 0.00012 0.00094 -0.00077
Te6 -0.03868 -0.02572 -0.00297
Er1 -0.00066 0.00216 0.00194
Er2 -0.00048 -0.00068 0.00272
Er3 0.00189 -0.00323 0.00020
Er4 0.00078 0.00408 -0.00135
Er5 -0.00054 0.00284 -0.00034
Er6 -0.00122 -0.00114 -0.00003

Br25 moved by 0.00277 0.00001 0.01474
Cl1 -0.00074 -0.00003 0.00113
Cl2 -0.00104 0.00007 0.00074
Cl3 -0.00065 -0.00022 -0.00200
Cl4 0.00117 -0.00096 0.00134
Cl5 0.00103 0.00083 0.00181
Cl6 -0.00078 0.00015 -0.00138
Cl7 0.00140 -0.00057 0.00030
Cl8 0.00109 0.00152 -0.00061
K1 0.00200 -0.00295 0.00384
K2 0.00046 -0.00040 -0.00101
Br1 -0.00092 0.00160 0.00002
Br2 -0.00125 0.00067 0.00251
Br3 -0.00084 0.00005 0.00056
Br4 -0.00087 -0.00170 -0.00003
Br5 -0.00043 -0.00004 0.00011
Br6 -0.00020 0.00072 -0.00032
Br7 0.00001 -0.00044 -0.00016
Br8 -0.00103 0.00000 0.00102
Br9 0.00037 0.00064 -0.00031
Br10 0.00023 -0.00057 0.00002
Br11 -0.00013 0.00109 0.00067
Br12 0.00225 -0.00042 0.00271
Br13 0.00019 -0.00065 -0.00104
Br14 0.00021 0.00060 -0.00125
Br15 0.00080 -0.00123 0.00191
Br16 0.00039 -0.00060 0.00099
Br17 0.00482 0.00366 0.00074
Br18 0.00854 0.00537 0.00577
Br19 -0.00319 -0.00096 0.00038
Br20 0.00067 -0.00138 0.00100
Br21 0.00060 0.00066 -0.00133
Br22 0.00076 -0.00059 -0.00115
Br23 -0.00069 0.00042 0.00061
Br24 -0.00186 0.00044 -0.00094
Br25 -0.02338 -0.00852 -0.02507
Br26 -0.00096 0.00044 -0.00073
Br27 -0.00035 -0.00010 -0.00055
Br28 0.00084 -0.00104 -0.00035
Br29 -0.00012 0.00006 0.00021
Br30 -0.00004 0.00006 0.00057
Br31 0.00028 0.00141 0.00064
Br32 0.00003 -0.00122 0.00042
Br33 -0.00074 -0.00106 0.00194
Br34 -0.00010 0.00037 0.00037
Br35 -0.00007 -0.00065 -0.00017
Br36 -0.00019 0.00072 0.00022
Te1 -0.00098 0.00019 -0.00008
Te2 -0.00127 -0.00047 -0.00072
Te3 0.00246 0.00031 -0.00173
Te4 0.00108 0.00171 -0.00047
Te5 0.00039 -0.00014 -0.00180
Te6 0.00997 0.00335 0.01006
Er1 -0.00045 0.00024 0.00202
Er2 -0.00067 -0.00067 0.00117
Er3 0.00194 -0.00131 -0.00157
Er4 0.00250 0.00195 0.00062
Er5 -0.00141 -0.00067 -0.00018
Er6 -0.00109 0.00029 -0.00149

Br25 moved by -0.00277 -0.00001 -0.01474
Cl1 -0.00108 0.00032 0.00068
Cl2 -0.00079 -0.00035 0.00107
Cl3 -0.00061 -0.00034 -0.00151
Cl4 0.00115 -0.00090 0.00181
Cl5 0.00130 0.00103 0.00134
Cl6 -0.00049 0.00040 -0.00212
Cl7 0.00104 -0.00041 -0.00022
Cl8 0.00134 -0.00055 0.00067
K1 -0.00095 0.00345 -0.00541
K2 0.00050 -0.00031 -0.00079
Br1 -0.00074 0.00103 -0.00004
Br2 -0.00025 -0.00096 -0.00120
Br3 -0.00064 0.00029 0.00070
Br4 -0.00079 -0.00094 0.00002
Br5 -0.00076 -0.00007 0.00079
Br6 0.00002 0.00082 -0.00020
Br7 -0.00018 -0.00111 -0.00036
Br8 -0.00017 0.00011 -0.00013
Br9 0.00029 0.00031 -0.00025
Br10 0.00042 -0.00037 -0.00057
Br11 -0.00057 0.00142 -0.00020
Br12 -0.00287 -0.00206 -0.00219
Br13 0.00034 -0.00061 -0.00147
Br14 0.00032 0.00067 -0.00127
Br15 0.00096 -0.00112 0.00108
Br16 0.00044 -0.00065 0.00084
Br17 -0.00394 -0.00231 0.00111
Br18 -0.00702 -0.00320 -0.00298
Br19 0.00458 0.00326 0.00085
Br20 0.00079 -0.00096 0.00021
Br21 0.00064 0.00067 -0.00125
Br22 0.00048 -0.00074 -0.00143
Br23 -0.00083 0.00018 0.00042
Br24 0.00036 -0.00099 0.00196
Br25 0.02141 0.00791 0.02329
Br26 -0.00104 0.00040 -0.00093
Br27 -0.00096 -0.00005 -0.00189
Br28 -0.00218 0.00119 -0.00211
Br29 -0.00001 -0.00007 0.00056
Br30 -0.00009 -0.00005 0.00021
Br31 0.00002 0.00115 0.00039
Br32 0.00026 -0.00134 0.00061
Br33 0.00100 0.00086 -0.00185
Br34 0.00031 -0.00015 -0.00020
Br35 -0.00022 -0.00104 0.00001
Br36 -0.00011 0.00097 -0.00038
Te1 -0.00159 -0.00070 -0.00050
Te2 -0.00130 0.00099 0.00012
Te3 -0.00005 -0.00126 0.00152
Te4 0.00132 -0.00074 0.00025
Te5 0.00037 0.00028 -0.00002
Te6 -0.00918 -0.00354 -0.01179
Er1 -0.00064 0.00084 0.00159
Er2 -0.00043 -0.00041 0.00243
Er3 0.00169 -0.00244 0.00081
Er4 0.00113 0.00182 -0.00135
Er5 -0.00085 0.00085 -0.00100
Er6 -0.00116 -0.00048 0.00031

Br27 moved by 0.01500 0.00000 0.00001
Cl1 0.00367 -0.00495 0.00186
Cl2 -0.00086 -0.00036 0.00105
Cl3 -0.00059 -0.00046 -0.00141
Cl4 0.00122 -0.00106 0.00180
Cl5 -0.00063 0.00274 0.00104
Cl6 -0.00225 -0.00053 -0.00059
Cl7 0.00638 0.00052 0.00032
Cl8 0.00145 0.00005 0.00037
K1 0.00048 0.00010 -0.00018
K2 0.00045 -0.00040 -0.00101
Br1 -0.00076 0.00110 0.00003
Br2 -0.00140 0.00000 -0.00006
Br3 -0.00109 0.00037 0.00079
Br4 -0.00107 -0.00179 0.00000
Br5 -0.00089 0.00001 0.00091
Br6 -0.00029 0.00045 -0.00041
Br7 0.00013 -0.00095 -0.00007
Br8 0.00568 -0.00200 -0.00627
Br9 0.00024 0.00006 -0.00033
Br10 0.00021 -0.00091 0.00045
Br11 -0.00059 0.00126 0.00067
Br12 0.00210 -0.00197 0.00516
Br13 0.00014 -0.00068 -0.00091
Br14 0.00044 0.00060 -0.00175
Br15 0.00091 0.00001 0.00055
Br16 0.00049 -0.00047 0.00078
Br17 0.00078 0.00100 0.00103
Br18 0.00085 0.00126 0.00208
Br19 0.00020 0.00295 0.00159
Br20 0.00072 -0.00112 0.00048
Br21 0.00070 0.00061 -0.00143
Br22 0.00058 -0.00072 -0.00106
Br23 -0.00100 0.00007 0.00039
Br24 -0.00089 -0.00002 0.00072
Br25 -0.00029 0.00014 -0.00065
Br26 0.00028 0.00233 0.00048
Br27 -0.03381 0.03168 -0.00706
Br28 -0.00055 -0.00008 -0.00063
Br29 0.00011 -0.00015 0.00018
Br30 -0.00025 -0.00014 0.00066
Br31 0.00028 0.00111 0.00064
Br32 -0.00001 -0.00138 0.00039
Br33 0.00012 -0.00008 0.00010
Br34 0.00387 -0.00245 0.00412
Br35 -0.00017 -0.00110 -0.00016
Br36 0.00003 0.00013 0.00048
Te1 -0.00107 0.00062 0.00064
Te2 -0.00133 0.00072 -0.00108
Te3 -0.00156 -0.00319 -0.00703
Te4 0.00148 0.00007 -0.00169
Te5 0.00214 0.00010 0.00064
Te6 -0.00018 -0.00109 -0.00246
Er1 -0.00051 0.00115 0.00214
Er2 -0.00055 0.00023 0.00078
Er3 0.01836 -0.02694 0.00647
Er4 0.00179 0.00220 -0.00133
Er5 -0.00117 0.00096 -0.00099
Er6 -0.00250 0.00037 -0.00126

Br27 moved by -0.01500 0.00000 -0.00001
Cl1 -0.00546 0.00523 -0.00005
Cl2 -0.00097 0.00007 0.00076
Cl3 -0.00068 -0.00010 -0.00210
Cl4 0.00111 -0.00079 0.00134
Cl5 0.00297 -0.00084 0.00210
Cl6 0.00098 0.00111 -0.00294
Cl7 -0.00399 -0.00156 -0.00019
Cl8 0.00099 0.00094 -0.00030
K1 0.00047 0.00062 -0.00161
K2 0.00051 -0.00031 -0.00078
Br1 -0.00090 0.00153 -0.00005
Br2 -0.00006 -0.00032 0.00135
Br3 -0.00040 -0.00004 0.00046
Br4 -0.00059 -0.00085 -0.00002
Br5 -0.00031 -0.00012 -0.00002
Br6 0.00012 0.00109 -0.00011
Br7 -0.00030 -0.00059 -0.00045
Br8 -0.00682 0.00205 0.00711
Br9 0.00042 0.00089 -0.00023
Br10 0.00045 -0.00003 -0.00101
Br11 -0.00012 0.00125 -0.00021
Br12 -0.00283 -0.00054 -0.00473
Br13 0.00039 -0.00059 -0.00162
Br14 0.00009 0.00066 -0.00077
Br15 0.00084 -0.00236 0.00244
Br16 0.00036 -0.00079 0.00106
Br17 0.00005 0.00026 0.00081
Br18 0.00092 0.00108 0.00090
Br19 0.00126 -0.00061 -0.00041
Br20 0.00073 -0.00122 0.00072
Br21 0.00055 0.00071 -0.00115
Br22 0.00066 -0.00060 -0.00152
Br23 -0.00052 0.00052 0.00063
Br24 -0.00064 -0.00058 0.00030
Br25 -0.00170 -0.00098 -0.00100
Br26 -0.00224 -0.00147 -0.00211
Br27 0.03235 -0.03079 0.00451
Br28 -0.00076 0.00022 -0.00183
Br29 -0.00024 0.00014 0.00060
Br30 0.00012 0.00015 0.00012
Br31 0.00002 0.00145 0.00039
Br32 0.00031 -0.00118 0.00064
Br33 0.00010 -0.00012 0.00006
Br34 -0.00375 0.00275 -0.00406
Br35 -0.00012 -0.00060 -0.00001
Br36 -0.00032 0.00156 -0.00065
Te1 -0.00151 -0.00113 -0.00123
Te2 -0.00124 -0.00020 0.00049
Te3 0.00386 0.00219 0.00683
Te4 0.00092 0.00088 0.00150
Te5 -0.00139 0.00008 -0.00244
Te6 0.00095 0.00094 0.00065
Er1 -0.00059 -0.00007 0.00147
Er2 -0.00055 -0.00131 0.00283
Er3 -0.01443 0.02209 -0.00698
Er4 0.00183 0.00156 0.00059
Er5 -0.00109 -0.00077 -0.00019
Er6 0.00021 -0.00056 0.00008

Br27 moved by 0.00300 0.01470 0.00000
Cl1 -0.00467 0.00595 -0.00012
Cl2 -0.00091 -0.00004 0.00091
Cl3 -0.00067 -0.00028 -0.00171
Cl4 0.00114 -0.00088 0.00174
Cl5 0.00427 0.01114 0.00162
Cl6 0.00002 0.00272 -0.00585
Cl7 0.00041 -0.00179 -0.00190
Cl8 0.00132 0.00042 0.00012
K1 0.00043 0.00017 -0.00148
K2 0.00037 -0.00062 -0.00173
Br1 -0.00098 0.00195 -0.00007
Br2 -0.00178 -0.00103 -0.00100
Br3 -0.00028 -0.00002 0.00061
Br4 -0.00046 -0.00012 -0.00013
Br5 -0.00067 -0.00008 0.00078
Br6 0.00025 0.00155 -0.00010
Br7 -0.00045 -0.00025 -0.00053
Br8 -0.00508 -0.00070 0.00419
Br9 0.00053 0.00084 -0.00039
Br10 0.00052 0.00026 -0.00148
Br11 0.00030 0.00149 0.00132
Br12 -0.00011 -0.00200 0.00120
Br13 0.00032 -0.00056 -0.00143
Br14 0.00018 0.00066 -0.00098
Br15 0.00283 0.00423 0.00037
Br16 -0.00051 0.00001 0.00078
Br17 0.00038 0.00061 0.00098
Br18 0.00078 0.00125 0.00179
Br19 0.00070 0.00069 0.00065
Br20 0.00054 -0.00177 0.00240
Br21 0.00010 0.00102 -0.00141
Br22 0.00096 -0.00039 -0.00151
Br23 0.00020 0.00176 0.00071
Br24 -0.00074 -0.00037 0.00053
Br25 -0.00105 -0.00055 -0.00078
Br26 0.00102 0.00144 0.00023
Br27 0.02257 -0.06824 0.00655
Br28 -0.00049 -0.00017 -0.00078
Br29 -0.00031 0.00025 0.00050
Br30 0.00026 0.00032 0.00019
Br31 0.00020 0.00187 0.00054
Br32 0.00011 -0.00085 0.00044
Br33 -0.00012 -0.00106 0.00052
Br34 -0.00271 -0.00049 -0.00309
Br35 -0.00009 -0.00062 -0.00007
Br36 -0.00022 0.00203 -0.00119
Te1 -0.00119 -0.00291 -0.00063
Te2 -0.00145 -0.00124 0.00008
Te3 0.00626 0.00901 0.00598
Te4 0.00021 0.00237 -0.00173
Te5 -0.00029 -0.00517 -0.00441
Te6 0.00060 0.00011 -0.00150
Er1 -0.00064 -0.00039 0.00183
Er2 -0.00063 -0.00218 0.00335
Er3 -0.01963 0.03989 -0.00739
Er4 0.00178 0.00186 -0.00072
Er5 -0.00112 -0.00008 -0.00049
Er6 -0.00233 -0.00099 0.00366

Br27 moved by -0.00300 -0.01470 0.00000
Cl1 0.00284 -0.00568 0.00193
Cl2 -0.00092 -0.00026 0.00090
Cl3 -0.00059 -0.00028 -0.00179
Cl4 0.00119 -0.00098 0.00142
Cl5 -0.00199 -0.00959 0.00149
Cl6 -0.00127 -0.00218 0.00237
Cl7 0.00203 0.00083 0.00198
Cl8 0.00112 0.00055 -0.00003
K1 0.00052 0.00053 -0.00032
K2 0.00059 -0.00009 -0.00008
Br1 -0.00068 0.00069 0.00005
Br2 0.00030 0.00068 0.00227
Br3 -0.00120 0.00035 0.00065
Br4 -0.00120 -0.00251 0.00012
Br5 -0.00053 -0.00003 0.00013
Br6 -0.00043 -0.00001 -0.00042
Br7 0.00028 -0.00129 0.00001
Br8 0.00390 0.00085 -0.00330
Br9 0.00013 0.00010 -0.00018
Br10 0.00013 -0.00119 0.00092
Br11 -0.00100 0.00103 -0.00084
Br12 -0.00056 -0.00053 -0.00065
Br13 0.00020 -0.00071 -0.00109
Br14 0.00036 0.00060 -0.00155
Br15 -0.00099 -0.00635 0.00253
Br16 0.00133 -0.00126 0.00105
Br17 0.00046 0.00066 0.00086
Br18 0.00098 0.00110 0.00121
Br19 0.00074 0.00168 0.00056
Br20 0.00091 -0.00058 -0.00117
Br21 0.00114 0.00031 -0.00118
Br22 0.00029 -0.00093 -0.00107
Br23 -0.00169 -0.00110 0.00032
Br24 -0.00079 -0.00023 0.00050
Br25 -0.00093 -0.00028 -0.00087
Br26 -0.00295 -0.00061 -0.00186
Br27 -0.02543 0.06992 -0.00930
Br28 -0.00082 0.00030 -0.00166
Br29 0.00019 -0.00026 0.00027
Br30 -0.00038 -0.00031 0.00060
Br31 0.00009 0.00069 0.00049
Br32 0.00018 -0.00171 0.00059
Br33 0.00032 0.00084 -0.00035
Br34 0.00288 0.00068 0.00324
Br35 -0.00019 -0.00108 -0.00010
Br36 -0.00008 -0.00033 0.00103
Te1 -0.00138 0.00237 0.00007
Te2 -0.00113 0.00175 -0.00068
Te3 -0.00398 -0.00991 -0.00640
Te4 0.00218 -0.00137 0.00150
Te5 0.00101 0.00524 0.00256
Te6 0.00015 -0.00027 -0.00035
Er1 -0.00046 0.00148 0.00179
Er2 -0.00047 0.00108 0.00026
Er3 0.02484 -0.04540 0.00716
Er4 0.00184 0.00192 -0.00005
Er5 -0.00114 0.00030 -0.00069
Er6 0.00007 0.00075 -0.00484

Br27 moved by 0.00277 0.00001 0.01474
Cl1 0.00132 -0.00316 0.00160
Cl2 -0.00071 -0.00041 0.00128
Cl3 -0.00055 -0.00060 -0.00092
Cl4 0.00118 -0.00109 0.00221
Cl5 0.00063 0.00226 -0.00096
Cl6 -0.00165 -0.00466 0.00075
Cl7 0.00225 -0.00169 0.00019
Cl8 0.00162 -0.00041 0.00087
K1 0.00038 -0.00054 -0.00074
K2 0.00043 -0.00062 -0.00137
Br1 -0.00077 0.00122 0.00004
Br2 -0.00160 -0.00070 0.00508
Br3 -0.00112 0.00038 0.00076
Br4 -0.00085 -0.00128 0.00001
Br5 -0.00139 0.00025 0.00179
Br6 -0.00020 0.00068 -0.00040
Br7 0.00014 -0.00095 -0.00004
Br8 0.00049 0.00269 -0.00333
Br9 0.00026 0.00003 -0.00036
Br10 0.00017 -0.00100 0.00037
Br11 0.00056 0.00143 0.00447
Br12 0.00302 -0.00257 0.00719
Br13 0.00004 -0.00068 -0.00067
Br14 0.00055 0.00062 -0.00198
Br15 0.00066 -0.00200 0.00017
Br16 -0.00013 -0.00003 0.00052
Br17 0.00097 0.00124 0.00123
Br18 0.00072 0.00139 0.00295
Br19 -0.00016 0.00356 0.00240
Br20 0.00071 -0.00121 0.00097
Br21 0.00051 0.00073 -0.00153
Br22 0.00071 -0.00065 -0.00098
Br23 -0.00047 0.00100 0.00039
Br24 -0.00089 0.00008 0.00092
Br25 0.00021 0.00046 -0.00033
Br26 0.00045 0.00237 0.00007
Br27 -0.01227 0.01480 -0.02460
Br28 -0.00005 -0.00028 0.00057
Br29 0.00012 -0.00011 0.00014
Br30 -0.00027 -0.00013 0.00072
Br31 0.00042 0.00125 0.00076
Br32 -0.00011 -0.00123 0.00030
Br33 0.00009 -0.00067 0.00048
Br34 0.00402 -0.00318 0.00250
Br35 -0.00019 -0.00114 -0.00010
Br36 -0.00005 0.00007 0.00025
Te1 -0.00119 -0.00035 0.00107
Te2 -0.00152 0.00045 -0.00156
Te3 -0.00284 0.00019 -0.00416
Te4 -0.00013 0.00081 -0.00415
Te5 0.00164 -0.00380 0.00116
Te6 -0.00057 -0.00163 -0.00457
Er1 -0.00054 0.00109 0.00217
Er2 -0.00051 0.00023 0.00083
Er3 0.00665 -0.00893 0.00938
Er4 0.00166 0.00215 -0.00293
Er5 -0.00120 0.00151 -0.00159
Er6 -0.00066 0.00276 0.00070

Br27 moved by -0.00277 -0.00001 -0.01474
Cl1 -0.00319 0.00352 0.00021
Cl2 -0.00111 0.00012 0.00053
Cl3 -0.00072 0.00005 -0.00260
Cl4 0.00115 -0.00077 0.00093
Cl5 0.00172 -0.00034 0.00412
Cl6 0.00038 0.00514 -0.00423
Cl7 0.00019 0.00071 -0.00013
Cl8 0.00081 0.00141 -0.00080
K1 0.00057 0.00127 -0.00107
K2 0.00053 -0.00009 -0.00042
Br1 -0.00089 0.00142 -0.00005
Br2 0.00014 0.00039 -0.00400
Br3 -0.00036 -0.00006 0.00049
Br4 -0.00080 -0.00136 -0.00002
Br5 0.00020 -0.00035 -0.00090
Br6 0.00003 0.00086 -0.00013
Br7 -0.00032 -0.00059 -0.00048
Br8 -0.00174 -0.00260 0.00430
Br9 0.00039 0.00093 -0.00020
Br10 0.00049 0.00007 -0.00094
Br11 -0.00129 0.00110 -0.00390
Br12 -0.00382 0.00009 -0.00691
Br13 0.00049 -0.00058 -0.00186
Br14 -0.00002 0.00064 -0.00053
Br15 0.00109 -0.00037 0.00283
Br16 0.00097 -0.00122 0.00132
Br17 -0.00014 0.00001 0.00060
Br18 0.00104 0.00096 0.00002
Br19 0.00163 -0.00125 -0.00122
Br20 0.00075 -0.00113 0.00022
Br21 0.00073 0.00060 -0.00105
Br22 0.00053 -0.00067 -0.00160
Br23 -0.00105 -0.00040 0.00063
Br24 -0.00063 -0.00069 0.00010
Br25 -0.00222 -0.00131 -0.00133
Br26 -0.00241 -0.00153 -0.00172
Br27 0.01128 -0.01488 0.02280
Br28 -0.00127 0.00042 -0.00304
Br29 -0.00025 0.00010 0.00064
Br30 0.00015 0.00015 0.00006
Br31 -0.00013 0.00131 0.00026
Br32 0.00041 -0.00134 0.00073
Br33 0.00013 0.00047 -0.00032
Br34 -0.00390 0.00346 -0.00236
Br35 -0.00010 -0.00055 -0.00006
Br36 -0.00025 0.00163 -0.00043
Te1 -0.00139 -0.00018 -0.00168
Te2 -0.00105 0.00007 0.00099
Te3 0.00510 -0.00127 0.00362
Te4 0.00251 0.00015 0.00400
Te5 -0.00088 0.00400 -0.00294
Te6 0.00135 0.00151 0.00279
Er1 -0.00056 -0.00001 0.00142
Er2 -0.00059 -0.00132 0.00280
Er3 -0.00298 0.00502 -0.01032
Er4 0.00196 0.00160 0.00220
Er5 -0.00106 -0.00134 0.00042
Er6 -0.00159 -0.00299 -0.00183

Br29 moved by 0.01500 0.00000 0.00001
Cl1 -0.00092 -0.00040 0.00084
Cl2 -0.00118 -0.00032 0.00057
Cl3 -0.00025 -0.00074 -0.00201
Cl4 0.00144 -0.00128 0.00099
Cl5 0.00106 0.00074 0.00162
Cl6 -0.00075 0.00009 -0.00179
Cl7 0.00127 -0.00079 0.00000
Cl8 0.00091 -0.00007 -0.00020
K1 0.00026 0.00068 -0.00091
K2 0.00046 -0.00049 -0.00080
Br1 -0.00095 0.00169 -0.00007
Br2 -0.00097 -0.00026 0.00074
Br3 -0.00064 0.00010 0.00056
Br4 -0.00136 -0.00129 0.00051
Br5 -0.00036 -0.00018 0.00006
Br6 0.01118 0.00060 0.00493
Br7 -0.00027 -0.00068 -0.00045
Br8 -0.00081 -0.00016 0.00068
Br9 0.00013 -0.00279 -0.00063
Br10 0.00037 -0.00060 -0.00043
Br11 -0.00037 0.00123 0.00013
Br12 -0.00031 -0.00129 0.00032
Br13 0.00046 -0.00067 -0.00255
Br14 0.00462 -0.00028 -0.01216
Br15 0.00088 -0.00115 0.00191
Br16 0.00011 -0.00036 0.00095
Br17 0.00013 0.00024 0.00101
Br18 0.00083 0.00115 0.00151
Br19 0.00069 0.00079 0.00055
Br20 0.00072 -0.00115 0.00066
Br21 -0.00146 0.00097 0.00353
Br22 0.00066 -0.00066 -0.00156
Br23 -0.00073 0.00037 0.00063
Br24 -0.00097 -0.00030 0.00046
Br25 -0.00123 -0.00058 -0.00084
Br26 -0.00107 0.00047 -0.00079
Br27 -0.00048 -0.00036 -0.00108
Br28 -0.00084 -0.00030 -0.00140
Br29 -0.06427 0.02873 -0.01447
Br30 -0.00017 -0.00008 -0.00055
Br31 0.00005 0.00139 0.00041
Br32 0.00943 0.00048 0.00298
Br33 0.00006 -0.00020 0.00008
Br34 0.00023 -0.00021 -0.00002
Br35 0.00550 -0.00406 -0.00376
Br36 -0.00001 0.00062 -0.00039
Te1 -0.00007 -0.00239 0.00229
Te2 -0.00161 -0.00042 0.00134
Te3 0.00129 0.00038 -0.00031
Te4 0.00112 0.00084 0.00031
Te5 0.00075 -0.00029 -0.00157
Te6 0.00108 0.00038 -0.00083
Er1 0.03487 -0.02162 0.01562
Er2 -0.00022 -0.00041 0.00266
Er3 0.00163 -0.00095 -0.00066
Er4 0.00178 0.00276 0.00048
Er5 -0.00083 0.00233 0.00126
Er6 -0.00089 0.00075 -0.00037

Br29 moved by -0.01500 0.00000 -0.00001
Cl1 -0.00090 0.00068 0.00097
Cl2 -0.00065 0.00004 0.00124
Cl3 -0.00101 0.00018 -0.00151
Cl4 0.00089 -0.00058 0.00215
Cl5 0.00126 0.00113 0.00152
Cl6 -0.00052 0.00047 -0.00172
Cl7 0.00118 -0.00019 0.00007
Cl8 0.00153 0.00105 0.00028
K1 0.00068 0.00003 -0.00088
K2 0.00050 -0.00023 -0.00099
Br1 -0.00070 0.00094 0.00006
Br2 -0.00052 -0.00007 0.00052
Br3 -0.00084 0.00023 0.00070
Br4 -0.00028 -0.00134 -0.00055
Br5 -0.00084 0.00007 0.00084
Br6 -0.01125 0.00092 -0.00535
Br7 0.00010 -0.00086 -0.00007
Br8 -0.00038 0.00027 0.00021
Br9 0.00049 0.00373 0.00006
Br10 0.00028 -0.00034 -0.00013
Br11 -0.00032 0.00128 0.00034
Br12 -0.00039 -0.00122 0.00016
Br13 0.00005 -0.00059 0.00005
Br14 -0.00409 0.00154 0.00963
Br15 0.00088 -0.00120 0.00109
Br16 0.00073 -0.00089 0.00089
Br17 0.00071 0.00101 0.00083
Br18 0.00093 0.00120 0.00147
Br19 0.00076 0.00155 0.00064
Br20 0.00074 -0.00119 0.00054
Br21 0.00273 0.00033 -0.00611
Br22 0.00058 -0.00067 -0.00102
Br23 -0.00080 0.00023 0.00039
Br24 -0.00055 -0.00031 0.00057
Br25 -0.00076 -0.00026 -0.00082
Br26 -0.00092 0.00036 -0.00086
Br27 -0.00083 0.00022 -0.00138
Br28 -0.00047 0.00043 -0.00105
Br29 0.06193 -0.02711 0.01372
Br30 0.00004 0.00009 0.00133
Br31 0.00024 0.00116 0.00062
Br32 -0.00910 -0.00300 -0.00177
Br33 0.00015 0.00000 0.00009
Br34 -0.00002 0.00041 0.00018
Br35 -0.00571 0.00224 0.00349
Br36 -0.00028 0.00107 0.00023
Te1 -0.00277 0.00188 -0.00273
Te2 -0.00096 0.00094 -0.00193
Te3 0.00110 -0.00134 0.00011
Te4 0.00126 0.00013 -0.00051
Te5 0.00001 0.00043 -0.00025
Te6 -0.00032 -0.00052 -0.00098
Er1 -0.03374 0.02114 -0.01079
Er2 -0.00087 -0.00067 0.00095
Er3 0.00199 -0.00281 -0.00009
Er4 0.00184 0.00101 -0.00122
Er5 -0.00141 -0.00211 -0.00243
Er6 -0.00137 -0.00094 -0.00080

Br29 moved by 0.00300 0.01470 0.00000
Cl1 -0.00099 0.00046 0.00111
Cl2 -0.00071 0.00004 0.00122
Cl3 -0.00093 -0.00011 -0.00146
Cl4 0.00098 -0.00084 0.00192
Cl5 0.00127 0.00109 0.00165
Cl6 -0.00060 0.00037 -0.00170
Cl7 0.00123 -0.00034 0.00008
Cl8 0.00140 0.00078 0.00024
K1 0.00065 -0.00016 -0.00084
K2 0.00048 -0.00030 -0.00090
Br1 -0.00076 0.00110 -0.00001
Br2 -0.00057 -0.00010 0.00055
Br3 -0.00081 0.00022 0.00066
Br4 -0.00253 -0.00026 0.00502
Br5 -0.00075 0.00004 0.00069
Br6 -0.00244 0.00084 -0.00385
Br7 -0.00002 -0.00084 -0.00022
Br8 -0.00046 0.00026 0.00038
Br9 -0.00201 0.00461 -0.00030
Br10 0.00032 -0.00046 -0.00021
Br11 -0.00034 0.00127 0.00026
Br12 -0.00037 -0.00122 0.00024
Br13 0.00039 -0.00064 -0.00118
Br14 -0.00010 0.00041 -0.00044
Br15 0.00085 -0.00123 0.00130
Br16 0.00043 -0.00065 0.00087
Br17 0.00066 0.00102 0.00075
Br18 0.00092 0.00122 0.00138
Br19 0.00063 0.00143 0.00078
Br20 0.00074 -0.00113 0.00046
Br21 0.00207 -0.00095 -0.00273
Br22 0.00059 -0.00068 -0.00122
Br23 -0.00081 0.00024 0.00048
Br24 -0.00082 -0.00001 0.00055
Br25 -0.00077 -0.00021 -0.00082
Br26 -0.00106 0.00045 -0.00086
Br27 -0.00076 0.00016 -0.00128
Br28 -0.00055 0.00034 -0.00115
Br29 0.01456 -0.02210 0.00847
Br30 0.00000 0.00001 0.00040
Br31 0.00013 0.00120 0.00048
Br32 0.00257 -0.00294 0.00265
Br33 0.00015 0.00002 0.00007
Br34 -0.00005 0.00048 0.00021
Br35 -0.00124 -0.00076 0.00120
Br36 -0.00016 0.00085 0.00002
Te1 0.00021 0.00952 -0.00606
Te2 -0.00149 0.00060 -0.00027
Te3 0.00114 -0.00142 -0.00016
Te4 0.00124 0.00015 -0.00022
Te5 0.00044 0.00010 -0.00043
Te6 0.00004 -0.00090 -0.00082
Er1 -0.01319 0.01151 -0.00368
Er2 -0.00060 -0.00050 0.00162
Er3 0.00188 -0.00247 -0.00038
Er4 0.00176 0.00131 -0.00101
Er5 -0.00058 -0.00044 -0.00260
Er6 -0.00126 -0.00042 -0.00093

Br29 moved by -0.00300 -0.01470 0.00000
Cl1 -0.00083 -0.00017 0.00070
Cl2 -0.00112 -0.00034 0.00058
Cl3 -0.00033 -0.00045 -0.00206
Cl4 0.00135 -0.00102 0.00123
Cl5 0.00106 0.00078 0.00150
Cl6 -0.00067 0.00018 -0.00182
Cl7 0.00122 -0.00064 -0.00001
Cl8 0.00104 0.00021 -0.00016
K1 0.00030 0.00087 -0.00095
K2 0.00047 -0.00042 -0.00089
Br1 -0.00090 0.00153 -0.00001
Br2 -0.00092 -0.00023 0.00071
Br3 -0.00068 0.00012 0.00059
Br4 0.00085 -0.00232 -0.00488
Br5 -0.00045 -0.00014 0.00021
Br6 0.00218 0.00067 0.00335
Br7 -0.00015 -0.00070 -0.00031
Br8 -0.00073 -0.00015 0.00051
Br9 0.00273 -0.00377 -0.00024
Br10 0.00033 -0.00048 -0.00035
Br11 -0.00036 0.00124 0.00022
Br12 -0.00033 -0.00129 0.00024
Br13 0.00015 -0.00062 -0.00134
Br14 0.00066 0.00084 -0.00216
Br15 0.00091 -0.00112 0.00169
Br16 0.00040 -0.00060 0.00097
Br17 0.00018 0.00026 0.00108
Br18 0.00084 0.00113 0.00160
Br19 0.00081 0.00091 0.00041
Br20 0.00072 -0.00121 0.00074
Br21 -0.00081 0.00227 0.00016
Br22 0.00065 -0.00065 -0.00135
Br23 -0.00072 0.00036 0.00054
Br24 -0.00070 -0.00058 0.00047
Br25 -0.00121 -0.00063 -0.00083
Br26 -0.00094 0.00038 -0.00079
Br27 -0.00055 -0.00030 -0.00118
Br28 -0.00076 -0.00020 -0.00130
Br29 -0.01486 0.02189 -0.00768
Br30 -0.00012 0.00000 0.00037
Br31 0.00016 0.00136 0.00054
Br32 -0.00225 0.00035 -0.00159
Br33 0.00007 -0.00022 0.00009
Br34 0.00026 -0.00027 -0.00005
Br35 0.00094 -0.00094 -0.00136
Br36 -0.00013 0.00084 -0.00019
Te1 -0.00274 -0.00995 0.00529
Te2 -0.00111 -0.00008 -0.00028
Te3 0.00125 0.00045 -0.00005
Te4 0.00115 0.00082 0.00002
Te5 0.00032 0.00004 -0.00138
Te6 0.00072 0.00074 -0.00099
Er1 0.01219 -0.01022 0.00727
Er2 -0.00050 -0.00059 0.00200
Er3 0.00174 -0.00130 -0.00037
Er4 0.00186 0.00246 0.00026
Er5 -0.00168 0.00062 0.00143
Er6 -0.00099 0.00023 -0.00024

Br29 moved by 0.00277 0.00001 0.01474
Cl1 -0.00081 0.00077 0.00119
Cl2 -0.00091 0.00091 0.00103
Cl3 -0.00079 0.00006 -0.00203
Cl4 0.00112 -0.00067 0.00171
Cl5 0.00123 0.00113 0.00169
Cl6 -0.00058 0.00042 -0.00154
Cl7 0.00126 -0.00027 0.00017
Cl8 0.00131 0.00088 -0.00014
K1 0.00039 0.00058 -0.00008
K2 0.00044 -0.00040 -0.00136
Br1 -0.00079 0.00137 0.00004
Br2 -0.00066 -0.00010 0.00056
Br3 -0.00083 0.00022 0.00071
Br4 -0.00058 0.00256 0.00137
Br5 -0.00082 0.00014 0.00084
Br6 0.00201 -0.00090 0.00054
Br7 0.00025 -0.00096 0.00012
Br8 -0.00044 0.00025 0.00020
Br9 0.00020 -0.00060 -0.00190
Br10 0.00026 -0.00062 0.00023
Br11 -0.00029 0.00127 0.00052
Br12 -0.00042 -0.00124 -0.00005
Br13 -0.00156 -0.00057 0.00295
Br14 -0.00355 0.00177 0.00680
Br15 0.00082 -0.00127 0.00189
Br16 0.00086 -0.00106 0.00111
Br17 -0.00022 -0.00019 0.00104
Br18 0.00083 0.00108 0.00145
Br19 0.00084 0.00109 -0.00011
Br20 0.00066 -0.00136 0.00122
Br21 0.00086 0.00000 0.00167
Br22 0.00043 -0.00072 -0.00092
Br23 -0.00078 0.00003 0.00051
Br24 -0.00067 -0.00063 0.00058
Br25 -0.00140 -0.00076 -0.00093
Br26 -0.00063 0.00015 -0.00071
Br27 -0.00084 0.00004 -0.00141
Br28 -0.00043 0.00026 -0.00098
Br29 -0.02567 0.01628 -0.06651
Br30 -0.00100 -0.00021 0.00293
Br31 0.00052 0.00121 0.00101
Br32 0.00140 -0.00004 -0.00187
Br33 0.00003 -0.00030 0.00017
Br34 0.00021 -0.00013 -0.00004
Br35 -0.00179 0.00196 -0.00120
Br36 -0.00047 0.00088 0.00078
Te1 -0.00613 -0.00274 0.02995
Te2 0.00098 0.00059 -0.00415
Te3 0.00101 -0.00023 0.00079
Te4 0.00136 0.00072 -0.00099
Te5 -0.00024 0.00106 -0.00180
Te6 0.00122 0.00145 -0.00040
Er1 0.03246 -0.01794 0.02535
Er2 -0.00052 0.00003 0.00003
Er3 0.00199 -0.00272 -0.00036
Er4 0.00149 0.00064 -0.00067
Er5 -0.00122 -0.00241 0.00050
Er6 -0.00142 -0.00075 -0.00152

Br29 moved by -0.00277 -0.00001 -0.01474
Cl1 -0.00102 -0.00048 0.00062
Cl2 -0.00091 -0.00121 0.00078
Cl3 -0.00048 -0.00062 -0.00148
Cl4 0.00121 -0.00119 0.00144
Cl5 0.00109 0.00074 0.00145
Cl6 -0.00069 0.00014 -0.00198
Cl7 0.00118 -0.00070 -0.00010
Cl8 0.00113 0.00011 0.00023
K1 0.00055 0.00014 -0.00172
K2 0.00052 -0.00031 -0.00043
Br1 -0.00086 0.00126 -0.00006
Br2 -0.00083 -0.00023 0.00070
Br3 -0.00066 0.00011 0.00055
Br4 -0.00109 -0.00514 -0.00135
Br5 -0.00038 -0.00025 0.00006
Br6 -0.00223 0.00245 -0.00109
Br7 -0.00042 -0.00057 -0.00064
Br8 -0.00075 -0.00014 0.00069
Br9 0.00044 0.00160 0.00136
Br10 0.00039 -0.00031 -0.00079
Br11 -0.00041 0.00124 -0.00004
Br12 -0.00028 -0.00128 0.00053
Br13 0.00212 -0.00070 -0.00560
Br14 0.00402 -0.00050 -0.00917
Br15 0.00094 -0.00108 0.00108
Br16 -0.00002 -0.00020 0.00072
Br17 0.00107 0.00146 0.00080
Br18 0.00094 0.00126 0.00154
Br19 0.00061 0.00125 0.00131
Br20 0.00080 -0.00098 -0.00003
Br21 0.00040 0.00127 -0.00406
Br22 0.00082 -0.00060 -0.00165
Br23 -0.00075 0.00056 0.00051
Br24 -0.00085 0.00003 0.00044
Br25 -0.00059 -0.00008 -0.00072
Br26 -0.00136 0.00068 -0.00095
Br27 -0.00048 -0.00018 -0.00105
Br28 -0.00088 -0.00012 -0.00147
Br29 0.02521 -0.01583 0.06583
Br30 0.00090 0.00023 -0.00219
Br31 -0.00023 0.00135 0.00002
Br32 -0.00111 -0.00251 0.00284
Br33 0.00018 0.00010 -0.00001
Br34 -0.00001 0.00034 0.00021
Br35 0.00148 -0.00367 0.00107
Br36 0.00019 0.00082 -0.00095
Te1 0.00298 0.00232 -0.02924
Te2 -0.00360 -0.00006 0.00356
Te3 0.00138 -0.00075 -0.00099
Te4 0.00103 0.00025 0.00078
Te5 0.00100 -0.00091 0.00000
Te6 -0.00048 -0.00160 -0.00143
Er1 -0.03251 0.01838 -0.02171
Er2 -0.00059 -0.00113 0.00358
Er3 0.00164 -0.00105 -0.00037
Er4 0.00213 0.00313 -0.00010
Er5 -0.00104 0.00261 -0.00173
Er6 -0.00084 0.00054 0.00036

Br31 moved by 0.01500 0.00000 0.00001
Cl1 -0.00074 0.00005 0.00106
Cl2 -0.00091 -0.00044 0.00095
Cl3 -0.00057 -0.00039 -0.00170
Cl4 0.00128 -0.00115 0.00160
Cl5 0.00104 0.00079 0.00187
Cl6 -0.00079 0.00012 -0.00173
Cl7 0.00143 -0.00074 0.00023
Cl8 0.00120 0.00037 0.00007
K1 0.00044 0.00028 -0.00120
K2 0.00124 -0.00100 -0.00053
Br1 0.00432 -0.00158 0.00034
Br2 -0.00077 -0.00016 0.00069
Br3 -0.00062 0.00015 0.00053
Br4 -0.00080 -0.00127 0.00004
Br5 -0.00047 -0.00022 0.00022
Br6 0.00005 0.00075 -0.00010
Br7 -0.00229 -0.00079 -0.00251
Br8 -0.00074 0.00002 0.00074
Br9 0.00023 0.00041 -0.00005
Br10 0.00224 -0.00483 -0.00031
Br11 -0.00037 0.00129 -0.00001
Br12 -0.00030 -0.00126 0.00048
Br13 -0.00221 -0.00164 0.00028
Br14 0.00013 0.00065 -0.00078
Br15 0.00098 -0.00089 0.00198
Br16 0.00044 -0.00057 0.00093
Br17 0.00070 0.00099 0.00103
Br18 0.00078 0.00128 0.00179
Br19 0.00065 0.00147 0.00107
Br20 0.00100 -0.00085 0.00009
Br21 0.00071 0.00061 -0.00103
Br22 0.02151 0.00378 -0.00254
Br23 0.00037 0.00231 0.00103
Br24 -0.00096 0.00017 0.00043
Br25 -0.00066 -0.00014 -0.00075
Br26 -0.00123 0.00072 -0.00090
Br27 -0.00053 -0.00004 -0.00097
Br28 -0.00082 0.00007 -0.00146
Br29 -0.00016 0.00000 0.00080
Br30 0.00917 -0.00050 -0.00011
Br31 -0.05721 -0.00512 -0.01994
Br32 0.00036 -0.00131 0.00070
Br33 0.00021 0.00016 0.00000
Br34 0.00004 0.00035 0.00016
Br35 -0.00036 -0.00103 0.00038
Br36 0.00011 -0.00042 0.00044
Te1 -0.00138 -0.00029 -0.00148
Te2 0.02231 0.01291 0.01157
Te3 0.00125 -0.00092 -0.00088
Te4 0.00095 0.00001 0.00084
Te5 -0.00051 -0.00159 -0.00055
Te6 0.00003 -0.00127 -0.00140
Er1 -0.00049 0.00055 0.00087
Er2 -0.00056 -0.00209 0.01099
Er3 0.00176 -0.00165 -0.00083
Er4 0.00185 0.00229 -0.00018
Er5 -0.00117 0.00067 -0.00092
Er6 -0.00119 0.00093 -0.00132

Br31 moved by -0.01500 0.00000 -0.00001
Cl1 -0.00108 0.00024 0.00075
Cl2 -0.00091 0.00015 0.00086
Cl3 -0.00070 -0.00017 -0.00182
Cl4 0.00105 -0.00071 0.00155
Cl5 0.00128 0.00108 0.00128
Cl6 -0.00048 0.00043 -0.00178
Cl7 0.00102 -0.00024 -0.00015
Cl8 0.00124 0.00061 0.00000
K1 0.00051 0.00043 -0.00059
K2 -0.00027 0.00025 -0.00126
Br1 -0.00591 0.00416 -0.00027
Br2 -0.00072 -0.00017 0.00058
Br3 -0.00087 0.00018 0.00073
Br4 -0.00087 -0.00137 -0.00005
Br5 -0.00073 0.00011 0.00068
Br6 -0.00022 0.00078 -0.00042
Br7 0.00212 -0.00077 0.00197
Br8 -0.00045 0.00009 0.00015
Br9 0.00042 0.00053 -0.00051
Br10 -0.00160 0.00388 -0.00025
Br11 -0.00033 0.00122 0.00049
Br12 -0.00040 -0.00125 0.00001
Br13 0.00267 0.00035 -0.00277
Br14 0.00040 0.00062 -0.00174
Br15 0.00078 -0.00145 0.00102
Br16 0.00040 -0.00068 0.00091
Br17 0.00014 0.00027 0.00081
Br18 0.00098 0.00107 0.00120
Br19 0.00080 0.00089 0.00013
Br20 0.00046 -0.00148 0.00110
Br21 0.00053 0.00071 -0.00155
Br22 -0.02001 -0.00490 0.00005
Br23 -0.00188 -0.00168 -0.00001
Br24 -0.00056 -0.00076 0.00059
Br25 -0.00132 -0.00069 -0.00090
Br26 -0.00077 0.00011 -0.00075
Br27 -0.00079 -0.00010 -0.00148
Br28 -0.00050 0.00007 -0.00100
Br29 0.00004 -0.00001 -0.00001
Br30 -0.00937 0.00062 0.00082
Br31 0.05590 0.00644 0.01991
Br32 -0.00006 -0.00125 0.00034
Br33 0.00001 -0.00036 0.00017
Br34 0.00017 -0.00013 0.00001
Br35 0.00007 -0.00067 -0.00054
Br36 -0.00038 0.00209 -0.00061
Te1 -0.00119 -0.00023 0.00089
Te2 -0.02341 -0.01165 -0.01127
Te3 0.00114 -0.00006 0.00066
Te4 0.00144 0.00094 -0.00104
Te5 0.00127 0.00171 -0.00127
Te6 0.00072 0.00110 -0.00043
Er1 -0.00060 0.00054 0.00273
Er2 -0.00063 0.00135 -0.00733
Er3 0.00186 -0.00212 0.00008
Er4 0.00177 0.00147 -0.00056
Er5 -0.00109 -0.00047 -0.00025
Er6 -0.00108 -0.00112 0.00014

Br31 moved by 0.00300 0.01470 0.00000
Cl1 -0.00126 0.00035 0.00055
Cl2 -0.00097 -0.00004 0.00079
Cl3 -0.00065 -0.00021 -0.00194
Cl4 0.00111 -0.00073 0.00120
Cl5 0.00150 0.00126 0.00108
Cl6 -0.00029 0.00062 -0.00209
Cl7 0.00087 0.00025 -0.00034
Cl8 0.00116 0.00067 -0.00009
K1 0.00045 0.00035 -0.00101
K2 0.00103 -0.00210 -0.00121
Br1 -0.00348 -0.00340 -0.00256
Br2 -0.00063 -0.00005 0.00059
Br3 -0.00109 0.00032 0.00074
Br4 -0.00093 -0.00164 0.00000
Br5 -0.00080 0.00024 0.00030
Br6 -0.00017 0.00053 -0.00030
Br7 0.00415 0.00128 0.00163
Br8 -0.00040 0.00023 0.00019
Br9 0.00027 0.00031 -0.00037
Br10 -0.00099 0.00538 -0.00181
Br11 -0.00031 0.00142 0.00007
Br12 -0.00034 -0.00122 0.00034
Br13 -0.00129 -0.00203 -0.00022
Br14 0.00027 0.00068 -0.00130
Br15 0.00092 -0.00077 0.00240
Br16 0.00036 -0.00047 0.00100
Br17 0.00054 0.00077 0.00103
Br18 0.00087 0.00122 0.00200
Br19 0.00066 0.00146 0.00105
Br20 0.00113 -0.00021 0.00014
Br21 0.00083 0.00056 -0.00128
Br22 0.00347 0.00167 0.00161
Br23 0.00079 0.00352 0.00196
Br24 -0.00080 -0.00007 0.00056
Br25 -0.00069 -0.00017 -0.00073
Br26 -0.00145 0.00091 -0.00082
Br27 -0.00080 0.00055 -0.00118
Br28 -0.00059 0.00052 -0.00134
Br29 0.00003 -0.00010 0.00038
Br30 0.00011 -0.00211 -0.00061
Br31 -0.01671 -0.07379 -0.01331
Br32 0.00022 -0.00147 0.00057
Br33 0.00043 0.00074 -0.00018
Br34 0.00000 0.00049 0.00014
Br35 -0.00021 -0.00107 -0.00015
Br36 -0.00006 0.00223 -0.00282
Te1 -0.00140 0.00052 -0.00030
Te2 0.02559 0.03316 0.01350
Te3 0.00112 -0.00146 -0.00032
Te4 0.00131 -0.00171 0.00062
Te5 0.00017 -0.00226 -0.00076
Te6 0.00011 -0.00085 -0.00190
Er1 -0.00055 0.00095 0.00183
Er2 -0.01375 0.03808 0.00015
Er3 0.00191 -0.00296 0.00040
Er4 0.00190 0.00111 0.00014
Er5 -0.00113 0.00010 0.00014
Er6 -0.00151 -0.00158 0.00181

Br31 moved by -0.00300 -0.01470 0.00000
Cl1 -0.00056 -0.00007 0.00126
Cl2 -0.00085 -0.00025 0.00102
Cl3 -0.00061 -0.00035 -0.00157
Cl4 0.00122 -0.00112 0.00195
Cl5 0.00083 0.00061 0.00206
Cl6 -0.00098 -0.00007 -0.00143
Cl7 0.00157 -0.00123 0.00041
Cl8 0.00128 0.00032 0.00017
K1 0.00050 0.00037 -0.00078
K2 -0.00007 0.00138 -0.00058
Br1 0.00180 0.00604 0.00256
Br2 -0.00086 -0.00029 0.00067
Br3 -0.00039 0.00001 0.00052
Br4 -0.00073 -0.00100 -0.00001
Br5 -0.00040 -0.00034 0.00060
Br6 -0.00001 0.00102 -0.00023
Br7 -0.00423 -0.00263 -0.00208
Br8 -0.00079 -0.00012 0.00071
Br9 0.00038 0.00064 -0.00020
Br10 0.00165 -0.00627 0.00125
Br11 -0.00039 0.00109 0.00041
Br12 -0.00036 -0.00129 0.00014
Br13 0.00181 0.00076 -0.00232
Br14 0.00026 0.00058 -0.00123
Br15 0.00084 -0.00158 0.00057
Br16 0.00048 -0.00079 0.00084
Br17 0.00029 0.00048 0.00081
Br18 0.00090 0.00112 0.00099
Br19 0.00079 0.00088 0.00014
Br20 0.00031 -0.00215 0.00106
Br21 0.00041 0.00076 -0.00130
Br22 -0.00224 -0.00300 -0.00418
Br23 -0.00234 -0.00298 -0.00098
Br24 -0.00072 -0.00053 0.00047
Br25 -0.00131 -0.00068 -0.00092
Br26 -0.00054 -0.00009 -0.00083
Br27 -0.00051 -0.00070 -0.00128
Br28 -0.00072 -0.00038 -0.00111
Br29 -0.00016 0.00010 0.00040
Br30 -0.00021 0.00211 0.00140
Br31 0.01717 0.07417 0.01416
Br32 0.00008 -0.00109 0.00046
Br33 -0.00022 -0.00096 0.00034
Br34 0.00021 -0.00029 0.00003
Br35 -0.00008 -0.00063 -0.00002
Br36 -0.00023 -0.00054 0.00264
Te1 -0.00117 -0.00104 -0.00028
Te2 -0.02728 -0.03247 -0.01353
Te3 0.00128 0.00050 0.00012
Te4 0.00108 0.00269 -0.00084
Te5 0.00060 0.00243 -0.00107
Te6 0.00065 0.00072 0.00009
Er1 -0.00054 0.00013 0.00178
Er2 0.01157 -0.03730 0.00307
Er3 0.00171 -0.00080 -0.00114
Er4 0.00172 0.00266 -0.00090
Er5 -0.00113 0.00008 -0.00133
Er6 -0.00075 0.00141 -0.00299

Br31 moved by 0.00277 0.00001 0.01474
Cl1 -0.00068 -0.00002 0.00105
Cl2 -0.00093 -0.00040 0.00088
Cl3 -0.00057 -0.00038 -0.00172
Cl4 0.00127 -0.00100 0.00146
Cl5 0.00101 0.00066 0.00192
Cl6 -0.00083 0.00007 -0.00180
Cl7 0.00153 -0.00089 0.00022
Cl8 0.00120 0.00038 0.00006
K1 0.00044 0.00027 -0.00123
K2 0.00083 -0.00073 -0.00051
Br1 0.00138 -0.00177 -0.00018
Br2 -0.00077 -0.00016 0.00069
Br3 -0.00066 0.00016 0.00055
Br4 -0.00078 -0.00123 0.00005
Br5 -0.00049 -0.00016 0.00021
Br6 0.00007 0.00076 -0.00009
Br7 -0.00105 -0.00030 -0.00271
Br8 -0.00076 0.00001 0.00077
Br9 0.00024 0.00039 -0.00006
Br10 0.00137 -0.00325 -0.00007
Br11 -0.00038 0.00131 -0.00003
Br12 -0.00030 -0.00126 0.00049
Br13 0.00263 0.00064 0.00179
Br14 0.00011 0.00067 -0.00072
Br15 0.00097 -0.00086 0.00211
Br16 0.00048 -0.00069 0.00086
Br17 0.00073 0.00106 0.00104
Br18 0.00078 0.00132 0.00186
Br19 0.00065 0.00148 0.00113
Br20 0.00092 -0.00088 0.00021
Br21 0.00070 0.00060 -0.00103
Br22 0.00947 0.00526 -0.00039
Br23 0.00075 0.00338 0.00252
Br24 -0.00092 0.00012 0.00046
Br25 -0.00064 -0.00012 -0.00074
Br26 -0.00123 0.00064 -0.00090
Br27 -0.00051 -0.00007 -0.00095
Br28 -0.00080 0.00012 -0.00146
Br29 -0.00019 -0.00001 0.00098
Br30 0.00396 -0.00173 -0.00249
Br31 -0.03029 -0.00977 -0.02826
Br32 0.00036 -0.00131 0.00069
Br33 0.00021 0.00019 -0.00002
Br34 0.00004 0.00035 0.00016
Br35 -0.00032 -0.00105 0.00030
Br36 0.00089 -0.00269 0.00137
Te1 -0.00129 -0.00039 -0.00174
Te2 0.01071 0.01025 0.01593
Te3 0.00126 -0.00092 -0.00094
Te4 0.00100 -0.00008 0.00086
Te5 0.00003 -0.00090 -0.00017
Te6 -0.00005 -0.00131 -0.00157
Er1 -0.00057 0.00061 0.00085
Er2 -0.00184 0.00048 0.01104
Er3 0.00178 -0.00154 -0.00082
Er4 0.00189 0.00226 -0.00014
Er5 -0.00120 0.00070 -0.00082
Er6 -0.00162 0.00172 -0.00092

Br31 moved by -0.00277 -0.00001 -0.01474
Cl1 -0.00114 0.00031 0.00077
Cl2 -0.00090 0.00011 0.00093
Cl3 -0.00070 -0.00017 -0.00180
Cl4 0.00105 -0.00086 0.00169
Cl5 0.00132 0.00121 0.00123
Cl6 -0.00043 0.00048 -0.00171
Cl7 0.00091 -0.00009 -0.00014
Cl8 0.00124 0.00060 0.00002
K1 0.00051 0.00044 -0.00056
K2 0.00012 0.00002 -0.00128
Br1 -0.00297 0.00439 0.00017
Br2 -0.00071 -0.00017 0.00057
Br3 -0.00083 0.00017 0.00071
Br4 -0.00088 -0.00141 -0.00006
Br5 -0.00071 0.00005 0.00069
Br6 -0.00024 0.00078 -0.00043
Br7 0.00089 -0.00124 0.00219
Br8 -0.00043 0.00010 0.00012
Br9 0.00042 0.00056 -0.00050
Br10 -0.00070 0.00226 -0.00049
Br11 -0.00032 0.00120 0.00051
Br12 -0.00040 -0.00125 -0.00001
Br13 -0.00197 -0.00182 -0.00415
Br14 0.00042 0.00059 -0.00181
Br15 0.00078 -0.00150 0.00087
Br16 0.00035 -0.00056 0.00098
Br17 0.00010 0.00020 0.00080
Br18 0.00098 0.00102 0.00113
Br19 0.00080 0.00087 0.00006
Br20 0.00054 -0.00146 0.00099
Br21 0.00054 0.00072 -0.00155
Br22 -0.00812 -0.00651 -0.00218
Br23 -0.00231 -0.00287 -0.00158
Br24 -0.00061 -0.00072 0.00056
Br25 -0.00135 -0.00072 -0.00091
Br26 -0.00076 0.00018 -0.00075
Br27 -0.00080 -0.00008 -0.00150
Br28 -0.00050 0.00002 -0.00099
Br29 0.00006 0.00000 -0.00020
Br30 -0.00414 0.00177 0.00326
Br31 0.02972 0.01199 0.02902
Br32 -0.00007 -0.00125 0.00034
Br33 0.00000 -0.00040 0.00018
Br34 0.00017 -0.00014 0.00000
Br35 0.00003 -0.00065 -0.00047
Br36 -0.00119 0.00446 -0.00156
Te1 -0.00128 -0.00013 0.00116
Te2 -0.01265 -0.00943 -0.01629
Te3 0.00114 -0.00005 0.00074
Te4 0.00139 0.00104 -0.00107
Te5 0.00073 0.00103 -0.00168
Te6 0.00081 0.00116 -0.00024
Er1 -0.00053 0.00048 0.00277
Er2 0.00075 -0.00161 -0.00737
Er3 0.00184 -0.00223 0.00007
Er4 0.00173 0.00150 -0.00061
Er5 -0.00106 -0.00050 -0.00035
Er6 -0.00063 -0.00193 -0.00027

Br33 moved by 0.01500 0.00000 0.00001
Cl1 -0.00085 0.00007 0.00102
Cl2 -0.00082 -0.00002 0.00086
Cl3 -0.00068 -0.00018 -0.00168
Cl4 0.00111 -0.00089 0.00169
Cl5 0.00111 0.00088 0.00170
Cl6 -0.00067 0.00013 -0.00156
Cl7 0.00126 -0.00078 0.00002
Cl8 0.00129 0.00037 0.00010
K1 0.00049 0.00032 -0.00068
K2 0.00030 -0.00046 -0.00114
Br1 -0.00101 0.00199 -0.00013
Br2 -0.00077 -0.00021 0.00062
Br3 0.00729 0.00473 -0.00450
Br4 -0.00079 -0.00117 -0.00001
Br5 -0.00076 -0.00198 0.00087
Br6 -0.00007 0.00090 -0.00027
Br7 -0.00017 0.00001 -0.00032
Br8 -0.00065 -0.00001 0.00047
Br9 0.00038 0.00054 -0.00037
Br10 0.00043 0.00036 0.00027
Br11 -0.00226 -0.00139 0.00181
Br12 -0.00034 -0.00125 0.00014
Br13 0.00025 -0.00059 -0.00125
Br14 0.00028 0.00062 -0.00132
Br15 0.00103 -0.00105 0.00062
Br16 0.00030 -0.00052 0.00083
Br17 0.00011 0.00063 0.00069
Br18 0.00261 0.00213 0.00213
Br19 0.00085 0.00105 0.00037
Br20 0.00138 0.00180 -0.00291
Br21 0.00050 0.00072 -0.00135
Br22 0.00078 -0.00057 -0.00128
Br23 -0.00061 0.00047 -0.00009
Br24 -0.00085 -0.00027 0.00054
Br25 -0.00022 0.00001 -0.00185
Br26 -0.00094 0.00043 -0.00105
Br27 -0.00065 -0.00030 -0.00125
Br28 0.00320 0.00376 0.00214
Br29 -0.00011 0.00005 0.00032
Br30 0.00006 0.00019 0.00048
Br31 0.00024 0.00159 0.00060
Br32 0.00009 -0.00119 0.00046
Br33 -0.04195 -0.05071 0.01602
Br34 0.00017 -0.00015 0.00003
Br35 -0.00012 -0.00079 -0.00011
Br36 -0.00019 0.00091 0.00006
Te1 -0.00121 -0.00063 -0.00014
Te2 -0.00098 -0.00132 -0.00017
Te3 0.00116 0.00005 0.00024
Te4 0.03050 0.04229 -0.01255
Te5 0.00055 0.00046 0.00177
Te6 0.00045 -0.00021 -0.00183
Er1 -0.00053 0.00035 0.00191
Er2 -0.00073 -0.00144 0.00160
Er3 0.00198 -0.00144 -0.00062
Er4 0.00091 0.00152 0.00000
Er5 -0.00090 0.00014 -0.00062
Er6 -0.00125 0.00005 -0.00136

Br33 moved by -0.01500 0.00000 -0.00001
Cl1 -0.00098 0.00021 0.00079
Cl2 -0.00100 -0.00026 0.00095
Cl3 -0.00059 -0.00037 -0.00183
Cl4 0.00122 -0.00097 0.00146
Cl5 0.00121 0.00098 0.00144
Cl6 -0.00059 0.00043 -0.00195
Cl7 0.00118 -0.00020 0.00005
Cl8 0.00115 0.00061 -0.00002
K1 0.00046 0.00040 -0.00111
K2 0.00066 -0.00025 -0.00065
Br1 -0.00065 0.00065 0.00012
Br2 -0.00072 -0.00012 0.00064
Br3 -0.00862 -0.00422 0.00563
Br4 -0.00087 -0.00147 0.00000
Br5 -0.00045 0.00189 0.00004
Br6 -0.00010 0.00064 -0.00025
Br7 0.00001 -0.00155 -0.00020
Br8 -0.00054 0.00012 0.00042
Br9 0.00028 0.00041 -0.00019
Br10 0.00022 -0.00132 -0.00085
Br11 0.00156 0.00385 -0.00129
Br12 -0.00036 -0.00126 0.00034
Br13 0.00028 -0.00068 -0.00127
Br14 0.00025 0.00064 -0.00120
Br15 0.00073 -0.00129 0.00237
Br16 0.00054 -0.00074 0.00101
Br17 0.00072 0.00063 0.00113
Br18 -0.00085 0.00016 0.00083
Br19 0.00060 0.00129 0.00081
Br20 0.00008 -0.00412 0.00411
Br21 0.00074 0.00060 -0.00123
Br22 0.00046 -0.00076 -0.00130
Br23 -0.00091 0.00013 0.00112
Br24 -0.00067 -0.00033 0.00048
Br25 -0.00179 -0.00086 0.00021
Br26 -0.00105 0.00041 -0.00061
Br27 -0.00067 0.00016 -0.00121
Br28 -0.00441 -0.00352 -0.00449
Br29 -0.00002 -0.00006 0.00046
Br30 -0.00019 -0.00018 0.00030
Br31 0.00005 0.00097 0.00043
Br32 0.00021 -0.00137 0.00057
Br33 0.04183 0.04919 -0.01543
Br34 0.00004 0.00036 0.00014
Br35 -0.00017 -0.00091 -0.00006
Br36 -0.00010 0.00078 -0.00022
Te1 -0.00137 0.00012 -0.00044
Te2 -0.00159 0.00185 -0.00042
Te3 0.00123 -0.00102 -0.00045
Te4 -0.02803 -0.04022 0.01186
Te5 0.00022 -0.00032 -0.00360
Te6 0.00035 0.00009 0.00011
Er1 -0.00057 0.00073 0.00169
Er2 -0.00037 0.00037 0.00200
Er3 0.00165 -0.00232 -0.00012
Er4 0.00271 0.00223 -0.00075
Er5 -0.00136 0.00005 -0.00057
Er6 -0.00102 -0.00025 0.00020

Br33 moved by 0.00300 0.01470 0.00000
Cl1 -0.00075 0.00002 0.00117
Cl2 -0.00083 -0.00018 0.00112
Cl3 -0.00067 -0.00039 -0.00151
Cl4 0.00110 -0.00109 0.00223
Cl5 0.00106 0.00080 0.00184
Cl6 -0.00083 0.00004 -0.00077
Cl7 0.00136 -0.00113 -0.00003
Cl8 0.00132 -0.00012 0.00022
K1 0.00058 0.00020 -0.00017
K2 0.00021 -0.00082 -0.00117
Br1 -0.00127 0.00303 -0.00025
Br2 -0.00083 -0.00030 0.00055
Br3 0.00545 -0.00458 -0.00364
Br4 -0.00072 -0.00083 -0.00002
Br5 -0.00231 0.00187 0.00196
Br6 -0.00002 0.00116 -0.00028
Br7 -0.00050 0.00060 -0.00049
Br8 -0.00067 -0.00014 0.00038
Br9 0.00048 0.00066 -0.00046
Br10 0.00024 0.00124 0.00065
Br11 -0.00091 0.00417 -0.00557
Br12 -0.00043 -0.00124 -0.00030
Br13 0.00014 -0.00053 -0.00102
Br14 0.00035 0.00061 -0.00152
Br15 0.00139 -0.00085 -0.00102
Br16 0.00008 -0.00031 0.00058
Br17 0.00081 0.00108 0.00044
Br18 0.00241 0.00241 -0.00144
Br19 0.00103 0.00061 -0.00101
Br20 0.00288 0.00784 -0.00970
Br21 0.00023 0.00087 -0.00149
Br22 0.00123 -0.00027 -0.00117
Br23 -0.00023 0.00088 -0.00119
Br24 -0.00107 0.00022 0.00009
Br25 0.00014 0.00009 -0.00218
Br26 -0.00069 0.00013 -0.00119
Br27 -0.00063 -0.00107 -0.00181
Br28 0.00270 0.00075 0.00230
Br29 -0.00017 0.00014 0.00019
Br30 0.00027 0.00048 0.00058
Br31 0.00042 0.00214 0.00078
Br32 -0.00010 -0.00092 0.00030
Br33 -0.05901 -0.12358 0.04316
Br34 0.00037 -0.00084 -0.00016
Br35 -0.00009 -0.00069 -0.00009
Br36 -0.00029 0.00118 0.00013
Te1 -0.00098 -0.00150 0.00032
Te2 -0.00094 -0.00362 -0.00053
Te3 0.00121 0.00153 0.00169
Te4 0.04740 0.10992 -0.02811
Te5 -0.00001 0.00090 0.00729
Te6 -0.00043 -0.00071 0.00319
Er1 -0.00054 -0.00008 0.00204
Er2 -0.00048 -0.00299 0.00165
Er3 0.00217 -0.00053 -0.00108
Er4 0.00181 0.00321 -0.00200
Er5 -0.00083 0.00048 -0.00115
Er6 -0.00158 0.00006 -0.00237

Br33 moved by -0.00300 -0.01470 0.00000
Cl1 -0.00108 0.00027 0.00064
Cl2 -0.00100 -0.00012 0.00069
Cl3 -0.00059 -0.00017 -0.00201
Cl4 0.00123 -0.00078 0.00093
Cl5 0.00127 0.00107 0.00131
Cl6 -0.00043 0.00051 -0.00274
Cl7 0.00108 0.00016 0.00010
Cl8 0.00112 0.00109 -0.00015
K1 0.00038 0.00051 -0.00162
K2 0.00075 0.00011 -0.00063
Br1 -0.00038 -0.00040 0.00023
Br2 -0.00066 -0.00003 0.00071
Br3 -0.00685 0.00479 0.00485
Br4 -0.00094 -0.00181 0.00001
Br5 0.00108 -0.00192 -0.00105
Br6 -0.00016 0.00038 -0.00025
Br7 0.00034 -0.00215 -0.00003
Br8 -0.00052 0.00024 0.00051
Br9 0.00018 0.00028 -0.00011
Br10 0.00040 -0.00220 -0.00124
Br11 0.00020 -0.00164 0.00592
Br12 -0.00027 -0.00128 0.00077
Br13 0.00038 -0.00073 -0.00149
Br14 0.00018 0.00065 -0.00101
Br15 0.00038 -0.00149 0.00399
Br16 0.00075 -0.00094 0.00125
Br17 0.00004 0.00018 0.00140
Br18 -0.00071 -0.00009 0.00444
Br19 0.00042 0.00173 0.00219
Br20 -0.00138 -0.00994 0.01072
Br21 0.00101 0.00046 -0.00109
Br22 0.00002 -0.00105 -0.00141
Br23 -0.00129 -0.00027 0.00220
Br24 -0.00045 -0.00081 0.00094
Br25 -0.00211 -0.00090 0.00051
Br26 -0.00130 0.00070 -0.00047
Br27 -0.00068 0.00093 -0.00065
Br28 -0.00393 -0.00059 -0.00469
Br29 0.00004 -0.00016 0.00058
Br30 -0.00039 -0.00047 0.00020
Br31 -0.00013 0.00042 0.00025
Br32 0.00039 -0.00164 0.00073
Br33 0.05570 0.11702 -0.04017
Br34 -0.00016 0.00104 0.00032
Br35 -0.00020 -0.00101 -0.00007
Br36 0.00000 0.00052 -0.00029
Te1 -0.00160 0.00098 -0.00090
Te2 -0.00165 0.00415 -0.00007
Te3 0.00119 -0.00249 -0.00188
Te4 -0.04158 -0.10279 0.02532
Te5 0.00076 -0.00074 -0.00903
Te6 0.00116 0.00052 -0.00499
Er1 -0.00056 0.00117 0.00157
Er2 -0.00062 0.00190 0.00196
Er3 0.00145 -0.00324 0.00033
Er4 0.00180 0.00060 0.00126
Er5 -0.00142 -0.00026 -0.00003
Er6 -0.00069 -0.00027 0.00120

Br33 moved by 0.00277 0.00001 0.01474
Cl1 -0.00101 0.00029 0.00081
Cl2 -0.00064 0.00019 0.00098
Cl3 -0.00073 -0.00011 -0.00159
Cl4 0.00103 -0.00068 0.00157
Cl5 0.00128 0.00105 0.00155
Cl6 -0.00054 0.00053 -0.00143
Cl7 0.00107 -0.00031 -0.00010
Cl8 0.00141 0.00054 0.00004
K1 0.00046 0.00034 -0.00097
K2 0.00039 0.00009 -0.00051
Br1 -0.00075 0.00099 0.00004
Br2 -0.00078 -0.00017 0.00066
Br3 -0.00392 -0.00169 0.00132
Br4 -0.00084 -0.00135 0.00000
Br5 -0.00009 0.00003 -0.00053
Br6 -0.00005 0.00073 -0.00022
Br7 0.00001 -0.00116 -0.00018
Br8 -0.00066 0.00010 0.00056
Br9 0.00027 0.00052 -0.00010
Br10 0.00081 -0.00041 -0.00049
Br11 -0.00223 -0.01028 0.00886
Br12 -0.00022 -0.00122 0.00043
Br13 0.00027 -0.00065 -0.00128
Br14 0.00024 0.00065 -0.00116
Br15 0.00086 -0.00123 0.00182
Br16 0.00068 -0.00092 0.00102
Br17 0.00014 0.00060 0.00092
Br18 0.00116 0.00086 0.00268
Br19 0.00066 0.00128 0.00101
Br20 0.00047 -0.00160 0.00071
Br21 0.00067 0.00064 -0.00122
Br22 0.00051 -0.00074 -0.00131
Br23 -0.00092 0.00004 0.00067
Br24 -0.00074 -0.00038 0.00059
Br25 -0.00160 -0.00088 0.00105
Br26 -0.00044 0.00007 -0.00068
Br27 -0.00064 0.00032 -0.00083
Br28 0.00413 0.00479 0.00108
Br29 -0.00008 0.00000 0.00047
Br30 -0.00014 -0.00011 0.00030
Br31 0.00008 0.00109 0.00045
Br32 0.00021 -0.00130 0.00057
Br33 0.00777 0.02911 -0.03187
Br34 0.00006 0.00029 0.00013
Br35 -0.00015 -0.00075 0.00005
Br36 -0.00008 0.00085 -0.00026
Te1 -0.00135 -0.00014 -0.00050
Te2 -0.00136 0.00103 -0.00027
Te3 0.00107 -0.00088 -0.00084
Te4 -0.00571 -0.01907 0.01814
Te5 0.00031 0.00099 -0.00205
Te6 0.00013 0.00016 -0.00217
Er1 -0.00055 0.00051 0.00155
Er2 -0.00059 0.00019 0.00200
Er3 0.00197 -0.00243 -0.00048
Er4 0.00125 0.00048 -0.00017
Er5 -0.00113 -0.00026 -0.00086
Er6 -0.00147 -0.00066 0.00006

Br33 moved by -0.00277 -0.00001 -0.01474
Cl1 -0.00082 0.00000 0.00101
Cl2 -0.00118 -0.00048 0.00083
Cl3 -0.00054 -0.00045 -0.00193
Cl4 0.00130 -0.00118 0.00157
Cl5 0.00104 0.00082 0.00160
Cl6 -0.00072 0.00002 -0.00210
Cl7 0.00138 -0.00066 0.00019
Cl8 0.00103 0.00044 0.00003
K1 0.00049 0.00037 -0.00083
K2 0.00057 -0.00080 -0.00128
Br1 -0.00091 0.00163 -0.00006
Br2 -0.00071 -0.00016 0.00060
Br3 0.00242 0.00205 -0.00003
Br4 -0.00083 -0.00129 -0.00001
Br5 -0.00109 -0.00015 0.00141
Br6 -0.00012 0.00081 -0.00030
Br7 -0.00018 -0.00039 -0.00035
Br8 -0.00053 0.00001 0.00034
Br9 0.00038 0.00042 -0.00046
Br10 -0.00017 -0.00053 -0.00007
Br11 0.00153 0.01311 -0.00869
Br12 -0.00048 -0.00129 0.00006
Br13 0.00026 -0.00061 -0.00125
Br14 0.00029 0.00062 -0.00136
Br15 0.00089 -0.00112 0.00118
Br16 0.00016 -0.00033 0.00082
Br17 0.00069 0.00066 0.00093
Br18 0.00059 0.00148 0.00037
Br19 0.00079 0.00107 0.00020
Br20 0.00098 -0.00080 0.00057
Br21 0.00057 0.00068 -0.00136
Br22 0.00072 -0.00058 -0.00127
Br23 -0.00060 0.00055 0.00037
Br24 -0.00078 -0.00022 0.00044
Br25 -0.00041 0.00004 -0.00264
Br26 -0.00156 0.00077 -0.00097
Br27 -0.00067 -0.00047 -0.00162
Br28 -0.00531 -0.00455 -0.00348
Br29 -0.00005 -0.00001 0.00031
Br30 0.00001 0.00012 0.00048
Br31 0.00021 0.00146 0.00058
Br32 0.00009 -0.00126 0.00046
Br33 -0.00763 -0.02954 0.03192
Br34 0.00015 -0.00008 0.00004
Br35 -0.00014 -0.00095 -0.00021
Br36 -0.00021 0.00085 0.00009
Te1 -0.00123 -0.00037 -0.00009
Te2 -0.00122 -0.00048 -0.00031
Te3 0.00132 -0.00011 0.00062
Te4 0.00812 0.01994 -0.01810
Te5 0.00046 -0.00086 0.00017
Te6 0.00060 -0.00032 0.00027
Er1 -0.00054 0.00058 0.00206
Er2 -0.00049 -0.00129 0.00163
Er3 0.00165 -0.00134 -0.00028
Er4 0.00236 0.00326 -0.00057
Er5 -0.00113 0.00045 -0.00031
Er6 -0.00078 0.00046 -0.00126

Br35 moved by 0.01500 0.00000 0.00001
Cl1 -0.00095 0.00015 0.00084
Cl2 0.00305 0.00210 0.00248
Cl3 -0.00071 -0.00245 -0.00199
Cl4 0.00089 -0.00234 0.00132
Cl5 0.00119 0.00095 0.00151
Cl6 -0.00060 0.00031 -0.00182
Cl7 0.00119 -0.00045 0.00000
Cl8 0.00307 0.00176 0.00028
K1 0.00044 0.00036 -0.00100
K2 0.00050 -0.00024 -0.00081
Br1 -0.00087 0.00133 -0.00011
Br2 -0.00062 -0.00017 0.00061
Br3 -0.00076 0.00017 0.00064
Br4 -0.00080 -0.00134 -0.00003
Br5 -0.00066 -0.00003 0.00062
Br6 -0.00024 0.00098 0.00196
Br7 -0.00015 -0.00068 -0.00034
Br8 -0.00054 0.00009 0.00040
Br9 0.00182 0.00392 -0.00386
Br10 0.00032 -0.00032 -0.00043
Br11 -0.00036 0.00125 0.00023
Br12 -0.00034 -0.00130 0.00029
Br13 0.00045 -0.00067 -0.00205
Br14 0.00061 0.00063 -0.00195
Br15 0.00085 -0.00122 0.00129
Br16 0.00047 -0.00067 0.00091
Br17 0.00050 0.00071 0.00097
Br18 0.00087 0.00120 0.00156
Br19 0.00069 0.00130 0.00078
Br20 0.00074 -0.00119 0.00036
Br21 0.00258 0.00005 -0.00290
Br22 0.00061 -0.00075 -0.00163
Br23 -0.00080 0.00026 0.00049
Br24 -0.00090 -0.00022 0.00042
Br25 -0.00079 -0.00024 -0.00079
Br26 -0.00103 0.00043 -0.00086
Br27 -0.00068 -0.00001 -0.00126
Br28 -0.00048 0.00018 -0.00116
Br29 0.00552 -0.00223 -0.00227
Br30 0.00007 0.00005 0.00003
Br31 -0.00007 0.00126 0.00038
Br32 0.00039 -0.00132 0.00153
Br33 0.00013 -0.00005 0.00007
Br34 0.00006 0.00024 0.00016
Br35 -0.03440 -0.02017 0.02881
Br36 -0.00009 0.00093 -0.00030
Te1 -0.00343 -0.00021 0.00046
Te2 -0.00095 0.00033 0.00090
Te3 0.00110 -0.00076 -0.00020
Te4 0.00126 0.00043 -0.00009
Te5 0.00039 0.00013 -0.00038
Te6 0.00030 -0.00059 -0.00106
Er1 0.01225 0.00133 -0.02232
Er2 -0.00065 -0.00083 0.00239
Er3 0.00181 -0.00197 -0.00024
Er4 0.00001 0.00168 -0.00055
Er5 0.00887 0.01815 -0.00196
Er6 -0.00112 -0.00021 -0.00034

Br35 moved by -0.01500 0.00000 -0.00001
Cl1 -0.00087 0.00014 0.00097
Cl2 -0.00491 -0.00247 -0.00070
Cl3 -0.00056 0.00188 -0.00152
Cl4 0.00142 0.00048 0.00184
Cl5 0.00114 0.00091 0.00163
Cl6 -0.00066 0.00024 -0.00169
Cl7 0.00126 -0.00053 0.00008
Cl8 -0.00061 -0.00074 -0.00020
K1 0.00051 0.00036 -0.00079
K2 0.00045 -0.00047 -0.00098
Br1 -0.00079 0.00130 0.00009
Br2 -0.00087 -0.00016 0.00065
Br3 -0.00073 0.00016 0.00062
Br4 -0.00086 -0.00130 0.00002
Br5 -0.00054 -0.00008 0.00028
Br6 0.00006 0.00055 -0.00247
Br7 -0.00002 -0.00086 -0.00018
Br8 -0.00065 0.00002 0.00049
Br9 -0.00116 -0.00302 0.00334
Br10 0.00033 -0.00061 -0.00013
Br11 -0.00034 0.00126 0.00025
Br12 -0.00036 -0.00121 0.00019
Br13 0.00008 -0.00059 -0.00049
Br14 -0.00009 0.00064 -0.00056
Br15 0.00092 -0.00112 0.00170
Br16 0.00037 -0.00059 0.00093
Br17 0.00034 0.00055 0.00087
Br18 0.00089 0.00115 0.00143
Br19 0.00076 0.00105 0.00041
Br20 0.00072 -0.00115 0.00083
Br21 -0.00132 0.00126 0.00028
Br22 0.00063 -0.00058 -0.00095
Br23 -0.00072 0.00034 0.00053
Br24 -0.00062 -0.00038 0.00060
Br25 -0.00119 -0.00059 -0.00087
Br26 -0.00096 0.00040 -0.00079
Br27 -0.00063 -0.00013 -0.00119
Br28 -0.00083 -0.00004 -0.00130
Br29 -0.00569 0.00228 0.00316
Br30 -0.00019 -0.00003 0.00075
Br31 0.00036 0.00130 0.00065
Br32 -0.00010 -0.00125 -0.00050
Br33 0.00009 -0.00015 0.00009
Br34 0.00015 -0.00003 0.00001
Br35 0.03387 0.01869 -0.02938
Br36 -0.00020 0.00076 0.00014
Te1 0.00084 -0.00029 -0.00107
Te2 -0.00162 0.00020 -0.00148
Te3 0.00129 -0.00021 0.00000
Te4 0.00113 0.00054 -0.00011
Te5 0.00037 0.00002 -0.00143
Te6 0.00046 0.00044 -0.00076
Er1 -0.01317 -0.00017 0.02633
Er2 -0.00045 -0.00026 0.00122
Er3 0.00182 -0.00180 -0.00051
Er4 0.00360 0.00210 -0.00021
Er5 -0.01099 -0.01823 0.00073
Er6 -0.00114 0.00002 -0.00084

Br35 moved by 0.00300 0.01470 0.00000
Cl1 -0.00095 0.00062 0.00096
Cl2 0.00348 0.00035 0.00282
Cl3 -0.00360 0.00355 -0.00204
Cl4 -0.00050 0.00185 0.00566
Cl5 0.00134 0.00124 0.00166
Cl6 -0.00047 0.00053 -0.00168
Cl7 0.00117 -0.00013 0.00011
Cl8 0.00753 0.00775 0.00045
K1 0.00044 -0.00048 -0.00071
K2 0.00050 0.00005 -0.00122
Br1 -0.00067 0.00064 -0.00018
Br2 -0.00017 0.00014 0.00048
Br3 -0.00100 0.00037 0.00086
Br4 -0.00071 -0.00110 0.00005
Br5 -0.00138 0.00024 0.00183
Br6 0.00031 -0.00078 0.00030
Br7 0.00008 -0.00083 -0.00021
Br8 -0.00024 0.00046 0.00019
Br9 0.00408 0.00066 -0.00767
Br10 0.00027 -0.00017 -0.00029
Br11 -0.00027 0.00134 0.00063
Br12 -0.00052 -0.00130 -0.00008
Br13 0.00037 -0.00067 -0.00217
Br14 -0.00025 0.00066 0.00023
Br15 0.00078 -0.00138 0.00173
Br16 0.00078 -0.00102 0.00103
Br17 0.00093 0.00119 0.00092
Br18 0.00094 0.00134 0.00125
Br19 0.00060 0.00194 0.00074
Br20 0.00072 -0.00146 0.00108
Br21 0.00082 0.00093 0.00019
Br22 0.00053 -0.00081 -0.00153
Br23 -0.00093 -0.00009 0.00051
Br24 -0.00138 0.00029 0.00042
Br25 -0.00004 0.00047 -0.00080
Br26 -0.00074 0.00020 -0.00076
Br27 -0.00091 0.00022 -0.00148
Br28 0.00008 0.00141 -0.00057
Br29 -0.00200 0.00024 0.00323
Br30 0.00019 0.00006 0.00024
Br31 -0.00008 0.00109 0.00032
Br32 0.00143 0.00036 0.00410
Br33 0.00017 0.00006 0.00017
Br34 0.00003 0.00045 0.00011
Br35 -0.02539 -0.06821 0.00210
Br36 -0.00021 0.00113 -0.00003
Te1 -0.00255 0.00054 -0.00456
Te2 -0.00140 0.00155 0.00145
Te3 0.00082 -0.00191 0.00075
Te4 0.00145 -0.00026 -0.00173
Te5 0.00006 0.00113 -0.00135
Te6 -0.00044 -0.00273 -0.00055
Er1 0.00464 0.00989 -0.00559
Er2 -0.00083 -0.00096 0.00186
Er3 0.00183 -0.00294 -0.00023
Er4 0.00097 0.00025 -0.00382
Er5 0.01150 0.04309 0.00164
Er6 -0.00123 -0.00108 -0.00081

Br35 moved by -0.00300 -0.01470 0.00000
Cl1 -0.00088 -0.00033 0.00085
Cl2 -0.00536 -0.00061 -0.00102
Cl3 0.00239 -0.00418 -0.00145
Cl4 0.00284 -0.00375 -0.00258
Cl5 0.00099 0.00062 0.00148
Cl6 -0.00080 0.00002 -0.00183
Cl7 0.00127 -0.00085 -0.00003
Cl8 -0.00521 -0.00690 -0.00037
K1 0.00051 0.00120 -0.00109
K2 0.00045 -0.00077 -0.00056
Br1 -0.00099 0.00199 0.00017
Br2 -0.00132 -0.00047 0.00078
Br3 -0.00048 -0.00004 0.00040
Br4 -0.00095 -0.00155 -0.00007
Br5 0.00019 -0.00034 -0.00094
Br6 -0.00052 0.00231 -0.00088
Br7 -0.00025 -0.00071 -0.00031
Br8 -0.00096 -0.00036 0.00071
Br9 -0.00349 0.00028 0.00721
Br10 0.00039 -0.00077 -0.00028
Br11 -0.00042 0.00117 -0.00015
Br12 -0.00018 -0.00121 0.00056
Br13 0.00016 -0.00060 -0.00036
Br14 0.00078 0.00060 -0.00276
Br15 0.00099 -0.00097 0.00125
Br16 0.00005 -0.00023 0.00080
Br17 -0.00009 0.00006 0.00092
Br18 0.00083 0.00101 0.00174
Br19 0.00085 0.00040 0.00045
Br20 0.00073 -0.00088 0.00011
Br21 0.00048 0.00037 -0.00285
Br22 0.00071 -0.00051 -0.00105
Br23 -0.00060 0.00069 0.00051
Br24 -0.00015 -0.00090 0.00060
Br25 -0.00195 -0.00131 -0.00086
Br26 -0.00126 0.00064 -0.00090
Br27 -0.00041 -0.00036 -0.00097
Br28 -0.00139 -0.00128 -0.00189
Br29 0.00193 -0.00029 -0.00245
Br30 -0.00031 -0.00005 0.00053
Br31 0.00037 0.00147 0.00071
Br32 -0.00112 -0.00290 -0.00298
Br33 0.00004 -0.00026 0.00000
Br34 0.00018 -0.00024 0.00006
Br35 0.02637 0.07015 -0.00163
Br36 -0.00007 0.00056 -0.00014
Te1 -0.00007 -0.00099 0.00398
Te2 -0.00117 -0.00103 -0.00202
Te3 0.00157 0.00094 -0.00097
Te4 0.00093 0.00122 0.00155
Te5 0.00071 -0.00100 -0.00045
Te6 0.00122 0.00259 -0.00126
Er1 -0.00565 -0.00875 0.00898
Er2 -0.00027 -0.00012 0.00176
Er3 0.00179 -0.00083 -0.00052
Er4 0.00268 0.00349 0.00310
Er5 -0.01504 -0.04634 -0.00323
Er6 -0.00103 0.00089 -0.00036

Br35 moved by 0.00277 0.00001 0.01474
Cl1 -0.00079 0.00046 0.00116
Cl2 0.00232 0.00295 0.00148
Cl3 -0.00127 -0.00018 -0.00341
Cl4 -0.00016 0.00415 0.00423
Cl5 0.00122 0.00112 0.00192
Cl6 -0.00062 0.00036 -0.00143
Cl7 0.00132 -0.00035 0.00026
Cl8 0.00329 0.00349 0.00013
K1 0.00050 -0.00030 -0.00036
K2 0.00042 -0.00038 -0.00162
Br1 -0.00046 0.00057 0.00005
Br2 -0.00063 0.00001 0.00065
Br3 -0.00095 0.00036 0.00081
Br4 -0.00043 -0.00012 0.00002
Br5 -0.00120 0.00040 0.00131
Br6 0.00284 0.00050 0.00470
Br7 0.00033 -0.00123 0.00009
Br8 -0.00053 0.00025 0.00047
Br9 -0.00273 -0.00545 -0.00109
Br10 0.00030 -0.00071 0.00017
Br11 -0.00026 0.00135 0.00064
Br12 -0.00049 -0.00129 -0.00005
Br13 0.00019 -0.00056 0.00037
Br14 -0.00020 0.00087 -0.00056
Br15 0.00074 -0.00126 0.00250
Br16 0.00076 -0.00100 0.00123
Br17 0.00051 0.00077 0.00077
Br18 0.00095 0.00123 0.00097
Br19 0.00074 0.00143 0.00005
Br20 0.00070 -0.00137 0.00177
Br21 -0.00338 0.00231 0.00467
Br22 0.00044 -0.00066 -0.00078
Br23 -0.00073 0.00011 0.00062
Br24 -0.00088 0.00017 0.00065
Br25 -0.00079 -0.00018 -0.00094
Br26 -0.00059 0.00015 -0.00061
Br27 -0.00074 -0.00003 -0.00124
Br28 -0.00006 0.00132 -0.00098
Br29 -0.00259 0.00159 -0.00061
Br30 -0.00034 -0.00015 0.00125
Br31 0.00056 0.00112 0.00079
Br32 0.00070 0.00158 0.00208
Br33 0.00009 -0.00010 0.00022
Br34 0.00023 -0.00005 -0.00010
Br35 0.02294 -0.00869 -0.07475
Br36 -0.00035 0.00077 0.00063
Te1 -0.00096 -0.00408 -0.00081
Te2 -0.00174 0.00192 -0.00303
Te3 0.00107 -0.00054 0.00060
Te4 0.00149 -0.00007 -0.00163
Te5 -0.00012 0.00097 -0.00319
Te6 0.00013 -0.00087 0.00017
Er1 -0.01895 0.00422 0.05390
Er2 -0.00054 0.00007 0.00023
Er3 0.00180 -0.00236 -0.00088
Er4 0.00191 -0.00179 -0.00025
Er5 -0.00379 -0.00241 0.00843
Er6 -0.00121 -0.00040 -0.00168

Br35 moved by -0.00277 -0.00001 -0.01474
Cl1 -0.00104 -0.00017 0.00065
Cl2 -0.00416 -0.00327 0.00035
Cl3 -0.00001 -0.00033 -0.00010
Cl4 0.00251 -0.00611 -0.00111
Cl5 0.00110 0.00075 0.00123
Cl6 -0.00065 0.00020 -0.00208
Cl7 0.00112 -0.00063 -0.00018
Cl8 -0.00079 -0.00245 -0.00006
K1 0.00045 0.00101 -0.00143
K2 0.00053 -0.00033 -0.00018
Br1 -0.00120 0.00206 -0.00008
Br2 -0.00085 -0.00034 0.00060
Br3 -0.00054 -0.00003 0.00045
Br4 -0.00123 -0.00251 -0.00003
Br5 0.00000 -0.00051 -0.00040
Br6 -0.00297 0.00101 -0.00510
Br7 -0.00050 -0.00031 -0.00061
Br8 -0.00066 -0.00014 0.00042
Br9 0.00336 0.00635 0.00049
Br10 0.00035 -0.00023 -0.00073
Br11 -0.00044 0.00116 -0.00016
Br12 -0.00020 -0.00122 0.00053
Br13 0.00033 -0.00070 -0.00290
Br14 0.00073 0.00040 -0.00196
Br15 0.00102 -0.00109 0.00049
Br16 0.00009 -0.00026 0.00061
Br17 0.00033 0.00049 0.00107
Br18 0.00081 0.00112 0.00202
Br19 0.00071 0.00092 0.00114
Br20 0.00075 -0.00097 -0.00057
Br21 0.00457 -0.00097 -0.00717
Br22 0.00080 -0.00066 -0.00181
Br23 -0.00080 0.00049 0.00040
Br24 -0.00065 -0.00077 0.00037
Br25 -0.00119 -0.00065 -0.00071
Br26 -0.00140 0.00068 -0.00105
Br27 -0.00058 -0.00011 -0.00122
Br28 -0.00124 -0.00117 -0.00147
Br29 0.00247 -0.00160 0.00133
Br30 0.00022 0.00017 -0.00047
Br31 -0.00027 0.00144 0.00024
Br32 -0.00041 -0.00410 -0.00103
Br33 0.00013 -0.00011 -0.00005
Br34 -0.00003 0.00026 0.00027
Br35 -0.02176 0.00654 0.07158
Br36 0.00006 0.00093 -0.00079
Te1 -0.00160 0.00353 0.00026
Te2 -0.00084 -0.00140 0.00246
Te3 0.00132 -0.00045 -0.00080
Te4 0.00090 0.00103 0.00142
Te5 0.00088 -0.00081 0.00138
Te6 0.00062 0.00071 -0.00199
Er1 0.01637 -0.00276 -0.04741
Er2 -0.00056 -0.00116 0.00338
Er3 0.00182 -0.00141 0.00014
Er4 0.00170 0.00555 -0.00056
Er5 0.00154 0.00271 -0.00960
Er6 -0.00105 0.00020 0.00050

Te1 moved by 0.01500 0.00000 0.00001
Cl1 -0.00024 0.00073 0.00024
Cl2 -0.00100 0.00020 0.00092
Cl3 -0.00072 -0.00039 -0.00236
Cl4 0.00107 -0.00089 0.00151
Cl5 0.00066 0.00071 0.00118
Cl6 -0.00049 0.00032 -0.00209
Cl7 0.00109 -0.00029 -0.00014
Cl8 0.00118 0.00055 0.00008
K1 -0.00218 -0.00027 -0.00266
K2 0.00067 -0.00032 -0.00076
Br1 -0.00085 0.00122 0.00007
Br2 -0.00085 -0.00033 0.00075
Br3 -0.00076 0.00020 0.00061
Br4 0.02752 0.02950 0.00538
Br5 -0.00052 -0.00003 0.00031
Br6 0.00061 0.00753 -0.00181
Br7 0.00000 -0.00078 -0.00018
Br8 -0.00041 -0.00095 -0.00001
Br9 -0.00199 0.00022 0.00085
Br10 0.00044 -0.00025 -0.00055
Br11 -0.00041 0.00130 0.00006
Br12 -0.00037 -0.00127 0.00046
Br13 -0.00106 -0.00062 0.00033
Br14 0.02803 -0.00206 -0.03672
Br15 0.00126 -0.00055 0.00030
Br16 0.00158 -0.00170 0.00129
Br17 0.00000 0.00040 0.00116
Br18 0.00066 0.00162 0.00109
Br19 -0.00011 0.00124 0.00154
Br20 0.00089 -0.00080 -0.00005
Br21 0.03147 -0.01261 0.02641
Br22 0.00044 -0.00071 -0.00122
Br23 -0.00013 0.00149 0.00038
Br24 -0.00233 0.00218 0.00112
Br25 -0.00066 -0.00007 -0.00058
Br26 -0.00087 0.00042 -0.00083
Br27 -0.00044 -0.00002 -0.00117
Br28 -0.00070 0.00023 -0.00146
Br29 0.00140 0.00119 -0.00463
Br30 -0.00039 0.00013 0.00278
Br31 0.00005 0.00118 0.00053
Br32 0.02211 -0.02320 0.00767
Br33 0.00019 0.00020 0.00000
Br34 0.00041 -0.00019 -0.00005
Br35 -0.00227 -0.00167 0.00065
Br36 0.00019 0.00103 -0.00060
Te1 -0.15002 -0.00917 0.01176
Te2 0.00118 0.00085 -0.00350
Te3 0.00125 0.00030 -0.00079
Te4 0.00119 -0.00015 0.00048
Te5 -0.00185 -0.00080 0.00059
Te6 0.00196 -0.00272 -0.00209
Er1 0.04379 0.00955 -0.00936
Er2 -0.00168 -0.00117 0.00189
Er3 0.00209 -0.00208 0.00080
Er4 0.00127 0.00160 0.00017
Er5 0.00040 0.00018 -0.00070
Er6 -0.00176 -0.00023 0.00093

Te1 moved by -0.01500 0.00000 -0.00001
Cl1 -0.00158 -0.00044 0.00157
Cl2 -0.00082 -0.00049 0.00089
Cl3 -0.00054 -0.00016 -0.00115
Cl4 0.00126 -0.00097 0.00165
Cl5 0.00168 0.00116 0.00198
Cl6 -0.00077 0.00023 -0.00142
Cl7 0.00135 -0.00068 0.00022
Cl8 0.00127 0.00044 0.00000
K1 0.00315 0.00100 0.00087
K2 0.00029 -0.00039 -0.00104
Br1 -0.00081 0.00141 -0.00008
Br2 -0.00064 0.00000 0.00051
Br3 -0.00073 0.00014 0.00064
Br4 -0.02906 -0.03125 -0.00536
Br5 -0.00068 -0.00008 0.00059
Br6 -0.00102 -0.00631 0.00119
Br7 -0.00016 -0.00077 -0.00034
Br8 -0.00078 0.00105 0.00090
Br9 0.00262 0.00074 -0.00140
Br10 0.00022 -0.00069 0.00000
Br11 -0.00029 0.00121 0.00042
Br12 -0.00033 -0.00124 0.00002
Br13 0.00158 -0.00065 -0.00282
Br14 -0.02760 0.00336 0.03515
Br15 0.00051 -0.00177 0.00267
Br16 -0.00073 0.00044 0.00055
Br17 0.00083 0.00086 0.00067
Br18 0.00110 0.00073 0.00189
Br19 0.00157 0.00111 -0.00036
Br20 0.00057 -0.00154 0.00124
Br21 -0.02791 0.01275 -0.02806
Br22 0.00080 -0.00061 -0.00136
Br23 -0.00140 -0.00088 0.00063
Br24 0.00082 -0.00282 -0.00007
Br25 -0.00133 -0.00076 -0.00107
Br26 -0.00112 0.00041 -0.00082
Br27 -0.00088 -0.00012 -0.00129
Br28 -0.00061 -0.00009 -0.00100
Br29 -0.00132 -0.00126 0.00511
Br30 0.00026 -0.00012 -0.00200
Br31 0.00024 0.00138 0.00050
Br32 -0.02363 0.02143 -0.00756
Br33 0.00003 -0.00040 0.00016
Br34 -0.00020 0.00040 0.00021
Br35 0.00200 -0.00001 -0.00079
Br36 -0.00048 0.00066 0.00044
Te1 0.14690 0.00864 -0.01278
Te2 -0.00375 -0.00032 0.00288
Te3 0.00114 -0.00128 0.00058
Te4 0.00120 0.00111 -0.00069
Te5 0.00259 0.00094 -0.00238
Te6 -0.00121 0.00260 0.00028
Er1 -0.04488 -0.00866 0.01276
Er2 0.00058 0.00008 0.00171
Er3 0.00153 -0.00171 -0.00155
Er4 0.00235 0.00217 -0.00093
Er5 -0.00267 0.00001 -0.00048
Er6 -0.00050 0.00002 -0.00212

Te1 moved by 0.00300 0.01470 0.00000
Cl1 -0.00064 -0.00163 -0.00133
Cl2 -0.00169 -0.00068 -0.00015
Cl3 0.00013 -0.00151 -0.00369
Cl4 0.00185 -0.00149 0.00032
Cl5 -0.00019 -0.00139 -0.00126
Cl6 -0.00069 -0.00034 -0.00330
Cl7 0.00070 -0.00176 -0.00096
Cl8 0.00066 -0.00111 -0.00040
K1 -0.00215 0.00480 -0.00579
K2 0.00048 -0.00028 -0.00139
Br1 -0.00115 0.00233 -0.00006
Br2 -0.00192 -0.00124 0.00115
Br3 -0.00025 -0.00021 0.00049
Br4 0.04190 0.09768 0.00948
Br5 0.00010 -0.00062 -0.00040
Br6 -0.00134 0.03605 -0.00663
Br7 -0.00062 0.00013 -0.00069
Br8 -0.00151 -0.00270 -0.00001
Br9 -0.00138 -0.00040 -0.00441
Br10 0.00032 0.00047 -0.00164
Br11 -0.00048 0.00124 0.00030
Br12 -0.00018 -0.00200 0.00014
Br13 0.00045 -0.00059 -0.00176
Br14 0.00421 0.01325 -0.00299
Br15 0.00060 -0.00112 0.00382
Br16 0.00147 -0.00158 0.00177
Br17 -0.00001 0.00033 0.00173
Br18 0.00043 0.00130 0.00329
Br19 0.00048 -0.00296 0.00167
Br20 0.00056 -0.00212 0.00220
Br21 -0.00923 0.01606 -0.00998
Br22 0.00126 -0.00027 -0.00163
Br23 -0.00059 -0.00020 0.00062
Br24 -0.00070 -0.00054 0.00034
Br25 -0.00147 -0.00116 -0.00023
Br26 0.00047 -0.00074 -0.00037
Br27 0.00025 -0.00288 -0.00146
Br28 -0.00111 -0.00149 -0.00138
Br29 -0.00187 0.01038 -0.00271
Br30 0.00054 0.00051 0.00042
Br31 0.00010 0.00204 0.00040
Br32 -0.00737 0.02451 -0.00554
Br33 -0.00025 -0.00121 0.00025
Br34 0.00172 -0.00352 -0.00099
Br35 -0.00052 -0.00027 -0.00373
Br36 -0.00014 0.00217 -0.00184
Te1 -0.04079 -0.17650 0.00432
Te2 -0.00137 -0.00229 0.00066
Te3 0.00119 0.00943 0.00135
Te4 0.00104 0.00340 -0.00019
Te5 -0.00182 0.00362 -0.00526
Te6 0.00152 0.00107 -0.00526
Er1 0.01831 -0.02406 0.02207
Er2 -0.00115 -0.00294 0.00387
Er3 0.00202 0.00394 0.00251
Er4 0.00129 0.00492 0.00239
Er5 -0.00086 0.00304 0.00543
Er6 -0.00059 0.00110 0.00642

Te1 moved by -0.00300 -0.01470 0.00000
Cl1 -0.00118 0.00189 0.00310
Cl2 -0.00013 0.00038 0.00196
Cl3 -0.00140 0.00095 0.00019
Cl4 0.00048 -0.00037 0.00283
Cl5 0.00252 0.00325 0.00440
Cl6 -0.00057 0.00090 -0.00021
Cl7 0.00174 0.00079 0.00103
Cl8 0.00178 0.00209 0.00048
K1 0.00308 -0.00405 0.00396
K2 0.00048 -0.00043 -0.00040
Br1 -0.00050 0.00030 0.00005
Br2 0.00044 0.00091 0.00011
Br3 -0.00124 0.00054 0.00077
Br4 -0.04059 -0.09406 -0.00912
Br5 -0.00130 0.00051 0.00130
Br6 0.00024 -0.03662 0.00585
Br7 0.00045 -0.00167 0.00017
Br8 0.00032 0.00279 0.00090
Br9 0.00202 0.00132 0.00386
Br10 0.00033 -0.00140 0.00107
Br11 -0.00022 0.00127 0.00018
Br12 -0.00052 -0.00051 0.00035
Br13 0.00008 -0.00068 -0.00075
Br14 -0.00352 -0.01201 0.00001
Br15 0.00116 -0.00122 -0.00086
Br16 -0.00063 0.00033 0.00005
Br17 0.00084 0.00093 0.00011
Br18 0.00133 0.00105 -0.00031
Br19 0.00097 0.00530 -0.00047
Br20 0.00090 -0.00022 -0.00101
Br21 0.01069 -0.01471 0.00742
Br22 -0.00001 -0.00105 -0.00094
Br23 -0.00094 0.00079 0.00040
Br24 -0.00083 -0.00006 0.00069
Br25 -0.00052 0.00032 -0.00142
Br26 -0.00246 0.00157 -0.00129
Br27 -0.00156 0.00274 -0.00100
Br28 -0.00020 0.00163 -0.00108
Br29 0.00178 -0.01044 0.00353
Br30 -0.00066 -0.00050 0.00036
Br31 0.00019 0.00051 0.00063
Br32 0.00749 -0.02721 0.00651
Br33 0.00046 0.00101 -0.00008
Br34 -0.00151 0.00375 0.00116
Br35 0.00025 -0.00145 0.00358
Br36 -0.00016 -0.00046 0.00167
Te1 0.03613 0.17177 -0.00448
Te2 -0.00120 0.00282 -0.00125
Te3 0.00121 -0.01042 -0.00157
Te4 0.00135 -0.00244 -0.00001
Te5 0.00260 -0.00346 0.00347
Te6 -0.00075 -0.00123 0.00344
Er1 -0.01963 0.02540 -0.01849
Er2 0.00005 0.00183 -0.00026
Er3 0.00159 -0.00770 -0.00324
Er4 0.00233 -0.00115 -0.00315
Er5 -0.00140 -0.00283 -0.00663
Er6 -0.00165 -0.00131 -0.00756

Te1 moved by 0.00277 0.00001 0.01474
Cl1 -0.00147 -0.00333 0.00081
Cl2 -0.00159 -0.00166 0.00002
Cl3 0.00016 -0.00136 -0.00242
Cl4 0.00164 -0.00162 0.00018
Cl5 0.00154 0.00089 0.00306
Cl6 -0.00119 -0.00064 -0.00180
Cl7 0.00148 -0.00184 -0.00006
Cl8 0.00049 -0.00075 -0.00031
K1 -0.00075 -0.00216 -0.00217
K2 0.00053 -0.00075 0.00045
Br1 -0.00104 0.00184 -0.00042
Br2 -0.00117 -0.00035 0.00100
Br3 -0.00044 0.00003 0.00032
Br4 0.00825 0.01001 0.01460
Br5 0.00028 -0.00048 -0.00116
Br6 0.00060 0.00082 0.00901
Br7 -0.00119 -0.00048 -0.00154
Br8 -0.00150 -0.00062 0.00206
Br9 -0.00048 -0.00343 0.00059
Br10 0.00075 -0.00090 -0.00166
Br11 -0.00054 0.00120 -0.00075
Br12 -0.00017 -0.00123 0.00118
Br13 0.00303 -0.00054 -0.00589
Br14 -0.03307 0.00663 0.10211
Br15 0.00088 -0.00061 0.00191
Br16 -0.00177 0.00174 0.00046
Br17 0.00122 0.00181 0.00064
Br18 0.00096 0.00160 0.00042
Br19 -0.00034 0.00112 0.00223
Br20 0.00095 -0.00032 -0.00082
Br21 0.02169 -0.01164 0.03348
Br22 0.00073 -0.00072 -0.00297
Br23 -0.00040 0.00151 0.00120
Br24 -0.00208 0.00193 0.00093
Br25 -0.00028 0.00037 -0.00070
Br26 -0.00251 0.00164 -0.00096
Br27 0.00030 -0.00060 -0.00001
Br28 -0.00143 -0.00044 -0.00240
Br29 0.00292 -0.00601 0.02789
Br30 0.00149 0.00035 -0.00333
Br31 -0.00104 0.00149 -0.00072
Br32 0.01514 -0.01645 0.01576
Br33 0.00027 0.00054 -0.00017
Br34 0.00028 0.00031 0.00006
Br35 0.00022 -0.00543 -0.00063
Br36 0.00110 -0.00063 -0.00315
Te1 -0.01533 -0.00002 -0.18231
Te2 -0.00397 -0.00122 0.01075
Te3 0.00139 -0.00054 -0.00315
Te4 0.00081 -0.00032 0.00317
Te5 0.00350 -0.00477 -0.00097
Te6 0.00017 -0.00455 -0.00067
Er1 -0.00067 0.02412 -0.02334
Er2 -0.00051 -0.00105 0.00844
Er3 0.00018 0.00207 -0.00275
Er4 0.00204 0.00463 0.00243
Er5 -0.00064 0.00599 0.00191
Er6 0.00058 0.00481 0.00014

Te1 moved by -0.00277 -0.00001 -0.01474
Cl1 -0.00036 0.00358 0.00100
Cl2 -0.00024 0.00138 0.00179
Cl3 -0.00143 0.00080 -0.00110
Cl4 0.00069 -0.00023 0.00297
Cl5 0.00079 0.00098 0.00010
Cl6 -0.00008 0.00119 -0.00170
Cl7 0.00096 0.00086 0.00014
Cl8 0.00196 0.00174 0.00039
K1 0.00171 0.00288 0.00040
K2 0.00043 0.00004 -0.00224
Br1 -0.00061 0.00078 0.00040
Br2 -0.00032 0.00002 0.00026
Br3 -0.00105 0.00030 0.00094
Br4 -0.01002 -0.01292 -0.01476
Br5 -0.00148 0.00037 0.00206
Br6 -0.00086 0.00072 -0.00960
Br7 0.00102 -0.00107 0.00102
Br8 0.00031 0.00074 -0.00116
Br9 0.00112 0.00439 -0.00117
Br10 -0.00010 -0.00004 0.00110
Br11 -0.00015 0.00131 0.00123
Br12 -0.00053 -0.00128 -0.00070
Br13 -0.00250 -0.00073 0.00341
Br14 0.03090 -0.00508 -0.09932
Br15 0.00088 -0.00174 0.00109
Br16 0.00260 -0.00297 0.00137
Br17 -0.00039 -0.00056 0.00120
Br18 0.00080 0.00075 0.00256
Br19 0.00179 0.00123 -0.00104
Br20 0.00051 -0.00201 0.00202
Br21 -0.01960 0.01255 -0.03600
Br22 0.00051 -0.00060 0.00039
Br23 -0.00112 -0.00090 -0.00017
Br24 0.00055 -0.00254 0.00010
Br25 -0.00171 -0.00121 -0.00096
Br26 0.00051 -0.00081 -0.00069
Br27 -0.00161 0.00046 -0.00244
Br28 0.00012 0.00058 -0.00006
Br29 -0.00246 0.00591 -0.02859
Br30 -0.00162 -0.00034 0.00410
Br31 0.00132 0.00107 0.00174
Br32 -0.01573 0.01431 -0.01507
Br33 -0.00006 -0.00074 0.00034
Br34 -0.00007 -0.00010 0.00011
Br35 -0.00050 0.00376 0.00046
Br36 -0.00138 0.00231 0.00296
Te1 0.01510 -0.00038 0.17818
Te2 0.00140 0.00176 -0.01137
Te3 0.00099 -0.00043 0.00295
Te4 0.00158 0.00127 -0.00337
Te5 -0.00272 0.00490 -0.00087
Te6 0.00060 0.00441 -0.00114
Er1 -0.00044 -0.02311 0.02714
Er2 -0.00060 -0.00004 -0.00481
Er3 0.00343 -0.00583 0.00198
Er4 0.00158 -0.00087 -0.00317
Er5 -0.00162 -0.00582 -0.00308
Er6 -0.00282 -0.00498 -0.00134

Te3 moved by 0.01500 0.00000 0.00001
Cl1 -0.00053 -0.00029 0.00255
Cl2 -0.00059 -0.00019 0.00102
Cl3 0.00061 -0.00027 -0.00158
Cl4 0.00102 -0.00088 0.00185
Cl5 0.00070 0.00135 0.00199
Cl6 -0.00154 0.00077 -0.00065
Cl7 0.00189 -0.00043 0.00149
Cl8 0.00033 -0.00054 0.00101
K1 0.00186 0.00274 0.00121
K2 0.00048 -0.00033 -0.00098
Br1 -0.00081 0.00124 0.00001
Br2 0.09311 0.04497 -0.04134
Br3 -0.00089 0.00016 0.00051
Br4 -0.00108 -0.00140 0.00041
Br5 -0.00048 0.00001 0.00054
Br6 -0.00025 0.00107 -0.00035
Br7 0.00002 -0.00081 -0.00016
Br8 -0.00311 0.00009 0.00828
Br9 0.00011 0.00010 -0.00042
Br10 0.00025 -0.00070 0.00029
Br11 -0.00104 0.00121 -0.00055
Br12 0.03501 -0.00856 0.04269
Br13 0.00021 -0.00066 -0.00111
Br14 0.00040 0.00069 -0.00149
Br15 0.00194 -0.00082 0.00050
Br16 0.00088 -0.00079 0.00118
Br17 0.00047 0.00056 0.00085
Br18 0.00074 0.00137 0.00277
Br19 0.00711 0.00118 0.00160
Br20 0.00065 -0.00112 0.00041
Br21 0.00067 0.00053 -0.00142
Br22 0.00062 -0.00069 -0.00115
Br23 -0.00095 -0.00007 0.00019
Br24 -0.00076 -0.00039 0.00098
Br25 -0.00092 0.00048 0.00044
Br26 -0.00215 0.00062 -0.00073
Br27 -0.00328 0.00573 -0.00469
Br28 -0.00038 0.00113 -0.00263
Br29 0.00003 -0.00008 0.00019
Br30 -0.00013 -0.00005 0.00056
Br31 0.00020 0.00119 0.00056
Br32 -0.00010 -0.00145 0.00037
Br33 0.00007 -0.00008 -0.00003
Br34 0.02932 -0.03872 -0.01222
Br35 -0.00024 -0.00121 -0.00019
Br36 -0.00008 0.00060 0.00020
Te1 -0.00124 -0.00029 -0.00011
Te2 -0.00129 0.00041 -0.00067
Te3 -0.16949 -0.00393 0.01281
Te4 0.00252 0.00033 0.00124
Te5 0.00062 0.00124 0.00073
Te6 -0.00134 0.00126 -0.00457
Er1 -0.00007 0.00109 0.00253
Er2 -0.00062 -0.00021 0.00126
Er3 0.01463 -0.00975 -0.01132
Er4 0.00043 0.00155 -0.00209
Er5 -0.00063 0.00080 -0.00070
Er6 -0.00291 0.00024 -0.00208

Te3 moved by -0.01500 0.00000 -0.00001
Cl1 -0.00131 0.00061 -0.00078
Cl2 -0.00123 -0.00010 0.00079
Cl3 -0.00186 -0.00030 -0.00193
Cl4 0.00131 -0.00098 0.00130
Cl5 0.00164 0.00052 0.00116
Cl6 0.00029 -0.00020 -0.00290
Cl7 0.00054 -0.00055 -0.00145
Cl8 0.00210 0.00154 -0.00095
K1 -0.00092 -0.00205 -0.00307
K2 0.00047 -0.00039 -0.00082
Br1 -0.00085 0.00140 -0.00003
Br2 -0.08942 -0.04218 0.03975
Br3 -0.00060 0.00017 0.00075
Br4 -0.00057 -0.00121 -0.00043
Br5 -0.00072 -0.00012 0.00035
Br6 0.00009 0.00047 -0.00017
Br7 -0.00019 -0.00073 -0.00036
Br8 0.00141 -0.00016 -0.00739
Br9 0.00055 0.00085 -0.00014
Br10 0.00040 -0.00023 -0.00087
Br11 0.00033 0.00131 0.00101
Br12 -0.03632 0.00612 -0.04400
Br13 0.00032 -0.00061 -0.00142
Br14 0.00013 0.00057 -0.00103
Br15 -0.00019 -0.00154 0.00248
Br16 -0.00004 -0.00046 0.00066
Br17 0.00035 0.00069 0.00098
Br18 0.00102 0.00097 0.00019
Br19 -0.00561 0.00103 -0.00051
Br20 0.00080 -0.00122 0.00079
Br21 0.00057 0.00080 -0.00115
Br22 0.00062 -0.00063 -0.00143
Br23 -0.00057 0.00067 0.00084
Br24 -0.00076 -0.00023 0.00003
Br25 -0.00109 -0.00132 -0.00208
Br26 0.00016 0.00021 -0.00092
Br27 0.00214 -0.00586 0.00238
Br28 -0.00094 -0.00099 0.00017
Br29 -0.00017 0.00008 0.00060
Br30 0.00001 0.00006 0.00021
Br31 0.00009 0.00137 0.00046
Br32 0.00040 -0.00111 0.00067
Br33 0.00014 -0.00012 0.00020
Br34 -0.02927 0.04007 0.01281
Br35 -0.00005 -0.00049 0.00003
Br36 -0.00021 0.00111 -0.00037
Te1 -0.00135 -0.00026 -0.00049
Te2 -0.00128 0.00010 0.00010
Te3 0.16793 -0.00106 -0.00897
Te4 -0.00012 0.00064 -0.00141
Te5 0.00014 -0.00109 -0.00255
Te6 0.00209 -0.00139 0.00284
Er1 -0.00103 -0.00002 0.00107
Er2 -0.00047 -0.00089 0.00238
Er3 -0.01116 0.00600 0.01080
Er4 0.00320 0.00222 0.00135
Er5 -0.00164 -0.00062 -0.00047
Er6 0.00068 -0.00046 0.00094

Te3 moved by 0.00300 0.01470 0.00000
Cl1 -0.00084 0.00044 0.00211
Cl2 -0.00045 -0.00036 0.00157
Cl3 0.00019 -0.00061 0.00107
Cl4 0.00106 -0.00089 0.00250
Cl5 0.00078 0.00177 0.00527
Cl6 -0.00114 0.00123 -0.00001
Cl7 0.00168 0.00111 0.00178
Cl8 0.00046 0.00112 0.00020
K1 0.00058 0.00157 0.00141
K2 0.00065 0.00003 0.00031
Br1 -0.00053 0.00006 -0.00001
Br2 0.06528 0.04713 -0.03303
Br3 -0.00120 0.00055 0.00060
Br4 -0.00198 -0.00551 -0.00054
Br5 -0.00100 0.00035 0.00089
Br6 -0.00143 -0.00263 -0.00084
Br7 0.00027 -0.00170 -0.00012
Br8 -0.00282 0.00351 0.00879
Br9 -0.00067 -0.00209 0.00018
Br10 0.00053 -0.00120 0.00004
Br11 -0.00069 0.00127 -0.00066
Br12 0.00023 0.01096 -0.00018
Br13 0.00034 -0.00064 -0.00148
Br14 0.00001 0.00033 -0.00090
Br15 0.00187 -0.00033 -0.00455
Br16 0.00120 -0.00146 -0.00006
Br17 0.00063 0.00086 0.00018
Br18 0.00258 0.00046 -0.00473
Br19 0.00090 0.00527 -0.00775
Br20 0.00118 -0.00010 -0.00265
Br21 0.00225 -0.00047 -0.00117
Br22 -0.00025 -0.00116 -0.00149
Br23 -0.00157 -0.00104 -0.00068
Br24 -0.00011 -0.00066 -0.00269
Br25 0.00331 0.00334 -0.00059
Br26 -0.00027 -0.00013 -0.00222
Br27 -0.00379 0.01108 -0.00066
Br28 -0.00020 0.00224 -0.00192
Br29 0.00080 -0.00113 0.00045
Br30 -0.00042 -0.00041 0.00026
Br31 -0.00026 0.00037 0.00017
Br32 0.00055 -0.00341 0.00096
Br33 0.00062 0.00180 -0.00042
Br34 -0.03571 0.09223 0.02542
Br35 -0.00043 -0.00229 -0.00010
Br36 -0.00008 0.00007 0.00051
Te1 -0.00052 0.00948 -0.00045
Te2 -0.00067 0.00333 0.00030
Te3 -0.03413 -0.16446 0.00578
Te4 0.00161 -0.00379 0.00255
Te5 -0.00075 0.00123 0.00940
Te6 -0.00391 -0.00457 0.01963
Er1 -0.00016 0.00645 0.00257
Er2 -0.00058 0.00129 0.00135
Er3 0.00765 -0.01126 -0.01309
Er4 0.00227 -0.00006 -0.00435
Er5 -0.00260 0.00205 -0.00388
Er6 -0.00031 -0.00059 -0.00505

Te3 moved by -0.00300 -0.01470 0.00000
Cl1 -0.00098 -0.00016 -0.00031
Cl2 -0.00137 0.00008 0.00024
Cl3 -0.00145 0.00005 -0.00457
Cl4 0.00126 -0.00096 0.00065
Cl5 0.00154 0.00007 -0.00216
Cl6 -0.00012 -0.00068 -0.00352
Cl7 0.00076 -0.00210 -0.00172
Cl8 0.00198 -0.00011 -0.00014
K1 0.00036 -0.00086 -0.00324
K2 0.00031 -0.00074 -0.00211
Br1 -0.00113 0.00258 0.00000
Br2 -0.06407 -0.04671 0.03294
Br3 -0.00029 -0.00022 0.00066
Br4 0.00034 0.00291 0.00052
Br5 -0.00020 -0.00046 0.00001
Br6 0.00127 0.00417 0.00032
Br7 -0.00044 0.00016 -0.00040
Br8 0.00140 -0.00352 -0.00791
Br9 0.00133 0.00304 -0.00073
Br10 0.00012 0.00026 -0.00061
Br11 -0.00001 0.00124 0.00113
Br12 -0.00067 -0.01354 0.00108
Br13 0.00018 -0.00063 -0.00105
Br14 0.00052 0.00093 -0.00163
Br15 -0.00011 -0.00203 0.00752
Br16 -0.00036 0.00021 0.00190
Br17 0.00020 0.00039 0.00166
Br18 -0.00082 0.00189 0.00771
Br19 0.00067 -0.00364 0.00858
Br20 0.00028 -0.00224 0.00384
Br21 -0.00102 0.00180 -0.00141
Br22 0.00149 -0.00016 -0.00109
Br23 0.00005 0.00165 0.00170
Br24 -0.00140 0.00003 0.00372
Br25 -0.00532 -0.00419 -0.00103
Br26 -0.00171 0.00096 0.00055
Br27 0.00258 -0.01124 -0.00168
Br28 -0.00111 -0.00210 -0.00055
Br29 -0.00093 0.00112 0.00033
Br30 0.00030 0.00043 0.00052
Br31 0.00055 0.00219 0.00086
Br32 -0.00026 0.00087 0.00007
Br33 -0.00041 -0.00201 0.00059
Br34 0.03349 -0.08805 -0.02362
Br35 0.00014 0.00060 -0.00006
Br36 -0.00021 0.00163 -0.00068
Te1 -0.00207 -0.01004 -0.00014
Te2 -0.00191 -0.00282 -0.00089
Te3 0.03609 0.15965 -0.00640
Te4 0.00078 0.00475 -0.00274
Te5 0.00150 -0.00111 -0.01121
Te6 0.00467 0.00447 -0.02149
Er1 -0.00095 -0.00538 0.00103
Er2 -0.00052 -0.00238 0.00227
Er3 -0.00409 0.00760 0.01244
Er4 0.00137 0.00381 0.00361
Er5 0.00033 -0.00189 0.00270
Er6 -0.00196 0.00040 0.00391

Te3 moved by 0.00277 0.00001 0.01474
Cl1 -0.00261 0.00318 0.00047
Cl2 -0.00095 0.00093 0.00044
Cl3 -0.00100 0.00167 -0.00365
Cl4 0.00071 -0.00022 0.00042
Cl5 0.00299 0.00425 0.00089
Cl6 0.00039 0.00247 -0.00387
Cl7 0.00004 0.00129 -0.00127
Cl8 0.00013 0.00224 -0.00054
K1 0.00161 0.00435 -0.00383
K2 0.00061 -0.00010 0.00062
Br1 -0.00091 0.00133 -0.00010
Br2 -0.02615 -0.01785 0.02508
Br3 -0.00007 -0.00015 0.00001
Br4 -0.00064 -0.00189 -0.00049
Br5 0.00083 -0.00026 -0.00208
Br6 0.00018 0.00014 0.00008
Br7 -0.00061 -0.00076 -0.00079
Br8 -0.00205 0.00234 0.00735
Br9 0.00006 0.00075 0.00113
Br10 0.00084 0.00058 -0.00241
Br11 -0.00233 0.00140 -0.00324
Br12 0.05063 -0.01350 0.09647
Br13 0.00077 -0.00051 -0.00269
Br14 -0.00033 0.00058 0.00026
Br15 0.00058 -0.00207 0.00017
Br16 0.00150 -0.00181 0.00083
Br17 -0.00141 -0.00144 0.00005
Br18 0.00114 0.00059 -0.00210
Br19 0.00174 0.00232 0.00798
Br20 0.00100 -0.00032 -0.00213
Br21 0.00121 0.00034 -0.00054
Br22 0.00028 -0.00075 -0.00212
Br23 -0.00136 -0.00117 0.00013
Br24 -0.00028 -0.00161 0.00000
Br25 -0.00379 -0.00231 -0.00168
Br26 -0.00099 -0.00127 -0.00120
Br27 -0.00789 0.00876 -0.00424
Br28 -0.00217 0.00156 -0.00527
Br29 -0.00025 -0.00003 0.00128
Br30 0.00033 0.00020 -0.00054
Br31 -0.00060 0.00120 -0.00017
Br32 0.00103 -0.00186 0.00128
Br33 0.00044 0.00162 -0.00074
Br34 -0.00648 0.01706 0.01801
Br35 -0.00026 -0.00003 0.00061
Br36 -0.00013 0.00245 -0.00156
Te1 -0.00195 0.00134 -0.00319
Te2 -0.00072 0.00049 0.00280
Te3 -0.01738 0.00298 -0.15348
Te4 0.00274 -0.00193 0.00941
Te5 -0.00073 0.00753 0.00362
Te6 0.00252 0.00737 0.00912
Er1 -0.00065 0.00085 -0.00006
Er2 -0.00056 -0.00165 0.00457
Er3 0.01189 -0.01989 0.00257
Er4 0.00135 -0.00042 0.00485
Er5 0.00015 -0.00450 -0.00028
Er6 -0.00240 -0.00586 0.00377

Te3 moved by -0.00277 -0.00001 -0.01474
Cl1 0.00078 -0.00287 0.00135
Cl2 -0.00088 -0.00122 0.00137
Cl3 -0.00026 -0.00225 0.00014
Cl4 0.00162 -0.00164 0.00272
Cl5 -0.00065 -0.00234 0.00226
Cl6 -0.00166 -0.00190 0.00035
Cl7 0.00241 -0.00225 0.00134
Cl8 0.00231 -0.00125 0.00060
K1 -0.00067 -0.00366 0.00205
K2 0.00034 -0.00061 -0.00241
Br1 -0.00075 0.00131 0.00008
Br2 0.02480 0.01753 -0.02347
Br3 -0.00141 0.00047 0.00124
Br4 -0.00101 -0.00073 0.00047
Br5 -0.00202 0.00015 0.00297
Br6 -0.00035 0.00141 -0.00061
Br7 0.00043 -0.00077 0.00027
Br8 0.00076 -0.00224 -0.00635
Br9 0.00060 0.00020 -0.00170
Br10 -0.00018 -0.00151 0.00184
Br11 0.00162 0.00111 0.00368
Br12 -0.05542 0.01144 -0.10231
Br13 -0.00024 -0.00076 0.00016
Br14 0.00086 0.00068 -0.00278
Br15 0.00117 -0.00029 0.00285
Br16 -0.00065 0.00054 0.00102
Br17 0.00224 0.00269 0.00178
Br18 0.00063 0.00176 0.00506
Br19 -0.00024 -0.00022 -0.00697
Br20 0.00045 -0.00202 0.00334
Br21 0.00003 0.00098 -0.00203
Br22 0.00096 -0.00057 -0.00046
Br23 -0.00015 0.00178 0.00090
Br24 -0.00123 0.00099 0.00100
Br25 0.00180 0.00147 0.00004
Br26 -0.00099 0.00208 -0.00045
Br27 0.00673 -0.00860 0.00228
Br28 0.00086 -0.00142 0.00282
Br29 0.00012 0.00002 -0.00050
Br30 -0.00045 -0.00019 0.00132
Br31 0.00089 0.00136 0.00120
Br32 -0.00073 -0.00070 -0.00025
Br33 -0.00023 -0.00183 0.00090
Br34 0.00669 -0.01695 -0.01807
Br35 -0.00003 -0.00167 -0.00078
Br36 -0.00017 -0.00074 0.00139
Te1 -0.00063 -0.00187 0.00259
Te2 -0.00186 0.00002 -0.00337
Te3 0.02348 -0.00414 0.15906
Te4 -0.00034 0.00290 -0.00957
Te5 0.00146 -0.00733 -0.00548
Te6 -0.00176 -0.00754 -0.01086
Er1 -0.00044 0.00022 0.00367
Er2 -0.00054 0.00055 -0.00095
Er3 -0.00808 0.01588 -0.00337
Er4 0.00229 0.00421 -0.00559
Er5 -0.00243 0.00470 -0.00088
Er6 0.00012 0.00561 -0.00492

Te5 moved by 0.01500 0.00000 0.00001
Cl1 -0.00055 0.00126 0.00127
Cl2 -0.00114 -0.00058 0.00069
Cl3 -0.00033 -0.00066 -0.00189
Cl4 0.00136 -0.00123 0.00180
Cl5 0.00128 0.00123 0.00209
Cl6 -0.00048 0.00063 -0.00168
Cl7 0.00078 0.00336 0.00044
Cl8 0.00103 0.00006 -0.00006
K1 0.00052 -0.00015 -0.00085
K2 0.00810 0.00431 -0.00224
Br1 -0.00095 0.00189 0.00018
Br2 -0.00093 0.00006 0.00079
Br3 0.00035 -0.00083 -0.00030
Br4 -0.00025 -0.00017 -0.00027
Br5 0.00028 -0.00068 0.00000
Br6 -0.00033 0.00164 -0.00072
Br7 -0.00022 -0.00040 -0.00027
Br8 -0.00063 0.00032 0.00107
Br9 0.00050 0.00027 -0.00142
Br10 0.00029 0.00039 -0.00072
Br11 0.00141 -0.00059 -0.00030
Br12 -0.00019 -0.00112 0.00070
Br13 0.00015 -0.00065 -0.00113
Br14 0.00125 0.00032 -0.00368
Br15 0.01580 -0.00107 -0.01647
Br16 0.03308 -0.02559 0.00964
Br17 0.00062 0.00087 0.00089
Br18 0.00093 0.00117 0.00124
Br19 0.00073 0.00158 0.00064
Br20 0.00684 -0.00419 0.00565
Br21 0.00089 0.00062 -0.00133
Br22 0.00049 -0.00066 -0.00132
Br23 0.03491 0.04723 0.00763
Br24 -0.00096 0.00006 0.00050
Br25 -0.00080 -0.00019 -0.00085
Br26 0.05396 -0.02851 -0.00094
Br27 0.00112 -0.00111 -0.00028
Br28 -0.00122 -0.00027 -0.00210
Br29 0.00031 -0.00002 -0.00031
Br30 0.00064 0.00050 0.00112
Br31 -0.00074 0.00124 0.00033
Br32 -0.00020 -0.00107 0.00014
Br33 0.00027 -0.00054 -0.00002
Br34 0.00014 0.00094 -0.00016
Br35 -0.00013 -0.00118 -0.00060
Br36 -0.00023 0.00168 -0.00032
Te1 -0.00349 -0.00206 0.00328
Te2 0.00029 -0.00058 -0.00081
Te3 0.00145 -0.00168 -0.00127
Te4 -0.00052 0.00453 0.00242
Te5 -0.15385 0.00514 -0.00150
Te6 0.00017 -0.00089 -0.00059
Er1 0.00026 0.00049 0.00288
Er2 -0.00139 -0.00160 0.00192
Er3 -0.00113 -0.00439 -0.00262
Er4 0.00171 0.00333 0.00024
Er5 -0.00122 0.00134 0.00009
Er6 -0.00005 -0.00378 -0.00069

Te5 moved by -0.01500 0.00000 -0.00001
Cl1 -0.00127 -0.00097 0.00054
Cl2 -0.00069 0.00029 0.00112
Cl3 -0.00093 0.00010 -0.00162
Cl4 0.00097 -0.00063 0.00135
Cl5 0.00105 0.00064 0.00106
Cl6 -0.00078 -0.00007 -0.00183
Cl7 0.00165 -0.00430 -0.00037
Cl8 0.00141 0.00092 0.00013
K1 0.00043 0.00087 -0.00095
K2 -0.00713 -0.00499 0.00054
Br1 -0.00071 0.00074 -0.00020
Br2 -0.00057 -0.00039 0.00047
Br3 -0.00181 0.00116 0.00154
Br4 -0.00141 -0.00247 0.00026
Br5 -0.00148 0.00058 0.00088
Br6 0.00016 -0.00011 0.00021
Br7 0.00005 -0.00114 -0.00025
Br8 -0.00056 -0.00021 -0.00017
Br9 0.00016 0.00068 0.00085
Br10 0.00036 -0.00133 0.00015
Br11 -0.00216 0.00313 0.00074
Br12 -0.00051 -0.00139 -0.00022
Br13 0.00038 -0.00061 -0.00139
Br14 -0.00073 0.00092 0.00118
Br15 -0.01421 -0.00129 0.01980
Br16 -0.03470 0.02613 -0.00808
Br17 0.00021 0.00039 0.00094
Br18 0.00083 0.00117 0.00174
Br19 0.00072 0.00077 0.00055
Br20 -0.00543 0.00181 -0.00445
Br21 0.00034 0.00071 -0.00125
Br22 0.00075 -0.00066 -0.00126
Br23 -0.03591 -0.04488 -0.00629
Br24 -0.00057 -0.00066 0.00053
Br25 -0.00119 -0.00065 -0.00080
Br26 -0.05283 0.02737 -0.00041
Br27 -0.00242 0.00095 -0.00218
Br28 -0.00009 0.00041 -0.00035
Br29 -0.00044 0.00001 0.00109
Br30 -0.00077 -0.00049 -0.00035
Br31 0.00104 0.00132 0.00070
Br32 0.00049 -0.00148 0.00089
Br33 -0.00007 0.00031 0.00019
Br34 0.00005 -0.00070 0.00034
Br35 -0.00016 -0.00051 0.00043
Br36 -0.00007 0.00002 0.00015
Te1 0.00094 0.00154 -0.00388
Te2 -0.00288 0.00110 0.00023
Te3 0.00097 0.00069 0.00104
Te4 0.00292 -0.00351 -0.00258
Te5 0.15366 -0.00659 -0.00108
Te6 0.00059 0.00075 -0.00123
Er1 -0.00136 0.00058 0.00073
Er2 0.00031 0.00051 0.00169
Er3 0.00472 0.00061 0.00186
Er4 0.00190 0.00045 -0.00098
Er5 -0.00104 -0.00114 -0.00125
Er6 -0.00220 0.00356 -0.00049

Te5 moved by 0.00300 0.01470 0.00000
Cl1 -0.00018 -0.00217 0.00109
Cl2 -0.00068 0.00084 0.00102
Cl3 -0.00102 0.00030 -0.00151
Cl4 0.00076 -0.00033 0.00220
Cl5 0.00007 -0.00128 0.00182
Cl6 -0.00147 -0.00116 -0.00113
Cl7 0.00201 -0.00277 0.00025
Cl8 0.00143 0.00123 0.00009
K1 0.00045 0.00139 -0.00079
K2 0.00183 -0.00731 0.00304
Br1 -0.00078 0.00125 -0.00043
Br2 0.00013 0.00043 0.00015
Br3 -0.00099 0.00077 0.00142
Br4 -0.00122 -0.00272 0.00024
Br5 -0.00142 0.00088 0.00105
Br6 -0.00004 0.00041 0.00009
Br7 -0.00034 -0.00163 -0.00040
Br8 0.00009 -0.00062 -0.00052
Br9 0.00085 0.00181 -0.00050
Br10 0.00059 -0.00256 0.00057
Br11 0.00081 0.00279 0.00370
Br12 -0.00111 -0.00114 -0.00183
Br13 0.00051 -0.00061 -0.00248
Br14 -0.00028 0.00101 0.00038
Br15 0.00359 0.01004 -0.01192
Br16 -0.02430 0.03030 -0.00615
Br17 -0.00018 -0.00007 0.00081
Br18 0.00089 0.00106 0.00132
Br19 0.00093 0.00005 -0.00023
Br20 0.00163 0.00637 0.00622
Br21 0.00196 0.00055 -0.00018
Br22 -0.00076 -0.00154 -0.00177
Br23 0.05645 0.11257 0.01324
Br24 -0.00039 -0.00113 0.00043
Br25 -0.00172 -0.00109 -0.00089
Br26 -0.01110 0.01581 -0.00034
Br27 -0.00030 -0.00547 -0.00492
Br28 0.00022 0.00039 -0.00003
Br29 -0.00035 0.00009 0.00130
Br30 -0.00036 -0.00081 -0.00091
Br31 -0.00165 -0.00075 -0.00019
Br32 0.00124 -0.00178 0.00146
Br33 0.00051 0.00053 0.00092
Br34 0.00026 -0.00033 -0.00023
Br35 -0.00009 0.00014 0.00069
Br36 0.00034 -0.00154 0.00056
Te1 -0.00259 0.00308 -0.00425
Te2 0.00163 0.00177 0.00359
Te3 0.00237 0.00023 0.00682
Te4 -0.00043 -0.00348 -0.00676
Te5 -0.02664 -0.16853 -0.00052
Te6 0.00114 0.00216 -0.00011
Er1 -0.00049 -0.00146 -0.00081
Er2 -0.00034 0.00429 0.00161
Er3 -0.00083 0.00622 -0.00121
Er4 0.00149 -0.00020 -0.00142
Er5 -0.00089 -0.00231 -0.00132
Er6 -0.00124 0.00602 -0.00237

Te5 moved by -0.00300 -0.01470 0.00000
Cl1 -0.00165 0.00247 0.00072
Cl2 -0.00115 -0.00112 0.00079
Cl3 -0.00024 -0.00086 -0.00201
Cl4 0.00157 -0.00152 0.00095
Cl5 0.00227 0.00317 0.00132
Cl6 0.00021 0.00172 -0.00240
Cl7 0.00042 0.00179 -0.00018
Cl8 0.00101 -0.00025 -0.00002
K1 0.00050 -0.00068 -0.00101
K2 -0.00085 0.00657 -0.00483
Br1 -0.00088 0.00138 0.00041
Br2 -0.00162 -0.00077 0.00112
Br3 -0.00049 -0.00044 -0.00016
Br4 -0.00044 0.00010 -0.00026
Br5 0.00022 -0.00099 -0.00016
Br6 -0.00013 0.00114 -0.00061
Br7 0.00017 0.00009 -0.00012
Br8 -0.00130 0.00073 0.00143
Br9 -0.00019 -0.00086 -0.00008
Br10 0.00006 0.00162 -0.00114
Br11 -0.00155 -0.00027 -0.00323
Br12 0.00041 -0.00138 0.00233
Br13 0.00002 -0.00066 -0.00005
Br14 0.00081 0.00025 -0.00290
Br15 -0.00189 -0.01247 0.01541
Br16 0.02456 -0.03155 0.00796
Br17 0.00102 0.00133 0.00103
Br18 0.00087 0.00128 0.00167
Br19 0.00052 0.00229 0.00142
Br20 -0.00020 -0.00880 -0.00508
Br21 -0.00071 0.00076 -0.00237
Br22 0.00200 0.00022 -0.00081
Br23 -0.05368 -0.10480 -0.01075
Br24 -0.00114 0.00053 0.00059
Br25 -0.00027 0.00025 -0.00076
Br26 0.00937 -0.01490 -0.00124
Br27 -0.00103 0.00536 0.00248
Br28 -0.00153 -0.00026 -0.00243
Br29 0.00021 -0.00010 -0.00052
Br30 0.00024 0.00082 0.00168
Br31 0.00194 0.00329 0.00120
Br32 -0.00094 -0.00078 -0.00042
Br33 -0.00031 -0.00077 -0.00074
Br34 -0.00005 0.00052 0.00040
Br35 -0.00020 -0.00183 -0.00086
Br36 -0.00063 0.00324 -0.00073
Te1 0.00000 -0.00362 0.00364
Te2 -0.00421 -0.00126 -0.00416
Te3 0.00000 -0.00116 -0.00710
Te4 0.00285 0.00451 0.00659
Te5 0.02351 0.16167 -0.00326
Te6 -0.00038 -0.00231 -0.00172
Er1 -0.00060 0.00251 0.00440
Er2 -0.00075 -0.00538 0.00201
Er3 0.00453 -0.01007 0.00049
Er4 0.00213 0.00397 0.00067
Er5 -0.00137 0.00251 0.00016
Er6 -0.00103 -0.00623 0.00122

Te5 moved by 0.00277 0.00001 0.01474
Cl1 0.00014 -0.00008 0.00207
Cl2 -0.00225 -0.00109 -0.00101
Cl3 0.00021 -0.00080 -0.00502
Cl4 0.00238 -0.00143 -0.00350
Cl5 0.00060 0.00012 0.00308
Cl6 -0.00093 0.00017 0.00056
Cl7 0.00200 0.00112 0.00169
Cl8 -0.00004 0.00023 -0.00206
K1 0.00057 0.00037 0.00018
K2 0.00257 0.00343 -0.00251
Br1 -0.00064 -0.00052 0.00085
Br2 -0.00176 -0.00148 0.00125
Br3 -0.00180 0.00129 0.00038
Br4 -0.00048 0.00036 -0.00004
Br5 0.00108 -0.00040 -0.00341
Br6 -0.00028 0.00306 -0.00058
Br7 0.00082 -0.00164 0.00015
Br8 -0.00165 -0.00084 0.00186
Br9 0.00182 0.00078 -0.00358
Br10 0.00015 -0.00041 0.00062
Br11 0.00059 0.00247 -0.00115
Br12 -0.00110 -0.00187 -0.00123
Br13 0.00084 -0.00091 -0.00195
Br14 -0.00001 0.00064 -0.00087
Br15 -0.01054 -0.01053 0.11201
Br16 0.01162 -0.01107 0.01695
Br17 0.00040 0.00061 0.00023
Br18 0.00156 0.00086 -0.00187
Br19 0.00123 -0.00124 -0.00322
Br20 0.00617 0.01001 0.00491
Br21 -0.00070 0.00169 -0.00255
Br22 0.00011 -0.00102 -0.00122
Br23 0.01323 0.02093 0.01301
Br24 -0.00113 0.00025 -0.00023
Br25 -0.00139 -0.00043 -0.00164
Br26 0.01083 -0.00633 0.00967
Br27 0.00118 -0.00407 0.00069
Br28 -0.00229 0.00027 -0.00479
Br29 -0.00064 0.00060 -0.00052
Br30 0.00014 0.00003 0.00103
Br31 0.00034 0.00135 0.00117
Br32 -0.00039 -0.00034 -0.00013
Br33 0.00277 0.00747 -0.00154
Br34 -0.00086 -0.00401 -0.00098
Br35 0.00038 -0.00147 -0.00256
Br36 -0.00031 0.00062 0.00098
Te1 -0.00025 -0.00526 0.00006
Te2 -0.00218 0.00425 0.00005
Te3 0.00286 0.00928 0.00394
Te4 -0.00278 -0.02021 0.01108
Te5 -0.02884 0.00210 -0.15933
Te6 0.00064 -0.00097 0.00642
Er1 -0.00025 -0.00231 0.00608
Er2 -0.00121 -0.00036 0.00015
Er3 -0.00133 0.00116 -0.00649
Er4 0.00255 0.00398 0.00859
Er5 -0.00299 0.00255 0.00893
Er6 -0.00081 -0.00096 -0.00468

Te5 moved by -0.00277 -0.00001 -0.01474
Cl1 -0.00197 0.00037 -0.00026
Cl2 0.00042 0.00079 0.00281
Cl3 -0.00146 0.00023 0.00150
Cl4 -0.00005 -0.00043 0.00663
Cl5 0.00172 0.00174 0.00007
Cl6 -0.00034 0.00039 -0.00406
Cl7 0.00044 -0.00210 -0.00162
Cl8 0.00248 0.00075 0.00213
K1 0.00038 0.00034 -0.00197
K2 -0.00159 -0.00411 0.00067
Br1 -0.00100 0.00311 -0.00087
Br2 0.00028 0.00116 0.00002
Br3 0.00032 -0.00094 0.00088
Br4 -0.00118 -0.00300 0.00003
Br5 -0.00227 0.00029 0.00429
Br6 0.00011 -0.00154 0.00007
Br7 -0.00098 0.00010 -0.00067
Br8 0.00046 0.00095 -0.00097
Br9 -0.00115 0.00017 0.00298
Br10 0.00050 -0.00052 -0.00118
Br11 -0.00128 0.00008 0.00163
Br12 0.00039 -0.00064 0.00170
Br13 -0.00031 -0.00035 -0.00056
Br14 0.00054 0.00062 -0.00167
Br15 0.01368 0.00871 -0.11676
Br16 -0.01086 0.00988 -0.01497
Br17 0.00044 0.00066 0.00160
Br18 0.00021 0.00149 0.00484
Br19 0.00023 0.00359 0.00440
Br20 -0.00458 -0.01218 -0.00246
Br21 0.00194 -0.00040 -0.00001
Br22 0.00113 -0.00030 -0.00135
Br23 -0.01473 -0.02027 -0.01219
Br24 -0.00040 -0.00085 0.00126
Br25 -0.00060 -0.00041 -0.00002
Br26 -0.01278 0.00713 -0.01135
Br27 -0.00250 0.00393 -0.00319
Br28 0.00097 -0.00013 0.00232
Br29 0.00052 -0.00061 0.00129
Br30 -0.00027 -0.00001 -0.00024
Br31 -0.00004 0.00120 -0.00013
Br32 0.00069 -0.00222 0.00116
Br33 -0.00257 -0.00766 0.00172
Br34 0.00102 0.00429 0.00119
Br35 -0.00067 -0.00023 0.00239
Br36 0.00001 0.00108 -0.00114
Te1 -0.00234 0.00476 -0.00061
Te2 -0.00042 -0.00369 -0.00067
Te3 -0.00044 -0.01031 -0.00413
Te4 0.00514 0.02103 -0.01121
Te5 0.02810 -0.00269 0.16411
Te6 0.00011 0.00082 -0.00821
Er1 -0.00086 0.00339 -0.00248
Er2 0.00011 -0.00074 0.00344
Er3 0.00496 -0.00492 0.00574
Er4 0.00107 -0.00020 -0.00931
Er5 0.00072 -0.00234 -0.01007
Er6 -0.00145 0.00075 0.00350

Er1 moved by 0.01500 0.00000 0.00001
Cl1 -0.00103 0.00017 0.00085
Cl2 -0.00064 -0.00012 0.00031
Cl3 -0.00036 0.00027 -0.00173
Cl4 0.00146 -0.00026 0.00129
Cl5 0.00111 0.00083 0.00124
Cl6 -0.00060 0.00032 -0.00189
Cl7 0.00114 -0.00045 -0.00004
Cl8 0.00147 0.00074 -0.00076
K1 0.00091 0.00070 -0.00148
K2 0.00042 -0.00032 -0.00082
Br1 -0.00064 0.00098 0.00004
Br2 -0.00100 -0.00011 0.00076
Br3 -0.00073 0.00015 0.00063
Br4 -0.00336 -0.00706 0.00033
Br5 -0.00060 -0.00009 0.00036
Br6 0.03146 -0.02792 0.01866
Br7 -0.00004 -0.00077 -0.00025
Br8 -0.00065 -0.00009 0.00038
Br9 0.01383 0.02159 -0.00301
Br10 0.00029 -0.00032 -0.00033
Br11 -0.00035 0.00124 0.00022
Br12 -0.00033 -0.00127 0.00030
Br13 0.00108 -0.00061 -0.00083
Br14 -0.00216 0.00032 0.00408
Br15 0.00120 -0.00100 0.00114
Br16 -0.00012 -0.00020 0.00053
Br17 0.00090 0.00123 0.00085
Br18 0.00091 0.00118 0.00172
Br19 0.00075 0.00084 0.00098
Br20 0.00070 -0.00122 0.00074
Br21 0.00024 0.00326 -0.01409
Br22 0.00077 -0.00056 -0.00107
Br23 -0.00102 -0.00007 0.00045
Br24 -0.00049 -0.00030 0.00033
Br25 -0.00086 -0.00034 -0.00075
Br26 -0.00114 0.00046 -0.00092
Br27 -0.00062 -0.00017 -0.00122
Br28 -0.00066 0.00015 -0.00119
Br29 0.03305 -0.01922 0.02637
Br30 0.00026 0.00012 0.00036
Br31 0.00020 0.00126 0.00048
Br32 0.00017 0.01177 -0.00078
Br33 0.00013 -0.00010 0.00008
Br34 -0.00008 -0.00001 0.00007
Br35 0.01253 0.00177 -0.02055
Br36 -0.00025 0.00111 -0.00006
Te1 0.04304 0.01016 -0.00863
Te2 -0.00241 0.00064 -0.00003
Te3 0.00168 -0.00018 -0.00030
Te4 0.00112 0.00050 -0.00010
Te5 0.00120 -0.00005 -0.00075
Te6 -0.00047 -0.00045 -0.00142
Er1 -0.12490 0.00936 -0.00743
Er2 -0.00062 -0.00079 0.00148
Er3 0.00191 -0.00180 -0.00003
Er4 0.00301 0.00186 -0.00036
Er5 -0.00971 -0.00663 0.00588
Er6 -0.00112 -0.00054 -0.00007

Er1 moved by -0.01500 0.00000 -0.00001
Cl1 -0.00080 0.00011 0.00096
Cl2 -0.00120 -0.00016 0.00150
Cl3 -0.00090 -0.00083 -0.00178
Cl4 0.00088 -0.00161 0.00184
Cl5 0.00122 0.00104 0.00191
Cl6 -0.00067 0.00023 -0.00163
Cl7 0.00130 -0.00053 0.00011
Cl8 0.00096 0.00022 0.00082
K1 0.00004 0.00002 -0.00031
K2 0.00054 -0.00040 -0.00097
Br1 -0.00102 0.00166 -0.00005
Br2 -0.00049 -0.00022 0.00050
Br3 -0.00076 0.00018 0.00063
Br4 0.00171 0.00443 -0.00035
Br5 -0.00060 -0.00002 0.00054
Br6 -0.02955 0.02815 -0.01778
Br7 -0.00013 -0.00077 -0.00027
Br8 -0.00054 0.00020 0.00052
Br9 -0.01312 -0.02101 0.00241
Br10 0.00036 -0.00062 -0.00023
Br11 -0.00035 0.00127 0.00025
Br12 -0.00036 -0.00124 0.00019
Br13 -0.00056 -0.00066 -0.00169
Br14 0.00268 0.00094 -0.00658
Br15 0.00057 -0.00135 0.00185
Br16 0.00095 -0.00105 0.00130
Br17 -0.00007 0.00002 0.00099
Br18 0.00085 0.00117 0.00127
Br19 0.00070 0.00150 0.00021
Br20 0.00076 -0.00112 0.00046
Br21 0.00104 -0.00191 0.01174
Br22 0.00047 -0.00077 -0.00151
Br23 -0.00051 0.00067 0.00057
Br24 -0.00103 -0.00031 0.00070
Br25 -0.00114 -0.00051 -0.00090
Br26 -0.00086 0.00037 -0.00073
Br27 -0.00070 0.00003 -0.00123
Br28 -0.00065 -0.00001 -0.00127
Br29 -0.03555 0.02073 -0.02691
Br30 -0.00039 -0.00011 0.00042
Br31 0.00009 0.00130 0.00055
Br32 0.00010 -0.01405 0.00186
Br33 0.00009 -0.00011 0.00009
Br34 0.00029 0.00022 0.00010
Br35 -0.01289 -0.00352 0.02007
Br36 -0.00004 0.00058 -0.00011
Te1 -0.04562 -0.01045 0.00830
Te2 -0.00015 -0.00013 -0.00056
Te3 0.00071 -0.00079 0.00009
Te4 0.00127 0.00047 -0.00010
Te5 -0.00042 0.00018 -0.00107
Te6 0.00123 0.00031 -0.00040
Er1 0.12409 -0.00867 0.01071
Er2 -0.00047 -0.00029 0.00213
Er3 0.00171 -0.00197 -0.00072
Er4 0.00061 0.00192 -0.00038
Er5 0.00744 0.00691 -0.00698
Er6 -0.00114 0.00035 -0.00110

Er1 moved by 0.00300 0.01470 0.00000
Cl1 -0.00093 -0.00099 0.00062
Cl2 -0.00261 0.00008 -0.00194
Cl3 0.00133 -0.00136 -0.00435
Cl4 0.00302 -0.00117 -0.00158
Cl5 0.00089 0.00019 0.00114
Cl6 -0.00094 -0.00024 -0.00199
Cl7 0.00129 -0.00127 -0.00015
Cl8 0.00008 -0.00174 -0.00232
K1 0.00106 0.00351 -0.00164
K2 0.00046 -0.00080 -0.00059
Br1 -0.00116 0.00249 -0.00002
Br2 -0.00212 -0.00051 0.00125
Br3 -0.00036 -0.00015 0.00037
Br4 0.00003 0.00305 -0.00021
Br5 0.00043 -0.00058 -0.00129
Br6 -0.00762 0.01833 -0.00502
Br7 -0.00049 -0.00039 -0.00053
Br8 -0.00152 -0.00113 0.00083
Br9 0.02705 0.05773 -0.00256
Br10 0.00040 -0.00064 -0.00058
Br11 -0.00039 0.00113 -0.00001
Br12 -0.00015 -0.00156 0.00030
Br13 -0.00003 -0.00059 -0.00178
Br14 0.00103 0.00124 -0.00461
Br15 0.00134 -0.00019 0.00219
Br16 -0.00025 0.00011 0.00095
Br17 -0.00034 -0.00038 0.00113
Br18 0.00078 0.00075 0.00242
Br19 0.00128 -0.00136 -0.00033
Br20 0.00074 -0.00113 0.00126
Br21 -0.00803 0.00711 -0.00288
Br22 0.00089 -0.00051 -0.00150
Br23 -0.00026 0.00132 0.00078
Br24 0.00055 -0.00255 -0.00029
Br25 -0.00234 -0.00174 -0.00085
Br26 -0.00107 0.00055 -0.00071
Br27 -0.00005 -0.00115 -0.00079
Br28 -0.00141 -0.00170 -0.00185
Br29 -0.01415 0.01102 -0.00845
Br30 -0.00012 0.00005 -0.00017
Br31 0.00016 0.00169 0.00057
Br32 0.00243 0.04081 -0.00090
Br33 -0.00008 -0.00068 0.00008
Br34 0.00096 -0.00217 -0.00082
Br35 0.00303 0.00883 -0.00059
Br36 0.00011 0.00054 -0.00074
Te1 0.01667 -0.02488 0.01993
Te2 -0.00090 -0.00192 0.00016
Te3 0.00184 0.00536 0.00007
Te4 0.00084 0.00225 0.00106
Te5 0.00050 -0.00192 -0.00370
Te6 0.00124 0.00490 -0.00140
Er1 -0.01631 -0.12755 -0.00972
Er2 -0.00032 -0.00068 0.00307
Er3 0.00170 0.00091 -0.00047
Er4 0.00250 0.00511 0.00455
Er5 -0.00972 0.00283 0.02405
Er6 -0.00090 0.00177 0.00057

Er1 moved by -0.00300 -0.01470 0.00000
Cl1 -0.00089 0.00128 0.00119
Cl2 0.00079 -0.00038 0.00378
Cl3 -0.00260 0.00080 0.00086
Cl4 -0.00071 -0.00069 0.00475
Cl5 0.00144 0.00168 0.00201
Cl6 -0.00033 0.00080 -0.00152
Cl7 0.00115 0.00030 0.00023
Cl8 0.00236 0.00272 0.00240
K1 -0.00011 -0.00280 -0.00014
K2 0.00050 0.00009 -0.00120
Br1 -0.00050 0.00014 0.00000
Br2 0.00064 0.00019 0.00001
Br3 -0.00113 0.00049 0.00089
Br4 -0.00165 -0.00563 0.00022
Br5 -0.00163 0.00047 0.00219
Br6 0.00728 -0.01659 0.00438
Br7 0.00032 -0.00115 0.00001
Br8 0.00033 0.00124 0.00006
Br9 -0.02828 -0.06119 0.00162
Br10 0.00026 -0.00029 0.00002
Br11 -0.00031 0.00138 0.00049
Br12 -0.00055 -0.00095 0.00018
Br13 0.00056 -0.00068 -0.00075
Br14 -0.00052 0.00003 0.00212
Br15 0.00042 -0.00216 0.00076
Br16 0.00110 -0.00137 0.00089
Br17 0.00118 0.00164 0.00071
Br18 0.00098 0.00160 0.00057
Br19 0.00017 0.00371 0.00152
Br20 0.00072 -0.00121 -0.00006
Br21 0.00933 -0.00582 -0.00008
Br22 0.00035 -0.00081 -0.00107
Br23 -0.00127 -0.00073 0.00024
Br24 -0.00206 0.00193 0.00132
Br25 0.00036 0.00090 -0.00080
Br26 -0.00092 0.00028 -0.00094
Br27 -0.00126 0.00101 -0.00166
Br28 0.00010 0.00184 -0.00060
Br29 0.01398 -0.01127 0.00925
Br30 0.00000 -0.00004 0.00095
Br31 0.00013 0.00087 0.00046
Br32 -0.00097 -0.04049 0.00236
Br33 0.00029 0.00048 0.00009
Br34 -0.00075 0.00240 0.00099
Br35 -0.00353 -0.01058 0.00091
Br36 -0.00040 0.00116 0.00058
Te1 -0.01893 0.02408 -0.02044
Te2 -0.00168 0.00244 -0.00073
Te3 0.00056 -0.00636 -0.00027
Te4 0.00155 -0.00129 -0.00127
Te5 0.00026 0.00208 0.00191
Te6 -0.00049 -0.00504 -0.00042
Er1 0.01591 0.13052 0.01337
Er2 -0.00078 -0.00042 0.00054
Er3 0.00193 -0.00468 -0.00027
Er4 0.00113 -0.00135 -0.00532
Er5 0.00756 -0.00265 -0.02550
Er6 -0.00135 -0.00197 -0.00174

Er1 moved by 0.00277 0.00001 0.01474
Cl1 -0.00116 -0.00057 0.00044
Cl2 -0.00269 -0.00305 0.00009
Cl3 0.00125 -0.00284 -0.00104
Cl4 0.00240 -0.00349 -0.00050
Cl5 0.00094 0.00042 0.00083
Cl6 -0.00070 0.00007 -0.00238
Cl7 0.00105 -0.00077 -0.00036
Cl8 -0.00068 -0.00296 0.00002
K1 0.00056 0.00166 -0.00245
K2 0.00060 -0.00032 0.00056
Br1 -0.00130 0.00216 -0.00029
Br2 -0.00147 -0.00047 0.00096
Br3 -0.00041 -0.00014 0.00031
Br4 -0.00200 -0.00693 0.00114
Br5 0.00050 -0.00086 -0.00134
Br6 0.02668 -0.01999 0.01867
Br7 -0.00083 -0.00002 -0.00102
Br8 -0.00097 -0.00057 0.00063
Br9 0.00138 0.00657 0.00791
Br10 0.00043 0.00003 -0.00130
Br11 -0.00051 0.00110 -0.00057
Br12 -0.00006 -0.00129 0.00097
Br13 0.00108 -0.00087 -0.00430
Br14 -0.00123 0.00039 0.00424
Br15 0.00152 -0.00073 -0.00096
Br16 -0.00058 0.00045 0.00020
Br17 0.00070 0.00095 0.00113
Br18 0.00082 0.00111 0.00234
Br19 0.00063 0.00048 0.00190
Br20 0.00087 -0.00066 -0.00138
Br21 -0.00079 -0.00259 0.03788
Br22 0.00085 -0.00068 -0.00249
Br23 -0.00074 0.00096 0.00042
Br24 -0.00079 -0.00100 0.00025
Br25 -0.00104 -0.00053 -0.00058
Br26 -0.00200 0.00115 -0.00129
Br27 -0.00032 -0.00013 -0.00091
Br28 -0.00166 -0.00167 -0.00202
Br29 0.01883 -0.01160 0.02634
Br30 0.00084 0.00039 -0.00155
Br31 -0.00076 0.00148 -0.00028
Br32 0.00914 0.00431 0.00773
Br33 0.00022 0.00011 -0.00019
Br34 -0.00012 0.00019 0.00030
Br35 -0.02103 -0.00293 0.04980
Br36 0.00041 0.00096 -0.00176
Te1 -0.00400 0.02426 -0.02516
Te2 -0.00141 -0.00172 0.00635
Te3 0.00200 0.00021 -0.00214
Te4 0.00063 0.00084 0.00276
Te5 0.00159 -0.00278 0.00320
Te6 0.00034 0.00008 -0.00267
Er1 -0.03283 -0.00754 -0.13112
Er2 -0.00088 -0.00192 0.00537
Er3 0.00191 -0.00069 0.00037
Er4 0.00206 0.00749 0.00194
Er5 0.00383 0.02380 0.00323
Er6 -0.00108 0.00068 0.00174

Er1 moved by -0.00277 -0.00001 -0.01474
Cl1 -0.00067 0.00085 0.00137
Cl2 0.00087 0.00279 0.00172
Cl3 -0.00251 0.00229 -0.00249
Cl4 -0.00007 0.00164 0.00364
Cl5 0.00138 0.00145 0.00232
Cl6 -0.00056 0.00048 -0.00113
Cl7 0.00139 -0.00021 0.00044
Cl8 0.00313 0.00395 0.00005
K1 0.00039 -0.00095 0.00066
K2 0.00036 -0.00040 -0.00235
Br1 -0.00035 0.00048 0.00028
Br2 -0.00002 0.00014 0.00030
Br3 -0.00108 0.00047 0.00095
Br4 0.00035 0.00429 -0.00115
Br5 -0.00170 0.00075 0.00223
Br6 -0.02567 0.02088 -0.01888
Br7 0.00066 -0.00152 0.00050
Br8 -0.00022 0.00068 0.00027
Br9 -0.00055 -0.00527 -0.00846
Br10 0.00023 -0.00097 0.00074
Br11 -0.00019 0.00141 0.00104
Br12 -0.00064 -0.00122 -0.00049
Br13 -0.00056 -0.00040 0.00179
Br14 0.00172 0.00089 -0.00671
Br15 0.00024 -0.00160 0.00394
Br16 0.00141 -0.00169 0.00163
Br17 0.00014 0.00031 0.00071
Br18 0.00094 0.00123 0.00064
Br19 0.00082 0.00186 -0.00071
Br20 0.00059 -0.00168 0.00258
Br21 0.00117 0.00410 -0.03847
Br22 0.00039 -0.00064 -0.00008
Br23 -0.00079 -0.00036 0.00060
Br24 -0.00073 0.00039 0.00079
Br25 -0.00095 -0.00031 -0.00107
Br26 0.00000 -0.00032 -0.00037
Br27 -0.00099 -0.00001 -0.00154
Br28 0.00035 0.00181 -0.00044
Br29 -0.01974 0.01204 -0.02568
Br30 -0.00097 -0.00038 0.00233
Br31 0.00105 0.00107 0.00131
Br32 -0.00886 -0.00704 -0.00680
Br33 -0.00001 -0.00032 0.00036
Br34 0.00033 0.00001 -0.00014
Br35 0.02219 0.00088 -0.05300
Br36 -0.00070 0.00073 0.00159
Te1 0.00134 -0.02464 0.02434
Te2 -0.00116 0.00225 -0.00695
Te3 0.00039 -0.00117 0.00194
Te4 0.00176 0.00012 -0.00296
Te5 -0.00082 0.00291 -0.00502
Te6 0.00042 -0.00022 0.00086
Er1 0.03071 0.00883 0.13585
Er2 -0.00021 0.00084 -0.00177
Er3 0.00171 -0.00307 -0.00112
Er4 0.00155 -0.00374 -0.00269
Er5 -0.00611 -0.02382 -0.00440
Er6 -0.00118 -0.00087 -0.00292

Er3 moved by 0.01500 0.00000 0.00001
Cl1 0.00350 -0.01441 0.00085
Cl2 -0.00092 -0.00014 0.00090
Cl3 -0.00061 -0.00032 -0.00173
Cl4 0.00118 -0.00094 0.00160
Cl5 0.02290 0.01706 0.02195
Cl6 0.00631 0.00188 -0.01998
Cl7 0.03690 0.02293 0.02182
Cl8 0.00115 0.00053 0.00001
K1 0.00038 -0.00069 -0.00260
K2 0.00053 -0.00033 -0.00093
Br1 -0.00076 0.00120 -0.00004
Br2 -0.00186 -0.00132 0.00069
Br3 -0.00004 0.00029 0.00159
Br4 -0.00040 -0.00110 0.00084
Br5 -0.00040 -0.00012 0.00043
Br6 -0.00022 0.00069 -0.00022
Br7 -0.00015 -0.00116 -0.00030
Br8 0.01063 0.00196 -0.02067
Br9 0.00034 0.00050 -0.00032
Br10 -0.00154 0.00045 -0.00027
Br11 0.00049 0.00235 0.00018
Br12 -0.00240 -0.00116 -0.00199
Br13 0.00032 -0.00065 -0.00134
Br14 -0.00011 0.00084 -0.00031
Br15 0.00125 -0.00043 0.00185
Br16 0.00051 -0.00079 0.00099
Br17 0.00023 0.00053 0.00108
Br18 0.00089 0.00110 0.00116
Br19 0.00075 0.00110 -0.00026
Br20 0.00070 -0.00141 0.00100
Br21 0.00056 0.00078 -0.00129
Br22 0.00061 -0.00063 -0.00130
Br23 -0.00030 0.00047 0.00059
Br24 -0.00067 -0.00038 0.00053
Br25 -0.00093 -0.00052 -0.00071
Br26 0.00114 -0.00022 -0.00053
Br27 0.01555 -0.02561 0.00051
Br28 -0.00067 0.00010 -0.00138
Br29 -0.00024 0.00010 0.00060
Br30 -0.00009 0.00006 0.00007
Br31 0.00009 0.00139 0.00049
Br32 0.00019 -0.00136 0.00059
Br33 0.00028 0.00023 0.00021
Br34 -0.00080 -0.00008 -0.00031
Br35 -0.00015 -0.00083 -0.00009
Br36 -0.00194 0.00137 0.00035
Te1 -0.00100 -0.00010 -0.00200
Te2 -0.00183 0.00068 0.00005
Te3 0.01405 0.00285 0.00765
Te4 -0.00020 -0.00025 -0.00031
Te5 -0.00256 -0.00207 -0.00358
Te6 0.00029 0.00024 -0.00013
Er1 -0.00045 0.00040 0.00189
Er2 0.00065 -0.00101 0.00185
Er3 -0.15288 0.00163 -0.00166
Er4 0.00184 0.00192 -0.00034
Er5 -0.00118 0.00010 -0.00056
Er6 0.05105 -0.00770 -0.00717

Er3 moved by -0.01500 0.00000 -0.00001
Cl1 -0.00511 0.01433 0.00104
Cl2 -0.00090 -0.00015 0.00091
Cl3 -0.00065 -0.00023 -0.00179
Cl4 0.00115 -0.00092 0.00155
Cl5 -0.02263 -0.01660 -0.01981
Cl6 -0.00785 -0.00148 0.01704
Cl7 -0.03166 -0.02283 -0.02002
Cl8 0.00129 0.00045 0.00006
K1 0.00058 0.00141 0.00081
K2 0.00043 -0.00039 -0.00086
Br1 -0.00090 0.00144 0.00002
Br2 0.00040 0.00100 0.00055
Br3 -0.00143 0.00003 -0.00034
Br4 -0.00126 -0.00154 -0.00084
Br5 -0.00080 0.00001 0.00047
Br6 0.00004 0.00085 -0.00031
Br7 -0.00002 -0.00038 -0.00022
Br8 -0.01155 -0.00174 0.02083
Br9 0.00031 0.00044 -0.00024
Br10 0.00219 -0.00136 -0.00031
Br11 -0.00119 0.00016 0.00029
Br12 0.00170 -0.00135 0.00245
Br13 0.00021 -0.00061 -0.00118
Br14 0.00064 0.00043 -0.00221
Br15 0.00051 -0.00192 0.00114
Br16 0.00033 -0.00046 0.00085
Br17 0.00061 0.00073 0.00075
Br18 0.00087 0.00125 0.00183
Br19 0.00070 0.00124 0.00146
Br20 0.00075 -0.00093 0.00020
Br21 0.00068 0.00054 -0.00129
Br22 0.00063 -0.00069 -0.00128
Br23 -0.00122 0.00014 0.00044
Br24 -0.00086 -0.00022 0.00049
Br25 -0.00106 -0.00032 -0.00094
Br26 -0.00312 0.00102 -0.00112
Br27 -0.01725 0.02646 -0.00316
Br28 -0.00064 0.00004 -0.00108
Br29 0.00011 -0.00011 0.00018
Br30 -0.00004 -0.00004 0.00071
Br31 0.00020 0.00117 0.00054
Br32 0.00011 -0.00120 0.00045
Br33 -0.00006 -0.00044 -0.00005
Br34 0.00100 0.00030 0.00048
Br35 -0.00014 -0.00087 -0.00008
Br36 0.00165 0.00035 -0.00053
Te1 -0.00157 -0.00043 0.00141
Te2 -0.00075 -0.00016 -0.00063
Te3 -0.01171 -0.00384 -0.00782
Te4 0.00258 0.00122 0.00012
Te5 0.00329 0.00221 0.00174
Te6 0.00048 -0.00038 -0.00168
Er1 -0.00065 0.00068 0.00172
Er2 -0.00175 -0.00009 0.00177
Er3 0.15594 -0.00527 0.00021
Er4 0.00178 0.00184 -0.00041
Er5 -0.00108 0.00009 -0.00061
Er6 -0.05330 0.00709 0.00631

Er3 moved by 0.00300 0.01470 0.00000
Cl1 -0.00818 0.04621 0.00139
Cl2 -0.00099 -0.00098 0.00097
Cl3 -0.00025 -0.00087 -0.00146
Cl4 0.00149 -0.00143 0.00157
Cl5 0.02561 0.02495 0.01825
Cl6 0.00730 0.00896 -0.01255
Cl7 0.01924 0.02522 0.01286
Cl8 0.00119 -0.00037 0.00033
K1 0.00030 -0.00147 -0.00066
K2 0.00068 0.00065 0.00014
Br1 -0.00045 -0.00018 0.00020
Br2 -0.00089 0.00009 0.00158
Br3 -0.00061 0.00024 0.00113
Br4 -0.00142 -0.00388 0.00017
Br5 -0.00035 -0.00035 0.00013
Br6 -0.00105 -0.00111 -0.00089
Br7 0.00095 -0.00173 0.00067
Br8 0.00538 0.00551 -0.00890
Br9 -0.00011 -0.00094 -0.00054
Br10 -0.00035 -0.00064 0.00376
Br11 -0.00133 0.00195 -0.00028
Br12 0.00141 -0.00127 0.00427
Br13 -0.00012 -0.00087 -0.00012
Br14 0.00106 0.00067 -0.00326
Br15 0.00086 -0.00179 0.00079
Br16 0.00211 -0.00244 0.00101
Br17 0.00105 0.00139 0.00118
Br18 0.00102 0.00116 0.00188
Br19 -0.00013 0.00417 0.00165
Br20 0.00093 -0.00123 -0.00095
Br21 0.00152 0.00020 -0.00165
Br22 0.00007 -0.00111 -0.00038
Br23 -0.00162 -0.00185 0.00008
Br24 -0.00105 0.00046 0.00085
Br25 0.00033 0.00065 -0.00049
Br26 0.00084 -0.00164 -0.00110
Br27 -0.02218 0.04323 -0.00356
Br28 -0.00097 -0.00001 -0.00148
Br29 0.00081 -0.00076 -0.00057
Br30 -0.00093 -0.00074 0.00173
Br31 0.00037 0.00017 0.00081
Br32 -0.00025 -0.00215 0.00023
Br33 0.00057 0.00124 -0.00051
Br34 0.00026 0.00146 0.00132
Br35 -0.00023 -0.00188 -0.00054
Br36 -0.00029 -0.00064 0.00362
Te1 -0.00141 0.00562 0.00332
Te2 -0.00112 0.00344 -0.00301
Te3 -0.00394 -0.00770 -0.01491
Te4 0.00124 -0.00154 0.00210
Te5 -0.00268 0.00829 0.00204
Te6 -0.00104 -0.00238 -0.00256
Er1 -0.00045 0.00329 0.00298
Er2 -0.00027 0.00260 -0.00378
Er3 -0.02513 -0.13366 0.01277
Er4 0.00178 0.00334 -0.00062
Er5 -0.00132 0.00258 -0.00067
Er6 0.00274 -0.02014 -0.02037

Er3 moved by -0.00300 -0.01470 0.00000
Cl1 0.00770 -0.04822 0.00070
Cl2 -0.00084 0.00070 0.00084
Cl3 -0.00101 0.00032 -0.00206
Cl4 0.00083 -0.00042 0.00158
Cl5 -0.02472 -0.02362 -0.01584
Cl6 -0.00857 -0.00829 0.00890
Cl7 -0.01598 -0.02624 -0.01234
Cl8 0.00125 0.00135 -0.00026
K1 0.00065 0.00221 -0.00113
K2 0.00028 -0.00137 -0.00193
Br1 -0.00121 0.00281 -0.00022
Br2 -0.00058 -0.00041 -0.00033
Br3 -0.00088 0.00009 0.00012
Br4 -0.00024 0.00126 -0.00016
Br5 -0.00085 0.00024 0.00076
Br6 0.00088 0.00265 0.00037
Br7 -0.00113 0.00019 -0.00119
Br8 -0.00670 -0.00553 0.01005
Br9 0.00076 0.00189 -0.00002
Br10 0.00100 -0.00031 -0.00434
Br11 0.00063 0.00055 0.00075
Br12 -0.00212 -0.00124 -0.00382
Br13 0.00065 -0.00039 -0.00241
Br14 -0.00054 0.00060 0.00075
Br15 0.00091 -0.00055 0.00220
Br16 -0.00127 0.00119 0.00083
Br17 -0.00022 -0.00014 0.00065
Br18 0.00075 0.00119 0.00110
Br19 0.00159 -0.00183 -0.00045
Br20 0.00053 -0.00110 0.00214
Br21 -0.00028 0.00112 -0.00093
Br22 0.00117 -0.00021 -0.00220
Br23 0.00011 0.00246 0.00094
Br24 -0.00048 -0.00107 0.00018
Br25 -0.00233 -0.00149 -0.00116
Br26 -0.00283 0.00243 -0.00056
Br27 0.01933 -0.04147 0.00064
Br28 -0.00034 0.00016 -0.00098
Br29 -0.00094 0.00075 0.00136
Br30 0.00080 0.00075 -0.00096
Br31 -0.00008 0.00238 0.00022
Br32 0.00054 -0.00041 0.00080
Br33 -0.00036 -0.00144 0.00068
Br34 -0.00007 -0.00122 -0.00116
Br35 -0.00006 0.00019 0.00038
Br36 0.00002 0.00231 -0.00380
Te1 -0.00116 -0.00616 -0.00393
Te2 -0.00146 -0.00292 0.00244
Te3 0.00630 0.00667 0.01476
Te4 0.00115 0.00249 -0.00230
Te5 0.00339 -0.00814 -0.00387
Te6 0.00181 0.00224 0.00076
Er1 -0.00065 -0.00222 0.00061
Er2 -0.00082 -0.00368 0.00741
Er3 0.02982 0.13068 -0.01327
Er4 0.00184 0.00042 -0.00013
Er5 -0.00094 -0.00240 -0.00050
Er6 -0.00507 0.02019 0.01933

Er3 moved by 0.00277 0.00001 0.01474
Cl1 0.00366 -0.00351 0.00754
Cl2 -0.00135 0.00005 0.00018
Cl3 -0.00060 -0.00002 -0.00318
Cl4 0.00129 -0.00083 0.00056
Cl5 0.01539 0.01297 0.02915
Cl6 -0.01145 -0.00260 0.04628
Cl7 0.03190 0.01634 0.02370
Cl8 0.00080 0.00127 -0.00111
K1 0.00044 0.00273 0.00265
K2 0.00040 -0.00010 -0.00130
Br1 -0.00117 0.00236 -0.00018
Br2 0.00218 0.00240 -0.00115
Br3 0.00180 -0.00099 -0.00004
Br4 -0.00152 -0.00283 0.00074
Br5 0.00089 -0.00082 -0.00148
Br6 -0.00052 0.00034 -0.00034
Br7 -0.00099 0.00073 -0.00091
Br8 -0.01627 -0.00187 0.04062
Br9 0.00048 0.00073 -0.00070
Br10 0.00043 0.00311 -0.00126
Br11 -0.00045 0.00164 -0.00138
Br12 -0.00009 -0.00081 -0.00100
Br13 0.00080 -0.00044 -0.00257
Br14 -0.00041 0.00066 0.00042
Br15 0.00068 -0.00128 0.00404
Br16 0.00063 -0.00095 0.00145
Br17 0.00002 0.00001 0.00006
Br18 0.00145 0.00080 -0.00210
Br19 0.00072 -0.00016 -0.00371
Br20 0.00040 -0.00229 0.00224
Br21 0.00092 0.00035 -0.00107
Br22 0.00082 -0.00032 -0.00201
Br23 -0.00013 0.00060 0.00098
Br24 -0.00082 -0.00052 -0.00029
Br25 -0.00195 -0.00082 -0.00181
Br26 0.00100 -0.00036 -0.00009
Br27 0.00901 -0.01354 0.00781
Br28 -0.00160 0.00021 -0.00365
Br29 -0.00038 0.00007 0.00048
Br30 0.00077 0.00083 -0.00011
Br31 -0.00031 0.00216 0.00015
Br32 0.00034 -0.00178 0.00073
Br33 -0.00011 -0.00070 0.00005
Br34 0.00031 0.00178 0.00014
Br35 -0.00001 -0.00073 -0.00062
Br36 -0.00064 0.00438 0.00018
Te1 -0.00008 0.00242 -0.00318
Te2 -0.00085 -0.00234 0.00246
Te3 -0.00733 -0.01045 0.00636
Te4 -0.00078 0.00401 0.00541
Te5 -0.00236 -0.00074 -0.00711
Te6 0.00096 0.00116 0.00808
Er1 -0.00019 0.00035 0.00251
Er2 -0.00032 -0.00558 0.00413
Er3 -0.02794 0.01187 -0.13710
Er4 0.00185 0.00215 0.00365
Er5 -0.00096 -0.00103 0.00178
Er6 0.00123 -0.02010 -0.02509

Er3 moved by -0.00277 -0.00001 -0.01474
Cl1 -0.00558 0.00416 -0.00579
Cl2 -0.00047 -0.00034 0.00162
Cl3 -0.00066 -0.00054 -0.00033
Cl4 0.00103 -0.00103 0.00259
Cl5 -0.01387 -0.01161 -0.02612
Cl6 0.00873 0.00261 -0.04761
Cl7 -0.02791 -0.01674 -0.02319
Cl8 0.00164 -0.00029 0.00119
K1 0.00052 -0.00202 -0.00446
K2 0.00056 -0.00061 -0.00050
Br1 -0.00049 0.00028 0.00016
Br2 -0.00363 -0.00271 0.00238
Br3 -0.00326 0.00130 0.00127
Br4 -0.00014 0.00020 -0.00075
Br5 -0.00208 0.00070 0.00237
Br6 0.00035 0.00119 -0.00019
Br7 0.00082 -0.00227 0.00039
Br8 0.01667 0.00230 -0.04192
Br9 0.00018 0.00022 0.00013
Br10 0.00020 -0.00403 0.00072
Br11 -0.00024 0.00085 0.00185
Br12 -0.00061 -0.00169 0.00145
Br13 -0.00027 -0.00083 0.00005
Br14 0.00094 0.00060 -0.00295
Br15 0.00109 -0.00106 -0.00105
Br16 0.00020 -0.00031 0.00039
Br17 0.00081 0.00125 0.00177
Br18 0.00032 0.00154 0.00507
Br19 0.00074 0.00249 0.00490
Br20 0.00106 -0.00006 -0.00103
Br21 0.00032 0.00098 -0.00151
Br22 0.00042 -0.00101 -0.00056
Br23 -0.00138 0.00001 0.00005
Br24 -0.00071 -0.00008 0.00131
Br25 -0.00004 -0.00002 0.00016
Br26 -0.00299 0.00118 -0.00156
Br27 -0.01024 0.01332 -0.01008
Br28 0.00029 -0.00008 0.00119
Br29 0.00025 -0.00008 0.00029
Br30 -0.00089 -0.00081 0.00090
Br31 0.00060 0.00040 0.00088
Br32 -0.00005 -0.00078 0.00030
Br33 0.00032 0.00049 0.00011
Br34 -0.00010 -0.00157 0.00003
Br35 -0.00028 -0.00097 0.00045
Br36 0.00036 -0.00268 -0.00034
Te1 -0.00250 -0.00294 0.00261
Te2 -0.00173 0.00285 -0.00305
Te3 0.00966 0.00948 -0.00651
Te4 0.00313 -0.00301 -0.00559
Te5 0.00311 0.00085 0.00527
Te6 -0.00020 -0.00130 -0.00988
Er1 -0.00090 0.00073 0.00111
Er2 -0.00078 0.00448 -0.00052
Er3 0.03067 -0.01570 0.13614
Er4 0.00177 0.00162 -0.00439
Er5 -0.00130 0.00122 -0.00295
Er6 -0.00346 0.01984 0.02374

Er5 moved by 0.01500 0.00000 0.00001
Cl1 -0.00095 0.00022 0.00086
Cl2 0.03952 -0.02684 0.02012
Cl3 0.03331 -0.01740 0.02629
Cl4 0.01477 -0.00131 -0.02450
Cl5 0.00120 0.00098 0.00153
Cl6 -0.00059 0.00033 -0.00182
Cl7 0.00119 -0.00041 0.00002
Cl8 0.01273 0.02414 -0.00069
K1 0.00044 0.00025 -0.00101
K2 0.00054 -0.00029 -0.00062
Br1 -0.00119 0.00176 -0.00061
Br2 -0.00091 0.00050 -0.00025
Br3 -0.00075 0.00015 0.00073
Br4 -0.00090 -0.00127 0.00004
Br5 -0.00199 -0.00095 -0.00039
Br6 0.00020 0.00075 -0.00064
Br7 -0.00013 -0.00069 -0.00043
Br8 -0.00059 0.00015 0.00029
Br9 0.01129 0.00440 -0.01337
Br10 0.00030 -0.00036 -0.00034
Br11 -0.00011 0.00137 0.00047
Br12 -0.00073 -0.00034 -0.00011
Br13 0.00089 -0.00037 -0.00238
Br14 0.00022 0.00057 -0.00136
Br15 0.00111 -0.00098 0.00208
Br16 0.00045 -0.00069 0.00090
Br17 0.00029 0.00050 0.00092
Br18 0.00081 0.00128 0.00148
Br19 0.00066 0.00129 0.00076
Br20 0.00082 -0.00111 0.00196
Br21 0.00049 0.00124 -0.00155
Br22 0.00078 -0.00052 -0.00125
Br23 -0.00080 0.00022 0.00058
Br24 -0.00071 -0.00051 0.00062
Br25 -0.00205 -0.00081 -0.00091
Br26 -0.00093 0.00033 -0.00080
Br27 -0.00070 -0.00005 -0.00129
Br28 -0.00200 0.00103 -0.00049
Br29 0.00023 0.00049 0.00024
Br30 0.00018 0.00019 0.00005
Br31 0.00011 0.00128 0.00045
Br32 0.00010 -0.00090 0.00003
Br33 0.00034 0.00015 0.00004
Br34 -0.00001 0.00054 -0.00025
Br35 0.00979 0.01077 -0.00464
Br36 -0.00014 0.00095 -0.00016
Te1 0.00025 -0.00030 -0.00009
Te2 -0.00192 -0.00040 0.00155
Te3 0.00170 -0.00209 0.00112
Te4 -0.00060 -0.00073 -0.00105
Te5 0.00029 0.00033 -0.00278
Te6 0.00145 0.00024 -0.00078
Er1 -0.00912 -0.00655 0.00844
Er2 -0.00054 -0.00077 0.00185
Er3 0.00176 -0.00207 -0.00019
Er4 0.05398 0.00841 -0.00798
Er5 -0.16272 0.00421 -0.00026
Er6 -0.00111 -0.00033 -0.00043

Er5 moved by -0.01500 0.00000 -0.00001
Cl1 -0.00087 0.00007 0.00095
Cl2 -0.04483 0.02798 -0.02001
Cl3 -0.03176 0.01534 -0.02839
Cl4 -0.01207 -0.00070 0.02670
Cl5 0.00112 0.00089 0.00162
Cl6 -0.00068 0.00022 -0.00169
Cl7 0.00125 -0.00056 0.00006
Cl8 -0.01053 -0.02389 0.00071
K1 0.00051 0.00046 -0.00078
K2 0.00041 -0.00043 -0.00118
Br1 -0.00047 0.00085 0.00061
Br2 -0.00057 -0.00083 0.00151
Br3 -0.00074 0.00018 0.00054
Br4 -0.00076 -0.00136 -0.00005
Br5 0.00077 0.00088 0.00134
Br6 -0.00036 0.00078 0.00012
Br7 -0.00004 -0.00086 -0.00008
Br8 -0.00060 -0.00004 0.00060
Br9 -0.01070 -0.00342 0.01309
Br10 0.00035 -0.00058 -0.00022
Br11 -0.00059 0.00114 0.00002
Br12 0.00003 -0.00216 0.00058
Br13 -0.00036 -0.00091 -0.00013
Br14 0.00030 0.00069 -0.00116
Br15 0.00065 -0.00136 0.00091
Br16 0.00039 -0.00057 0.00094
Br17 0.00055 0.00076 0.00092
Br18 0.00096 0.00107 0.00151
Br19 0.00079 0.00106 0.00042
Br20 0.00064 -0.00123 -0.00075
Br21 0.00074 0.00009 -0.00102
Br22 0.00046 -0.00080 -0.00133
Br23 -0.00072 0.00038 0.00044
Br24 -0.00082 -0.00009 0.00041
Br25 0.00006 -0.00003 -0.00074
Br26 -0.00106 0.00050 -0.00085
Br27 -0.00061 -0.00009 -0.00117
Br28 0.00071 -0.00085 -0.00194
Br29 -0.00036 -0.00050 0.00054
Br30 -0.00030 -0.00018 0.00074
Br31 0.00018 0.00127 0.00058
Br32 0.00021 -0.00165 0.00101
Br33 -0.00013 -0.00036 0.00013
Br34 0.00022 -0.00033 0.00041
Br35 -0.01008 -0.01227 0.00451
Br36 -0.00015 0.00074 0.00000
Te1 -0.00282 -0.00023 -0.00051
Te2 -0.00065 0.00095 -0.00215
Te3 0.00070 0.00111 -0.00131
Te4 0.00299 0.00169 0.00083
Te5 0.00046 -0.00018 0.00095
Te6 -0.00069 -0.00040 -0.00102
Er1 0.00803 0.00755 -0.00493
Er2 -0.00056 -0.00031 0.00175
Er3 0.00187 -0.00170 -0.00056
Er4 -0.05036 -0.00506 0.00690
Er5 0.16106 -0.00287 0.00038
Er6 -0.00115 0.00014 -0.00075

Er5 moved by 0.00300 0.01470 0.00000
Cl1 -0.00071 -0.00100 0.00095
Cl2 -0.00625 0.01653 -0.00287
Cl3 -0.01514 0.01189 -0.00957
Cl4 -0.00099 0.00634 -0.00149
Cl5 0.00066 0.00021 0.00166
Cl6 -0.00110 -0.00038 -0.00170
Cl7 0.00145 -0.00128 0.00005
Cl8 0.01880 0.06088 -0.00478
K1 0.00041 0.00218 -0.00152
K2 0.00039 -0.00172 -0.00036
Br1 -0.00040 0.00111 0.00032
Br2 -0.00225 -0.00090 0.00016
Br3 -0.00025 -0.00013 0.00003
Br4 -0.00129 -0.00295 -0.00030
Br5 -0.00008 0.00115 -0.00390
Br6 -0.00202 0.00109 -0.00290
Br7 0.00012 -0.00153 -0.00001
Br8 -0.00174 -0.00096 0.00152
Br9 0.00343 0.01041 0.00022
Br10 0.00058 -0.00156 -0.00003
Br11 -0.00061 0.00117 -0.00106
Br12 0.00046 0.00006 0.00192
Br13 -0.00020 -0.00017 0.00093
Br14 0.00111 0.00031 -0.00356
Br15 0.00081 -0.00112 0.00102
Br16 -0.00034 0.00025 0.00066
Br17 -0.00123 -0.00124 0.00077
Br18 0.00080 0.00071 0.00145
Br19 0.00102 -0.00046 0.00064
Br20 0.00089 0.00021 -0.00088
Br21 0.00156 0.00033 -0.00390
Br22 0.00041 -0.00064 -0.00056
Br23 -0.00044 0.00118 0.00037
Br24 0.00020 -0.00252 0.00076
Br25 -0.00425 -0.00262 -0.00103
Br26 -0.00196 0.00124 -0.00103
Br27 0.00018 -0.00043 0.00002
Br28 -0.00140 -0.00072 -0.00386
Br29 0.00218 -0.00088 -0.00256
Br30 -0.00085 -0.00045 0.00112
Br31 0.00070 0.00118 0.00100
Br32 -0.00087 -0.00291 -0.00121
Br33 0.00019 0.00031 -0.00028
Br34 -0.00007 0.00032 0.00060
Br35 0.02036 0.04431 -0.00674
Br36 -0.00003 -0.00009 0.00018
Te1 -0.00091 0.00265 0.00562
Te2 -0.00129 0.00134 -0.00483
Te3 0.00200 0.00103 -0.00457
Te4 0.00049 -0.00031 0.00550
Te5 0.00158 -0.00253 0.00093
Te6 0.00418 0.00685 -0.00071
Er1 -0.00895 0.00326 0.02826
Er2 -0.00011 0.00137 0.00096
Er3 0.00180 0.00057 -0.00146
Er4 0.01937 -0.01530 0.01665
Er5 -0.02951 -0.13807 -0.00583
Er6 -0.00089 0.00244 -0.00074

Er5 moved by -0.00300 -0.01470 0.00000
Cl1 -0.00112 0.00128 0.00086
Cl2 0.00484 -0.01714 0.00490
Cl3 0.01383 -0.01216 0.00599
Cl4 0.00313 -0.00824 0.00504
Cl5 0.00166 0.00166 0.00149
Cl6 -0.00017 0.00093 -0.00182
Cl7 0.00100 0.00031 0.00003
Cl8 -0.01890 -0.06432 0.00483
K1 0.00054 -0.00147 -0.00027
K2 0.00057 0.00100 -0.00143
Br1 -0.00125 0.00153 -0.00032
Br2 0.00077 0.00058 0.00109
Br3 -0.00124 0.00046 0.00122
Br4 -0.00036 0.00032 0.00028
Br5 -0.00108 -0.00129 0.00482
Br6 0.00184 0.00047 0.00235
Br7 -0.00029 0.00000 -0.00051
Br8 0.00054 0.00107 -0.00063
Br9 -0.00260 -0.00952 -0.00122
Br10 0.00007 0.00062 -0.00053
Br11 -0.00009 0.00134 0.00153
Br12 -0.00118 -0.00258 -0.00146
Br13 0.00073 -0.00109 -0.00343
Br14 -0.00058 0.00095 0.00103
Br15 0.00096 -0.00122 0.00196
Br16 0.00118 -0.00151 0.00118
Br17 0.00206 0.00249 0.00107
Br18 0.00097 0.00164 0.00154
Br19 0.00043 0.00280 0.00055
Br20 0.00057 -0.00255 0.00207
Br21 -0.00031 0.00098 0.00130
Br22 0.00083 -0.00068 -0.00201
Br23 -0.00108 -0.00058 0.00066
Br24 -0.00172 0.00190 0.00027
Br25 0.00227 0.00180 -0.00063
Br26 -0.00003 -0.00041 -0.00063
Br27 -0.00150 0.00029 -0.00248
Br28 0.00005 0.00083 0.00141
Br29 -0.00229 0.00087 0.00332
Br30 0.00072 0.00046 -0.00033
Br31 -0.00040 0.00139 0.00004
Br32 0.00116 0.00035 0.00224
Br33 0.00002 -0.00052 0.00045
Br34 0.00028 -0.00012 -0.00044
Br35 -0.01927 -0.04245 0.00692
Br36 -0.00026 0.00178 -0.00035
Te1 -0.00168 -0.00317 -0.00619
Te2 -0.00129 -0.00085 0.00422
Te3 0.00040 -0.00198 0.00439
Te4 0.00190 0.00131 -0.00570
Te5 -0.00082 0.00268 -0.00273
Te6 -0.00343 -0.00700 -0.00111
Er1 0.00779 -0.00212 -0.02438
Er2 -0.00099 -0.00246 0.00265
Er3 0.00182 -0.00433 0.00072
Er4 -0.01607 0.01932 -0.01744
Er5 0.02845 0.13897 0.00403
Er6 -0.00136 -0.00263 -0.00043

Er5 moved by 0.00277 0.00001 0.01474
Cl1 -0.00130 -0.00007 0.00027
Cl2 0.02915 -0.01719 0.01962
Cl3 0.02233 -0.01272 0.02946
Cl4 -0.01536 -0.00324 0.05144
Cl5 0.00123 0.00082 0.00072
Cl6 -0.00052 0.00025 -0.00276
Cl7 0.00085 -0.00073 -0.00067
Cl8 0.00693 0.00320 0.00732
K1 0.00035 0.00084 -0.00176
K2 0.00052 -0.00060 0.00141
Br1 -0.00214 0.00459 0.00101
Br2 -0.00005 -0.00014 -0.00029
Br3 0.00009 -0.00069 0.00004
Br4 -0.00157 -0.00364 -0.00021
Br5 0.00015 -0.00259 -0.00076
Br6 -0.00220 -0.00243 -0.00130
Br7 -0.00136 0.00072 -0.00099
Br8 0.00005 0.00032 -0.00045
Br9 -0.01782 -0.00188 0.03925
Br10 0.00031 0.00000 -0.00110
Br11 -0.00053 0.00091 -0.00076
Br12 -0.00030 -0.00077 0.00019
Br13 0.00035 -0.00036 -0.00176
Br14 0.00094 0.00038 -0.00265
Br15 0.00113 -0.00133 -0.00187
Br16 0.00012 -0.00022 0.00019
Br17 0.00027 0.00046 0.00132
Br18 0.00067 0.00110 0.00314
Br19 0.00047 0.00179 0.00237
Br20 0.00061 -0.00079 -0.00380
Br21 0.00165 -0.00086 -0.00251
Br22 0.00131 -0.00018 -0.00152
Br23 -0.00102 0.00017 -0.00007
Br24 -0.00030 -0.00105 0.00084
Br25 -0.00117 -0.00075 -0.00044
Br26 -0.00176 0.00080 -0.00158
Br27 -0.00106 0.00011 -0.00217
Br28 -0.00157 -0.00416 0.00029
Br29 0.00181 -0.00232 0.00114
Br30 0.00019 0.00043 -0.00066
Br31 -0.00019 0.00208 0.00033
Br32 -0.00058 -0.00378 0.00024
Br33 0.00012 -0.00061 -0.00020
Br34 -0.00069 0.00182 0.00083
Br35 0.00030 0.00384 0.00831
Br36 0.00011 0.00114 -0.00124
Te1 -0.00111 0.00582 0.00226
Te2 0.00009 -0.00655 0.00052
Te3 0.00118 -0.00407 0.00043
Te4 -0.00062 0.00444 0.00435
Te5 0.00102 -0.00076 0.00814
Te6 0.00049 0.00177 -0.00496
Er1 0.00419 0.02293 0.00568
Er2 -0.00004 -0.00164 0.00405
Er3 0.00183 -0.00201 0.00202
Er4 0.00483 0.02168 -0.02486
Er5 -0.03143 -0.00439 -0.13770
Er6 -0.00097 0.00005 0.00185

Er5 moved by -0.00277 -0.00001 -0.01474
Cl1 -0.00053 0.00035 0.00154
Cl2 -0.03225 0.01738 -0.01794
Cl3 -0.02256 0.01166 -0.03283
Cl4 0.01951 0.00110 -0.05072
Cl5 0.00109 0.00104 0.00243
Cl6 -0.00074 0.00030 -0.00076
Cl7 0.00159 -0.00025 0.00075
Cl8 -0.00432 -0.00181 -0.00722
K1 0.00060 -0.00012 -0.00004
K2 0.00043 -0.00012 -0.00321
Br1 0.00051 -0.00200 -0.00102
Br2 -0.00145 -0.00019 0.00155
Br3 -0.00157 0.00102 0.00122
Br4 -0.00010 0.00099 0.00020
Br5 -0.00129 0.00250 0.00166
Br6 0.00201 0.00394 0.00077
Br7 0.00119 -0.00227 0.00048
Br8 -0.00125 -0.00021 0.00134
Br9 0.01725 0.00316 -0.03747
Br10 0.00034 -0.00094 0.00054
Br11 -0.00017 0.00160 0.00123
Br12 -0.00040 -0.00173 0.00030
Br13 0.00018 -0.00091 -0.00078
Br14 -0.00041 0.00088 0.00013
Br15 0.00064 -0.00101 0.00483
Br16 0.00071 -0.00104 0.00165
Br17 0.00057 0.00080 0.00052
Br18 0.00109 0.00125 -0.00015
Br19 0.00098 0.00056 -0.00117
Br20 0.00085 -0.00155 0.00500
Br21 -0.00041 0.00218 -0.00006
Br22 -0.00007 -0.00115 -0.00105
Br23 -0.00051 0.00043 0.00109
Br24 -0.00122 0.00044 0.00018
Br25 -0.00083 -0.00010 -0.00122
Br26 -0.00024 0.00003 -0.00008
Br27 -0.00026 -0.00025 -0.00028
Br28 0.00025 0.00430 -0.00276
Br29 -0.00193 0.00229 -0.00035
Br30 -0.00032 -0.00042 0.00144
Br31 0.00048 0.00047 0.00070
Br32 0.00087 0.00120 0.00079
Br33 0.00009 0.00041 0.00036
Br34 0.00089 -0.00159 -0.00066
Br35 -0.00072 -0.00587 -0.00851
Br36 -0.00040 0.00055 0.00107
Te1 -0.00146 -0.00631 -0.00285
Te2 -0.00268 0.00711 -0.00108
Te3 0.00122 0.00307 -0.00066
Te4 0.00302 -0.00349 -0.00453
Te5 -0.00026 0.00089 -0.00993
Te6 0.00028 -0.00190 0.00314
Er1 -0.00526 -0.02160 -0.00204
Er2 -0.00105 0.00056 -0.00044
Er3 0.00180 -0.00176 -0.00277
Er4 -0.00122 -0.01791 0.02426
Er5 0.02871 0.00427 0.13643
Er6 -0.00129 -0.00024 -0.00303
```

### The modes' shifts

Each relaxed mode's eigenvector was applied to the two cells' dynamical matrices, which gives its frequency in each to first order and keeps the modes paired. The bulk modulus from the two cells is 0.2512/0.02400 = 10.5 GPa. For the highest mode the slope is (267.45 − 264.30)/0.2512 = 12.55 cm⁻¹ per GPa, and its Grüneisen parameter, the modulus times the slope over the frequency, is 10.5 × 12.55/265.9 = 0.49. An error bar is half the difference between the slopes from squeezing and from stretching, so it holds both the noise and the curvature.

| cm⁻¹ | Symmetry | Squeezed | Stretched | Slope (cm⁻¹ per GPa) | Grüneisen parameter | Kinetic energy and motion |
| --- | --- | --- | --- | --- | --- | --- |
| 11.09 | A″ | 11.47 | 10.79 | 2.69 ± 0.23 | 2.54 | Br 65%, Er 18%, Te 15% |
| 12.25 | A′ | 12.63 | 11.98 | 2.58 ± 0.33 | 2.20 | Br 67%, Te 18% |
| 17.46 | A′ | 17.91 | 17.09 | 3.23 ± 0.26 | 1.94 | Br 62%, Er 20% |
| 18.02 | A″ | 18.64 | 17.48 | 4.61 ± 0.18 | 2.68 | Br 66%, Te 18% |
| 18.40 | A″ | 18.96 | 17.94 | 4.06 ± 0.27 | 2.31 | Br 70% |
| 20.38 | A′ | 21.00 | 19.85 | 4.60 ± 0.21 | 2.36 | Br 65% |
| 20.87 | A″ | 21.58 | 20.24 | 5.35 ± 0.13 | 2.68 | Br 61%, Er 18% |
| 21.83 | A″ | 22.65 | 21.11 | 6.16 ± 0.24 | 2.95 | Br 62%, Er 23% |
| 21.96 | A′ | 22.80 | 21.22 | 6.29 ± 0.16 | 3.00 | Br 61%, Er 17%, Te 15% |
| 24.10 | A′ | 24.80 | 23.48 | 5.26 ± 0.19 | 2.28 | Br 77% |
| 25.17 | A″ | 25.82 | 24.58 | 4.96 ± 0.10 | 2.06 | Br 48%, Er 34% |
| 26.17 | A′ | 26.94 | 25.45 | 5.91 ± 0.07 | 2.36 | Br 65% |
| 27.49 | A′ | 28.50 | 26.64 | 7.38 ± 0.40 | 2.81 | Br 66%, Te 17% |
| 29.85 | A″ | 30.99 | 28.79 | 8.78 ± 0.06 | 3.08 | Br 68% |
| 30.55 | A′ | 31.23 | 29.93 | 5.20 ± 0.06 | 1.78 | Br 65%, Te 15% |
| 31.07 | A″ | 31.91 | 30.33 | 6.28 ± 0.19 | 2.12 | Br 85% |
| 32.89 | A′ | 33.73 | 32.12 | 6.40 ± 0.09 | 2.04 | Br 72%, Er 16% |
| 33.92 | A″ | 34.64 | 33.24 | 5.57 ± 0.04 | 1.72 | Br 71%, Te 15% |
| 34.74 | A″ | 35.66 | 33.87 | 7.13 ± 0.05 | 2.15 | Br 73% |
| 36.16 | A′ | 36.84 | 35.56 | 5.10 ± 0.14 | 1.48 | Br 64%, Er 21% |
| 37.95 | A′ | 38.86 | 37.12 | 6.93 ± 0.14 | 1.91 | Br 87% |
| 38.28 | A″ | 38.92 | 37.71 | 4.82 ± 0.13 | 1.32 | Br 72%, Er 15% |
| 39.42 | A″ | 40.79 | 38.14 | 10.55 ± 0.01 | 2.80 | Br 66%, Er 16% |
| 40.14 | A″ | 41.07 | 39.30 | 7.06 ± 0.13 | 1.84 | Br 84% |
| 40.33 | A′ | 41.12 | 39.63 | 5.92 ± 0.13 | 1.54 | Br 82% |
| 43.23 | A′ | 44.11 | 42.45 | 6.60 ± 0.17 | 1.60 | Br 85% |
| 43.24 | A″ | 43.94 | 42.62 | 5.26 ± 0.18 | 1.27 | Br 67% |
| 44.05 | A″ | 44.67 | 43.53 | 4.51 ± 0.22 | 1.07 | Br 55%, Er 33% |
| 44.34 | A′ | 45.05 | 43.70 | 5.40 ± 0.10 | 1.27 | Br 81% |
| 44.49 | A″ | 45.65 | 43.41 | 8.91 ± 0.07 | 2.10 | Br 82% |
| 44.72 | A′ | 45.47 | 44.04 | 5.68 ± 0.13 | 1.33 | Br 60%, Er 29% |
| 46.61 | A″ | 47.46 | 45.84 | 6.45 ± 0.11 | 1.45 | Br 85% |
| 46.69 | A′ | 47.52 | 45.92 | 6.35 ± 0.05 | 1.42 | Br 77% |
| 48.24 | A′ | 49.24 | 47.34 | 7.59 ± 0.19 | 1.65 | Br 81% |
| 48.44 | A″ | 49.06 | 47.86 | 4.76 ± 0.01 | 1.03 | Br 90% |
| 48.48 | A′ | 48.91 | 48.10 | 3.24 ± 0.07 | 0.70 | Br 82% |
| 50.06 | A″ | 51.34 | 48.91 | 9.65 ± 0.21 | 2.02 | Br 78% |
| 50.81 | A″ | 51.57 | 50.10 | 5.86 ± 0.07 | 1.21 | Br 78% |
| 51.76 | A′ | 52.56 | 51.04 | 6.07 ± 0.19 | 1.23 | Br 75% |
| 52.00 | A′ | 52.87 | 51.22 | 6.58 ± 0.14 | 1.32 | Br 71%, Er 16% |
| 52.95 | A″ | 53.95 | 52.04 | 7.63 ± 0.11 | 1.51 | Br 77% |
| 53.12 | A″ | 53.90 | 52.41 | 5.92 ± 0.10 | 1.17 | Br 78% |
| 54.68 | A″ | 55.52 | 53.90 | 6.41 ± 0.08 | 1.23 | Br 78% |
| 54.74 | A′ | 55.69 | 53.86 | 7.31 ± 0.07 | 1.40 | Br 83% |
| 54.97 | A′ | 55.82 | 54.21 | 6.42 ± 0.15 | 1.22 | Br 83% |
| 55.46 | A′ | 56.49 | 54.48 | 8.03 ± 0.03 | 1.52 | Br 83% |
| 57.48 | A″ | 58.20 | 56.83 | 5.44 ± 0.11 | 0.99 | Br 82% |
| 57.85 | A′ | 59.22 | 56.58 | 10.50 ± 0.04 | 1.90 | Br 68% |
| 58.36 | A″ | 59.18 | 57.62 | 6.19 ± 0.10 | 1.11 | Br 84% |
| 59.75 | A″ | 61.21 | 58.38 | 11.26 ± 0.03 | 1.97 | Br 81% |
| 61.45 | A′ | 62.98 | 60.04 | 11.72 ± 0.11 | 2.00 | Br 86% |
| 62.98 | A′ | 63.64 | 62.39 | 4.96 ± 0.12 | 0.82 | Br 73% |
| 64.18 | A″ | 65.01 | 63.44 | 6.25 ± 0.14 | 1.02 | Br 72% |
| 65.94 | A″ | 66.35 | 65.59 | 3.05 ± 0.16 | 0.48 | Br 63%, Er 18% |
| 66.33 | A′ | 66.94 | 65.78 | 4.62 ± 0.11 | 0.73 | Br 76% |
| 66.78 | A″ | 67.83 | 65.81 | 8.01 ± 0.07 | 1.26 | Br 80% |
| 67.15 | A′ | 67.69 | 66.67 | 4.06 ± 0.08 | 0.63 | Br 70%, Er 16% |
| 69.14 | A″ | 69.88 | 68.45 | 5.67 ± 0.04 | 0.86 | Br 77% |
| 70.20 | A′ | 71.40 | 69.08 | 9.24 ± 0.02 | 1.38 | Br 83% |
| 70.43 | A″ | 70.97 | 69.92 | 4.19 ± 0.01 | 0.62 | Br 67% |
| 71.11 | A′ | 71.68 | 70.60 | 4.29 ± 0.07 | 0.63 | Br 68%, Er 15% |
| 71.68 | A′ | 72.33 | 71.08 | 5.00 ± 0.04 | 0.73 | Br 67%, Er 18% |
| 72.55 | A″ | 73.13 | 72.03 | 4.40 ± 0.10 | 0.63 | Br 61%, Er 20% |
| 74.15 | A′ | 75.03 | 73.35 | 6.68 ± 0.10 | 0.94 | Br 71% |
| 74.77 | A″ | 75.57 | 74.03 | 6.14 ± 0.06 | 0.86 | Br 77% |
| 76.40 | A′ | 76.91 | 75.93 | 3.91 ± 0.09 | 0.54 | Br 72% |
| 77.00 | A′ | 77.93 | 76.15 | 7.09 ± 0.10 | 0.96 | Br 70% |
| 77.37 | A″ | 78.14 | 76.69 | 5.77 ± 0.16 | 0.78 | Br 70%, Te 20% |
| 77.72 | A″ | 78.95 | 76.56 | 9.48 ± 0.01 | 1.28 | Br 86% |
| 78.56 | A′ | 79.50 | 77.65 | 7.37 ± 0.09 | 0.98 | Br 84% |
| 79.64 | A″ | 80.61 | 78.72 | 7.51 ± 0.05 | 0.99 | Br 83% |
| 83.67 | A′ | 84.51 | 82.88 | 6.50 ± 0.02 | 0.81 | Br 50%, K 19%, Cl 16% |
| 84.23 | A″ | 84.88 | 83.62 | 5.00 ± 0.03 | 0.62 | Br 68% |
| 85.23 | A′ | 85.69 | 84.84 | 3.38 ± 0.19 | 0.41 | Br 56%, Cl 28% |
| 85.51 | A″ | 86.12 | 84.96 | 4.62 ± 0.10 | 0.57 | Br 54%, Cl 22%, K 16% |
| 86.07 | A′ | 86.75 | 85.44 | 5.19 ± 0.07 | 0.63 | Br 70% |
| 86.52 | A′ | 87.34 | 85.75 | 6.33 ± 0.01 | 0.77 | Br 62% |
| 86.69 | A″ | 87.79 | 85.67 | 8.45 ± 0.01 | 1.02 | Br 69% |
| 87.51 | A′ | 87.95 | 87.10 | 3.40 ± 0.01 | 0.41 | Br 76%, Te 17% |
| 88.59 | A″ | 89.13 | 88.08 | 4.17 ± 0.02 | 0.49 | Br 69%, Te 15% |
| 89.78 | A″ | 90.59 | 89.00 | 6.34 ± 0.10 | 0.74 | Br 79% |
| 89.84 | A′ | 90.76 | 88.96 | 7.15 ± 0.10 | 0.83 | Br 81% |
| 90.79 | A″ | 91.33 | 90.30 | 4.07 ± 0.06 | 0.47 | Br 45%, Cl 22%, Er 22% |
| 91.70 | A′ | 92.33 | 91.13 | 4.79 ± 0.08 | 0.55 | Br 61%, Er 18% |
| 91.98 | A″ | 92.74 | 91.32 | 5.65 ± 0.17 | 0.64 | Br 67% |
| 92.74 | A′ | 93.32 | 92.24 | 4.33 ± 0.16 | 0.49 | Br 60%, Cl 20% |
| 93.31 | A″ | 93.95 | 92.70 | 4.98 ± 0.01 | 0.56 | Br 66%, Te 16% |
| 94.87 | A′ | 95.82 | 93.97 | 7.39 ± 0.01 | 0.82 | Br 69% |
| 96.04 | A″ | 96.66 | 95.47 | 4.73 ± 0.05 | 0.52 | Br 68% |
| 98.24 | A′ | 99.06 | 97.49 | 6.25 ± 0.12 | 0.67 | Cl 67%, Br 20% |
| 99.47 | A″ | 100.35 | 98.67 | 6.66 ± 0.10 | 0.70 | Cl 64%, Br 23% |
| 101.38 | A″ | 102.18 | 100.65 | 6.09 ± 0.06 | 0.63 | Cl 46%, Br 32% |
| 101.53 | A′ | 102.60 | 100.52 | 8.29 ± 0.01 | 0.85 | Br 56%, Cl 25% |
| 102.41 | A′ | 103.41 | 101.44 | 7.85 ± 0.10 | 0.80 | Br 47%, Cl 27%, K 18% |
| 102.76 | A″ | 103.87 | 101.69 | 8.68 ± 0.14 | 0.88 | Br 68% |
| 104.26 | A′ | 105.36 | 103.21 | 8.55 ± 0.07 | 0.86 | Br 57%, Cl 21% |
| 104.81 | A″ | 105.87 | 103.80 | 8.24 ± 0.03 | 0.82 | Br 57%, Cl 20% |
| 108.32 | A″ | 108.76 | 107.90 | 3.45 ± 0.02 | 0.33 | Br 51%, Er 27% |
| 108.74 | A′ | 109.16 | 108.35 | 3.24 ± 0.04 | 0.31 | Br 59%, Er 17% |
| 110.07 | A″ | 110.58 | 109.59 | 3.96 ± 0.05 | 0.38 | Br 60% |
| 112.24 | A′ | 112.78 | 111.73 | 4.17 ± 0.01 | 0.39 | Br 44%, Er 36% |
| 112.88 | A′ | 113.41 | 112.33 | 4.30 ± 0.18 | 0.40 | Br 81% |
| 113.09 | A″ | 113.80 | 112.37 | 5.68 ± 0.24 | 0.53 | Br 84% |
| 113.85 | A′ | 114.59 | 113.12 | 5.87 ± 0.16 | 0.54 | Br 79% |
| 115.42 | A″ | 116.22 | 114.64 | 6.28 ± 0.09 | 0.57 | Br 68% |
| 117.14 | A′ | 117.60 | 116.66 | 3.76 ± 0.17 | 0.34 | Br 75%, Te 21%; stretches Te–Br |
| 118.02 | A″ | 119.23 | 116.83 | 9.56 ± 0.19 | 0.85 | Br 85% |
| 118.08 | A′ | 119.33 | 116.87 | 9.83 ± 0.18 | 0.87 | Br 86% |
| 119.44 | A″ | 119.87 | 118.99 | 3.51 ± 0.19 | 0.31 | Br 77%; stretches Te–Br |
| 120.37 | A′ | 121.56 | 119.27 | 9.12 ± 0.08 | 0.79 | Cl 70%, Br 19% |
| 121.51 | A″ | 122.67 | 120.44 | 8.90 ± 0.08 | 0.77 | Cl 66%, Br 25% |
| 124.14 | A′ | 124.76 | 123.51 | 5.00 ± 0.20 | 0.42 | Br 80% |
| 124.81 | A″ | 125.43 | 124.17 | 5.01 ± 0.22 | 0.42 | Br 83% |
| 138.29 | A′ | 138.90 | 137.68 | 4.84 ± 0.17 | 0.37 | Br 74% |
| 138.35 | A″ | 138.96 | 137.75 | 4.81 ± 0.17 | 0.36 | Br 76%, Er 17% |
| 140.99 | A′ | 141.52 | 140.46 | 4.22 ± 0.13 | 0.31 | K 50%, Br 39% |
| 142.34 | A″ | 142.88 | 141.80 | 4.28 ± 0.13 | 0.31 | K 51%, Br 37% |
| 144.65 | A′ | 145.47 | 143.82 | 6.57 ± 0.22 | 0.48 | Br 82% |
| 145.35 | A″ | 146.17 | 144.52 | 6.56 ± 0.23 | 0.47 | Br 87% |
| 148.41 | A′ | 148.98 | 147.82 | 4.62 ± 0.22 | 0.33 | Br 91%; stretches Te–Br |
| 149.41 | A″ | 149.93 | 148.89 | 4.15 ± 0.19 | 0.29 | Br 89%; stretches Te–Br |
| 152.95 | A′ | 153.51 | 152.39 | 4.45 ± 0.16 | 0.30 | Br 81%, Er 15% |
| 153.10 | A″ | 153.66 | 152.52 | 4.54 ± 0.17 | 0.31 | Br 81%, Er 16% |
| 159.98 | A′ | 160.62 | 159.33 | 5.14 ± 0.21 | 0.34 | Br 75% |
| 160.32 | A″ | 160.92 | 159.72 | 4.77 ± 0.19 | 0.31 | Br 75% |
| 161.91 | A′ | 162.28 | 161.51 | 3.09 ± 0.20 | 0.20 | Br 80%, Er 16% |
| 162.13 | A″ | 162.63 | 161.62 | 4.00 ± 0.19 | 0.26 | Br 77%, Er 17% |
| 164.13 | A″ | 164.72 | 163.52 | 4.77 ± 0.18 | 0.30 | Br 77% |
| 164.42 | A′ | 165.06 | 163.77 | 5.16 ± 0.17 | 0.33 | Br 70%, Er 21% |
| 166.19 | A′ | 166.76 | 165.62 | 4.57 ± 0.11 | 0.29 | Br 96%; stretches Te–Br |
| 166.40 | A″ | 166.99 | 165.82 | 4.67 ± 0.12 | 0.29 | Br 94%; stretches Te–Br |
| 170.15 | A″ | 170.63 | 169.63 | 3.99 ± 0.26 | 0.25 | Br 64%, Er 34% |
| 171.52 | A′ | 172.03 | 170.97 | 4.22 ± 0.25 | 0.26 | Br 63%, Er 34% |
| 173.81 | A′ | 174.24 | 173.36 | 3.51 ± 0.14 | 0.21 | Br 69%, Er 25% |
| 174.16 | A″ | 174.62 | 173.70 | 3.67 ± 0.13 | 0.22 | Br 69%, Er 26% |
| 175.73 | A′ | 176.04 | 175.42 | 2.46 ± 0.13 | 0.15 | Br 69%, Er 26% |
| 179.94 | A″ | 180.20 | 179.65 | 2.19 ± 0.13 | 0.13 | Br 66%, Er 28% |
| 191.43 | A″ | 191.74 | 191.11 | 2.49 ± 0.11 | 0.14 | Te 51%, Br 44%; stretches Te–Br |
| 192.04 | A′ | 192.75 | 191.32 | 5.68 ± 0.25 | 0.31 | Br 44%, Te 36%, Er 16%; stretches Te–Br |
| 193.64 | A′ | 193.83 | 193.44 | 1.55 ± 0.11 | 0.08 | Te 51%, Br 42%; stretches Te–Br |
| 194.76 | A″ | 195.46 | 194.04 | 5.63 ± 0.26 | 0.30 | Br 45%, Te 37%; stretches Te–Br |
| 199.88 | A″ | 200.92 | 198.80 | 8.43 ± 0.42 | 0.44 | Cl 82%; stretches Er–Cl |
| 200.10 | A′ | 201.11 | 199.05 | 8.21 ± 0.42 | 0.43 | Cl 81%; stretches Er–Cl |
| 207.28 | A′ | 208.50 | 206.03 | 9.80 ± 0.39 | 0.49 | Cl 86%; stretches Er–Cl |
| 207.94 | A″ | 209.22 | 206.65 | 10.24 ± 0.40 | 0.52 | Cl 89%; stretches Er–Cl |
| 213.15 | A′ | 213.80 | 212.50 | 5.17 ± 0.22 | 0.25 | Br 55%, Te 26%, Cl 16%; stretches Te–Br |
| 213.90 | A″ | 215.71 | 212.07 | 14.47 ± 0.56 | 0.71 | Cl 83%; stretches Er–Cl |
| 214.70 | A′ | 216.34 | 213.05 | 13.12 ± 0.48 | 0.64 | Cl 71%, Br 15%; stretches Er–Cl |
| 220.92 | A′ | 222.01 | 219.81 | 8.77 ± 0.32 | 0.42 | Br 45%, Te 30%, Cl 21%; stretches Te–Br |
| 221.97 | A″ | 222.25 | 221.67 | 2.31 ± 0.14 | 0.11 | Br 58%, Te 38%; stretches Te–Br |
| 222.68 | A″ | 223.29 | 222.05 | 4.93 ± 0.20 | 0.23 | Br 50%, Te 31%, Cl 17%; stretches Te–Br |
| 224.42 | A′ | 225.04 | 223.79 | 4.98 ± 0.16 | 0.23 | Br 61%, Te 36%; stretches Te–Br |
| 224.43 | A″ | 225.61 | 223.26 | 9.34 ± 0.30 | 0.44 | Cl 37%, Br 37%, Te 22%; stretches Te–Br |
| 226.90 | A′ | 227.56 | 226.20 | 5.42 ± 0.32 | 0.25 | Br 38%, Cl 33%, Te 24%; stretches Te–Br |
| 230.22 | A′ | 231.11 | 229.31 | 7.14 ± 0.31 | 0.32 | Br 38%, Cl 30%, Te 26%; stretches Te–Br |
| 230.48 | A′ | 230.29 | 230.65 | -1.45 ± 0.03 | -0.07 | Br 56%, Te 37%; stretches Te–Br |
| 230.80 | A″ | 231.02 | 230.57 | 1.79 ± 0.11 | 0.08 | Br 58%, Te 40%; stretches Te–Br |
| 232.39 | A″ | 232.99 | 231.77 | 4.86 ± 0.23 | 0.22 | Br 37%, Cl 32%, Te 25%; stretches Te–Br |
| 234.30 | A″ | 234.96 | 233.63 | 5.29 ± 0.20 | 0.24 | Br 50%, Te 30%, Cl 17%; stretches Te–Br |
| 235.70 | A′ | 235.94 | 235.45 | 1.93 ± 0.10 | 0.09 | Br 58%, Te 37%; stretches Te–Br |
| 241.24 | A″ | 241.89 | 240.55 | 5.31 ± 0.34 | 0.23 | Br 45%, Te 38%; stretches Te–Br |
| 241.28 | A′ | 242.02 | 240.54 | 5.91 ± 0.22 | 0.26 | Br 40%, Cl 31%, Te 24%; stretches Te–Br |
| 243.85 | A″ | 244.08 | 243.61 | 1.87 ± 0.09 | 0.08 | Br 61%, Te 36%; stretches Te–Br |
| 253.27 | A″ | 254.34 | 252.20 | 8.53 ± 0.29 | 0.35 | Cl 59%, Er 20%; stretches Er–Cl |
| 253.81 | A′ | 254.64 | 252.98 | 6.60 ± 0.25 | 0.27 | Cl 52%, Br 18%, Er 18%; stretches Er–Cl |
| 254.68 | A′ | 255.92 | 253.45 | 9.87 ± 0.29 | 0.41 | Cl 88%; stretches Er–Cl |
| 254.98 | A″ | 256.09 | 253.87 | 8.83 ± 0.29 | 0.36 | Cl 89%; stretches Er–Cl |
| 259.55 | A′ | 260.63 | 258.44 | 8.70 ± 0.41 | 0.35 | Cl 85%; stretches Er–Cl |
| 260.59 | A″ | 261.64 | 259.50 | 8.52 ± 0.42 | 0.34 | Cl 83%; stretches Er–Cl |
| 265.85 | A″ | 267.43 | 264.27 | 12.56 ± 0.40 | 0.49 | Cl 89%; stretches Er–Cl |
| 265.87 | A′ | 267.45 | 264.30 | 12.55 ± 0.40 | 0.49 | Cl 90%; stretches Er–Cl |

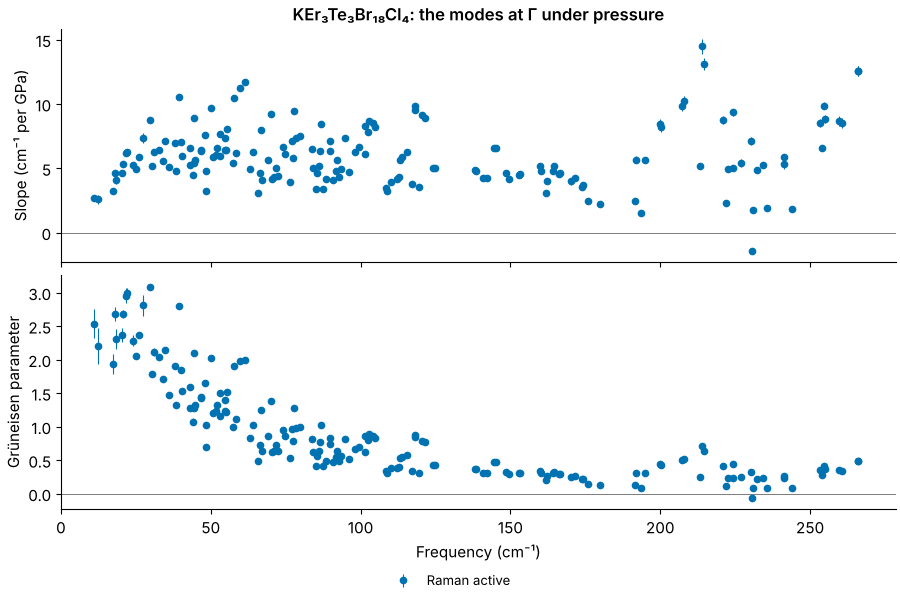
The slope with pressure (top) and the Grüneisen parameter (bottom) of each mode at Γ of ordering F1-1 (Cc). An error bar is half the difference between the slopes from squeezing and from stretching.

The error bars are numerical, and rounded up. They leave out the functional's own error, which is usually the larger, and all effects of temperature.

```
Our DFT code, r²SCAN+rVV10, the forces in the squeezed cell: 58 atoms (P1 at rest), 4×2×2 k-points, 500 eV, 14 s (median of 349 runs) on one NVIDIA H100 GPU
Our DFT code, r²SCAN+rVV10, the forces in the stretched cell: 58 atoms (P1 at rest), 4×2×2 k-points, 500 eV, 14 s (median of 349 runs) on one NVIDIA H100 GPU
```

## The linear electro-optic effect: polymorph F1 of KEr3Te3Br18Cl4

### Ordering F1-117 (P1)

It stands for 59% of the polymorph at 300 K. Its modes are its own, so what follows isn't averaged with other orderings.

The modes are from r²SCAN+rVV10, and the response to a field from r²SCAN, in our DFT code. The log of the vibrations tells of the 4f electrons.

A field changes the inverse of ε∞ by r times the field, which is the linear electro-optic effect. In a field too fast for the crystal to change its shape, r has two parts. The electrons' is −4d/n⁴ along a principal axis, from the second-harmonic tensor d that was calculated for the second harmonics, in r²SCAN. In pm/V, with the light's pairs xx, yy, zz, yz, xz and xy as rows and the field along x, y and z as columns, it is:

```
 1.510  -0.079   0.515
 0.699   0.019   1.499
-0.114  -0.228  -1.943
 0.159   1.370  -0.244
 0.515   0.145  -0.088
-0.087   0.610   0.158
```

The ions' part comes from modes that both carry a dipole p and have a Raman tensor R. A field E moves the mode by p·E/ω², which changes ε∞ by 4πR/V times that. The dipoles and tensors are those calculated for the infrared and Raman spectra. The tensors are from frozen modes in r²SCAN, in version 0.2.0. Each mode gives the following to r₂₃, the largest entry of the whole, and to its own largest entry, in pm/V:

| cm⁻¹ | Symmetry | Size of p (e/√amu) | Size of R (Å²/√amu) | To r₂₃ | Its largest |
| --- | --- | --- | --- | --- | --- |
| 10.8 | A | 0.0123 | 0.226 | 0.2040 | 0.2040 |
| 11.2 | A | 0.0145 | 0.285 | 0.3079 | 0.3079 |
| 16.7 | A | 0.0138 | 0.258 | 0.0083 | 0.0858 |
| 17.6 | A | 0.0421 | 0.300 | 0.2550 | 0.2582 |
| 18.6 | A | 0.0247 | 0.152 | 0.0221 | 0.0641 |
| 19.7 | A | 0.0285 | 0.561 | 0.2098 | 0.2511 |
| 21.0 | A | 0.0111 | 0.502 | 0.0090 | 0.0604 |
| 21.3 | A | 0.0225 | 0.485 | 0.0317 | 0.1395 |
| 21.9 | A | 0.0252 | 0.345 | -0.0259 | 0.1283 |
| 23.8 | A | 0.0308 | 0.682 | 0.2832 | 0.3025 |
| 24.8 | A | 0.0176 | 0.541 | 0.0383 | 0.0696 |
| 26.0 | A | 0.0967 | 0.779 | 0.2228 | 0.7259 |
| 27.6 | A | 0.1484 | 0.730 | 1.6294 | 1.6294 |
| 29.8 | A | 0.0248 | 0.818 | 0.0633 | 0.1772 |
| 30.2 | A | 0.0378 | 0.579 | 0.1484 | 0.2198 |
| 31.4 | A | 0.0278 | 0.343 | -0.0194 | 0.0482 |
| 32.7 | A | 0.0753 | 0.764 | 0.2067 | 0.2814 |
| 33.8 | A | 0.0392 | 0.459 | 0.0609 | 0.1037 |
| 34.4 | A | 0.0344 | 0.299 | -0.0080 | 0.0472 |
| 35.7 | A | 0.0516 | 0.727 | -0.0280 | 0.2041 |
| 37.3 | A | 0.0504 | 0.745 | -0.0660 | 0.2357 |
| 38.1 | A | 0.0080 | 0.431 | -0.0132 | 0.0168 |
| 39.0 | A | 0.0407 | 0.616 | -0.0034 | 0.1350 |
| 39.3 | A | 0.0878 | 0.910 | -0.0133 | 0.5442 |
| 40.8 | A | 0.0643 | 0.485 | 0.0067 | 0.1779 |
| 41.8 | A | 0.0467 | 1.056 | 0.0042 | 0.1673 |
| 43.2 | A | 0.0467 | 0.643 | 0.0613 | 0.0613 |
| 43.6 | A | 0.0315 | 0.757 | 0.0147 | 0.0633 |
| 44.3 | A | 0.0193 | 0.328 | 0.0070 | 0.0149 |
| 44.5 | A | 0.0383 | 0.973 | 0.0485 | 0.0868 |
| 44.7 | A | 0.0475 | 0.845 | -0.0507 | 0.1264 |
| 46.1 | A | 0.0385 | 0.393 | 0.0294 | 0.0387 |
| 47.3 | A | 0.0420 | 0.539 | -0.0055 | 0.0670 |
| 47.6 | A | 0.0585 | 0.676 | 0.0164 | 0.1175 |
| 48.1 | A | 0.1275 | 0.657 | 0.0460 | 0.1959 |
| 48.6 | A | 0.0781 | 0.464 | 0.0414 | 0.0929 |
| 49.5 | A | 0.0369 | 0.735 | 0.0002 | 0.0876 |
| 50.6 | A | 0.0467 | 0.570 | 0.0012 | 0.0690 |
| 51.4 | A | 0.0228 | 0.915 | 0.0131 | 0.0384 |
| 52.1 | A | 0.1030 | 0.599 | -0.0180 | 0.2179 |
| 52.7 | A | 0.0752 | 0.564 | 0.0275 | 0.1015 |
| 54.1 | A | 0.0792 | 0.373 | 0.0140 | 0.0806 |
| 55.1 | A | 0.1909 | 1.530 | 0.4704 | 0.4761 |
| 55.3 | A | 0.1200 | 0.818 | -0.0609 | 0.2029 |
| 56.0 | A | 0.0804 | 0.942 | -0.0157 | 0.1927 |
| 56.6 | A | 0.0962 | 0.710 | 0.0535 | 0.1046 |
| 57.7 | A | 0.0519 | 0.840 | -0.0381 | 0.0543 |
| 59.2 | A | 0.0893 | 1.084 | 0.0488 | 0.2018 |
| 59.4 | A | 0.0603 | 0.638 | -0.0016 | 0.0491 |
| 61.4 | A | 0.1623 | 1.631 | 0.6088 | 0.6088 |
| 61.9 | A | 0.0642 | 0.843 | 0.0399 | 0.0570 |
| 63.9 | A | 0.1491 | 1.070 | 0.2817 | 0.2817 |
| 64.4 | A | 0.0781 | 1.242 | -0.0085 | 0.1371 |
| 65.2 | A | 0.0757 | 0.889 | -0.0008 | 0.0932 |
| 66.5 | A | 0.0737 | 1.358 | 0.0414 | 0.1154 |
| 67.2 | A | 0.0995 | 1.070 | -0.0880 | 0.1626 |
| 67.5 | A | 0.0834 | 0.908 | -0.0712 | 0.0892 |
| 69.3 | A | 0.1555 | 1.136 | 0.1179 | 0.1795 |
| 69.8 | A | 0.1871 | 1.753 | 0.2035 | 0.5256 |
| 70.1 | A | 0.1164 | 0.920 | 0.0235 | 0.1218 |
| 71.5 | A | 0.1567 | 1.176 | -0.0413 | 0.2907 |
| 72.3 | A | 0.1038 | 1.108 | 0.0550 | 0.1150 |
| 73.2 | A | 0.0879 | 1.339 | 0.1575 | 0.1575 |
| 74.9 | A | 0.1518 | 1.591 | -0.0277 | 0.2606 |
| 75.3 | A | 0.0758 | 0.822 | 0.0618 | 0.0784 |
| 75.8 | A | 0.1079 | 1.194 | 0.0586 | 0.0931 |
| 77.5 | A | 0.1093 | 0.890 | 0.0054 | 0.0967 |
| 78.0 | A | 0.2276 | 1.020 | -0.0949 | 0.2651 |
| 78.2 | A | 0.0666 | 1.209 | -0.0434 | 0.0595 |
| 79.1 | A | 0.1374 | 0.926 | 0.0555 | 0.0882 |
| 79.9 | A | 0.1098 | 0.524 | 0.0230 | 0.0465 |
| 82.7 | A | 0.2081 | 0.922 | 0.0257 | 0.2071 |
| 83.7 | A | 0.1514 | 0.871 | 0.0841 | 0.1162 |
| 85.2 | A | 0.1323 | 1.061 | 0.1212 | 0.1535 |
| 85.6 | A | 0.2686 | 2.158 | 0.4068 | 0.6013 |
| 86.9 | A | 0.0820 | 1.416 | -0.0740 | 0.0757 |
| 87.0 | A | 0.1171 | 1.236 | 0.1558 | 0.1558 |
| 87.7 | A | 0.2077 | 0.991 | -0.0048 | 0.1500 |
| 87.9 | A | 0.0932 | 1.480 | -0.0427 | 0.0712 |
| 89.1 | A | 0.1629 | 1.270 | 0.2066 | 0.2066 |
| 89.5 | A | 0.0509 | 1.832 | 0.0001 | 0.0479 |
| 90.3 | A | 0.2297 | 0.644 | 0.1403 | 0.1403 |
| 91.1 | A | 0.0950 | 1.638 | 0.0109 | 0.0853 |
| 91.9 | A | 0.0870 | 0.618 | 0.0072 | 0.0498 |
| 92.4 | A | 0.1403 | 1.196 | -0.0021 | 0.1114 |
| 92.6 | A | 0.2344 | 2.310 | 0.0028 | 0.2557 |
| 94.3 | A | 0.1486 | 1.237 | -0.0049 | 0.0843 |
| 95.5 | A | 0.1252 | 1.689 | 0.0281 | 0.1890 |
| 97.2 | A | 0.1176 | 0.898 | 0.0145 | 0.0748 |
| 97.4 | A | 0.1759 | 1.025 | -0.0265 | 0.1438 |
| 98.7 | A | 0.1713 | 1.028 | 0.0140 | 0.1214 |
| 100.7 | A | 0.2576 | 1.850 | 0.0222 | 0.2708 |
| 101.5 | A | 0.1463 | 2.229 | -0.2064 | 0.2064 |
| 102.6 | A | 0.0573 | 1.425 | -0.0446 | 0.0446 |
| 104.0 | A | 0.0841 | 2.137 | -0.0241 | 0.0836 |
| 104.4 | A | 0.3583 | 2.071 | 0.2380 | 0.2930 |
| 105.9 | A | 0.1542 | 1.765 | 0.0951 | 0.1521 |
| 107.5 | A | 0.3068 | 1.626 | 0.0746 | 0.2181 |
| 109.7 | A | 0.2084 | 1.833 | -0.0039 | 0.2327 |
| 111.2 | A | 0.1446 | 2.499 | 0.0373 | 0.2106 |
| 111.8 | A | 0.2110 | 1.554 | 0.1215 | 0.1780 |
| 113.1 | A | 0.1510 | 1.720 | 0.0015 | 0.1298 |
| 113.5 | A | 0.3099 | 1.277 | -0.0035 | 0.1630 |
| 113.6 | A | 0.3402 | 1.272 | -0.0156 | 0.2222 |
| 114.4 | A | 0.0945 | 1.918 | 0.0704 | 0.0930 |
| 117.2 | A | 0.1738 | 1.640 | 0.0201 | 0.1002 |
| 117.8 | A | 0.4257 | 1.712 | 0.0589 | 0.4750 |
| 118.2 | A | 0.1482 | 1.681 | -0.0133 | 0.1339 |
| 119.9 | A | 0.2015 | 1.499 | -0.0028 | 0.1281 |
| 121.6 | A | 0.2410 | 1.470 | -0.0081 | 0.1028 |
| 124.5 | A | 0.2566 | 1.515 | -0.1271 | 0.1778 |
| 124.9 | A | 0.0637 | 0.686 | 0.0023 | 0.0176 |
| 126.2 | A | 0.1641 | 1.514 | -0.0514 | 0.0671 |
| 132.4 | A | 0.1961 | 0.511 | -0.0001 | 0.0409 |
| 136.6 | A | 0.1277 | 0.528 | 0.0013 | 0.0294 |
| 141.2 | A | 0.2725 | 1.403 | -0.0376 | 0.0662 |
| 143.0 | A | 0.1082 | 2.730 | -0.0251 | 0.1038 |
| 144.7 | A | 0.1433 | 2.738 | -0.0701 | 0.0842 |
| 145.5 | A | 0.2503 | 1.943 | -0.1491 | 0.1491 |
| 146.4 | A | 0.2489 | 2.304 | -0.1445 | 0.1445 |
| 149.2 | A | 0.4685 | 3.363 | -0.2093 | 0.4740 |
| 151.1 | A | 0.0877 | 3.704 | -0.0109 | 0.0814 |
| 152.3 | A | 0.2946 | 2.955 | 0.1818 | 0.1818 |
| 155.4 | A | 0.0910 | 1.238 | -0.0043 | 0.0234 |
| 158.8 | A | 0.3312 | 1.960 | 0.0754 | 0.2477 |
| 159.7 | A | 0.3072 | 1.630 | 0.0284 | 0.1174 |
| 161.4 | A | 0.3033 | 1.178 | -0.0025 | 0.0562 |
| 162.8 | A | 0.2580 | 2.541 | -0.0033 | 0.1790 |
| 165.4 | A | 0.2428 | 3.306 | -0.0003 | 0.1570 |
| 166.6 | A | 0.1887 | 3.576 | 0.0089 | 0.1971 |
| 167.4 | A | 0.3014 | 4.449 | -0.0384 | 0.2483 |
| 168.4 | A | 0.2706 | 2.557 | -0.0210 | 0.1606 |
| 169.3 | A | 0.1194 | 1.723 | -0.0073 | 0.0363 |
| 171.2 | A | 0.3346 | 3.668 | 0.0737 | 0.3699 |
| 172.0 | A | 0.1254 | 2.814 | -0.0206 | 0.1050 |
| 175.4 | A | 0.3300 | 2.548 | -0.1035 | 0.1558 |
| 179.7 | A | 0.3915 | 1.759 | 0.0296 | 0.1116 |
| 183.1 | A | 0.2524 | 2.308 | -0.0158 | 0.1193 |
| 191.5 | A | 0.5454 | 1.876 | 0.1036 | 0.1564 |
| 192.3 | A | 0.6514 | 1.205 | 0.0055 | 0.1258 |
| 194.9 | A | 0.4108 | 1.196 | 0.0058 | 0.0782 |
| 197.2 | A | 0.5658 | 2.478 | 0.1765 | 0.2866 |
| 199.0 | A | 0.4572 | 1.225 | 0.0145 | 0.0840 |
| 204.8 | A | 0.3092 | 0.435 | 0.0023 | 0.0288 |
| 207.2 | A | 0.4948 | 1.170 | 0.0160 | 0.0893 |
| 211.8 | A | 0.7052 | 9.216 | 0.4157 | 1.3847 |
| 212.5 | A | 0.1981 | 1.728 | -0.0028 | 0.0613 |
| 215.6 | A | 0.5093 | 3.933 | 0.1550 | 0.2542 |
| 219.7 | A | 0.2553 | 4.271 | -0.0203 | 0.1426 |
| 221.4 | A | 0.4512 | 3.202 | 0.0106 | 0.3047 |
| 222.0 | A | 0.1339 | 5.164 | -0.0219 | 0.0814 |
| 222.9 | A | 0.2837 | 8.811 | 0.2069 | 0.2947 |
| 223.9 | A | 0.4503 | 4.435 | 0.0148 | 0.2568 |
| 228.1 | A | 0.5239 | 5.969 | -0.0276 | 0.5341 |
| 230.6 | A | 0.3512 | 6.664 | -0.2509 | 0.2509 |
| 230.8 | A | 0.1880 | 4.258 | -0.0322 | 0.0691 |
| 232.9 | A | 0.2042 | 5.117 | -0.0511 | 0.0957 |
| 233.4 | A | 0.2209 | 4.394 | -0.0447 | 0.1365 |
| 236.4 | A | 0.3056 | 2.350 | 0.0101 | 0.0742 |
| 238.5 | A | 0.3946 | 2.869 | 0.0372 | 0.0842 |
| 239.0 | A | 0.3504 | 8.353 | -0.2521 | 0.3725 |
| 242.8 | A | 0.1393 | 1.345 | -0.0004 | 0.0182 |
| 244.5 | A | 0.1950 | 3.772 | 0.0183 | 0.0568 |
| 245.7 | A | 0.2874 | 1.458 | 0.0043 | 0.0518 |
| 247.0 | A | 0.0527 | 4.908 | -0.0026 | 0.0275 |
| 250.8 | A | 0.1508 | 5.016 | 0.0137 | 0.0657 |
| 254.5 | A | 0.2020 | 1.701 | -0.0083 | 0.0447 |
| 255.2 | A | 0.2505 | 1.766 | -0.0012 | 0.0454 |
| 260.3 | A | 0.2750 | 3.252 | 0.0477 | 0.0699 |
| 265.8 | A | 0.1018 | 1.644 | -0.0279 | 0.0279 |
| 267.7 | A | 0.2230 | 1.503 | 0.0007 | 0.0249 |

Together with the electrons' part, the tensor at zero strain is:

```
 3.793  -0.060  -1.329
 2.199  -0.066   8.449
-2.754  -0.305  -8.347
 0.278   2.529  -0.903
-1.549   0.361  -0.794
-0.250   1.469   0.588
```

So r₂₃ is 1.499 from the electrons plus 6.950 from the ions, or 8.449 pm/V. The estimate for d gives an error under 0.001, an error of 6.1 Å² in each atom's Raman slopes 3.158, the tests of the frequencies 0.005 and the error of ε∞ 0.227, which is 3.166 in quadrature. A slow field also strains the crystal, which adds a part that isn't included. The light's frequency is taken as zero.

The entries depend on the axes, which are the Cartesian ones of the relaxed cell. Over all directions the largest coefficient is 8.99, with the light polarised along (0.13, 0.04, 0.99) and the field along (-0.34, 0.00, -0.94).

#### A check with other Raman tensors

The tensors above were kept so that r agrees with the Raman spectrum. Averaged over the symmetry, they are these slopes of the cell's polarisability in Å², for a shift of one atom of each site along each axis, as xx, yy, zz, yz, xz and xy:

```
Cl1 x -0.590 -3.148 -0.694 0.709 0.745 0.256
Cl1 y -0.317 -2.891 -1.327 -0.635 0.987 -0.646
Cl1 z 0.801 -2.271 -1.042 -2.464 0.727 0.482
Cl2 x -1.104 -3.013 0.008 -0.786 0.749 -0.080
Cl2 y -0.388 2.619 1.178 -1.260 -0.926 -0.913
Cl2 z 0.869 -2.292 -0.555 1.894 0.849 -0.198
Cl3 x 0.755 0.587 -2.256 0.517 -0.313 -1.016
Cl3 y -0.009 -0.444 0.302 -2.045 -0.865 -0.235
Cl3 z -1.318 -3.220 -9.508 0.919 -2.469 1.242
Cl4 x 0.836 0.098 -1.934 -0.024 -0.111 0.820
Cl4 y -0.585 0.281 -0.622 -1.636 1.074 -0.180
Cl4 z -1.405 -3.800 -9.686 -0.795 -2.421 -0.863
Cl5 x 0.640 0.181 2.560 -0.641 -0.329 -0.616
Cl5 y -1.052 1.659 1.917 2.746 -0.075 -0.155
Cl5 z -0.219 2.615 1.364 0.422 1.730 -1.181
Cl6 x 0.448 2.206 -1.229 0.089 -0.894 0.272
Cl6 y 0.725 7.231 2.178 2.599 -0.244 0.726
Cl6 z -0.091 3.181 1.196 3.321 -1.127 -1.630
Cl7 x 3.243 2.379 -3.490 -3.214 -4.404 3.464
Cl7 y 3.508 -1.356 -0.911 -2.223 -1.783 1.992
Cl7 z -3.848 -2.778 3.326 1.085 1.150 -2.255
Cl8 x -3.196 0.067 -1.996 -1.308 1.399 0.861
Cl8 y 1.979 2.291 4.185 2.278 -0.697 -0.814
Cl8 z 1.625 2.751 1.413 3.314 -1.614 -1.471
K1 x -0.157 1.124 0.632 0.094 -0.373 0.859
K1 y 0.819 -2.569 -0.150 1.430 1.124 -0.400
K1 z 1.218 1.730 -1.556 0.506 1.767 0.905
K2 x -0.248 0.888 0.490 0.005 -0.536 -0.765
K2 y -0.278 3.015 0.961 1.482 -1.315 -0.493
K2 z 0.452 1.131 -2.288 -0.365 2.167 -0.774
Br1 x 0.708 0.521 2.786 1.047 0.024 1.153
Br1 y 0.976 -1.560 -2.326 3.593 0.229 -0.223
Br1 z 0.221 3.992 2.972 -0.308 2.226 1.562
Br2 x 1.459 2.630 -0.825 -0.340 -0.742 -0.766
Br2 y -2.429 -11.377 -4.562 4.410 0.562 0.340
Br2 z 1.245 4.951 2.993 -4.746 -1.582 2.221
Br3 x 10.208 13.561 3.540 0.987 -0.605 -10.699
Br3 y -9.650 -37.758 -8.155 -0.342 0.833 14.869
Br3 z -1.986 -5.240 1.402 -9.180 3.568 2.158
Br4 x 33.678 8.832 12.605 -1.012 -5.015 5.520
Br4 y 6.198 8.575 7.529 -3.733 -1.713 7.318
Br4 z -9.861 -6.121 -11.656 6.178 9.332 -4.084
Br5 x 34.998 8.382 11.266 1.227 -5.136 -7.145
Br5 y -7.571 -8.806 -6.704 -3.163 1.296 8.228
Br5 z -8.836 -5.041 -9.243 -5.303 8.383 3.718
Br6 x 10.616 14.238 3.316 -0.642 -0.289 11.220
Br6 y 10.039 36.175 7.670 0.436 -0.103 15.404
Br6 z -2.035 -5.307 1.695 9.082 3.585 -2.297
Br7 x 2.068 2.490 -3.430 3.901 -5.315 -4.202
Br7 y -5.121 2.400 1.090 -2.695 2.503 2.096
Br7 z -4.100 -2.172 5.335 -0.825 -0.246 2.954
Br8 x -7.162 1.763 -1.556 1.283 -1.376 -3.104
Br8 y -2.545 -15.363 -3.580 1.943 0.462 1.156
Br8 z -0.206 1.774 -1.802 -5.020 -0.857 -1.882
Br9 x -5.877 2.197 -1.027 -0.672 -1.142 2.280
Br9 y 1.855 16.950 3.141 3.060 0.085 0.988
Br9 z 0.611 3.506 -1.207 4.798 -0.746 1.551
Br10 x -4.463 -0.310 -4.910 2.217 1.191 -0.928
Br10 y -3.044 -3.197 -8.581 2.457 1.171 -1.371
Br10 z 2.170 3.468 8.096 -6.064 -3.122 2.008
Br11 x -34.871 -4.706 -18.542 6.180 -21.912 6.658
Br11 y 8.799 0.310 1.680 -8.539 3.691 -5.747
Br11 z -29.594 -8.069 -48.107 3.010 -21.408 5.863
Br12 x -36.870 -5.558 -20.295 -5.625 -22.860 -6.083
Br12 y -8.155 -0.143 -1.229 -9.302 -3.042 -7.119
Br12 z -31.601 -9.289 -44.548 -3.675 -23.160 -5.703
Br13 x -11.112 -2.920 -5.921 0.942 7.032 -0.332
Br13 y -0.305 1.931 -1.660 8.670 2.139 -1.929
Br13 z 9.716 7.937 52.397 -3.008 -12.998 2.066
Br14 x -11.718 -2.974 -4.946 -1.024 7.349 0.270
Br14 y 0.313 -2.324 2.483 8.338 -2.464 -1.930
Br14 z 10.042 7.778 51.518 3.150 -12.564 -1.984
Br15 x 3.647 2.784 11.247 1.067 -8.941 -3.189
Br15 y -1.978 -0.048 4.575 -10.363 -1.192 0.555
Br15 z -8.771 -8.833 -55.009 4.019 9.097 1.038
Br16 x -32.806 -3.354 -3.624 0.638 -0.466 4.833
Br16 y 3.155 9.455 4.409 -3.830 0.496 -5.444
Br16 z 3.012 -2.827 -2.368 3.620 -4.322 0.867
Br17 x -35.760 -3.573 -3.298 -0.320 -0.060 -5.332
Br17 y -3.529 -10.208 -4.320 -3.205 -0.190 -5.286
Br17 z 3.335 -2.185 -1.795 -3.852 -4.191 -0.440
Br18 x 2.986 1.850 7.822 -1.550 -8.651 2.905
Br18 y 2.020 -0.030 -1.265 -10.751 1.041 -0.316
Br18 z -8.818 -9.329 -43.827 -0.250 5.397 -1.720
Br19 x 1.937 -4.203 1.307 1.691 3.091 -3.887
Br19 y -6.156 -9.421 -5.738 7.967 0.382 -3.572
Br19 z -2.957 12.084 -4.359 -5.085 0.346 -0.236
Br20 x 1.942 -3.916 1.115 -1.868 3.600 3.362
Br20 y 5.620 8.535 4.821 8.578 -0.369 -4.749
Br20 z -1.711 12.154 -1.131 3.658 0.318 0.556
Br21 x 27.150 2.602 5.060 -0.970 1.912 -4.758
Br21 y -5.859 -8.618 -5.956 5.803 -1.204 4.993
Br21 z -2.998 4.670 7.145 -6.429 7.483 -0.780
Br22 x 26.676 2.227 4.811 0.751 1.966 4.332
Br22 y 5.672 8.440 5.784 5.951 1.170 4.521
Br22 z -2.844 4.893 7.753 6.541 7.220 0.775
Br23 x 24.115 7.269 7.620 2.016 0.606 3.189
Br23 y 14.763 25.538 17.458 5.111 3.710 6.600
Br23 z 0.307 8.730 4.663 9.997 3.113 5.869
Br24 x 26.846 7.351 7.141 -2.072 0.798 -2.443
Br24 y -15.407 -26.823 -16.185 5.316 -3.703 5.366
Br24 z 0.588 9.080 4.573 -10.464 3.254 -5.637
Br25 x 27.166 6.966 11.056 2.407 8.690 9.498
Br25 y 9.853 16.115 7.940 1.632 6.193 10.345
Br25 z 8.218 1.010 2.428 6.481 9.052 2.714
Br26 x 27.238 6.513 11.948 -2.614 9.161 -9.181
Br26 y -10.273 -12.500 -9.426 1.666 -6.633 8.265
Br26 z 7.622 1.089 3.240 -6.636 8.791 -2.385
Br27 x 2.018 3.315 -11.514 -0.823 -1.659 -0.565
Br27 y 2.273 9.421 10.478 11.162 5.623 6.600
Br27 z 1.482 8.267 4.727 5.196 -2.953 1.405
Br28 x 0.940 3.278 -10.412 0.051 -1.772 0.463
Br28 y -1.708 -8.938 -9.362 10.182 -5.436 6.062
Br28 z 1.180 7.491 1.327 -4.368 -4.096 -1.276
Br29 x 2.264 1.685 -11.000 -0.481 1.547 -2.167
Br29 y -0.442 0.210 4.307 -3.829 -0.762 2.005
Br29 z 0.106 -3.285 -28.023 2.258 -0.242 -1.715
Br30 x 2.862 1.676 -12.104 0.497 1.060 2.122
Br30 y 0.537 0.257 -5.224 -3.737 0.784 1.775
Br30 z 0.431 -2.847 -28.590 -1.870 -0.769 1.609
Br31 x -19.590 -5.256 -2.349 -0.308 -1.458 -1.355
Br31 y -0.493 -11.070 -4.111 -6.557 -1.083 -9.520
Br31 z -4.086 -9.821 -9.429 -6.876 -4.984 -3.308
Br32 x -19.527 -5.491 -2.673 0.158 -1.130 1.534
Br32 y 0.608 12.056 3.492 -6.241 1.143 -10.130
Br32 z -3.961 -10.006 -9.386 7.117 -4.814 3.329
Br33 x -14.183 -11.683 -10.590 10.144 9.630 -11.701
Br33 y -11.645 -28.904 -12.431 12.769 4.798 -10.024
Br33 z 6.453 5.464 11.392 -9.523 -5.417 3.972
Br34 x -15.005 -12.878 -10.842 -10.725 10.378 12.439
Br34 y 12.065 27.760 12.698 13.035 -5.270 -11.078
Br34 z 7.110 5.700 11.600 9.891 -5.836 -4.136
Br35 x 5.800 0.454 -0.123 -0.639 -1.671 2.146
Br35 y 2.782 -0.512 3.398 -1.947 -1.738 0.738
Br35 z -2.752 -3.870 -2.820 3.078 1.017 -0.847
Br36 x 6.062 0.539 0.564 0.903 -1.985 -2.138
Br36 y -3.536 0.557 -4.449 -2.243 2.210 0.952
Br36 z -3.126 -3.641 -3.428 -2.754 1.501 0.900
Te1 x -2.499 -4.794 5.092 0.363 -5.273 -2.519
Te1 y -0.658 -14.439 -3.386 -4.559 0.736 -12.778
Te1 z -5.526 0.905 -19.970 -3.410 11.587 1.614
Te2 x -2.648 -4.471 4.817 -0.616 -4.563 2.959
Te2 y 1.018 14.681 4.039 -4.078 -1.991 -12.183
Te2 z -5.272 0.705 -20.824 3.715 11.842 -1.768
Te3 x -2.879 2.391 17.618 14.050 17.491 -11.809
Te3 y -12.736 -24.116 -7.953 -7.890 8.358 7.988
Te3 z 29.987 -0.221 41.330 -6.855 15.816 10.992
Te4 x -4.949 2.398 19.250 -15.304 18.485 13.592
Te4 y 15.089 22.318 7.859 -8.529 -9.238 6.916
Te4 z 29.769 -1.642 41.605 6.677 16.523 -12.175
Te5 x -8.331 -11.205 -19.032 -1.286 -2.544 -4.399
Te5 y -15.929 -22.542 -13.911 -6.344 2.209 -10.261
Te5 z 2.510 -10.248 38.426 -5.264 -10.088 -4.228
Te6 x -8.761 -11.167 -16.088 1.617 -3.458 3.243
Te6 y 16.187 21.696 11.848 -6.560 -2.326 -9.590
Te6 z 2.260 -9.670 35.028 4.507 -7.858 4.038
Er1 x -0.260 -5.775 10.645 -0.229 -1.780 1.144
Er1 y 3.429 2.854 0.404 -0.144 -1.370 2.197
Er1 z 5.350 0.022 5.922 -0.737 -3.378 2.180
Er2 x -1.630 -6.257 9.618 -0.098 -1.019 -0.750
Er2 y -2.454 -1.507 3.249 0.266 1.059 2.257
Er2 z 4.832 -0.425 5.292 0.101 -3.442 -1.961
Er3 x -0.769 -0.303 10.613 2.999 6.321 0.480
Er3 y -0.835 -4.652 -8.278 -2.424 -5.323 -0.708
Er3 z 3.442 3.175 5.191 -0.624 -1.867 3.572
Er4 x -1.538 -2.595 8.703 -2.072 6.886 -0.069
Er4 y 2.780 5.982 8.884 -1.722 5.191 -0.491
Er4 z 2.759 1.993 3.060 1.571 -2.173 -4.562
Er5 x 0.370 2.471 -2.633 -1.549 -1.268 0.135
Er5 y -0.287 5.471 1.751 -1.249 2.564 -1.234
Er5 z -1.460 0.452 -0.131 0.786 1.418 -3.011
Er6 x -1.175 1.636 -3.917 0.266 -1.061 -0.010
Er6 y 2.310 -2.665 0.094 -1.102 -2.768 -1.735
Er6 z -0.340 1.752 3.881 -0.146 1.486 2.346
```

With them the tensor at zero strain, in pm/V, is:

```
 4.041  -0.018  -1.675
 2.215  -0.067   8.816
-3.108  -0.310  -8.223
 0.259   2.609  -0.823
-1.472   0.407  -0.702
-0.238   1.537   0.505
```

So they differ from the spectrum's by 12.1% in root mean square, have an estimated error of 0.2% of their largest entry, and give r₂₃ = 8.82, which is 4.3% from the first value; the whole tensor moves by 5.3% in root mean square, and its largest over all directions becomes 9.14.

The error bars are numerical, and rounded up. They leave out the functional's own error, which is usually the larger, and all effects of temperature.

## Thermal expansion and heat capacity of polymorph F1

The phonons here are calculated in the learned interatomic potential that was used for the structure search.

A harmonic crystal doesn't expand. A real one does because its frequencies change with strain, so that straining it can lower the phonons' free energy at the cost of some elastic energy. Two routes are taken. The first expands to first order about the static structure, which gives every direction. The second finds the least of the free energy over several volumes, which also gives the bulk modulus against temperature, but it keeps the static shape of the cell at each volume. Neither includes the change of frequency that the phonons' own amplitudes bring.

Polymorph F1 is an ensemble of orderings. The values are for ordering F1-117 (P1, 58 atoms), ordering F1-1 (P1, 58 atoms) and ordering F1-771 (P1, 58 atoms), which stand for 59%, 34% and 6% of its weight at 300 K, each for itself and for any uncalculated orderings that are assigned to it. Its values are their averages with those weights, scaled to add up to one, at every temperature, and a spread is their weighted standard deviation. Each is a periodic ordering, so disorder within a crystal isn't included.

### Ordering F1-117

The ordering (P1, 58 atoms) was taken from DFT and relaxed again in the learned potential, since phonons need a structure at rest in the forces that are used. Its volume went from 33.828 to 33.446 Å³ per atom, a change of −1.1%, and the furthest that an atom moved within the cell was 0.146 Å. The conventional cell is then a = 6.850, b = 16.919 and c = 17.414 Å, with α = 87.7°, β = 78.8° and γ = 78.5°.

The force constants come from moving each of the 58 atoms of the primitive cell by ±0.02 Å along three axes, in a supercell of 1218 atoms whose shortest repeat is 36.4 Å. On a mesh of 12×4×4 wave vectors, which avoids Γ, the frequencies reach 8.26 THz and average 3.39 THz. The lowest is 0.02 THz, so none on this mesh is imaginary.

The softest interpolated modes were calculated again in supercells that hold their wave vectors, which are given in the conventional cell's reciprocal axes.

| q | Atoms in the supercell | Lowest mode as interpolated (THz) | Calculated directly (THz) |
| --- | --- | --- | --- |
| (1/2, 1/2, 1/2) | 116 | 0.07i | 0.10 |
| (0, 0, 1/4) | 232 | 0.08i | 0.13 |

The mesh's modes are spread as follows, per atom of the crystal. Each mode is divided among the elements by their shares of its kinetic energy.

| Frequency (THz) | All | Cl | K | Br | Te | Er |
| --- | --- | --- | --- | --- | --- | --- |
| 0.00 to 0.28 | 0.0171 | 0.0005 | 0.0003 | 0.0118 | 0.0026 | 0.0019 |
| 0.28 to 0.55 | 0.0751 | 0.0026 | 0.0014 | 0.0496 | 0.0103 | 0.0111 |
| 0.55 to 0.83 | 0.1413 | 0.0061 | 0.0030 | 0.0936 | 0.0170 | 0.0216 |
| 0.83 to 1.10 | 0.1670 | 0.0062 | 0.0021 | 0.1207 | 0.0174 | 0.0206 |
| 1.10 to 1.38 | 0.2103 | 0.0080 | 0.0033 | 0.1540 | 0.0170 | 0.0280 |
| 1.38 to 1.65 | 0.1936 | 0.0093 | 0.0040 | 0.1473 | 0.0131 | 0.0199 |
| 1.65 to 1.93 | 0.1649 | 0.0108 | 0.0046 | 0.1246 | 0.0114 | 0.0134 |
| 1.93 to 2.20 | 0.1852 | 0.0148 | 0.0103 | 0.1285 | 0.0124 | 0.0191 |
| 2.20 to 2.48 | 0.1252 | 0.0114 | 0.0095 | 0.0833 | 0.0101 | 0.0109 |
| 2.48 to 2.75 | 0.1835 | 0.0290 | 0.0143 | 0.1118 | 0.0113 | 0.0172 |
| 2.75 to 3.03 | 0.1792 | 0.0248 | 0.0123 | 0.1082 | 0.0177 | 0.0162 |
| 3.03 to 3.31 | 0.1099 | 0.0206 | 0.0097 | 0.0609 | 0.0096 | 0.0092 |
| 3.31 to 3.58 | 0.1589 | 0.0170 | 0.0047 | 0.1132 | 0.0162 | 0.0079 |
| 3.58 to 3.86 | 0.0727 | 0.0154 | 0.0011 | 0.0454 | 0.0069 | 0.0040 |
| 3.86 to 4.13 | 0.0591 | 0.0030 | 0.0086 | 0.0410 | 0.0026 | 0.0039 |
| 4.13 to 4.41 | 0.0709 | 0.0036 | 0.0107 | 0.0467 | 0.0031 | 0.0069 |
| 4.41 to 4.68 | 0.0411 | 0.0011 | 0.0015 | 0.0317 | 0.0010 | 0.0058 |
| 4.68 to 4.96 | 0.0833 | 0.0013 | 0.0004 | 0.0740 | 0.0016 | 0.0061 |
| 4.96 to 5.23 | 0.0866 | 0.0029 | 0.0003 | 0.0676 | 0.0015 | 0.0143 |
| 5.23 to 5.51 | 0.0857 | 0.0029 | 0.0002 | 0.0547 | 0.0013 | 0.0266 |
| 5.51 to 5.78 | 0.0203 | 0.0005 | 0.0001 | 0.0125 | 0.0006 | 0.0066 |
| 5.78 to 6.06 | 0.0402 | 0.0078 | 0.0003 | 0.0143 | 0.0142 | 0.0036 |
| 6.06 to 6.33 | 0.0677 | 0.0306 | 0.0004 | 0.0153 | 0.0166 | 0.0048 |
| 6.33 to 6.61 | 0.0302 | 0.0221 | 0.0000 | 0.0030 | 0.0016 | 0.0034 |
| 6.61 to 6.89 | 0.0436 | 0.0246 | 0.0000 | 0.0107 | 0.0054 | 0.0029 |
| 6.89 to 7.16 | 0.0844 | 0.0279 | 0.0001 | 0.0322 | 0.0189 | 0.0053 |
| 7.16 to 7.44 | 0.1153 | 0.0330 | 0.0001 | 0.0460 | 0.0296 | 0.0066 |
| 7.44 to 7.71 | 0.0993 | 0.0270 | 0.0001 | 0.0404 | 0.0263 | 0.0056 |
| 7.71 to 7.99 | 0.0620 | 0.0304 | 0.0000 | 0.0161 | 0.0111 | 0.0043 |
| 7.99 to 8.26 | 0.0262 | 0.0186 | 0.0000 | 0.0029 | 0.0020 | 0.0026 |

#### Heat capacity and entropy

With x = hν/kT, a mode adds k·x²eˣ/(eˣ − 1)² to the heat capacity, k[x/(eˣ − 1) − ln(1 − e⁻ˣ)] to the entropy, and hν/2 + kT ln(1 − e⁻ˣ) to the free energy. These are averaged over the mesh, and given per atom. The mean square frequency is 16.32 THz², which corresponds to a Debye temperature of (h/k)·√(5⟨ν²⟩/3) = 250 K.

| T (K) | Free energy (meV) | Energy (meV) | Entropy (k) | Cv (k) | Cv (J/(g K)) |
| --- | --- | --- | --- | --- | --- |
| 0 | 21.00 | 21.00 | 0.0000 | 0.0000 | 0.0000 |
| 30 | 20.37 | 22.09 | 0.6649 | 0.9871 | 0.0951 |
| 40 | 19.65 | 23.08 | 0.9944 | 1.3079 | 0.1260 |
| 50 | 18.66 | 24.32 | 1.3154 | 1.5707 | 0.1513 |
| 75 | 15.01 | 28.26 | 2.0494 | 2.0444 | 0.1969 |
| 100 | 9.90 | 33.01 | 2.6813 | 2.3400 | 0.2254 |
| 125 | 3.52 | 38.26 | 3.2251 | 2.5266 | 0.2433 |
| 150 | −3.95 | 43.85 | 3.6972 | 2.6478 | 0.2550 |
| 200 | −21.63 | 55.59 | 4.4803 | 2.7863 | 0.2683 |
| 250 | −42.34 | 67.76 | 5.1105 | 2.8578 | 0.2752 |
| 300 | −65.52 | 80.17 | 5.6355 | 2.8988 | 0.2792 |
| 350 | −90.79 | 92.72 | 6.0844 | 2.9243 | 0.2816 |
| 400 | −117.87 | 105.36 | 6.4761 | 2.9412 | 0.2832 |
| 450 | −146.53 | 118.06 | 6.8232 | 2.9530 | 0.2844 |
| 500 | −176.61 | 130.80 | 7.1348 | 2.9614 | 0.2852 |
| 600 | −240.50 | 156.37 | 7.6758 | 2.9726 | 0.2863 |
| 700 | −308.67 | 182.02 | 8.1346 | 2.9794 | 0.2869 |
| 800 | −380.52 | 207.71 | 8.5327 | 2.9838 | 0.2874 |
| 900 | −455.59 | 233.44 | 8.8844 | 2.9868 | 0.2876 |
| 1000 | −533.53 | 259.19 | 9.1992 | 2.9890 | 0.2879 |

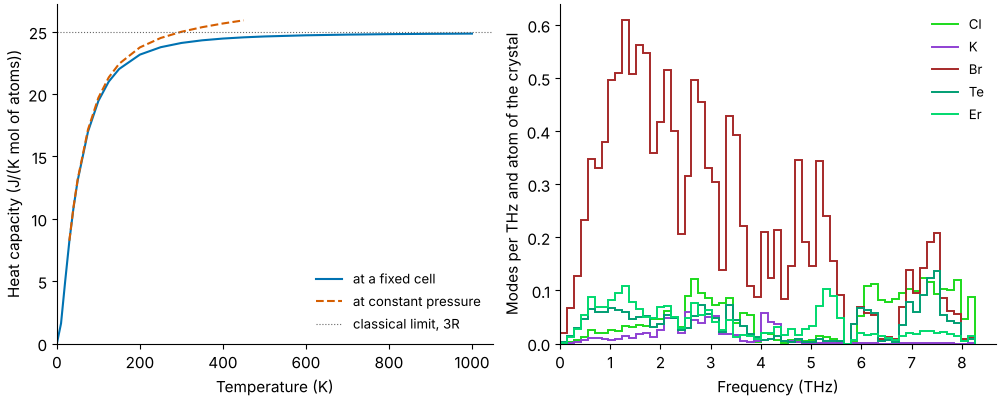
The lattice's heat capacity in ordering F1-117 (left), and the density of the phonons from which it comes, divided among the elements by their shares of each mode's kinetic energy (right). The curve at constant pressure ends before the strain from warming passes 1.7% in the mean or 3% in one direction.

#### Stiffness

The cell was strained by ±0.6% in each of the six Voigt directions, with shears as engineering strains, and its atoms were relaxed each time. x, y and z are the Cartesian axes in which the conventional cell's unit vectors are a = (1.000, 0.000, −0.001), b = (0.199, 0.980, 0.000), c = (0.195, 0.001, 0.981). Stresses are in GPa, and positive in tension.

| Strain | xx | yy | zz | yz | xz | xy | Energy (meV/atom) | Largest shift (Å) |
| --- | --- | --- | --- | --- | --- | --- | --- | --- |
| +xx | 0.134 | 0.038 | 0.047 | 0.001 | 0.004 | 0.000 | 0.087 | 0.022 |
| −xx | −0.139 | −0.040 | −0.048 | −0.001 | −0.003 | 0.000 | 0.089 | 0.022 |
| +yy | 0.038 | 0.074 | 0.047 | 0.000 | 0.005 | 0.000 | 0.049 | 0.028 |
| −yy | −0.041 | −0.081 | −0.049 | 0.000 | −0.006 | 0.000 | 0.052 | 0.029 |
| +zz | 0.046 | 0.046 | 0.120 | 0.000 | −0.005 | 0.002 | 0.077 | 0.027 |
| −zz | −0.049 | −0.050 | −0.133 | 0.000 | 0.006 | −0.001 | 0.082 | 0.025 |
| +yz | 0.000 | 0.000 | 0.000 | 0.042 | 0.000 | 0.003 | 0.026 | 0.021 |
| −yz | −0.001 | −0.001 | −0.001 | −0.042 | 0.000 | −0.003 | 0.028 | 0.021 |
| +xz | 0.003 | 0.006 | −0.006 | 0.000 | 0.023 | 0.001 | 0.015 | 0.043 |
| −xz | −0.004 | −0.007 | 0.005 | 0.000 | −0.025 | −0.001 | 0.017 | 0.042 |
| +xy | 0.000 | −0.001 | 0.001 | 0.003 | 0.001 | 0.020 | 0.014 | 0.033 |
| −xy | 0.000 | 0.000 | −0.002 | −0.003 | −0.001 | −0.020 | 0.014 | 0.034 |

Each column of the stiffness is the difference between two such stresses over 0.012. So C₁₁ = (0.134 − (−0.139))/0.012 = 22.8 GPa. Making the matrix symmetric and giving it the relaxed structure's symmetry changes no entry by more than 0.1 GPa.

| C (GPa) | xx | yy | zz | yz | xz | xy |
| --- | --- | --- | --- | --- | --- | --- |
| xx | 22.8 | 6.5 | 7.9 | 0.1 | 0.6 | 0.0 |
| yy | 6.5 | 12.9 | 8.0 | 0.0 | 1.0 | −0.1 |
| zz | 7.9 | 8.0 | 21.1 | 0.0 | −0.9 | 0.3 |
| yz | 0.1 | 0.0 | 0.0 | 7.0 | 0.0 | 0.6 |
| xz | 0.6 | 1.0 | −0.9 | 0.0 | 4.0 | 0.1 |
| xy | 0.0 | −0.1 | 0.3 | 0.6 | 0.1 | 3.3 |

Its least eigenvalue is 3.1 GPa, so it resists every strain. Its inverse is the compliance S, and one over the sum of S's upper left nine entries is the static bulk modulus under even pressure, 10.4 GPa.

#### Grüneisen parameters

The force constants were calculated again in each of the twelve strained cells. A mode with eigenvector e and angular frequency ω then has γᵢ = −⟨e|∂D/∂εᵢ|e⟩/(2ω²) = −∂ln ω/∂εᵢ, where D is the dynamical matrix, and its volume parameter is the mean of γ along x, y and z. The optical modes at Γ are these. Modes within 0.005 THz share their mean. No separate long-range electric term is added to the phonons, so the splitting of longitudinal from transverse optical modes is missing at Γ and rough near it.

| Mode | THz | Mostly | γ xx | γ yy | γ zz | γ volume |
| --- | --- | --- | --- | --- | --- | --- |
| 4 | 0.31 | Br 65% | 5.32 | 2.98 | −0.64 | 2.55 |
| 5 | 0.35 | Br 65% | 2.86 | 1.79 | 2.28 | 2.31 |
| 6 | 0.51 | Br 66% | 3.36 | 1.13 | 4.50 | 3.00 |
| 7 | 0.52 | Br 65% | 2.52 | 2.81 | 3.24 | 2.86 |
| 8 | 0.55 | Br 69% | 2.11 | 3.63 | 3.55 | 3.10 |
| 9 | 0.59 | Br 64% | 3.02 | 1.58 | 2.17 | 2.26 |
| 10 | 0.61 | Br 59% | 2.76 | 2.38 | 2.05 | 2.39 |
| 11 | 0.63 | Br 56% | 1.29 | 3.53 | 2.41 | 2.41 |
| 12 | 0.65 | Br 68% | 1.29 | 3.51 | 3.41 | 2.73 |
| 13 | 0.72 | Br 72% | 3.73 | 2.44 | 2.37 | 2.85 |
| 14 | 0.74 | Br 47% | 2.06 | 1.98 | 4.63 | 2.89 |
| 15 | 0.77 | Br 68% | 1.65 | 3.78 | 3.78 | 3.07 |
| 16 | 0.83 | Br 67% | 3.59 | 3.64 | 5.12 | 4.12 |
| 17 | 0.89 | Br 74% | 2.48 | 2.49 | 2.41 | 2.46 |
| 18 | 0.91 | Br 76% | 1.46 | 2.55 | 4.30 | 2.77 |
| 19 | 0.93 | Br 83% | 2.12 | 2.58 | 2.15 | 2.28 |
| 20 | 0.98 | Br 78% | 1.33 | 2.36 | 3.47 | 2.39 |
| 21 | 0.99 | Br 73% | 2.80 | 1.23 | 1.35 | 1.79 |
| 22 | 1.04 | Br 67% | 2.04 | 1.94 | 2.53 | 2.17 |
| 23 | 1.04 | Br 72% | 2.04 | 1.94 | 2.53 | 2.17 |
| 24 | 1.10 | Br 79% | 2.29 | 1.03 | 0.69 | 1.34 |
| 25 | 1.12 | Br 82% | 1.68 | 1.90 | 1.54 | 1.71 |
| 26 | 1.14 | Br 72% | 1.42 | 2.78 | 1.73 | 1.98 |
| 27 | 1.16 | Br 80% | 1.08 | 2.33 | 1.34 | 1.58 |
| 28 | 1.20 | Br 81% | 1.86 | 2.11 | 1.62 | 1.86 |
| 29 | 1.25 | Br 67% | 1.39 | 1.62 | 2.21 | 1.74 |
| 30 | 1.26 | Br 69% | 0.78 | 0.86 | 1.24 | 0.96 |
| 31 | 1.27 | Br 68% | 1.31 | 1.95 | 1.43 | 1.56 |
| 32 | 1.29 | Br 85% | 1.83 | 1.95 | 2.23 | 2.00 |
| 33 | 1.30 | Br 68% | 1.64 | 1.44 | 2.13 | 1.74 |
| 34 | 1.32 | Br 81% | 2.06 | 2.00 | 1.98 | 2.02 |
| 35 | 1.34 | Br 80% | 1.62 | 1.66 | 2.19 | 1.83 |
| 36 | 1.40 | Br 74% | 1.26 | 1.38 | 0.99 | 1.21 |
| 37 | 1.43 | Br 76% | 1.94 | 1.93 | 1.38 | 1.75 |
| 38 | 1.45 | Br 81% | 1.17 | 1.04 | 0.68 | 0.96 |
| 39 | 1.46 | Br 85% | 1.28 | 1.21 | 1.02 | 1.17 |
| 40 | 1.49 | Br 76% | 1.46 | 1.18 | 0.82 | 1.15 |
| 41 | 1.51 | Br 78% | 1.74 | 2.00 | 1.83 | 1.85 |
| 42 | 1.53 | Br 74% | 1.62 | 0.93 | 0.75 | 1.10 |
| 43 | 1.55 | Br 79% | 1.20 | 1.78 | 1.00 | 1.33 |
| 44 | 1.59 | Br 87% | 1.17 | 1.30 | 1.60 | 1.36 |
| 45 | 1.60 | Br 76% | 2.29 | 1.88 | 1.32 | 1.83 |
| 46 | 1.63 | Br 80% | 1.32 | 1.33 | 1.14 | 1.26 |
| 47 | 1.65 | Br 86% | 1.56 | 1.29 | 1.30 | 1.38 |
| 48 | 1.67 | Br 79% | 2.00 | 1.63 | 0.84 | 1.49 |
| 49 | 1.69 | Br 80% | 1.38 | 0.78 | 0.80 | 0.99 |
| 50 | 1.70 | Br 70% | 1.59 | 1.94 | 1.18 | 1.57 |
| 51 | 1.73 | Br 68% | 1.25 | 1.20 | 1.60 | 1.35 |
| 52 | 1.76 | Br 82% | 2.09 | 2.27 | 0.53 | 1.63 |
| 53 | 1.83 | Br 60% | 1.02 | 1.00 | 0.92 | 0.98 |
| 54 | 1.86 | Br 82% | 1.84 | 2.78 | 0.87 | 1.83 |
| 55 | 1.89 | Br 67% | 1.34 | 1.17 | 1.10 | 1.20 |
| 56 | 1.89 | Br 68% | 1.32 | 0.86 | 1.30 | 1.16 |
| 57 | 1.92 | Br 74% | 1.77 | 1.05 | 1.71 | 1.51 |
| 58 | 1.96 | Br 74% | 0.91 | 0.88 | 1.12 | 0.97 |
| 59 | 1.99 | Br 67% | 0.49 | 0.83 | 0.83 | 0.72 |
| 60 | 2.03 | Br 74% | 0.53 | 0.58 | 1.09 | 0.73 |
| 61 | 2.05 | Br 69% | 0.78 | 0.51 | 0.87 | 0.72 |
| 62 | 2.08 | Br 76% | 1.15 | 1.15 | 1.00 | 1.10 |
| 63 | 2.11 | Br 70% | 1.27 | 1.06 | 1.34 | 1.22 |
| 64 | 2.14 | Br 75% | 0.83 | 1.13 | 0.74 | 0.90 |
| 65 | 2.15 | Br 54% | 0.44 | 1.05 | 0.78 | 0.76 |
| 66 | 2.16 | Br 80% | 1.11 | 1.09 | 0.86 | 1.02 |
| 67 | 2.20 | Br 80% | 0.51 | 1.09 | 0.91 | 0.84 |
| 68 | 2.23 | Br 70% | 0.80 | 0.82 | 0.71 | 0.78 |
| 69 | 2.28 | Br 63% | 0.59 | 1.07 | 0.79 | 0.82 |
| 70 | 2.30 | Br 69% | 0.70 | 0.65 | 1.11 | 0.82 |
| 71 | 2.31 | Br 73% | 0.37 | 0.87 | 1.35 | 0.87 |
| 72 | 2.34 | Br 76% | 0.91 | 0.94 | 1.12 | 0.99 |
| 73 | 2.35 | Br 63% | 0.69 | 1.05 | 1.05 | 0.93 |
| 74 | 2.37 | Br 77% | 0.69 | 1.21 | 1.36 | 1.09 |
| 75 | 2.46 | Br 43% | 0.89 | 0.43 | 0.54 | 0.62 |
| 76 | 2.51 | Br 52% | 1.68 | 0.87 | 0.96 | 1.17 |
| 77 | 2.53 | Br 59% | 0.97 | 0.63 | 0.73 | 0.78 |
| 78 | 2.59 | Br 48% | 1.11 | 0.78 | 0.80 | 0.90 |
| 79 | 2.61 | Br 48% | 0.97 | 0.63 | 0.80 | 0.80 |
| 80 | 2.63 | Br 61% | 0.78 | 0.92 | 1.22 | 0.97 |
| 81 | 2.66 | Br 50% | 0.44 | 0.44 | 0.73 | 0.54 |
| 82 | 2.66 | Br 64% | 0.44 | 0.44 | 0.73 | 0.54 |
| 83 | 2.71 | Br 75% | 0.50 | 0.46 | 0.74 | 0.57 |
| 84 | 2.74 | Br 79% | 0.44 | 0.73 | 0.55 | 0.57 |
| 85 | 2.75 | Br 73% | 0.32 | 0.37 | 0.92 | 0.54 |
| 86 | 2.77 | Br 72% | 0.28 | 0.71 | 0.93 | 0.64 |
| 87 | 2.79 | Br 64% | 0.30 | 0.76 | 0.56 | 0.54 |
| 88 | 2.82 | Br 60% | 0.49 | 0.46 | 0.90 | 0.61 |
| 89 | 2.83 | Br 60% | 0.46 | 0.46 | 0.77 | 0.56 |
| 90 | 2.86 | Br 66% | 0.28 | 0.37 | 0.63 | 0.43 |
| 91 | 2.89 | Br 44% | 0.47 | 0.34 | 0.57 | 0.46 |
| 92 | 2.91 | Br 60% | 0.32 | 0.50 | 0.62 | 0.48 |
| 93 | 2.94 | Br 65% | 0.55 | 0.47 | 0.93 | 0.65 |
| 94 | 2.98 | Br 43% | 0.12 | 0.34 | 0.66 | 0.37 |
| 95 | 3.03 | Br 39% | 0.21 | 0.62 | 0.67 | 0.50 |
| 96 | 3.03 | Br 53% | 0.46 | 0.50 | 0.68 | 0.55 |
| 97 | 3.07 | Br 48% | 0.27 | 0.84 | 1.03 | 0.71 |
| 98 | 3.12 | Br 66% | 0.65 | 0.59 | 1.18 | 0.81 |
| 99 | 3.15 | Br 57% | 0.21 | 0.77 | 0.70 | 0.56 |
| 100 | 3.17 | Br 61% | 0.39 | 0.70 | 1.01 | 0.70 |
| 101 | 3.23 | Br 72% | 0.32 | 0.47 | 1.27 | 0.69 |
| 102 | 3.30 | Cl 58% | 1.16 | 1.10 | 1.17 | 1.14 |
| 103 | 3.33 | Br 79% | 0.36 | 0.59 | 0.75 | 0.57 |
| 104 | 3.35 | Br 65% | 0.14 | 0.55 | 0.62 | 0.44 |
| 105 | 3.38 | Br 45% | −0.14 | 0.39 | 0.38 | 0.21 |
| 106 | 3.41 | Br 64% | 0.40 | 0.35 | 0.61 | 0.46 |
| 107 | 3.44 | Br 80% | 0.76 | 0.35 | 0.55 | 0.55 |
| 108 | 3.47 | Br 67% | 0.33 | 0.30 | 0.36 | 0.33 |
| 109 | 3.49 | Br 72% | 0.30 | 0.20 | 0.94 | 0.48 |
| 110 | 3.52 | Br 85% | 0.79 | 0.62 | 0.73 | 0.71 |
| 111 | 3.54 | Br 88% | 0.89 | 0.63 | 0.72 | 0.75 |
| 112 | 3.59 | Br 70% | 0.45 | 0.32 | 0.79 | 0.52 |
| 113 | 3.63 | Br 71% | 0.47 | 0.28 | 0.60 | 0.45 |
| 114 | 3.68 | Br 52% | 0.56 | 0.75 | 0.64 | 0.65 |
| 115 | 3.70 | Br 46% | 0.64 | 0.74 | 0.64 | 0.67 |
| 116 | 3.75 | Br 75% | 0.14 | 0.56 | 0.53 | 0.41 |
| 117 | 3.98 | Br 88% | 0.26 | 0.59 | 0.61 | 0.49 |
| 118 | 4.11 | Br 83% | 0.32 | 0.30 | 0.62 | 0.41 |
| 119 | 4.20 | K 46% | 0.04 | −0.17 | 1.32 | 0.40 |
| 120 | 4.29 | Br 66% | 0.32 | 0.12 | 0.32 | 0.25 |
| 121 | 4.32 | K 45% | 0.42 | 0.25 | 1.01 | 0.56 |
| 122 | 4.38 | Br 86% | 0.46 | 0.48 | 0.54 | 0.50 |
| 123 | 4.43 | Br 83% | 0.48 | 0.44 | 0.61 | 0.51 |
| 124 | 4.58 | Br 80% | 0.64 | 0.12 | 0.63 | 0.47 |
| 125 | 4.65 | Br 78% | 0.68 | 0.29 | 0.37 | 0.44 |
| 126 | 4.70 | Br 87% | 0.58 | 0.26 | 0.37 | 0.40 |
| 127 | 4.73 | Br 89% | 0.66 | 0.19 | 0.33 | 0.40 |
| 128 | 4.80 | Br 86% | 0.44 | 0.13 | 0.29 | 0.29 |
| 129 | 4.82 | Br 90% | 0.44 | 0.10 | 0.29 | 0.28 |
| 130 | 4.90 | Br 78% | 0.94 | 0.30 | 0.45 | 0.57 |
| 131 | 5.00 | Br 80% | 0.41 | 0.19 | 0.26 | 0.28 |
| 132 | 5.10 | Br 80% | 0.41 | 0.20 | 0.16 | 0.25 |
| 133 | 5.13 | Br 77% | 0.47 | 0.21 | 0.15 | 0.28 |
| 134 | 5.14 | Br 87% | 0.53 | 0.33 | 0.12 | 0.32 |
| 135 | 5.22 | Br 69% | 0.54 | 0.21 | 0.07 | 0.27 |
| 136 | 5.23 | Br 70% | 0.53 | 0.33 | 0.18 | 0.34 |
| 137 | 5.31 | Br 65% | 0.37 | 0.19 | 0.22 | 0.26 |
| 138 | 5.32 | Br 63% | 0.48 | 0.19 | 0.21 | 0.29 |
| 139 | 5.34 | Br 60% | 0.51 | 0.13 | 0.29 | 0.31 |
| 140 | 5.49 | Br 58% | 0.55 | 0.29 | 0.30 | 0.38 |
| 141 | 5.58 | Br 68% | 0.28 | 0.13 | 0.22 | 0.21 |
| 142 | 5.78 | Te 52% | 0.26 | 0.17 | 0.03 | 0.15 |
| 143 | 5.86 | Br 46% | 0.44 | 0.26 | 0.27 | 0.32 |
| 144 | 5.90 | Te 47% | 0.32 | 0.23 | 0.10 | 0.22 |
| 145 | 5.99 | Cl 78% | 0.19 | 0.30 | 0.47 | 0.32 |
| 146 | 6.02 | Br 43% | 0.38 | 0.33 | 0.27 | 0.32 |
| 147 | 6.15 | Cl 87% | 0.98 | 0.56 | 0.67 | 0.74 |
| 148 | 6.22 | Cl 83% | 0.70 | 0.65 | 0.68 | 0.67 |
| 149 | 6.38 | Cl 87% | 1.21 | 0.65 | 0.61 | 0.82 |
| 150 | 6.58 | Cl 88% | 0.63 | 0.14 | 0.68 | 0.48 |
| 151 | 6.78 | Cl 58% | 0.46 | 0.41 | 0.41 | 0.43 |
| 152 | 6.81 | Br 66% | 0.26 | 0.11 | 0.16 | 0.18 |
| 153 | 6.94 | Br 39% | 0.33 | 0.20 | 0.27 | 0.26 |
| 154 | 6.97 | Br 46% | 0.32 | 0.36 | 0.23 | 0.30 |
| 155 | 7.09 | Cl 42% | 0.44 | 0.24 | 0.41 | 0.36 |
| 156 | 7.14 | Cl 41% | 0.32 | 0.20 | 0.42 | 0.31 |
| 157 | 7.20 | Br 48% | 0.15 | 0.25 | 0.19 | 0.20 |
| 158 | 7.23 | Cl 56% | 0.57 | 0.35 | 0.37 | 0.43 |
| 159 | 7.27 | Br 40% | 0.21 | 0.18 | 0.29 | 0.23 |
| 160 | 7.27 | Cl 44% | 0.21 | 0.18 | 0.29 | 0.23 |
| 161 | 7.36 | Br 58% | 0.15 | 0.05 | 0.06 | 0.09 |
| 162 | 7.38 | Br 52% | 0.15 | 0.20 | 0.22 | 0.19 |
| 163 | 7.44 | Cl 42% | 0.27 | 0.24 | 0.25 | 0.25 |
| 164 | 7.45 | Br 46% | 0.24 | 0.15 | 0.19 | 0.19 |
| 165 | 7.48 | Br 50% | 0.14 | −0.03 | 0.06 | 0.06 |
| 166 | 7.52 | Br 42% | 0.32 | 0.20 | 0.15 | 0.22 |
| 167 | 7.57 | Cl 38% | 0.30 | 0.15 | 0.28 | 0.25 |
| 168 | 7.61 | Br 41% | 0.23 | 0.18 | 0.26 | 0.23 |
| 169 | 7.68 | Cl 49% | 0.43 | 0.21 | 0.22 | 0.29 |
| 170 | 7.75 | Cl 47% | 0.30 | 0.14 | 0.28 | 0.24 |
| 171 | 7.80 | Br 44% | 0.24 | 0.08 | 0.20 | 0.18 |
| 172 | 7.87 | Cl 51% | 0.36 | 0.29 | 0.34 | 0.33 |
| 173 | 7.97 | Cl 86% | 0.43 | 0.43 | 0.20 | 0.35 |
| 174 | 8.13 | Cl 73% | 0.25 | 0.19 | 0.52 | 0.32 |

Over the whole mesh, with the branches numbered by frequency at each wave vector:

| Branch | Range (THz) | Mean γ | Its standard deviation | Heat capacity at 300 K (k) | Mostly |
| --- | --- | --- | --- | --- | --- |
| 1 | 0.02 to 0.37 | 12.23 | 18.83 | 0.906 | Br 70% |
| 2 | 0.10 to 0.45 | 6.57 | 5.36 | 1.000 | Br 69% |
| 3 | 0.20 to 0.52 | 2.65 | 0.60 | 1.000 | Br 67% |
| 4 | 0.28 to 0.56 | 2.66 | 0.46 | 0.999 | Br 66% |
| 5 | 0.37 to 0.61 | 2.51 | 0.60 | 0.999 | Br 65% |
| 6 | 0.43 to 0.66 | 2.53 | 0.51 | 0.999 | Br 64% |
| 7 | 0.45 to 0.69 | 2.40 | 0.38 | 0.999 | Br 65% |
| 8 | 0.49 to 0.71 | 2.43 | 0.39 | 0.999 | Br 65% |
| 9 | 0.54 to 0.75 | 2.49 | 0.34 | 0.999 | Br 66% |
| 10 | 0.57 to 0.77 | 2.44 | 0.37 | 0.999 | Br 66% |
| 11 | 0.60 to 0.80 | 2.40 | 0.41 | 0.999 | Br 65% |
| 12 | 0.63 to 0.83 | 2.35 | 0.39 | 0.999 | Br 67% |
| 13 | 0.69 to 0.85 | 2.69 | 0.54 | 0.999 | Br 70% |
| 14 | 0.72 to 0.87 | 2.50 | 0.43 | 0.999 | Br 69% |
| 15 | 0.75 to 0.91 | 2.48 | 0.47 | 0.998 | Br 69% |
| 16 | 0.83 to 0.93 | 2.39 | 0.42 | 0.998 | Br 70% |
| 17 | 0.87 to 0.97 | 2.14 | 0.33 | 0.998 | Br 71% |
| 18 | 0.89 to 0.99 | 2.16 | 0.41 | 0.998 | Br 73% |
| 19 | 0.92 to 1.02 | 2.08 | 0.29 | 0.998 | Br 73% |
| 20 | 0.97 to 1.04 | 2.04 | 0.24 | 0.998 | Br 73% |
| 21 | 0.99 to 1.06 | 2.01 | 0.20 | 0.998 | Br 74% |
| 22 | 1.02 to 1.09 | 1.97 | 0.18 | 0.998 | Br 73% |
| 23 | 1.04 to 1.11 | 1.90 | 0.18 | 0.998 | Br 73% |
| 24 | 1.06 to 1.14 | 1.92 | 0.19 | 0.997 | Br 72% |
| 25 | 1.10 to 1.16 | 1.80 | 0.19 | 0.997 | Br 73% |
| 26 | 1.13 to 1.18 | 1.80 | 0.18 | 0.997 | Br 74% |
| 27 | 1.14 to 1.20 | 1.92 | 0.24 | 0.997 | Br 73% |
| 28 | 1.19 to 1.23 | 1.84 | 0.23 | 0.997 | Br 74% |
| 29 | 1.21 to 1.26 | 1.87 | 0.30 | 0.997 | Br 71% |
| 30 | 1.23 to 1.27 | 1.63 | 0.23 | 0.997 | Br 74% |
| 31 | 1.26 to 1.29 | 1.57 | 0.26 | 0.997 | Br 74% |
| 32 | 1.28 to 1.32 | 1.53 | 0.22 | 0.996 | Br 73% |
| 33 | 1.29 to 1.34 | 1.69 | 0.24 | 0.996 | Br 74% |
| 34 | 1.31 to 1.37 | 1.68 | 0.22 | 0.996 | Br 73% |
| 35 | 1.33 to 1.39 | 1.54 | 0.17 | 0.996 | Br 73% |
| 36 | 1.35 to 1.42 | 1.39 | 0.18 | 0.996 | Br 75% |
| 37 | 1.36 to 1.44 | 1.46 | 0.18 | 0.996 | Br 75% |
| 38 | 1.38 to 1.47 | 1.43 | 0.17 | 0.996 | Br 76% |
| 39 | 1.42 to 1.49 | 1.41 | 0.22 | 0.996 | Br 76% |
| 40 | 1.44 to 1.50 | 1.37 | 0.17 | 0.995 | Br 75% |
| 41 | 1.47 to 1.53 | 1.28 | 0.15 | 0.995 | Br 75% |
| 42 | 1.51 to 1.55 | 1.31 | 0.15 | 0.995 | Br 74% |
| 43 | 1.53 to 1.58 | 1.28 | 0.13 | 0.995 | Br 77% |
| 44 | 1.56 to 1.59 | 1.37 | 0.14 | 0.995 | Br 78% |
| 45 | 1.59 to 1.63 | 1.32 | 0.12 | 0.995 | Br 77% |
| 46 | 1.61 to 1.64 | 1.33 | 0.12 | 0.994 | Br 77% |
| 47 | 1.63 to 1.67 | 1.43 | 0.12 | 0.994 | Br 76% |
| 48 | 1.66 to 1.69 | 1.43 | 0.20 | 0.994 | Br 78% |
| 49 | 1.68 to 1.72 | 1.22 | 0.15 | 0.994 | Br 79% |
| 50 | 1.70 to 1.74 | 1.24 | 0.14 | 0.994 | Br 79% |
| 51 | 1.72 to 1.75 | 1.27 | 0.12 | 0.994 | Br 78% |
| 52 | 1.74 to 1.78 | 1.30 | 0.18 | 0.993 | Br 78% |
| 53 | 1.77 to 1.84 | 1.17 | 0.09 | 0.993 | Br 75% |
| 54 | 1.80 to 1.86 | 1.26 | 0.13 | 0.993 | Br 75% |
| 55 | 1.83 to 1.93 | 1.20 | 0.17 | 0.993 | Br 70% |
| 56 | 1.87 to 1.95 | 1.09 | 0.15 | 0.992 | Br 72% |
| 57 | 1.90 to 1.97 | 1.13 | 0.15 | 0.992 | Br 66% |
| 58 | 1.94 to 1.98 | 1.16 | 0.20 | 0.992 | Br 68% |
| 59 | 1.98 to 2.02 | 0.96 | 0.13 | 0.992 | Br 71% |
| 60 | 2.01 to 2.05 | 0.84 | 0.17 | 0.991 | Br 70% |
| 61 | 2.04 to 2.07 | 0.88 | 0.11 | 0.991 | Br 71% |
| 62 | 2.05 to 2.09 | 0.95 | 0.11 | 0.991 | Br 72% |
| 63 | 2.08 to 2.12 | 0.93 | 0.16 | 0.991 | Br 69% |
| 64 | 2.11 to 2.15 | 0.97 | 0.12 | 0.990 | Br 69% |
| 65 | 2.13 to 2.17 | 0.97 | 0.09 | 0.990 | Br 68% |
| 66 | 2.15 to 2.19 | 0.95 | 0.09 | 0.990 | Br 69% |
| 67 | 2.17 to 2.22 | 0.98 | 0.10 | 0.990 | Br 69% |
| 68 | 2.19 to 2.25 | 0.97 | 0.15 | 0.990 | Br 64% |
| 69 | 2.22 to 2.28 | 0.97 | 0.12 | 0.989 | Br 67% |
| 70 | 2.24 to 2.30 | 0.94 | 0.17 | 0.989 | Br 68% |
| 71 | 2.27 to 2.34 | 1.05 | 0.15 | 0.989 | Br 68% |
| 72 | 2.32 to 2.36 | 1.04 | 0.13 | 0.988 | Br 62% |
| 73 | 2.34 to 2.40 | 0.85 | 0.11 | 0.988 | Br 68% |
| 74 | 2.36 to 2.47 | 0.88 | 0.17 | 0.988 | Br 69% |
| 75 | 2.46 to 2.51 | 0.62 | 0.12 | 0.987 | Br 50% |
| 76 | 2.50 to 2.54 | 0.93 | 0.22 | 0.987 | Br 60% |
| 77 | 2.53 to 2.57 | 0.74 | 0.12 | 0.986 | Br 61% |
| 78 | 2.57 to 2.60 | 0.70 | 0.09 | 0.986 | Br 59% |
| 79 | 2.60 to 2.63 | 0.73 | 0.08 | 0.986 | Br 58% |
| 80 | 2.62 to 2.65 | 0.73 | 0.09 | 0.985 | Br 58% |
| 81 | 2.64 to 2.68 | 0.71 | 0.08 | 0.985 | Br 57% |
| 82 | 2.66 to 2.70 | 0.63 | 0.07 | 0.985 | Br 66% |
| 83 | 2.68 to 2.72 | 0.60 | 0.11 | 0.985 | Br 66% |
| 84 | 2.70 to 2.75 | 0.65 | 0.10 | 0.984 | Br 67% |
| 85 | 2.71 to 2.77 | 0.63 | 0.09 | 0.984 | Br 67% |
| 86 | 2.75 to 2.79 | 0.58 | 0.07 | 0.984 | Br 64% |
| 87 | 2.78 to 2.81 | 0.62 | 0.05 | 0.984 | Br 65% |
| 88 | 2.79 to 2.84 | 0.62 | 0.05 | 0.983 | Br 65% |
| 89 | 2.81 to 2.86 | 0.49 | 0.06 | 0.983 | Br 64% |
| 90 | 2.83 to 2.88 | 0.51 | 0.07 | 0.983 | Br 62% |
| 91 | 2.87 to 2.91 | 0.47 | 0.09 | 0.982 | Br 57% |
| 92 | 2.90 to 2.93 | 0.53 | 0.10 | 0.982 | Br 59% |
| 93 | 2.92 to 2.96 | 0.59 | 0.10 | 0.982 | Br 59% |
| 94 | 2.94 to 2.99 | 0.65 | 0.08 | 0.981 | Br 61% |
| 95 | 2.95 to 3.03 | 0.45 | 0.14 | 0.981 | Br 49% |
| 96 | 3.01 to 3.09 | 0.55 | 0.17 | 0.980 | Br 52% |
| 97 | 3.04 to 3.12 | 0.74 | 0.15 | 0.980 | Br 58% |
| 98 | 3.06 to 3.14 | 0.54 | 0.28 | 0.980 | Br 54% |
| 99 | 3.13 to 3.17 | 0.52 | 0.06 | 0.979 | Br 67% |
| 100 | 3.15 to 3.20 | 0.54 | 0.09 | 0.979 | Br 61% |
| 101 | 3.18 to 3.26 | 0.51 | 0.12 | 0.978 | Br 52% |
| 102 | 3.28 to 3.32 | 0.92 | 0.15 | 0.977 | Cl 46% |
| 103 | 3.31 to 3.35 | 0.48 | 0.15 | 0.977 | Br 51% |
| 104 | 3.35 to 3.37 | 0.51 | 0.07 | 0.976 | Br 72% |
| 105 | 3.36 to 3.40 | 0.48 | 0.07 | 0.976 | Br 68% |
| 106 | 3.40 to 3.43 | 0.47 | 0.07 | 0.976 | Br 75% |
| 107 | 3.42 to 3.46 | 0.51 | 0.07 | 0.975 | Br 76% |
| 108 | 3.44 to 3.49 | 0.52 | 0.06 | 0.975 | Br 76% |
| 109 | 3.49 to 3.53 | 0.55 | 0.09 | 0.974 | Br 68% |
| 110 | 3.52 to 3.56 | 0.61 | 0.06 | 0.974 | Br 85% |
| 111 | 3.54 to 3.59 | 0.64 | 0.07 | 0.973 | Br 84% |
| 112 | 3.59 to 3.63 | 0.50 | 0.03 | 0.973 | Br 77% |
| 113 | 3.63 to 3.68 | 0.49 | 0.04 | 0.972 | Br 65% |
| 114 | 3.69 to 3.74 | 0.74 | 0.07 | 0.971 | Cl 49% |
| 115 | 3.70 to 3.92 | 0.50 | 0.10 | 0.970 | Br 67% |
| 116 | 3.76 to 4.00 | 0.45 | 0.02 | 0.968 | Br 72% |
| 117 | 3.98 to 4.06 | 0.47 | 0.05 | 0.966 | Br 77% |
| 118 | 4.06 to 4.12 | 0.42 | 0.04 | 0.965 | Br 74% |
| 119 | 4.08 to 4.21 | 0.39 | 0.02 | 0.964 | K 41% |
| 120 | 4.19 to 4.30 | 0.33 | 0.05 | 0.963 | Br 73% |
| 121 | 4.20 to 4.33 | 0.49 | 0.06 | 0.962 | Br 58% |
| 122 | 4.27 to 4.39 | 0.44 | 0.05 | 0.961 | Br 79% |
| 123 | 4.32 to 4.45 | 0.49 | 0.03 | 0.960 | Br 78% |
| 124 | 4.50 to 4.61 | 0.43 | 0.03 | 0.957 | Br 75% |
| 125 | 4.60 to 4.68 | 0.52 | 0.04 | 0.955 | Br 78% |
| 126 | 4.70 to 4.75 | 0.35 | 0.05 | 0.954 | Br 92% |
| 127 | 4.72 to 4.77 | 0.36 | 0.01 | 0.953 | Br 93% |
| 128 | 4.79 to 4.82 | 0.28 | 0.01 | 0.952 | Br 90% |
| 129 | 4.82 to 4.86 | 0.25 | 0.01 | 0.951 | Br 91% |
| 130 | 4.90 to 4.97 | 0.53 | 0.04 | 0.950 | Br 76% |
| 131 | 5.00 to 5.07 | 0.38 | 0.08 | 0.948 | Br 77% |
| 132 | 5.09 to 5.11 | 0.24 | 0.02 | 0.946 | Br 78% |
| 133 | 5.13 to 5.17 | 0.29 | 0.03 | 0.945 | Br 82% |
| 134 | 5.14 to 5.20 | 0.30 | 0.02 | 0.945 | Br 84% |
| 135 | 5.21 to 5.24 | 0.25 | 0.03 | 0.944 | Br 68% |
| 136 | 5.23 to 5.26 | 0.29 | 0.04 | 0.943 | Br 68% |
| 137 | 5.26 to 5.32 | 0.31 | 0.04 | 0.942 | Br 68% |
| 138 | 5.32 to 5.42 | 0.27 | 0.02 | 0.941 | Br 61% |
| 139 | 5.34 to 5.46 | 0.29 | 0.01 | 0.940 | Br 60% |
| 140 | 5.47 to 5.53 | 0.32 | 0.04 | 0.938 | Br 60% |
| 141 | 5.51 to 5.59 | 0.35 | 0.06 | 0.937 | Br 62% |
| 142 | 5.79 to 6.01 | 0.29 | 0.06 | 0.928 | Te 40% |
| 143 | 5.86 to 6.10 | 0.32 | 0.12 | 0.926 | Cl 34% |
| 144 | 5.90 to 6.20 | 0.29 | 0.10 | 0.925 | Te 33% |
| 145 | 5.99 to 6.23 | 0.29 | 0.05 | 0.924 | Te 33% |
| 146 | 6.02 to 6.29 | 0.31 | 0.07 | 0.922 | Te 35% |
| 147 | 6.15 to 6.33 | 0.61 | 0.07 | 0.920 | Cl 73% |
| 148 | 6.23 to 6.48 | 0.58 | 0.06 | 0.917 | Cl 71% |
| 149 | 6.38 to 6.63 | 0.57 | 0.17 | 0.914 | Cl 72% |
| 150 | 6.58 to 6.78 | 0.47 | 0.03 | 0.910 | Cl 87% |
| 151 | 6.78 to 6.87 | 0.38 | 0.05 | 0.906 | Cl 47% |
| 152 | 6.82 to 6.92 | 0.29 | 0.06 | 0.905 | Br 41% |
| 153 | 6.89 to 6.96 | 0.29 | 0.04 | 0.904 | Br 40% |
| 154 | 6.94 to 7.05 | 0.29 | 0.04 | 0.902 | Br 43% |
| 155 | 6.96 to 7.12 | 0.32 | 0.05 | 0.901 | Br 39% |
| 156 | 7.07 to 7.16 | 0.38 | 0.04 | 0.899 | Cl 35% |
| 157 | 7.11 to 7.23 | 0.31 | 0.08 | 0.897 | Cl 39% |
| 158 | 7.20 to 7.27 | 0.31 | 0.06 | 0.896 | Br 35% |
| 159 | 7.21 to 7.31 | 0.25 | 0.05 | 0.895 | Br 40% |
| 160 | 7.25 to 7.35 | 0.21 | 0.06 | 0.894 | Br 41% |
| 161 | 7.32 to 7.39 | 0.17 | 0.06 | 0.892 | Br 43% |
| 162 | 7.34 to 7.43 | 0.21 | 0.04 | 0.891 | Br 40% |
| 163 | 7.38 to 7.45 | 0.21 | 0.05 | 0.891 | Br 42% |
| 164 | 7.43 to 7.48 | 0.12 | 0.06 | 0.890 | Br 46% |
| 165 | 7.45 to 7.51 | 0.16 | 0.05 | 0.889 | Br 45% |
| 166 | 7.47 to 7.56 | 0.20 | 0.04 | 0.888 | Br 44% |
| 167 | 7.50 to 7.59 | 0.20 | 0.03 | 0.887 | Br 46% |
| 168 | 7.59 to 7.67 | 0.25 | 0.02 | 0.885 | Br 39% |
| 169 | 7.67 to 7.74 | 0.28 | 0.03 | 0.883 | Cl 50% |
| 170 | 7.72 to 7.79 | 0.27 | 0.03 | 0.881 | Cl 50% |
| 171 | 7.80 to 7.87 | 0.24 | 0.03 | 0.879 | Cl 40% |
| 172 | 7.87 to 7.95 | 0.21 | 0.06 | 0.877 | Cl 41% |
| 173 | 7.97 to 8.00 | 0.36 | 0.02 | 0.874 | Cl 78% |
| 174 | 8.14 to 8.26 | 0.29 | 0.02 | 0.868 | Cl 71% |

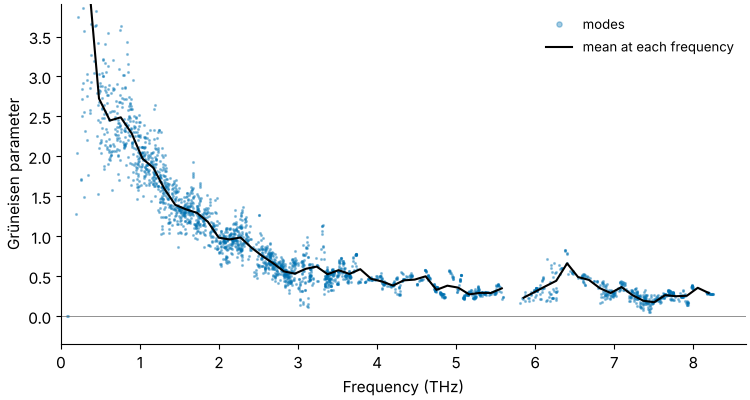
The volume Grüneisen parameters of 2,500 modes of ordering F1-117 picked at random from the mesh, of which 17 lie outside the plot. A positive one softens as the crystal swells. Modes with a negative one hold 0.0% of the heat capacity at 300 K.

#### Expansion to first order

Warming at a fixed cell builds up a thermal pressure, positive in compression, whose slope with temperature is Σ c·γᵢ/V over the modes, where c is a mode's heat capacity. Letting the cell yield turns that into α = S·Σ c·γ/V. At 300 K, Cv = 2.8988 k per atom and V = 33.446 Å³ per atom, so Cv/V = 1.1966 MPa/K.

| Direction | γ, weighted by heat capacity | Thermal pressure's slope (MPa/K) | α (10⁻⁶/K) |
| --- | --- | --- | --- |
| xx | 1.005 | 1.203 | 23.74 |
| yy | 1.020 | 1.221 | 61.80 |
| zz | 1.104 | 1.321 | 31.18 |
| yz | 0.036 | 0.043 | 6.86 |
| xz | 0.096 | 0.115 | 17.91 |
| xy | −0.039 | −0.047 | −17.39 |

The first three add up to a volume coefficient of 116.7×10⁻⁶/K, and the shears are engineering strains. The tensor's principal values are 15.9, 37.0, 63.8×10⁻⁶/K. Zero-point motion alone swells the static cell by 0.53% in volume. The heat capacity at constant pressure adds T·V·α·C·α, which is 0.1078 k per atom at 300 K.

| T (K) | γ = αBV/Cv | α along a (10⁻⁶/K) | along b | along c | α volume | Volume over the static one (%) | Cp (J/(K mol of atoms)) |
| --- | --- | --- | --- | --- | --- | --- | --- |
| 30 | 1.808 | 12.51 | 36.28 | 22.77 | 70.61 | 0.645 | 8.241 |
| 40 | 1.589 | 15.02 | 42.09 | 25.32 | 82.23 | 0.722 | 10.936 |
| 50 | 1.450 | 16.72 | 45.83 | 27.18 | 90.12 | 0.808 | 13.150 |
| 75 | 1.255 | 19.41 | 50.87 | 30.07 | 101.53 | 1.049 | 17.169 |
| 100 | 1.159 | 20.96 | 53.26 | 31.65 | 107.36 | 1.311 | 19.710 |
| 125 | 1.107 | 21.91 | 54.58 | 32.58 | 110.68 | 1.584 | 21.344 |
| 150 | 1.076 | 22.51 | 55.37 | 33.16 | 112.72 | 1.863 | 22.434 |
| 200 | 1.043 | 23.19 | 56.23 | 33.82 | 114.97 | 2.433 | 23.747 |
| 250 | 1.027 | 23.54 | 56.65 | 34.15 | 116.09 | 3.011 | 24.500 |
| 300 | 1.018 | 23.73 | 56.89 | 34.33 | 116.72 | 3.593 | 24.998 |
| 350 | 1.012 | 23.86 | 57.04 | 34.45 | 117.11 | 4.178 | 25.367 |
| 400 | 1.009 | 23.94 | 57.13 | 34.53 | 117.37 | 4.764 | 25.663 |
| 450 | 1.006 | 24.00 | 57.20 | 34.58 | 117.55 | 5.352 | 25.916 |

Under 30 K the mesh is too coarse for the few modes that count. By 500 K the strain from warming has passed 1.7% in the mean or 3% in one direction, and a theory of first order gives no value.

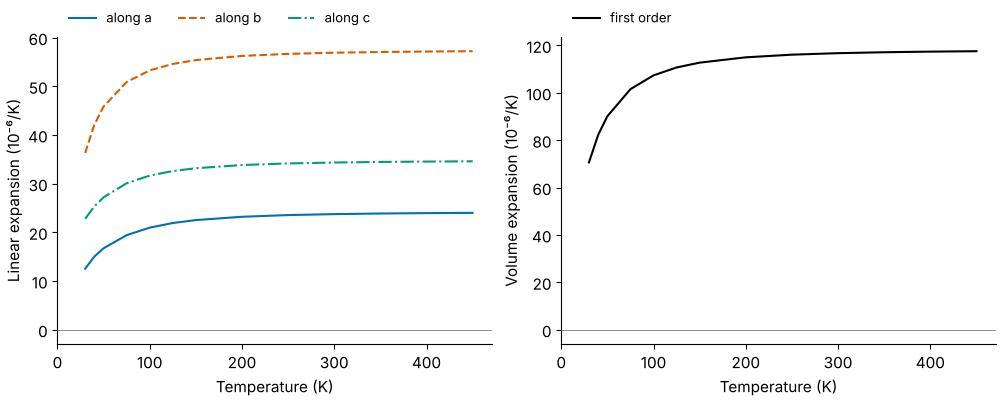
The coefficients of thermal expansion of ordering F1-117, along the conventional cell's axes to first order (left) and of its volume (right). The first-order curves end before the strain from warming passes 1.7% in the mean or 3% in one direction.

#### The quasi-harmonic approximation over volume

At each of these volumes the cell's shape and the atoms were relaxed in the static potential, and the phonons were calculated again. Energies are in meV per atom, the static one being measured from the static minimum.

| Change (%) | Volume (Å³/atom) | Static energy | Static pressure (GPa) | Lowest mode (THz) | Mean (THz) | Phonons' free energy at 0 K | 300 K | 600 K | 900 K | In the fit |
| --- | --- | --- | --- | --- | --- | --- | --- | --- | --- | --- |
| −3.5 | 32.275 | 1.50 | 0.433 | 0.08 | 3.457 | 21.45 | −62.94 | −235.44 | −448.06 | no |
| −2.0 | 32.777 | 0.46 | 0.230 | 0.08 | 3.425 | 21.25 | −64.10 | −237.74 | −451.49 | no |
| −1.0 | 33.111 | 0.11 | 0.110 | 0.08 | 3.405 | 21.12 | −64.87 | −239.25 | −453.76 | no |
| 0.0 | 33.446 | 0.00 | 0.000 | 0.03i | 3.386 | 21.00 | −65.54 | −240.54 | −455.67 | no |
| 1.0 | 33.780 | 0.11 | −0.099 | 0.13i | 3.368 | 20.89 | −66.06 | −241.49 | −457.02 | no |
| 2.0 | 34.115 | 0.41 | −0.188 | 0.20i | 3.350 | 20.78 | −66.68 | −242.67 | −458.74 | no |
| 3.5 | 34.616 | 1.18 | −0.305 | 0.23i | 3.327 | 20.64 | −67.32 | −243.80 | −460.32 | no |
| 5.0 | 35.118 | 2.30 | −0.402 | 0.26i | 3.305 | 20.51 | −68.14 | −245.38 | −462.64 | no |
| 7.0 | 35.787 | 4.20 | −0.507 | 0.29i | 3.280 | 20.35 | −69.24 | −247.50 | −465.77 | no |
| 9.5 | 36.623 | 7.10 | −0.595 | 0.30i | 3.254 | 20.19 | −70.19 | −249.26 | −468.29 | no |

Modes that are imaginary or under 0.1 THz are left out of the sums, and take their entropy with them. So the fit uses the longest run of volumes round the static one in which a real lowest mode keeps a third of its frequency, the share that is left out changes by under 0.05%, the cell relaxed, and the results lie on smooth curves.

Fewer than five volumes remain, or the least free energy lies outside them even at 0 K, so this route gives no value.

#### Error bars

The first-order calculation was repeated with a supercell of 464 atoms, a mesh of 10×4×4 and strains of ±1.0%. Its lowest mode is 0.15i THz. At 300 K the two runs give the following.

| Run | α along a (10⁻⁶/K) | along b | along c | α volume | γ = αBV/Cv | Static B (GPa) | Cp (J/(K mol of atoms)) | Entropy (J/(K mol of atoms)) |
| --- | --- | --- | --- | --- | --- | --- | --- | --- |
| Main | 23.73 | 56.89 | 34.33 | 116.72 | 1.02 | 10.43 | 25.00 | 46.86 |
| Repeated | 26.12 | 51.98 | 34.07 | 113.50 | 0.99 | 10.44 | 24.94 | 46.85 |

The potential was tested against r²SCAN+rVV10 in a cell of 58 atoms of ordering F1-117, at rest and with every atom moved at random by about 0.06 Å along each axis, one way and then the opposite way. The part of the forces that changes sign is harmonic, and the part that keeps its sign is anharmonic.

| Part | DFT's rms force (eV/Å) | The potential's over DFT's, by least squares | Rms miss |
| --- | --- | --- | --- |
| Harmonic | 0.4214 | 1.03 | 6% |
| Anharmonic | 0.0879 | 1.02 | 6% |

Scaling each set of constants to match DFT gives a further row. The expansion goes as the cubic constants over the square of the harmonic ones, γ as their plain ratio, B as the harmonic ones, and the entropy as −1.5R times their logarithm.

| Value | Source | Arithmetic | Change |
| --- | --- | --- | --- |
| Volume expansion, first order (10⁻⁶/K) | supercell, mesh and strain | 113.50 − 116.72 | −3.22 |
| Volume expansion, first order (10⁻⁶/K) | the potential against DFT | 116.72 × (1.03²/1.02 − 1) | 4.68 |
| Grüneisen parameter, αBV/Cv | supercell, mesh and strain | 0.99 − 1.02 | −0.03 |
| Grüneisen parameter, αBV/Cv | the potential against DFT | 1.02 × (1.03/1.02 − 1) | 0.01 |
| Cp (J/(K mol of atoms)) | supercell, mesh and strain | 24.94 − 25.00 | −0.06 |
| Cp (J/(K mol of atoms)) | the expansion's bar | 2 × 5.68/116.72 × 0.90, which is Cp − Cv | 0.09 |
| Vibrational entropy (J/(K mol of atoms)) | supercell, mesh and strain | 46.85 − 46.86 | −0.01 |
| Vibrational entropy (J/(K mol of atoms)) | the potential against DFT | 1.5R × ln 1.03 | 0.37 |
| Static bulk modulus (GPa) | supercell, mesh and strain | 10.44 − 10.43 | 0.01 |
| Static bulk modulus (GPa) | the potential against DFT | 10.43 × (1/1.03 − 1) | −0.30 |

A value's bar is the root of the sum of the squares of its changes, and at least one in the last place that is printed.

### Ordering F1-1

The ordering (P1, 58 atoms) was taken from DFT and relaxed again in the learned potential, since phonons need a structure at rest in the forces that are used. Its volume went from 33.650 to 33.324 Å³ per atom, a change of −1.0%, and the furthest that an atom moved within the cell was 0.124 Å. The conventional cell is then a = 6.830, b = 16.806 and c = 17.494 Å, with α = 87.9°, β = 79.4° and γ = 78.3°.

The force constants come from moving each of the 58 atoms of the primitive cell by ±0.02 Å along three axes, in a supercell of 1218 atoms whose shortest repeat is 36.4 Å. On a mesh of 12×4×4 wave vectors, which avoids Γ, the frequencies reach 8.03 THz and average 3.39 THz. The lowest is 0.08 THz, so none is imaginary.

The mesh's modes are spread as follows, per atom of the crystal. Each mode is divided among the elements by their shares of its kinetic energy.

| Frequency (THz) | All | Cl | K | Br | Te | Er |
| --- | --- | --- | --- | --- | --- | --- |
| 0.00 to 0.27 | 0.0090 | 0.0004 | 0.0001 | 0.0056 | 0.0014 | 0.0015 |
| 0.27 to 0.54 | 0.0713 | 0.0021 | 0.0013 | 0.0482 | 0.0100 | 0.0097 |
| 0.54 to 0.80 | 0.1358 | 0.0049 | 0.0029 | 0.0909 | 0.0161 | 0.0209 |
| 0.80 to 1.07 | 0.1591 | 0.0056 | 0.0024 | 0.1152 | 0.0170 | 0.0190 |
| 1.07 to 1.34 | 0.2116 | 0.0076 | 0.0034 | 0.1550 | 0.0166 | 0.0288 |
| 1.34 to 1.61 | 0.1798 | 0.0065 | 0.0032 | 0.1372 | 0.0119 | 0.0210 |
| 1.61 to 1.87 | 0.1731 | 0.0069 | 0.0054 | 0.1354 | 0.0124 | 0.0130 |
| 1.87 to 2.14 | 0.1827 | 0.0114 | 0.0086 | 0.1296 | 0.0124 | 0.0206 |
| 2.14 to 2.41 | 0.1397 | 0.0084 | 0.0107 | 0.0965 | 0.0119 | 0.0121 |
| 2.41 to 2.68 | 0.1473 | 0.0273 | 0.0139 | 0.0863 | 0.0078 | 0.0120 |
| 2.68 to 2.94 | 0.2003 | 0.0278 | 0.0099 | 0.1264 | 0.0195 | 0.0166 |
| 2.94 to 3.21 | 0.1160 | 0.0160 | 0.0101 | 0.0698 | 0.0110 | 0.0092 |
| 3.21 to 3.48 | 0.1360 | 0.0164 | 0.0051 | 0.0890 | 0.0144 | 0.0110 |
| 3.48 to 3.75 | 0.1151 | 0.0221 | 0.0021 | 0.0762 | 0.0093 | 0.0055 |
| 3.75 to 4.02 | 0.0264 | 0.0006 | 0.0030 | 0.0180 | 0.0033 | 0.0017 |
| 4.02 to 4.28 | 0.0770 | 0.0023 | 0.0184 | 0.0461 | 0.0021 | 0.0081 |
| 4.28 to 4.55 | 0.0454 | 0.0010 | 0.0007 | 0.0368 | 0.0022 | 0.0048 |
| 4.55 to 4.82 | 0.0469 | 0.0005 | 0.0001 | 0.0418 | 0.0016 | 0.0029 |
| 4.82 to 5.09 | 0.0806 | 0.0033 | 0.0004 | 0.0649 | 0.0015 | 0.0106 |
| 5.09 to 5.35 | 0.1246 | 0.0044 | 0.0005 | 0.0904 | 0.0012 | 0.0282 |
| 5.35 to 5.62 | 0.0361 | 0.0010 | 0.0002 | 0.0221 | 0.0005 | 0.0122 |
| 5.62 to 5.89 | 0.0088 | 0.0004 | 0.0001 | 0.0036 | 0.0043 | 0.0004 |
| 5.89 to 6.16 | 0.0456 | 0.0102 | 0.0004 | 0.0150 | 0.0160 | 0.0041 |
| 6.16 to 6.42 | 0.0835 | 0.0516 | 0.0002 | 0.0122 | 0.0125 | 0.0070 |
| 6.42 to 6.69 | 0.0162 | 0.0125 | 0.0000 | 0.0010 | 0.0004 | 0.0022 |
| 6.69 to 6.96 | 0.0709 | 0.0352 | 0.0000 | 0.0196 | 0.0101 | 0.0060 |
| 6.96 to 7.23 | 0.0609 | 0.0144 | 0.0001 | 0.0267 | 0.0164 | 0.0034 |
| 7.23 to 7.50 | 0.1351 | 0.0285 | 0.0001 | 0.0616 | 0.0398 | 0.0050 |
| 7.50 to 7.76 | 0.0729 | 0.0289 | 0.0001 | 0.0244 | 0.0153 | 0.0043 |
| 7.76 to 8.03 | 0.0923 | 0.0557 | 0.0000 | 0.0166 | 0.0115 | 0.0086 |

#### Heat capacity and entropy

With x = hν/kT, a mode adds k·x²eˣ/(eˣ − 1)² to the heat capacity, k[x/(eˣ − 1) − ln(1 − e⁻ˣ)] to the entropy, and hν/2 + kT ln(1 − e⁻ˣ) to the free energy. These are averaged over the mesh, and given per atom. The mean square frequency is 16.42 THz², which corresponds to a Debye temperature of (h/k)·√(5⟨ν²⟩/3) = 251 K.

| T (K) | Free energy (meV) | Energy (meV) | Entropy (k) | Cv (k) | Cv (J/(g K)) |
| --- | --- | --- | --- | --- | --- |
| 0 | 21.06 | 21.06 | 0.0000 | 0.0000 | 0.0000 |
| 30 | 20.44 | 22.14 | 0.6599 | 0.9880 | 0.0951 |
| 40 | 19.72 | 23.14 | 0.9895 | 1.3084 | 0.1260 |
| 50 | 18.73 | 24.38 | 1.3106 | 1.5703 | 0.1512 |
| 75 | 15.10 | 28.31 | 2.0441 | 2.0427 | 0.1967 |
| 100 | 10.00 | 33.05 | 2.6755 | 2.3384 | 0.2252 |
| 125 | 3.64 | 38.31 | 3.2190 | 2.5254 | 0.2432 |
| 150 | −3.82 | 43.89 | 3.6909 | 2.6470 | 0.2549 |
| 200 | −21.48 | 55.63 | 4.4739 | 2.7862 | 0.2683 |
| 250 | −42.15 | 67.81 | 5.1041 | 2.8580 | 0.2752 |
| 300 | −65.31 | 80.22 | 5.6291 | 2.8992 | 0.2792 |
| 350 | −90.55 | 92.77 | 6.0781 | 2.9249 | 0.2817 |
| 400 | −117.60 | 105.41 | 6.4699 | 2.9419 | 0.2833 |
| 450 | −146.24 | 118.11 | 6.8171 | 2.9537 | 0.2845 |
| 500 | −176.30 | 130.86 | 7.1288 | 2.9623 | 0.2853 |
| 600 | −240.13 | 156.44 | 7.6700 | 2.9735 | 0.2864 |
| 700 | −308.25 | 182.09 | 8.1289 | 2.9803 | 0.2870 |
| 800 | −380.06 | 207.80 | 8.5272 | 2.9848 | 0.2874 |
| 900 | −455.08 | 233.53 | 8.8789 | 2.9879 | 0.2877 |
| 1000 | −532.97 | 259.29 | 9.1938 | 2.9900 | 0.2880 |

#### Stiffness

The cell was strained by ±0.6% in each of the six Voigt directions, with shears as engineering strains, and its atoms were relaxed each time. x, y and z are the Cartesian axes in which the conventional cell's unit vectors are a = (−1.000, −0.001, 0.002), b = (−0.204, 0.979, 0.000), c = (−0.185, 0.000, −0.983). Stresses are in GPa, and positive in tension.

| Strain | xx | yy | zz | yz | xz | xy | Energy (meV/atom) | Largest shift (Å) |
| --- | --- | --- | --- | --- | --- | --- | --- | --- |
| +xx | 0.133 | 0.039 | 0.047 | 0.000 | 0.004 | 0.000 | 0.084 | 0.023 |
| −xx | −0.139 | −0.040 | −0.049 | 0.000 | −0.003 | 0.000 | 0.088 | 0.022 |
| +yy | 0.038 | 0.077 | 0.045 | 0.000 | 0.007 | 0.000 | 0.051 | 0.029 |
| −yy | −0.041 | −0.083 | −0.048 | 0.000 | −0.007 | 0.000 | 0.051 | 0.029 |
| +zz | 0.046 | 0.045 | 0.121 | 0.000 | −0.006 | 0.000 | 0.079 | 0.019 |
| −zz | −0.050 | −0.049 | −0.134 | 0.000 | 0.008 | 0.000 | 0.084 | 0.019 |
| +yz | 0.000 | −0.001 | −0.001 | 0.042 | 0.000 | 0.003 | 0.027 | 0.020 |
| −yz | 0.000 | −0.001 | −0.001 | −0.042 | 0.000 | −0.003 | 0.029 | 0.020 |
| +xz | 0.003 | 0.007 | −0.007 | 0.000 | 0.028 | 0.000 | 0.020 | 0.038 |
| −xz | −0.004 | −0.008 | 0.006 | 0.000 | −0.029 | 0.000 | 0.020 | 0.037 |
| +xy | 0.000 | 0.000 | 0.000 | 0.003 | 0.000 | 0.021 | 0.015 | 0.033 |
| −xy | 0.000 | 0.000 | 0.000 | −0.003 | 0.000 | −0.021 | 0.015 | 0.033 |

Each column of the stiffness is the difference between two such stresses over 0.012. So C₁₁ = (0.133 − (−0.139))/0.012 = 22.7 GPa. Making the matrix symmetric and giving it the relaxed structure's symmetry changes no entry by more than 0.1 GPa.

| C (GPa) | xx | yy | zz | yz | xz | xy |
| --- | --- | --- | --- | --- | --- | --- |
| xx | 22.7 | 6.6 | 8.0 | 0.0 | 0.6 | 0.0 |
| yy | 6.6 | 13.3 | 7.8 | 0.0 | 1.2 | 0.0 |
| zz | 8.0 | 7.8 | 21.2 | 0.0 | −1.2 | 0.0 |
| yz | 0.0 | 0.0 | 0.0 | 7.0 | 0.0 | 0.5 |
| xz | 0.6 | 1.2 | −1.2 | 0.0 | 4.7 | 0.0 |
| xy | 0.0 | 0.0 | 0.0 | 0.5 | 0.0 | 3.5 |

Its least eigenvalue is 3.4 GPa, so it resists every strain. Its inverse is the compliance S, and one over the sum of S's upper left nine entries is the static bulk modulus under even pressure, 10.5 GPa.

#### Grüneisen parameters

The force constants were calculated again in each of the twelve strained cells. A mode with eigenvector e and angular frequency ω then has γᵢ = −⟨e|∂D/∂εᵢ|e⟩/(2ω²) = −∂ln ω/∂εᵢ, where D is the dynamical matrix, and its volume parameter is the mean of γ along x, y and z. The optical modes at Γ are these. Each tensor is given the relaxed structure's symmetry, since a supercell can have less. Modes within 0.005 THz share their mean. No separate long-range electric term is added to the phonons, so the splitting of longitudinal from transverse optical modes is missing at Γ and rough near it.

| Mode | THz | Mostly | γ xx | γ yy | γ zz | γ volume |
| --- | --- | --- | --- | --- | --- | --- |
| 4 | 0.32 | Br 65% | 5.77 | 3.66 | −0.23 | 3.07 |
| 5 | 0.37 | Br 66% | 4.70 | 2.40 | 3.09 | 3.40 |
| 6 | 0.52 | Br 63% | 1.85 | 2.56 | 3.34 | 2.58 |
| 7 | 0.54 | Br 66% | 2.01 | 1.00 | 4.97 | 2.66 |
| 8 | 0.56 | Br 72% | 2.64 | 2.89 | 2.52 | 2.68 |
| 9 | 0.60 | Br 67% | 4.45 | 2.37 | 2.93 | 3.25 |
| 10 | 0.62 | Br 57% | 3.38 | 2.26 | 4.10 | 3.25 |
| 11 | 0.64 | Br 58% | 0.92 | 3.79 | 0.92 | 1.88 |
| 12 | 0.65 | Br 70% | 0.87 | 3.60 | 4.10 | 2.86 |
| 13 | 0.72 | Br 71% | 4.47 | 2.65 | 1.64 | 2.92 |
| 14 | 0.75 | Br 44% | 1.37 | 1.57 | 4.07 | 2.33 |
| 15 | 0.78 | Br 73% | 0.96 | 2.92 | 3.06 | 2.31 |
| 16 | 0.85 | Br 69% | 0.28 | 3.14 | 4.72 | 2.71 |
| 17 | 0.88 | Br 71% | 4.31 | 2.57 | 4.20 | 3.70 |
| 18 | 0.91 | Br 69% | 2.37 | 2.64 | 0.22 | 1.74 |
| 19 | 0.94 | Br 87% | 2.09 | 1.89 | 2.97 | 2.32 |
| 20 | 0.99 | Br 77% | 1.34 | 1.86 | 2.83 | 2.01 |
| 21 | 0.99 | Br 73% | 1.34 | 1.86 | 2.83 | 2.01 |
| 22 | 1.04 | Br 70% | 2.22 | 2.15 | 3.40 | 2.59 |
| 23 | 1.06 | Br 64% | 1.46 | 1.62 | 1.36 | 1.48 |
| 24 | 1.11 | Br 80% | 2.43 | 1.01 | 0.80 | 1.41 |
| 25 | 1.13 | Br 88% | 2.16 | 1.78 | 0.83 | 1.59 |
| 26 | 1.15 | Br 66% | 1.45 | 3.23 | 2.11 | 2.26 |
| 27 | 1.18 | Br 82% | 1.46 | 2.10 | 1.74 | 1.77 |
| 28 | 1.18 | Br 72% | 1.49 | 1.90 | 1.28 | 1.55 |
| 29 | 1.25 | Br 90% | 1.27 | 1.07 | 0.83 | 1.06 |
| 30 | 1.28 | Br 57% | 0.05 | 1.86 | 1.16 | 1.02 |
| 31 | 1.29 | Br 70% | 1.39 | 1.25 | 1.63 | 1.43 |
| 32 | 1.30 | Br 66% | 1.39 | 1.25 | 1.63 | 1.43 |
| 33 | 1.30 | Br 81% | 2.20 | 1.41 | 2.01 | 1.87 |
| 34 | 1.31 | Br 78% | 1.79 | 1.94 | 2.33 | 2.02 |
| 35 | 1.35 | Br 73% | 1.44 | 1.70 | 0.84 | 1.33 |
| 36 | 1.36 | Br 80% | 1.95 | 2.34 | 2.58 | 2.29 |
| 37 | 1.45 | Br 83% | 1.43 | 1.15 | 0.46 | 1.02 |
| 38 | 1.45 | Br 71% | 1.43 | 1.15 | 0.46 | 1.02 |
| 39 | 1.46 | Br 85% | 0.99 | 0.63 | 1.04 | 0.88 |
| 40 | 1.50 | Br 84% | 1.71 | 1.39 | 0.98 | 1.36 |
| 41 | 1.52 | Br 78% | 1.34 | 1.01 | 0.59 | 0.98 |
| 42 | 1.53 | Br 84% | 1.50 | 1.48 | 1.63 | 1.54 |
| 43 | 1.57 | Br 79% | 1.00 | 2.05 | 1.30 | 1.45 |
| 44 | 1.58 | Br 71% | 1.64 | 1.89 | 1.47 | 1.67 |
| 45 | 1.60 | Br 84% | 1.17 | 1.16 | 0.88 | 1.07 |
| 46 | 1.62 | Br 80% | 0.79 | 1.20 | 1.09 | 1.03 |
| 47 | 1.62 | Br 79% | 2.12 | 2.34 | 1.29 | 1.92 |
| 48 | 1.64 | Br 85% | 2.04 | 1.80 | 2.86 | 2.23 |
| 49 | 1.67 | Br 82% | 1.40 | 1.39 | 1.16 | 1.32 |
| 50 | 1.70 | Br 78% | 1.39 | 1.01 | 0.94 | 1.11 |
| 51 | 1.73 | Br 87% | 1.88 | 1.53 | 1.07 | 1.49 |
| 52 | 1.74 | Br 69% | 0.89 | 2.56 | 0.76 | 1.40 |
| 53 | 1.80 | Br 73% | 2.12 | 2.03 | 0.57 | 1.57 |
| 54 | 1.81 | Br 83% | 1.46 | 1.38 | 1.00 | 1.28 |
| 55 | 1.89 | Br 76% | 0.06 | 2.14 | 0.81 | 1.00 |
| 56 | 1.90 | Br 75% | 0.42 | 1.31 | 0.56 | 0.76 |
| 57 | 1.97 | Br 69% | −0.02 | 1.06 | 1.11 | 0.71 |
| 58 | 1.97 | Br 76% | −0.02 | 1.06 | 1.11 | 0.71 |
| 59 | 1.99 | Br 68% | 0.24 | 0.55 | 0.61 | 0.47 |
| 60 | 2.00 | Br 72% | 1.23 | 0.99 | 0.59 | 0.94 |
| 61 | 2.03 | Br 69% | 0.97 | 0.71 | 0.86 | 0.84 |
| 62 | 2.09 | Br 79% | 1.32 | 1.12 | 1.10 | 1.18 |
| 63 | 2.11 | Br 70% | 0.79 | 0.72 | 0.62 | 0.71 |
| 64 | 2.11 | Br 76% | 0.79 | 0.72 | 0.62 | 0.71 |
| 65 | 2.16 | Br 54% | 0.95 | 0.37 | 1.15 | 0.82 |
| 66 | 2.17 | Br 73% | 0.96 | 1.46 | 0.23 | 0.89 |
| 67 | 2.23 | Br 71% | 0.58 | 1.11 | 0.95 | 0.88 |
| 68 | 2.24 | Br 80% | 0.47 | 1.08 | 0.77 | 0.77 |
| 69 | 2.26 | Br 67% | 0.61 | 0.48 | 0.83 | 0.64 |
| 70 | 2.30 | Br 84% | 1.42 | 1.30 | 1.42 | 1.38 |
| 71 | 2.31 | Br 70% | 1.64 | 1.12 | 0.64 | 1.13 |
| 72 | 2.34 | Br 72% | 0.40 | 0.94 | 1.18 | 0.84 |
| 73 | 2.34 | Br 63% | 0.40 | 0.94 | 1.18 | 0.84 |
| 74 | 2.37 | Br 80% | 0.77 | 1.19 | 1.16 | 1.04 |
| 75 | 2.48 | Cl 40% | 0.33 | 0.90 | 1.06 | 0.76 |
| 76 | 2.52 | Br 50% | 2.32 | 0.86 | 0.61 | 1.26 |
| 77 | 2.52 | Br 65% | 2.32 | 0.86 | 0.61 | 1.26 |
| 78 | 2.55 | Cl 44% | 0.37 | 0.63 | 0.90 | 0.63 |
| 79 | 2.61 | Br 64% | 0.57 | 0.24 | 0.92 | 0.58 |
| 80 | 2.63 | Br 63% | 0.98 | 0.98 | 1.20 | 1.05 |
| 81 | 2.65 | Br 80% | 0.34 | 0.33 | 1.13 | 0.60 |
| 82 | 2.68 | Br 66% | −0.45 | 0.52 | 0.43 | 0.17 |
| 83 | 2.70 | Br 62% | 0.65 | 0.44 | 0.71 | 0.60 |
| 84 | 2.73 | Br 77% | 0.37 | 0.85 | 1.10 | 0.77 |
| 85 | 2.74 | Br 81% | 0.52 | 0.72 | 0.60 | 0.61 |
| 86 | 2.74 | Br 61% | 0.52 | 0.72 | 0.60 | 0.61 |
| 87 | 2.79 | Br 63% | 0.74 | 0.52 | 1.13 | 0.80 |
| 88 | 2.84 | Br 71% | 0.28 | 0.38 | 0.54 | 0.40 |
| 89 | 2.85 | Br 62% | 0.28 | 0.38 | 0.54 | 0.40 |
| 90 | 2.87 | Br 61% | 0.89 | 0.48 | 0.83 | 0.73 |
| 91 | 2.88 | Cl 53% | 0.67 | 0.54 | 1.21 | 0.81 |
| 92 | 2.92 | Br 71% | 0.67 | 0.49 | 0.82 | 0.66 |
| 93 | 2.93 | Br 46% | 0.64 | 0.88 | 0.81 | 0.78 |
| 94 | 2.98 | Cl 40% | 0.27 | 0.65 | 0.91 | 0.61 |
| 95 | 3.00 | Br 55% | 0.48 | 0.53 | 1.53 | 0.85 |
| 96 | 3.01 | Cl 46% | 0.64 | 0.79 | 0.90 | 0.78 |
| 97 | 3.05 | Br 57% | 0.74 | 1.18 | 1.23 | 1.05 |
| 98 | 3.11 | Br 63% | 0.71 | 0.65 | 1.37 | 0.91 |
| 99 | 3.16 | Br 78% | 0.31 | 0.49 | 0.65 | 0.48 |
| 100 | 3.19 | Br 75% | 0.19 | 0.54 | 0.72 | 0.48 |
| 101 | 3.25 | Er 43% | −0.05 | 0.27 | 0.37 | 0.20 |
| 102 | 3.28 | Er 42% | −0.14 | 0.23 | 0.35 | 0.15 |
| 103 | 3.32 | Br 80% | 0.33 | 0.57 | 0.56 | 0.49 |
| 104 | 3.34 | Br 86% | 0.29 | 0.68 | 0.78 | 0.59 |
| 105 | 3.37 | Br 65% | 0.72 | 0.52 | 0.53 | 0.59 |
| 106 | 3.42 | Br 57% | 0.54 | 0.35 | 0.50 | 0.46 |
| 107 | 3.45 | Br 75% | 0.58 | 0.10 | 0.52 | 0.40 |
| 108 | 3.46 | Br 69% | 0.28 | 0.26 | 0.65 | 0.40 |
| 109 | 3.49 | Br 86% | 0.88 | 0.50 | 0.61 | 0.66 |
| 110 | 3.53 | Br 69% | 0.38 | 0.53 | 0.86 | 0.59 |
| 111 | 3.53 | Br 85% | 0.72 | 0.51 | 0.76 | 0.66 |
| 112 | 3.55 | Br 69% | 0.19 | 0.25 | 0.67 | 0.37 |
| 113 | 3.58 | Cl 57% | 0.96 | 0.90 | 0.53 | 0.80 |
| 114 | 3.64 | Cl 48% | 1.13 | 0.66 | 0.57 | 0.79 |
| 115 | 3.67 | Br 72% | 0.37 | 0.58 | 0.48 | 0.48 |
| 116 | 3.71 | Br 80% | 0.25 | 0.58 | 0.47 | 0.43 |
| 117 | 4.16 | Br 55% | 0.43 | 0.04 | 1.02 | 0.50 |
| 118 | 4.18 | Br 68% | 0.37 | 0.21 | 0.69 | 0.42 |
| 119 | 4.21 | Br 56% | 0.39 | 0.13 | 0.91 | 0.48 |
| 120 | 4.23 | K 43% | 0.36 | −0.03 | 1.25 | 0.53 |
| 121 | 4.36 | Br 86% | 0.46 | 0.55 | 0.60 | 0.53 |
| 122 | 4.38 | Br 88% | 0.49 | 0.43 | 0.52 | 0.48 |
| 123 | 4.61 | Br 80% | 0.51 | 0.10 | 0.34 | 0.31 |
| 124 | 4.62 | Br 79% | 0.51 | 0.10 | 0.34 | 0.31 |
| 125 | 4.68 | Br 90% | 0.58 | 0.10 | 0.47 | 0.38 |
| 126 | 4.69 | Br 88% | 0.58 | 0.12 | 0.49 | 0.40 |
| 127 | 4.85 | Br 82% | 0.31 | 0.06 | 0.51 | 0.30 |
| 128 | 4.86 | Br 82% | 0.29 | 0.04 | 0.58 | 0.30 |
| 129 | 4.97 | Br 78% | 0.42 | 0.25 | 0.24 | 0.30 |
| 130 | 4.99 | Br 83% | 0.41 | 0.28 | 0.18 | 0.29 |
| 131 | 5.06 | Br 67% | 0.44 | 0.25 | 0.42 | 0.37 |
| 132 | 5.08 | Br 70% | 0.47 | 0.27 | 0.23 | 0.32 |
| 133 | 5.13 | Br 97% | 0.54 | 0.34 | 0.05 | 0.31 |
| 134 | 5.14 | Br 94% | 0.54 | 0.34 | 0.05 | 0.31 |
| 135 | 5.26 | Br 64% | 0.23 | 0.21 | 0.28 | 0.24 |
| 136 | 5.30 | Br 62% | 0.34 | 0.19 | 0.30 | 0.28 |
| 137 | 5.31 | Br 61% | 0.47 | 0.09 | 0.20 | 0.25 |
| 138 | 5.34 | Br 60% | 0.54 | 0.10 | 0.27 | 0.30 |
| 139 | 5.42 | Br 69% | 0.42 | −0.01 | 0.13 | 0.18 |
| 140 | 5.49 | Br 66% | 0.43 | 0.00 | 0.19 | 0.21 |
| 141 | 5.75 | Te 51% | 0.27 | 0.14 | −0.01 | 0.13 |
| 142 | 5.83 | Te 50% | 0.24 | 0.13 | 0.05 | 0.14 |
| 143 | 5.89 | Br 44% | 0.45 | 0.26 | 0.22 | 0.31 |
| 144 | 5.98 | Br 42% | 0.38 | 0.27 | 0.29 | 0.31 |
| 145 | 6.04 | Cl 74% | 0.37 | 0.47 | 0.49 | 0.45 |
| 146 | 6.05 | Cl 76% | 0.33 | 0.43 | 0.49 | 0.41 |
| 147 | 6.20 | Cl 88% | 0.76 | 0.49 | 0.64 | 0.63 |
| 148 | 6.22 | Cl 88% | 0.73 | 0.50 | 0.66 | 0.63 |
| 149 | 6.43 | Cl 85% | 1.19 | 0.67 | 0.67 | 0.84 |
| 150 | 6.44 | Cl 86% | 1.15 | 0.69 | 0.64 | 0.83 |
| 151 | 6.78 | Cl 59% | 0.61 | 0.22 | 0.38 | 0.40 |
| 152 | 6.81 | Cl 80% | 0.69 | 0.47 | 0.39 | 0.52 |
| 153 | 6.84 | Br 57% | 0.27 | 0.09 | 0.22 | 0.19 |
| 154 | 6.99 | Br 50% | 0.32 | 0.42 | 0.17 | 0.30 |
| 155 | 6.99 | Br 55% | 0.33 | 0.31 | 0.15 | 0.26 |
| 156 | 7.16 | Br 45% | 0.28 | −0.01 | 0.14 | 0.14 |
| 157 | 7.20 | Br 51% | 0.33 | 0.12 | 0.14 | 0.20 |
| 158 | 7.23 | Br 54% | 0.13 | 0.26 | 0.18 | 0.19 |
| 159 | 7.32 | Br 43% | 0.29 | 0.03 | 0.02 | 0.11 |
| 160 | 7.36 | Br 59% | 0.22 | 0.09 | 0.09 | 0.13 |
| 161 | 7.37 | Cl 39% | 0.22 | 0.09 | 0.09 | 0.13 |
| 162 | 7.44 | Br 51% | 0.09 | 0.07 | 0.14 | 0.10 |
| 163 | 7.47 | Br 54% | 0.23 | 0.13 | 0.09 | 0.15 |
| 164 | 7.49 | Br 45% | 0.23 | 0.19 | 0.15 | 0.19 |
| 165 | 7.53 | Br 50% | 0.23 | 0.17 | 0.23 | 0.21 |
| 166 | 7.61 | Cl 79% | 0.48 | 0.41 | 0.43 | 0.44 |
| 167 | 7.62 | Cl 63% | 0.38 | 0.36 | 0.39 | 0.38 |
| 168 | 7.63 | Br 48% | 0.20 | 0.12 | 0.11 | 0.14 |
| 169 | 7.75 | Cl 36% | 0.61 | 0.14 | 0.24 | 0.33 |
| 170 | 7.77 | Cl 56% | 0.49 | 0.23 | 0.19 | 0.30 |
| 171 | 7.83 | Cl 45% | 0.49 | 0.15 | 0.37 | 0.34 |
| 172 | 7.85 | Cl 64% | 0.49 | 0.30 | 0.41 | 0.40 |
| 173 | 7.96 | Cl 88% | 0.48 | 0.56 | 0.18 | 0.41 |
| 174 | 7.98 | Cl 81% | 0.49 | 0.50 | 0.18 | 0.39 |

Over the whole mesh, with the branches numbered by frequency at each wave vector:

| Branch | Range (THz) | Mean γ | Its standard deviation | Heat capacity at 300 K (k) | Mostly |
| --- | --- | --- | --- | --- | --- |
| 1 | 0.08 to 0.39 | 5.53 | 3.32 | 0.969 | Br 70% |
| 2 | 0.13 to 0.48 | 4.33 | 2.05 | 1.000 | Br 69% |
| 3 | 0.21 to 0.54 | 2.43 | 0.65 | 1.000 | Br 67% |
| 4 | 0.30 to 0.57 | 2.71 | 0.46 | 0.999 | Br 67% |
| 5 | 0.38 to 0.62 | 2.52 | 0.62 | 0.999 | Br 65% |
| 6 | 0.44 to 0.65 | 2.52 | 0.59 | 0.999 | Br 66% |
| 7 | 0.46 to 0.70 | 2.42 | 0.46 | 0.999 | Br 66% |
| 8 | 0.51 to 0.72 | 2.47 | 0.38 | 0.999 | Br 67% |
| 9 | 0.55 to 0.77 | 2.35 | 0.42 | 0.999 | Br 66% |
| 10 | 0.58 to 0.79 | 2.28 | 0.37 | 0.999 | Br 67% |
| 11 | 0.60 to 0.82 | 2.26 | 0.39 | 0.999 | Br 67% |
| 12 | 0.65 to 0.83 | 2.13 | 0.34 | 0.999 | Br 67% |
| 13 | 0.69 to 0.86 | 2.38 | 0.55 | 0.999 | Br 71% |
| 14 | 0.71 to 0.88 | 2.41 | 0.50 | 0.999 | Br 72% |
| 15 | 0.75 to 0.91 | 2.23 | 0.61 | 0.998 | Br 69% |
| 16 | 0.82 to 0.94 | 2.30 | 0.49 | 0.998 | Br 71% |
| 17 | 0.88 to 0.98 | 2.01 | 0.38 | 0.998 | Br 70% |
| 18 | 0.90 to 1.00 | 2.10 | 0.51 | 0.998 | Br 72% |
| 19 | 0.93 to 1.02 | 1.99 | 0.30 | 0.998 | Br 73% |
| 20 | 0.98 to 1.04 | 1.92 | 0.28 | 0.998 | Br 73% |
| 21 | 1.01 to 1.06 | 1.90 | 0.21 | 0.998 | Br 76% |
| 22 | 1.04 to 1.09 | 1.86 | 0.29 | 0.998 | Br 72% |
| 23 | 1.06 to 1.13 | 1.88 | 0.22 | 0.997 | Br 74% |
| 24 | 1.07 to 1.14 | 1.89 | 0.20 | 0.997 | Br 72% |
| 25 | 1.11 to 1.17 | 1.72 | 0.20 | 0.997 | Br 72% |
| 26 | 1.13 to 1.19 | 1.83 | 0.23 | 0.997 | Br 72% |
| 27 | 1.15 to 1.21 | 1.83 | 0.22 | 0.997 | Br 72% |
| 28 | 1.19 to 1.25 | 1.71 | 0.23 | 0.997 | Br 72% |
| 29 | 1.21 to 1.26 | 1.49 | 0.29 | 0.997 | Br 73% |
| 30 | 1.23 to 1.27 | 1.49 | 0.34 | 0.997 | Br 73% |
| 31 | 1.25 to 1.29 | 1.48 | 0.18 | 0.997 | Br 75% |
| 32 | 1.26 to 1.30 | 1.52 | 0.24 | 0.996 | Br 75% |
| 33 | 1.29 to 1.33 | 1.46 | 0.22 | 0.996 | Br 74% |
| 34 | 1.31 to 1.35 | 1.58 | 0.18 | 0.996 | Br 75% |
| 35 | 1.31 to 1.38 | 1.48 | 0.22 | 0.996 | Br 73% |
| 36 | 1.34 to 1.39 | 1.60 | 0.28 | 0.996 | Br 71% |
| 37 | 1.37 to 1.45 | 1.33 | 0.24 | 0.996 | Br 76% |
| 38 | 1.38 to 1.46 | 1.44 | 0.20 | 0.996 | Br 77% |
| 39 | 1.41 to 1.50 | 1.33 | 0.20 | 0.996 | Br 78% |
| 40 | 1.43 to 1.51 | 1.39 | 0.20 | 0.995 | Br 78% |
| 41 | 1.45 to 1.54 | 1.37 | 0.18 | 0.995 | Br 77% |
| 42 | 1.48 to 1.55 | 1.41 | 0.14 | 0.995 | Br 78% |
| 43 | 1.54 to 1.58 | 1.17 | 0.19 | 0.995 | Br 76% |
| 44 | 1.56 to 1.60 | 1.26 | 0.26 | 0.995 | Br 77% |
| 45 | 1.59 to 1.63 | 1.30 | 0.13 | 0.995 | Br 81% |
| 46 | 1.61 to 1.65 | 1.32 | 0.13 | 0.994 | Br 80% |
| 47 | 1.63 to 1.70 | 1.26 | 0.11 | 0.994 | Br 78% |
| 48 | 1.65 to 1.71 | 1.33 | 0.20 | 0.994 | Br 77% |
| 49 | 1.67 to 1.73 | 1.27 | 0.22 | 0.994 | Br 80% |
| 50 | 1.69 to 1.75 | 1.27 | 0.22 | 0.994 | Br 80% |
| 51 | 1.72 to 1.77 | 1.30 | 0.20 | 0.994 | Br 78% |
| 52 | 1.74 to 1.79 | 1.40 | 0.17 | 0.993 | Br 79% |
| 53 | 1.77 to 1.82 | 1.20 | 0.17 | 0.993 | Br 76% |
| 54 | 1.79 to 1.84 | 1.24 | 0.13 | 0.993 | Br 77% |
| 55 | 1.84 to 1.94 | 0.97 | 0.24 | 0.992 | Br 71% |
| 56 | 1.86 to 1.96 | 0.97 | 0.18 | 0.992 | Br 72% |
| 57 | 1.92 to 1.98 | 0.88 | 0.27 | 0.992 | Br 72% |
| 58 | 1.94 to 1.99 | 0.80 | 0.22 | 0.992 | Br 73% |
| 59 | 1.98 to 2.02 | 0.73 | 0.22 | 0.992 | Br 70% |
| 60 | 2.00 to 2.04 | 0.76 | 0.17 | 0.991 | Br 71% |
| 61 | 2.02 to 2.07 | 0.77 | 0.11 | 0.991 | Br 70% |
| 62 | 2.05 to 2.08 | 0.80 | 0.09 | 0.991 | Br 70% |
| 63 | 2.07 to 2.12 | 0.79 | 0.09 | 0.991 | Br 70% |
| 64 | 2.08 to 2.13 | 0.93 | 0.14 | 0.991 | Br 72% |
| 65 | 2.11 to 2.17 | 0.89 | 0.12 | 0.990 | Br 69% |
| 66 | 2.12 to 2.19 | 0.89 | 0.13 | 0.990 | Br 70% |
| 67 | 2.16 to 2.24 | 0.90 | 0.09 | 0.990 | Br 70% |
| 68 | 2.20 to 2.25 | 0.88 | 0.12 | 0.989 | Br 70% |
| 69 | 2.21 to 2.28 | 0.98 | 0.11 | 0.989 | Br 70% |
| 70 | 2.23 to 2.31 | 1.03 | 0.10 | 0.989 | Br 72% |
| 71 | 2.30 to 2.35 | 0.95 | 0.11 | 0.989 | Br 65% |
| 72 | 2.32 to 2.38 | 0.92 | 0.09 | 0.988 | Br 66% |
| 73 | 2.33 to 2.43 | 0.91 | 0.14 | 0.988 | Br 65% |
| 74 | 2.35 to 2.47 | 1.02 | 0.14 | 0.988 | Br 65% |
| 75 | 2.48 to 2.53 | 0.73 | 0.15 | 0.987 | Br 52% |
| 76 | 2.51 to 2.55 | 0.83 | 0.21 | 0.986 | Br 57% |
| 77 | 2.52 to 2.57 | 0.87 | 0.16 | 0.986 | Br 55% |
| 78 | 2.53 to 2.60 | 0.77 | 0.09 | 0.986 | Br 57% |
| 79 | 2.58 to 2.64 | 0.77 | 0.10 | 0.986 | Br 61% |
| 80 | 2.60 to 2.65 | 0.79 | 0.07 | 0.985 | Br 65% |
| 81 | 2.62 to 2.67 | 0.69 | 0.08 | 0.985 | Br 62% |
| 82 | 2.64 to 2.69 | 0.68 | 0.14 | 0.985 | Br 62% |
| 83 | 2.68 to 2.72 | 0.73 | 0.10 | 0.985 | Br 66% |
| 84 | 2.69 to 2.73 | 0.78 | 0.10 | 0.984 | Br 69% |
| 85 | 2.72 to 2.76 | 0.68 | 0.08 | 0.984 | Br 61% |
| 86 | 2.73 to 2.79 | 0.68 | 0.08 | 0.984 | Br 60% |
| 87 | 2.76 to 2.83 | 0.69 | 0.11 | 0.984 | Br 65% |
| 88 | 2.76 to 2.84 | 0.61 | 0.13 | 0.983 | Br 67% |
| 89 | 2.77 to 2.86 | 0.62 | 0.10 | 0.983 | Br 62% |
| 90 | 2.81 to 2.88 | 0.67 | 0.06 | 0.983 | Br 63% |
| 91 | 2.82 to 2.91 | 0.69 | 0.08 | 0.983 | Br 61% |
| 92 | 2.85 to 2.93 | 0.71 | 0.07 | 0.982 | Br 61% |
| 93 | 2.88 to 2.95 | 0.70 | 0.09 | 0.982 | Br 61% |
| 94 | 2.91 to 2.99 | 0.76 | 0.08 | 0.982 | Br 63% |
| 95 | 2.93 to 3.05 | 0.68 | 0.08 | 0.981 | Br 52% |
| 96 | 2.94 to 3.06 | 0.72 | 0.08 | 0.981 | Br 56% |
| 97 | 3.01 to 3.14 | 0.76 | 0.14 | 0.980 | Br 56% |
| 98 | 3.04 to 3.15 | 0.70 | 0.15 | 0.980 | Br 61% |
| 99 | 3.10 to 3.18 | 0.44 | 0.06 | 0.979 | Br 68% |
| 100 | 3.13 to 3.20 | 0.48 | 0.06 | 0.979 | Br 67% |
| 101 | 3.20 to 3.32 | 0.36 | 0.13 | 0.978 | Br 44% |
| 102 | 3.23 to 3.33 | 0.37 | 0.16 | 0.977 | Br 44% |
| 103 | 3.33 to 3.36 | 0.48 | 0.06 | 0.976 | Br 77% |
| 104 | 3.34 to 3.37 | 0.49 | 0.05 | 0.976 | Br 77% |
| 105 | 3.36 to 3.42 | 0.43 | 0.06 | 0.976 | Br 64% |
| 106 | 3.37 to 3.43 | 0.44 | 0.05 | 0.976 | Br 66% |
| 107 | 3.41 to 3.46 | 0.55 | 0.05 | 0.975 | Br 75% |
| 108 | 3.43 to 3.48 | 0.54 | 0.05 | 0.975 | Br 74% |
| 109 | 3.48 to 3.53 | 0.64 | 0.08 | 0.974 | Br 73% |
| 110 | 3.51 to 3.55 | 0.64 | 0.05 | 0.974 | Br 74% |
| 111 | 3.53 to 3.59 | 0.64 | 0.10 | 0.973 | Br 61% |
| 112 | 3.54 to 3.61 | 0.61 | 0.13 | 0.973 | Br 60% |
| 113 | 3.59 to 3.63 | 0.62 | 0.12 | 0.973 | Br 59% |
| 114 | 3.60 to 3.66 | 0.59 | 0.11 | 0.972 | Br 65% |
| 115 | 3.68 to 3.97 | 0.47 | 0.04 | 0.969 | Br 72% |
| 116 | 3.70 to 3.97 | 0.48 | 0.03 | 0.969 | Br 72% |
| 117 | 4.00 to 4.17 | 0.56 | 0.04 | 0.965 | K 46% |
| 118 | 4.01 to 4.18 | 0.55 | 0.06 | 0.965 | Br 45% |
| 119 | 4.13 to 4.22 | 0.36 | 0.06 | 0.964 | Br 72% |
| 120 | 4.15 to 4.23 | 0.41 | 0.05 | 0.963 | Br 65% |
| 121 | 4.23 to 4.39 | 0.50 | 0.02 | 0.961 | Br 80% |
| 122 | 4.25 to 4.40 | 0.49 | 0.02 | 0.961 | Br 82% |
| 123 | 4.45 to 4.63 | 0.38 | 0.04 | 0.957 | Br 79% |
| 124 | 4.46 to 4.65 | 0.39 | 0.05 | 0.957 | Br 79% |
| 125 | 4.68 to 4.73 | 0.34 | 0.03 | 0.954 | Br 93% |
| 126 | 4.69 to 4.73 | 0.34 | 0.03 | 0.954 | Br 93% |
| 127 | 4.85 to 4.87 | 0.25 | 0.03 | 0.951 | Br 90% |
| 128 | 4.86 to 4.89 | 0.26 | 0.03 | 0.951 | Br 90% |
| 129 | 4.97 to 5.01 | 0.32 | 0.02 | 0.949 | Br 76% |
| 130 | 4.99 to 5.03 | 0.31 | 0.02 | 0.948 | Br 75% |
| 131 | 5.06 to 5.10 | 0.33 | 0.01 | 0.947 | Br 67% |
| 132 | 5.07 to 5.12 | 0.33 | 0.01 | 0.946 | Br 70% |
| 133 | 5.13 to 5.16 | 0.31 | 0.01 | 0.945 | Br 90% |
| 134 | 5.13 to 5.18 | 0.31 | 0.02 | 0.945 | Br 87% |
| 135 | 5.19 to 5.29 | 0.24 | 0.02 | 0.944 | Br 70% |
| 136 | 5.22 to 5.31 | 0.24 | 0.02 | 0.943 | Br 69% |
| 137 | 5.28 to 5.34 | 0.25 | 0.02 | 0.942 | Br 62% |
| 138 | 5.30 to 5.36 | 0.27 | 0.02 | 0.942 | Br 62% |
| 139 | 5.37 to 5.46 | 0.26 | 0.03 | 0.940 | Br 62% |
| 140 | 5.39 to 5.50 | 0.26 | 0.02 | 0.939 | Br 61% |
| 141 | 5.76 to 6.17 | 0.20 | 0.05 | 0.927 | Te 47% |
| 142 | 5.82 to 6.17 | 0.22 | 0.07 | 0.926 | Te 43% |
| 143 | 5.90 to 6.19 | 0.34 | 0.06 | 0.924 | Te 31% |
| 144 | 5.97 to 6.20 | 0.39 | 0.09 | 0.924 | Cl 45% |
| 145 | 6.06 to 6.23 | 0.42 | 0.09 | 0.922 | Cl 58% |
| 146 | 6.07 to 6.29 | 0.39 | 0.09 | 0.922 | Cl 50% |
| 147 | 6.21 to 6.33 | 0.64 | 0.06 | 0.920 | Cl 84% |
| 148 | 6.22 to 6.36 | 0.61 | 0.07 | 0.919 | Cl 75% |
| 149 | 6.44 to 6.83 | 0.55 | 0.18 | 0.911 | Cl 71% |
| 150 | 6.44 to 6.86 | 0.54 | 0.17 | 0.910 | Cl 71% |
| 151 | 6.79 to 6.91 | 0.40 | 0.06 | 0.906 | Cl 56% |
| 152 | 6.80 to 6.92 | 0.40 | 0.07 | 0.905 | Cl 59% |
| 153 | 6.85 to 6.97 | 0.23 | 0.04 | 0.904 | Br 50% |
| 154 | 6.93 to 7.02 | 0.26 | 0.02 | 0.902 | Br 48% |
| 155 | 7.00 to 7.13 | 0.29 | 0.04 | 0.900 | Br 40% |
| 156 | 7.06 to 7.18 | 0.24 | 0.06 | 0.899 | Br 43% |
| 157 | 7.19 to 7.29 | 0.19 | 0.06 | 0.896 | Br 48% |
| 158 | 7.21 to 7.31 | 0.20 | 0.05 | 0.895 | Br 47% |
| 159 | 7.24 to 7.35 | 0.17 | 0.05 | 0.894 | Br 46% |
| 160 | 7.29 to 7.38 | 0.19 | 0.06 | 0.893 | Br 43% |
| 161 | 7.34 to 7.43 | 0.18 | 0.06 | 0.892 | Br 46% |
| 162 | 7.35 to 7.45 | 0.15 | 0.05 | 0.891 | Br 48% |
| 163 | 7.37 to 7.50 | 0.20 | 0.07 | 0.890 | Br 46% |
| 164 | 7.39 to 7.52 | 0.22 | 0.06 | 0.889 | Br 44% |
| 165 | 7.44 to 7.61 | 0.26 | 0.06 | 0.888 | Br 40% |
| 166 | 7.46 to 7.62 | 0.33 | 0.06 | 0.887 | Cl 45% |
| 167 | 7.58 to 7.65 | 0.32 | 0.06 | 0.885 | Cl 40% |
| 168 | 7.64 to 7.70 | 0.27 | 0.05 | 0.884 | Cl 37% |
| 169 | 7.72 to 7.79 | 0.30 | 0.03 | 0.881 | Cl 47% |
| 170 | 7.76 to 7.80 | 0.31 | 0.03 | 0.880 | Cl 52% |
| 171 | 7.81 to 7.86 | 0.31 | 0.06 | 0.879 | Cl 47% |
| 172 | 7.84 to 7.91 | 0.29 | 0.07 | 0.878 | Cl 50% |
| 173 | 7.96 to 8.02 | 0.40 | 0.01 | 0.874 | Cl 80% |
| 174 | 7.98 to 8.03 | 0.39 | 0.03 | 0.874 | Cl 75% |

#### Expansion to first order

Warming at a fixed cell builds up a thermal pressure, positive in compression, whose slope with temperature is Σ c·γᵢ/V over the modes, where c is a mode's heat capacity. Letting the cell yield turns that into α = S·Σ c·γ/V. At 300 K, Cv = 2.8992 k per atom and V = 33.324 Å³ per atom, so Cv/V = 1.2012 MPa/K.

| Direction | γ, weighted by heat capacity | Thermal pressure's slope (MPa/K) | α (10⁻⁶/K) |
| --- | --- | --- | --- |
| xx | 0.938 | 1.126 | 23.46 |
| yy | 0.961 | 1.154 | 62.10 |
| zz | 1.003 | 1.204 | 24.28 |
| yz | 0.000 | 0.000 | −0.04 |
| xz | −0.006 | −0.007 | −14.13 |
| xy | 0.000 | 0.000 | −0.05 |

The first three add up to a volume coefficient of 109.9×10⁻⁶/K, and the shears are engineering strains. The tensor's principal values are 16.8, 31.0, 62.1×10⁻⁶/K. Zero-point motion alone swells the static cell by 0.53% in volume. The heat capacity at constant pressure adds T·V·α·C·α, which is 0.0923 k per atom at 300 K.

| T (K) | γ = αBV/Cv | α along a (10⁻⁶/K) | along b | along c | α volume | Volume over the static one (%) | Cp (J/(K mol of atoms)) |
| --- | --- | --- | --- | --- | --- | --- | --- |
| 30 | 1.634 | 11.18 | 36.99 | 14.33 | 63.45 | 0.630 | 8.241 |
| 40 | 1.460 | 13.71 | 43.63 | 15.85 | 75.06 | 0.700 | 10.927 |
| 50 | 1.344 | 15.51 | 47.91 | 17.02 | 82.96 | 0.779 | 13.129 |
| 75 | 1.176 | 18.46 | 53.63 | 18.90 | 94.41 | 1.003 | 17.126 |
| 100 | 1.091 | 20.22 | 56.34 | 19.94 | 100.29 | 1.247 | 19.656 |
| 125 | 1.045 | 21.32 | 57.84 | 20.55 | 103.67 | 1.502 | 21.282 |
| 150 | 1.017 | 22.03 | 58.75 | 20.93 | 105.75 | 1.764 | 22.364 |
| 200 | 0.987 | 22.84 | 59.74 | 21.35 | 108.05 | 2.299 | 23.661 |
| 250 | 0.972 | 23.25 | 60.23 | 21.56 | 109.20 | 2.843 | 24.395 |
| 300 | 0.964 | 23.49 | 60.51 | 21.68 | 109.85 | 3.390 | 24.873 |
| 350 | 0.959 | 23.64 | 60.68 | 21.76 | 110.26 | 3.941 | 25.221 |
| 400 | 0.956 | 23.73 | 60.79 | 21.81 | 110.52 | 4.493 | 25.496 |
| 450 | 0.954 | 23.80 | 60.87 | 21.84 | 110.71 | 5.046 | 25.728 |
| 500 | 0.952 | 23.85 | 60.93 | 21.86 | 110.84 | 5.600 | 25.932 |

Under 30 K the mesh is too coarse for the few modes that count. By 600 K the strain from warming has passed 1.7% in the mean or 3% in one direction, and a theory of first order gives no value.

#### The quasi-harmonic approximation over volume

At each of these volumes the cell's shape and the atoms were relaxed in the static potential, and the phonons were calculated again. Energies are in meV per atom, the static one being measured from the static minimum.

| Change (%) | Volume (Å³/atom) | Static energy | Static pressure (GPa) | Lowest mode (THz) | Mean (THz) | Phonons' free energy at 0 K | 300 K | 600 K | 900 K | In the fit |
| --- | --- | --- | --- | --- | --- | --- | --- | --- | --- | --- |
| −3.5 | 32.158 | 1.50 | 0.434 | 0.09 | 3.467 | 21.50 | −62.70 | −234.98 | −447.39 | yes |
| −2.0 | 32.657 | 0.47 | 0.232 | 0.08 | 3.434 | 21.30 | −63.84 | −237.23 | −450.74 | yes |
| −1.0 | 32.991 | 0.11 | 0.110 | 0.08 | 3.414 | 21.18 | −64.56 | −238.67 | −452.89 | yes |
| 0.0 | 33.324 | 0.00 | 0.000 | 0.08 | 3.395 | 21.06 | −65.31 | −240.13 | −455.08 | yes |
| 1.0 | 33.657 | 0.11 | −0.101 | 0.08 | 3.376 | 20.94 | −66.08 | −241.66 | −457.38 | yes |
| 2.0 | 33.990 | 0.41 | −0.191 | 0.07 | 3.359 | 20.84 | −66.81 | −243.11 | −459.53 | yes |
| 3.5 | 34.490 | 1.20 | −0.310 | 0.12i | 3.335 | 20.69 | −67.59 | −244.53 | −461.57 | no |
| 5.0 | 34.990 | 2.33 | −0.411 | 0.19i | 3.312 | 20.55 | −68.17 | −245.52 | −462.92 | no |
| 7.0 | 35.657 | 4.27 | −0.519 | 0.26i | 3.285 | 20.38 | −69.24 | −247.57 | −465.92 | no |
| 9.5 | 36.490 | 7.24 | −0.613 | 0.29i | 3.258 | 20.22 | −70.16 | −249.20 | −468.19 | no |

Modes that are imaginary or under 0.1 THz are left out of the sums, and take their entropy with them. So the fit uses the longest run of volumes round the static one in which a real lowest mode keeps a third of its frequency, the share that is left out changes by under 0.05%, the cell relaxed, and the results lie on smooth curves.

The static energy is fitted by a third-order Birch–Murnaghan curve, which gives the calculated pressures within 0.01 GPa, and the phonons' free energy by a parabola, which misses it at 300 K by at most 0.014 meV per atom. Their sum F is least at the equilibrium volume. There B = V·∂²F/∂V², α = (∂s/∂V)/B with s the entropy, and Cp = Cv + T·V·B·α².

| T (K) | Volume (Å³/atom) | B (GPa) | α volume (10⁻⁶/K) | The same to first order | Cp (J/(K mol of atoms)) |
| --- | --- | --- | --- | --- | --- |
| 0 | 33.5033 | 10.3 | 0.0 | 0.0 | 0.000 |
| 50 | 33.5931 | 10.0 | 90.4 | 83.0 | 13.194 |
| 75 | 33.6760 | 9.7 | 104.8 | 94.4 | 17.197 |
| 100 | 33.7681 | 9.5 | 113.9 | 100.3 | 19.739 |
| 125 | 33.8675 | 9.2 | 120.8 | 103.7 | 21.381 |
| 150 | 33.9725 | 8.9 | 126.7 | 105.8 | 22.486 |

By 200 K the least free energy has left the volumes in the fit, and no value is given.

#### Error bars

The first-order calculation was repeated with a supercell of 464 atoms, a mesh of 10×4×4 and strains of ±1.0%. Its lowest mode is 0.07 THz. At 300 K the two runs give the following.

| Run | α along a (10⁻⁶/K) | along b | along c | α volume | γ = αBV/Cv | Static B (GPa) | Cp (J/(K mol of atoms)) | Entropy (J/(K mol of atoms)) |
| --- | --- | --- | --- | --- | --- | --- | --- | --- |
| Main | 23.49 | 60.51 | 21.68 | 109.85 | 0.96 | 10.54 | 24.87 | 46.80 |
| Repeated | 26.53 | 60.79 | 22.11 | 112.97 | 0.99 | 10.54 | 24.92 | 46.83 |

The route over volume ends at 150 K, so the two theories' difference there is carried to 300 K in proportion to the temperature.

The potential was tested against r²SCAN+rVV10 in a cell of 58 atoms of ordering F1-1, at rest and with every atom moved at random by about 0.06 Å along each axis, one way and then the opposite way. The part of the forces that changes sign is harmonic, and the part that keeps its sign is anharmonic.

| Part | DFT's rms force (eV/Å) | The potential's over DFT's, by least squares | Rms miss |
| --- | --- | --- | --- |
| Harmonic | 0.4172 | 1.03 | 6% |
| Anharmonic | 0.0942 | 1.02 | 5% |

Scaling each set of constants to match DFT gives a further row. The expansion goes as the cubic constants over the square of the harmonic ones, γ as their plain ratio, B as the harmonic ones, and the entropy as −1.5R times their logarithm.

| Value | Source | Arithmetic | Change |
| --- | --- | --- | --- |
| Volume expansion, first order (10⁻⁶/K) | supercell, mesh and strain | 112.97 − 109.85 | 3.12 |
| Volume expansion, first order (10⁻⁶/K) | the two theories | (126.67 − 105.75) × 300/150 | 41.84 |
| Volume expansion, first order (10⁻⁶/K) | the potential against DFT | 109.85 × (1.03²/1.02 − 1) | 4.40 |
| Grüneisen parameter, αBV/Cv | supercell, mesh and strain | 0.99 − 0.96 | 0.03 |
| Grüneisen parameter, αBV/Cv | the two theories | 41.84 × 0.0088, which is BV/Cv in 10⁶ K | 0.37 |
| Grüneisen parameter, αBV/Cv | the potential against DFT | 0.96 × (1.03/1.02 − 1) | 0.01 |
| Cp (J/(K mol of atoms)) | supercell, mesh and strain | 24.92 − 24.87 | 0.05 |
| Cp (J/(K mol of atoms)) | the expansion's bar | 2 × 42.19/109.85 × 0.77, which is Cp − Cv | 0.59 |
| Vibrational entropy (J/(K mol of atoms)) | supercell, mesh and strain | 46.83 − 46.80 | 0.03 |
| Vibrational entropy (J/(K mol of atoms)) | the potential against DFT | 1.5R × ln 1.03 | 0.37 |
| Static bulk modulus (GPa) | supercell, mesh and strain | 10.54 − 10.54 | 0.00 |
| Static bulk modulus (GPa) | the potential against DFT | 10.54 × (1/1.03 − 1) | −0.31 |

A value's bar is the root of the sum of the squares of its changes, and at least one in the last place that is printed.

### Ordering F1-771

The ordering (P1, 58 atoms) was taken from DFT and relaxed again in the learned potential, since phonons need a structure at rest in the forces that are used. Its volume went from 34.090 to 33.750 Å³ per atom, a change of −1.0%, and the furthest that an atom moved within the cell was 0.133 Å. The conventional cell is then a = 6.876, b = 16.944 and c = 17.473 Å, with α = 87.2°, β = 78.7° and γ = 78.7°.

The force constants come from moving each of the 58 atoms of the primitive cell by ±0.02 Å along three axes, in a supercell of 1218 atoms whose shortest repeat is 36.6 Å. On a mesh of 12×4×4 wave vectors, which avoids Γ, the frequencies reach 8.09 THz and average 3.38 THz. As interpolated, the lowest is imaginary, at 0.14i THz, and the 0.11% of the modes that are imaginary or under 0.1 THz are left out of every sum.

The softest interpolated modes were calculated again in supercells that hold their wave vectors, which are given in the conventional cell's reciprocal axes.

| q | Atoms in the supercell | Lowest mode as interpolated (THz) | Calculated directly (THz) |
| --- | --- | --- | --- |
| (1/2, 1/2, 0) | 116 | 0.16i | 0.12i |

The mesh's modes are spread as follows, per atom of the crystal. Each mode is divided among the elements by their shares of its kinetic energy.

| Frequency (THz) | All | Cl | K | Br | Te | Er |
| --- | --- | --- | --- | --- | --- | --- |
| 0.00 to 0.27 | 0.0183 | 0.0006 | 0.0003 | 0.0125 | 0.0027 | 0.0022 |
| 0.27 to 0.54 | 0.0742 | 0.0032 | 0.0015 | 0.0480 | 0.0103 | 0.0112 |
| 0.54 to 0.81 | 0.1394 | 0.0068 | 0.0031 | 0.0906 | 0.0169 | 0.0220 |
| 0.81 to 1.08 | 0.1591 | 0.0054 | 0.0021 | 0.1152 | 0.0171 | 0.0194 |
| 1.08 to 1.35 | 0.2033 | 0.0072 | 0.0032 | 0.1503 | 0.0168 | 0.0259 |
| 1.35 to 1.62 | 0.1871 | 0.0087 | 0.0034 | 0.1428 | 0.0121 | 0.0201 |
| 1.62 to 1.89 | 0.1629 | 0.0118 | 0.0055 | 0.1199 | 0.0116 | 0.0141 |
| 1.89 to 2.16 | 0.1771 | 0.0129 | 0.0096 | 0.1269 | 0.0114 | 0.0163 |
| 2.16 to 2.43 | 0.1570 | 0.0154 | 0.0105 | 0.1043 | 0.0116 | 0.0152 |
| 2.43 to 2.70 | 0.1602 | 0.0298 | 0.0130 | 0.0948 | 0.0085 | 0.0141 |
| 2.70 to 2.97 | 0.1911 | 0.0239 | 0.0099 | 0.1208 | 0.0195 | 0.0170 |
| 2.97 to 3.24 | 0.1279 | 0.0162 | 0.0103 | 0.0769 | 0.0123 | 0.0122 |
| 3.24 to 3.51 | 0.1202 | 0.0107 | 0.0047 | 0.0827 | 0.0148 | 0.0072 |
| 3.51 to 3.78 | 0.0812 | 0.0127 | 0.0016 | 0.0568 | 0.0064 | 0.0037 |
| 3.78 to 4.05 | 0.0544 | 0.0019 | 0.0072 | 0.0395 | 0.0028 | 0.0030 |
| 4.05 to 4.32 | 0.0648 | 0.0026 | 0.0137 | 0.0409 | 0.0016 | 0.0062 |
| 4.32 to 4.59 | 0.0415 | 0.0018 | 0.0013 | 0.0315 | 0.0014 | 0.0055 |
| 4.59 to 4.86 | 0.0763 | 0.0029 | 0.0003 | 0.0663 | 0.0011 | 0.0058 |
| 4.86 to 5.12 | 0.0819 | 0.0068 | 0.0007 | 0.0595 | 0.0016 | 0.0134 |
| 5.12 to 5.39 | 0.0907 | 0.0045 | 0.0005 | 0.0668 | 0.0017 | 0.0172 |
| 5.39 to 5.66 | 0.0442 | 0.0053 | 0.0002 | 0.0246 | 0.0015 | 0.0127 |
| 5.66 to 5.93 | 0.0352 | 0.0025 | 0.0002 | 0.0157 | 0.0114 | 0.0054 |
| 5.93 to 6.20 | 0.0632 | 0.0218 | 0.0004 | 0.0183 | 0.0154 | 0.0072 |
| 6.20 to 6.47 | 0.0490 | 0.0337 | 0.0002 | 0.0054 | 0.0051 | 0.0047 |
| 6.47 to 6.74 | 0.0178 | 0.0135 | 0.0000 | 0.0018 | 0.0010 | 0.0014 |
| 6.74 to 7.01 | 0.0753 | 0.0246 | 0.0001 | 0.0303 | 0.0159 | 0.0044 |
| 7.01 to 7.28 | 0.0788 | 0.0268 | 0.0001 | 0.0282 | 0.0183 | 0.0054 |
| 7.28 to 7.55 | 0.1316 | 0.0332 | 0.0001 | 0.0561 | 0.0362 | 0.0061 |
| 7.55 to 7.82 | 0.0781 | 0.0317 | 0.0000 | 0.0244 | 0.0160 | 0.0060 |
| 7.82 to 8.09 | 0.0571 | 0.0349 | 0.0000 | 0.0094 | 0.0074 | 0.0053 |

#### Heat capacity and entropy

With x = hν/kT, a mode adds k·x²eˣ/(eˣ − 1)² to the heat capacity, k[x/(eˣ − 1) − ln(1 − e⁻ˣ)] to the entropy, and hν/2 + kT ln(1 − e⁻ˣ) to the free energy. These are averaged over the mesh, and given per atom. The mean square frequency is 16.34 THz², which corresponds to a Debye temperature of (h/k)·√(5⟨ν²⟩/3) = 250 K.

| T (K) | Free energy (meV) | Energy (meV) | Entropy (k) | Cv (k) | Cv (J/(g K)) |
| --- | --- | --- | --- | --- | --- |
| 0 | 20.99 | 20.99 | 0.0000 | 0.0000 | 0.0000 |
| 30 | 20.34 | 22.08 | 0.6735 | 0.9910 | 0.0954 |
| 40 | 19.62 | 23.08 | 1.0039 | 1.3103 | 0.1262 |
| 50 | 18.61 | 24.32 | 1.3253 | 1.5715 | 0.1513 |
| 75 | 14.95 | 28.26 | 2.0590 | 2.0430 | 0.1967 |
| 100 | 9.82 | 33.00 | 2.6905 | 2.3381 | 0.2252 |
| 125 | 3.42 | 38.25 | 3.2338 | 2.5246 | 0.2431 |
| 150 | −4.07 | 43.83 | 3.7055 | 2.6458 | 0.2548 |
| 200 | −21.78 | 55.57 | 4.4880 | 2.7844 | 0.2682 |
| 250 | −42.52 | 67.73 | 5.1178 | 2.8559 | 0.2750 |
| 300 | −65.74 | 80.13 | 5.6425 | 2.8970 | 0.2790 |
| 350 | −91.04 | 92.67 | 6.0911 | 2.9226 | 0.2815 |
| 400 | −118.14 | 105.31 | 6.4826 | 2.9395 | 0.2831 |
| 450 | −146.84 | 118.00 | 6.8295 | 2.9513 | 0.2842 |
| 500 | −176.95 | 130.73 | 7.1409 | 2.9598 | 0.2850 |
| 600 | −240.88 | 156.29 | 7.6816 | 2.9709 | 0.2861 |
| 700 | −309.10 | 181.92 | 8.1402 | 2.9777 | 0.2868 |
| 800 | −381.00 | 207.60 | 8.5381 | 2.9822 | 0.2872 |
| 900 | −456.12 | 233.32 | 8.8895 | 2.9852 | 0.2875 |
| 1000 | −534.10 | 259.05 | 9.2042 | 2.9874 | 0.2877 |

#### Stiffness

The cell was strained by ±0.6% in each of the six Voigt directions, with shears as engineering strains, and its atoms were relaxed each time. x, y and z are the Cartesian axes in which the conventional cell's unit vectors are a = (1.000, 0.000, 0.001), b = (0.196, 0.981, 0.000), c = (0.195, 0.011, 0.981). Stresses are in GPa, and positive in tension.

| Strain | xx | yy | zz | yz | xz | xy | Energy (meV/atom) | Largest shift (Å) |
| --- | --- | --- | --- | --- | --- | --- | --- | --- |
| +xx | 0.127 | 0.036 | 0.045 | 0.000 | −0.006 | 0.000 | 0.080 | 0.038 |
| −xx | −0.133 | −0.038 | −0.047 | −0.001 | 0.006 | 0.000 | 0.085 | 0.028 |
| +yy | 0.036 | 0.072 | 0.046 | −0.001 | −0.008 | 0.000 | 0.048 | 0.029 |
| −yy | −0.039 | −0.078 | −0.049 | 0.000 | 0.008 | 0.000 | 0.051 | 0.029 |
| +zz | 0.044 | 0.046 | 0.115 | −0.002 | 0.005 | 0.004 | 0.076 | 0.027 |
| −zz | −0.048 | −0.049 | −0.127 | 0.001 | −0.007 | −0.004 | 0.081 | 0.024 |
| +yz | 0.000 | −0.001 | −0.002 | 0.041 | 0.001 | −0.004 | 0.028 | 0.022 |
| −yz | −0.001 | 0.000 | 0.001 | −0.041 | −0.001 | 0.003 | 0.026 | 0.022 |
| +xz | −0.006 | −0.008 | 0.005 | 0.001 | 0.018 | −0.002 | 0.011 | 0.070 |
| −xz | 0.006 | 0.008 | −0.006 | −0.001 | −0.016 | 0.002 | 0.011 | 0.067 |
| +xy | 0.000 | 0.000 | 0.004 | −0.004 | −0.001 | 0.014 | 0.011 | 0.041 |
| −xy | 0.000 | 0.000 | −0.004 | 0.004 | 0.002 | −0.014 | 0.011 | 0.042 |

Each column of the stiffness is the difference between two such stresses over 0.012. So C₁₁ = (0.127 − (−0.133))/0.012 = 21.6 GPa. Making the matrix symmetric and giving it the relaxed structure's symmetry changes no entry by more than 0.1 GPa.

| C (GPa) | xx | yy | zz | yz | xz | xy |
| --- | --- | --- | --- | --- | --- | --- |
| xx | 21.6 | 6.2 | 7.7 | 0.1 | −1.0 | 0.0 |
| yy | 6.2 | 12.5 | 7.9 | −0.1 | −1.3 | 0.0 |
| zz | 7.7 | 7.9 | 20.2 | −0.2 | 1.0 | 0.7 |
| yz | 0.1 | −0.1 | −0.2 | 6.9 | 0.1 | −0.6 |
| xz | −1.0 | −1.3 | 1.0 | 0.1 | 2.9 | −0.3 |
| xy | 0.0 | 0.0 | 0.7 | −0.6 | −0.3 | 2.4 |

Its least eigenvalue is 1.9 GPa, so it resists every strain. Its inverse is the compliance S, and one over the sum of S's upper left nine entries is the static bulk modulus under even pressure, 9.9 GPa.

#### Grüneisen parameters

The force constants were calculated again in each of the twelve strained cells. A mode with eigenvector e and angular frequency ω then has γᵢ = −⟨e|∂D/∂εᵢ|e⟩/(2ω²) = −∂ln ω/∂εᵢ, where D is the dynamical matrix, and its volume parameter is the mean of γ along x, y and z. The optical modes at Γ are these. Modes within 0.005 THz share their mean. No separate long-range electric term is added to the phonons, so the splitting of longitudinal from transverse optical modes is missing at Γ and rough near it.

| Mode | THz | Mostly | γ xx | γ yy | γ zz | γ volume |
| --- | --- | --- | --- | --- | --- | --- |
| 4 | 0.23 | Br 63% | 4.53 | −2.15 | −3.44 | −0.35 |
| 5 | 0.31 | Br 60% | 2.80 | 0.97 | 2.02 | 1.93 |
| 6 | 0.49 | Br 67% | 2.55 | 0.87 | 5.49 | 2.97 |
| 7 | 0.50 | Br 67% | 2.51 | 2.33 | 2.71 | 2.51 |
| 8 | 0.53 | Br 61% | 2.72 | 2.03 | 4.37 | 3.04 |
| 9 | 0.57 | Br 66% | 2.40 | 1.20 | 1.91 | 1.84 |
| 10 | 0.59 | Br 65% | 2.38 | 3.51 | 2.28 | 2.72 |
| 11 | 0.62 | Br 58% | 2.58 | 2.27 | 3.92 | 2.93 |
| 12 | 0.66 | Br 63% | 1.13 | 3.56 | 2.59 | 2.43 |
| 13 | 0.69 | Br 74% | 4.49 | 2.53 | 2.65 | 3.22 |
| 14 | 0.72 | Br 51% | 2.74 | 1.18 | 4.77 | 2.90 |
| 15 | 0.76 | Br 69% | 2.24 | 2.87 | 4.15 | 3.09 |
| 16 | 0.81 | Br 62% | 3.07 | 3.23 | 5.93 | 4.08 |
| 17 | 0.89 | Br 73% | 2.36 | 2.29 | 2.50 | 2.38 |
| 18 | 0.90 | Br 81% | 1.97 | 2.38 | 1.94 | 2.10 |
| 19 | 0.92 | Br 79% | 1.45 | 2.52 | 3.52 | 2.50 |
| 20 | 0.96 | Br 76% | 3.02 | 1.33 | 2.11 | 2.15 |
| 21 | 0.99 | Br 73% | 2.20 | 1.95 | 2.95 | 2.36 |
| 22 | 1.01 | Br 74% | 2.29 | 1.78 | 2.04 | 2.04 |
| 23 | 1.05 | Br 66% | 1.50 | 1.69 | 2.41 | 1.87 |
| 24 | 1.09 | Br 80% | 2.01 | 1.39 | 0.62 | 1.34 |
| 25 | 1.11 | Br 88% | 1.79 | 1.68 | 1.53 | 1.67 |
| 26 | 1.13 | Br 73% | 1.86 | 2.45 | 2.32 | 2.21 |
| 27 | 1.16 | Br 73% | 1.63 | 2.36 | 1.58 | 1.86 |
| 28 | 1.20 | Br 81% | 1.74 | 2.10 | 1.43 | 1.75 |
| 29 | 1.22 | Br 70% | 2.42 | 1.42 | 2.45 | 2.10 |
| 30 | 1.25 | Br 76% | 2.08 | 1.96 | 2.63 | 2.22 |
| 31 | 1.27 | Br 83% | 2.09 | 1.19 | 1.83 | 1.70 |
| 32 | 1.29 | Br 60% | 0.48 | 1.19 | 1.07 | 0.91 |
| 33 | 1.30 | Br 78% | 1.88 | 1.99 | 1.55 | 1.81 |
| 34 | 1.33 | Br 81% | 2.38 | 2.29 | 3.40 | 2.69 |
| 35 | 1.37 | Br 75% | 1.40 | 0.60 | 0.87 | 0.96 |
| 36 | 1.42 | Br 77% | 1.36 | 1.39 | 0.82 | 1.19 |
| 37 | 1.42 | Br 82% | 1.36 | 1.39 | 0.82 | 1.19 |
| 38 | 1.43 | Br 78% | 1.08 | 1.01 | 0.45 | 0.85 |
| 39 | 1.47 | Br 83% | 2.02 | 1.89 | 1.43 | 1.78 |
| 40 | 1.48 | Br 77% | 1.90 | 1.17 | 0.86 | 1.31 |
| 41 | 1.51 | Br 77% | 1.91 | 2.02 | 1.19 | 1.71 |
| 42 | 1.53 | Br 75% | 2.15 | 1.06 | 1.04 | 1.42 |
| 43 | 1.57 | Br 86% | 1.08 | 1.25 | 1.47 | 1.26 |
| 44 | 1.58 | Br 76% | 1.55 | 1.28 | 1.39 | 1.41 |
| 45 | 1.62 | Br 72% | 1.25 | 1.52 | 0.88 | 1.21 |
| 46 | 1.63 | Br 78% | 1.66 | 0.88 | 1.02 | 1.19 |
| 47 | 1.66 | Br 78% | 1.42 | 1.57 | 0.98 | 1.32 |
| 48 | 1.67 | Br 80% | 1.70 | 0.99 | 1.89 | 1.53 |
| 49 | 1.69 | Br 82% | 1.96 | 1.54 | 0.86 | 1.45 |
| 50 | 1.72 | Br 68% | 1.77 | 1.56 | 1.26 | 1.53 |
| 51 | 1.74 | Br 60% | 1.62 | 0.82 | 0.17 | 0.87 |
| 52 | 1.78 | Br 70% | 1.20 | 0.74 | 1.58 | 1.18 |
| 53 | 1.80 | Br 80% | 1.69 | 2.00 | 0.91 | 1.54 |
| 54 | 1.83 | Br 73% | 1.23 | 1.09 | 1.29 | 1.20 |
| 55 | 1.86 | Br 72% | 1.49 | 1.85 | 1.06 | 1.47 |
| 56 | 1.88 | Br 43% | 0.83 | 0.36 | 0.75 | 0.65 |
| 57 | 1.92 | Br 69% | 0.92 | 0.58 | 0.82 | 0.77 |
| 58 | 1.96 | Br 72% | 0.60 | 0.49 | 1.15 | 0.75 |
| 59 | 2.01 | Br 72% | 0.56 | 0.55 | 1.23 | 0.78 |
| 60 | 2.02 | Br 77% | 1.14 | 0.49 | 1.36 | 1.00 |
| 61 | 2.05 | Br 66% | 0.99 | 0.61 | 1.01 | 0.87 |
| 62 | 2.06 | Br 80% | 1.59 | 0.85 | 1.22 | 1.22 |
| 63 | 2.09 | Br 71% | 0.72 | 0.57 | 1.37 | 0.89 |
| 64 | 2.12 | Br 73% | 1.54 | 1.19 | 1.20 | 1.31 |
| 65 | 2.14 | Br 75% | 1.20 | 1.04 | 0.59 | 0.94 |
| 66 | 2.18 | Br 81% | 0.97 | 0.76 | 1.02 | 0.92 |
| 67 | 2.19 | Br 68% | 0.97 | 0.76 | 1.02 | 0.92 |
| 68 | 2.23 | Br 69% | 0.69 | 0.87 | 0.92 | 0.83 |
| 69 | 2.27 | Br 69% | 0.96 | 0.61 | 1.13 | 0.90 |
| 70 | 2.29 | Br 72% | 0.88 | 1.06 | 0.87 | 0.94 |
| 71 | 2.31 | Br 65% | 0.82 | 0.60 | 1.30 | 0.91 |
| 72 | 2.34 | Br 67% | 0.53 | 0.91 | 1.32 | 0.92 |
| 73 | 2.36 | Br 66% | 0.93 | 1.18 | 1.03 | 1.05 |
| 74 | 2.37 | Br 78% | 0.99 | 0.71 | 0.94 | 0.88 |
| 75 | 2.41 | Br 73% | 0.88 | 0.91 | 0.76 | 0.85 |
| 76 | 2.46 | Br 45% | 0.39 | 0.79 | 0.77 | 0.65 |
| 77 | 2.50 | Br 63% | 2.09 | 1.01 | 0.76 | 1.29 |
| 78 | 2.52 | Br 60% | 2.04 | 1.15 | 0.98 | 1.39 |
| 79 | 2.58 | Cl 52% | 0.58 | 0.77 | 0.96 | 0.77 |
| 80 | 2.62 | Br 57% | 0.84 | 1.08 | 1.21 | 1.04 |
| 81 | 2.64 | Br 54% | 0.47 | 0.67 | 0.78 | 0.64 |
| 82 | 2.65 | Br 54% | 0.21 | 0.64 | 0.61 | 0.49 |
| 83 | 2.69 | Br 72% | 0.57 | 0.64 | 1.05 | 0.75 |
| 84 | 2.71 | Br 79% | 0.32 | 0.49 | 0.68 | 0.50 |
| 85 | 2.72 | Br 76% | 0.27 | 0.47 | 0.76 | 0.50 |
| 86 | 2.76 | Br 69% | 0.55 | 0.65 | 0.93 | 0.71 |
| 87 | 2.76 | Br 58% | 0.55 | 0.65 | 0.93 | 0.71 |
| 88 | 2.79 | Br 67% | 0.21 | 0.90 | 0.51 | 0.54 |
| 89 | 2.79 | Br 61% | 0.54 | 0.46 | 1.04 | 0.68 |
| 90 | 2.84 | Br 66% | 0.52 | 0.43 | 0.87 | 0.60 |
| 91 | 2.85 | Br 58% | 0.30 | 0.52 | 0.51 | 0.45 |
| 92 | 2.87 | Br 48% | 0.66 | 0.69 | 0.92 | 0.75 |
| 93 | 2.91 | Br 62% | 0.51 | 0.29 | 0.85 | 0.55 |
| 94 | 2.93 | Br 52% | 0.37 | 0.37 | 0.66 | 0.47 |
| 95 | 2.99 | Br 55% | 0.31 | 0.51 | 0.78 | 0.53 |
| 96 | 3.00 | Br 64% | 0.30 | 0.76 | 1.07 | 0.71 |
| 97 | 3.03 | Br 53% | 0.46 | 0.58 | 1.05 | 0.70 |
| 98 | 3.07 | Br 41% | 0.31 | 0.80 | 0.98 | 0.70 |
| 99 | 3.10 | Br 45% | −0.01 | 0.53 | 0.44 | 0.32 |
| 100 | 3.13 | Br 65% | 0.75 | 1.02 | 1.40 | 1.06 |
| 101 | 3.15 | Br 78% | 0.29 | 0.54 | 0.65 | 0.49 |
| 102 | 3.19 | Br 78% | 0.37 | 0.43 | 0.94 | 0.58 |
| 103 | 3.29 | Br 38% | 0.00 | 0.21 | 0.43 | 0.21 |
| 104 | 3.34 | Br 78% | 0.22 | 0.41 | 0.53 | 0.39 |
| 105 | 3.38 | Br 65% | 0.33 | 0.38 | 0.51 | 0.41 |
| 106 | 3.41 | Br 75% | 0.87 | 0.40 | 0.43 | 0.56 |
| 107 | 3.43 | Br 68% | 0.38 | 0.57 | 0.67 | 0.54 |
| 108 | 3.46 | Br 73% | 0.53 | 0.31 | 0.44 | 0.43 |
| 109 | 3.50 | Br 84% | 0.81 | 0.50 | 0.60 | 0.64 |
| 110 | 3.52 | Br 66% | 0.34 | 0.24 | 0.74 | 0.44 |
| 111 | 3.54 | Br 79% | 0.68 | 0.67 | 0.77 | 0.71 |
| 112 | 3.55 | Br 80% | 0.52 | 0.48 | 0.87 | 0.62 |
| 113 | 3.60 | Br 62% | 0.62 | 0.47 | 0.65 | 0.58 |
| 114 | 3.64 | Br 49% | 0.54 | 0.64 | 0.72 | 0.63 |
| 115 | 3.76 | Br 76% | 0.19 | 0.56 | 0.51 | 0.42 |
| 116 | 3.95 | Br 89% | 0.35 | 0.65 | 0.75 | 0.58 |
| 117 | 3.98 | Br 90% | 0.52 | 0.51 | 0.74 | 0.59 |
| 118 | 4.19 | K 57% | 0.54 | −0.02 | 1.54 | 0.69 |
| 119 | 4.25 | Br 47% | 0.62 | 0.42 | 1.03 | 0.69 |
| 120 | 4.31 | Br 72% | 0.41 | 0.22 | 0.28 | 0.30 |
| 121 | 4.33 | Br 59% | 0.40 | 0.59 | 0.69 | 0.56 |
| 122 | 4.43 | Br 81% | 0.59 | 0.59 | 0.52 | 0.57 |
| 123 | 4.45 | Br 78% | 0.52 | 0.51 | 0.57 | 0.53 |
| 124 | 4.60 | Br 89% | 1.22 | 0.47 | 0.73 | 0.80 |
| 125 | 4.71 | Br 85% | 0.83 | 0.37 | 0.32 | 0.51 |
| 126 | 4.75 | Br 93% | 0.68 | 0.24 | 0.18 | 0.37 |
| 127 | 4.80 | Br 89% | 0.38 | 0.03 | 0.19 | 0.20 |
| 128 | 4.84 | Br 69% | 0.41 | 0.17 | 0.25 | 0.28 |
| 129 | 4.94 | Br 85% | 0.38 | 0.48 | 0.48 | 0.45 |
| 130 | 4.99 | Br 69% | 0.47 | 0.20 | 0.50 | 0.39 |
| 131 | 5.05 | Br 66% | 0.42 | 0.27 | 0.51 | 0.40 |
| 132 | 5.09 | Br 75% | 0.48 | 0.20 | 0.31 | 0.33 |
| 133 | 5.11 | Br 88% | 0.49 | 0.29 | 0.06 | 0.28 |
| 134 | 5.16 | Br 91% | 0.61 | 0.37 | 0.17 | 0.38 |
| 135 | 5.17 | Br 64% | 0.63 | 0.32 | 0.28 | 0.41 |
| 136 | 5.29 | Br 62% | 0.58 | 0.12 | 0.25 | 0.32 |
| 137 | 5.35 | Br 65% | 0.62 | 0.07 | 0.39 | 0.36 |
| 138 | 5.39 | Br 62% | 0.80 | 0.25 | 0.37 | 0.47 |
| 139 | 5.41 | Br 60% | 0.48 | 0.23 | 0.37 | 0.36 |
| 140 | 5.59 | Br 57% | 0.43 | 0.12 | 0.22 | 0.26 |
| 141 | 5.74 | Te 48% | 0.40 | 0.24 | 0.04 | 0.23 |
| 142 | 5.77 | Br 54% | 0.62 | 0.36 | 0.11 | 0.36 |
| 143 | 5.83 | Br 42% | 0.46 | 0.26 | 0.27 | 0.33 |
| 144 | 5.89 | Br 46% | 0.46 | 0.26 | 0.22 | 0.31 |
| 145 | 5.93 | Br 44% | 0.39 | 0.24 | 0.15 | 0.26 |
| 146 | 6.05 | Cl 81% | 0.36 | 0.44 | 0.48 | 0.43 |
| 147 | 6.17 | Cl 90% | 0.75 | 0.41 | 0.59 | 0.58 |
| 148 | 6.31 | Cl 82% | 0.24 | 0.24 | 0.43 | 0.30 |
| 149 | 6.38 | Cl 86% | 1.25 | 0.62 | 0.63 | 0.83 |
| 150 | 6.62 | Cl 85% | 0.64 | 0.08 | 0.57 | 0.43 |
| 151 | 6.76 | Cl 43% | 0.30 | 0.21 | 0.39 | 0.30 |
| 152 | 6.83 | Br 60% | 0.23 | 0.10 | 0.25 | 0.19 |
| 153 | 6.86 | Cl 54% | 0.29 | 0.31 | 0.32 | 0.31 |
| 154 | 6.95 | Br 54% | 0.20 | 0.18 | 0.15 | 0.17 |
| 155 | 7.13 | Br 36% | 0.28 | 0.24 | 0.24 | 0.25 |
| 156 | 7.15 | Cl 40% | 0.16 | 0.13 | 0.37 | 0.22 |
| 157 | 7.17 | Cl 56% | 0.20 | 0.23 | 0.09 | 0.17 |
| 158 | 7.21 | Br 53% | 0.03 | 0.03 | 0.11 | 0.06 |
| 159 | 7.28 | Cl 36% | 0.15 | 0.14 | 0.03 | 0.11 |
| 160 | 7.33 | Br 40% | 0.21 | −0.01 | 0.25 | 0.15 |
| 161 | 7.35 | Br 50% | 0.21 | 0.02 | 0.10 | 0.11 |
| 162 | 7.40 | Br 55% | 0.08 | 0.20 | 0.08 | 0.12 |
| 163 | 7.44 | Br 47% | 0.10 | 0.07 | 0.17 | 0.11 |
| 164 | 7.47 | Br 40% | 0.13 | 0.13 | 0.24 | 0.17 |
| 165 | 7.49 | Br 47% | 0.14 | 0.04 | 0.14 | 0.10 |
| 166 | 7.53 | Br 52% | 0.14 | 0.13 | 0.17 | 0.15 |
| 167 | 7.55 | Cl 56% | 0.32 | 0.19 | 0.45 | 0.32 |
| 168 | 7.61 | Cl 38% | 0.25 | 0.19 | 0.33 | 0.26 |
| 169 | 7.70 | Br 40% | 0.13 | 0.02 | 0.15 | 0.10 |
| 170 | 7.75 | Cl 43% | 0.12 | 0.02 | 0.13 | 0.09 |
| 171 | 7.80 | Cl 61% | 0.34 | 0.23 | 0.24 | 0.27 |
| 172 | 7.83 | Cl 51% | 0.39 | 0.18 | 0.31 | 0.29 |
| 173 | 7.98 | Cl 87% | 0.43 | 0.47 | 0.17 | 0.35 |
| 174 | 8.05 | Cl 58% | 0.27 | 0.15 | 0.24 | 0.22 |

Over the whole mesh, with the branches numbered by frequency at each wave vector:

| Branch | Range (THz) | Mean γ | Its standard deviation | Heat capacity at 300 K (k) | Mostly |
| --- | --- | --- | --- | --- | --- |
| 1 | 0.14i to 0.37 | 8.31 | 14.18 | 0.823 | Br 70% |
| 2 | 0.10 to 0.43 | 4.66 | 3.33 | 0.989 | Br 68% |
| 3 | 0.20 to 0.50 | 2.73 | 0.94 | 1.000 | Br 66% |
| 4 | 0.25 to 0.55 | 2.56 | 0.64 | 1.000 | Br 64% |
| 5 | 0.32 to 0.60 | 2.43 | 0.53 | 0.999 | Br 63% |
| 6 | 0.41 to 0.63 | 2.51 | 0.47 | 0.999 | Br 65% |
| 7 | 0.44 to 0.67 | 2.30 | 0.41 | 0.999 | Br 63% |
| 8 | 0.48 to 0.70 | 2.38 | 0.36 | 0.999 | Br 62% |
| 9 | 0.53 to 0.74 | 2.38 | 0.42 | 0.999 | Br 65% |
| 10 | 0.56 to 0.76 | 2.32 | 0.44 | 0.999 | Br 65% |
| 11 | 0.59 to 0.79 | 2.28 | 0.38 | 0.999 | Br 65% |
| 12 | 0.61 to 0.82 | 2.29 | 0.44 | 0.999 | Br 65% |
| 13 | 0.68 to 0.84 | 2.56 | 0.60 | 0.999 | Br 69% |
| 14 | 0.70 to 0.87 | 2.50 | 0.54 | 0.999 | Br 68% |
| 15 | 0.73 to 0.89 | 2.44 | 0.42 | 0.999 | Br 68% |
| 16 | 0.80 to 0.92 | 2.37 | 0.42 | 0.998 | Br 71% |
| 17 | 0.85 to 0.95 | 2.20 | 0.30 | 0.998 | Br 71% |
| 18 | 0.89 to 0.98 | 2.10 | 0.33 | 0.998 | Br 72% |
| 19 | 0.92 to 1.01 | 2.09 | 0.31 | 0.998 | Br 72% |
| 20 | 0.96 to 1.03 | 2.10 | 0.26 | 0.998 | Br 74% |
| 21 | 0.99 to 1.06 | 2.07 | 0.22 | 0.998 | Br 74% |
| 22 | 1.01 to 1.08 | 2.03 | 0.16 | 0.998 | Br 74% |
| 23 | 1.04 to 1.10 | 1.98 | 0.24 | 0.998 | Br 75% |
| 24 | 1.07 to 1.12 | 1.92 | 0.20 | 0.997 | Br 75% |
| 25 | 1.09 to 1.15 | 1.89 | 0.17 | 0.997 | Br 75% |
| 26 | 1.11 to 1.17 | 1.81 | 0.22 | 0.997 | Br 74% |
| 27 | 1.15 to 1.19 | 1.94 | 0.22 | 0.997 | Br 74% |
| 28 | 1.17 to 1.21 | 1.94 | 0.24 | 0.997 | Br 75% |
| 29 | 1.20 to 1.23 | 1.80 | 0.24 | 0.997 | Br 75% |
| 30 | 1.22 to 1.26 | 1.67 | 0.24 | 0.997 | Br 73% |
| 31 | 1.24 to 1.28 | 1.63 | 0.21 | 0.997 | Br 75% |
| 32 | 1.26 to 1.30 | 1.58 | 0.30 | 0.997 | Br 73% |
| 33 | 1.28 to 1.33 | 1.70 | 0.27 | 0.996 | Br 73% |
| 34 | 1.30 to 1.36 | 1.66 | 0.28 | 0.996 | Br 74% |
| 35 | 1.32 to 1.38 | 1.40 | 0.21 | 0.996 | Br 72% |
| 36 | 1.34 to 1.42 | 1.51 | 0.22 | 0.996 | Br 74% |
| 37 | 1.36 to 1.44 | 1.46 | 0.18 | 0.996 | Br 74% |
| 38 | 1.39 to 1.45 | 1.52 | 0.19 | 0.996 | Br 76% |
| 39 | 1.40 to 1.48 | 1.42 | 0.21 | 0.996 | Br 75% |
| 40 | 1.44 to 1.50 | 1.29 | 0.14 | 0.995 | Br 75% |
| 41 | 1.48 to 1.52 | 1.33 | 0.14 | 0.995 | Br 77% |
| 42 | 1.51 to 1.55 | 1.38 | 0.13 | 0.995 | Br 79% |
| 43 | 1.52 to 1.58 | 1.44 | 0.13 | 0.995 | Br 79% |
| 44 | 1.56 to 1.59 | 1.31 | 0.12 | 0.995 | Br 78% |
| 45 | 1.58 to 1.63 | 1.30 | 0.12 | 0.995 | Br 78% |
| 46 | 1.60 to 1.65 | 1.29 | 0.12 | 0.994 | Br 77% |
| 47 | 1.61 to 1.67 | 1.39 | 0.13 | 0.994 | Br 76% |
| 48 | 1.64 to 1.69 | 1.41 | 0.13 | 0.994 | Br 76% |
| 49 | 1.67 to 1.71 | 1.23 | 0.17 | 0.994 | Br 77% |
| 50 | 1.69 to 1.73 | 1.24 | 0.18 | 0.994 | Br 75% |
| 51 | 1.73 to 1.76 | 1.13 | 0.12 | 0.994 | Br 72% |
| 52 | 1.75 to 1.79 | 1.19 | 0.13 | 0.993 | Br 75% |
| 53 | 1.77 to 1.81 | 1.28 | 0.10 | 0.993 | Br 73% |
| 54 | 1.78 to 1.87 | 1.13 | 0.13 | 0.993 | Br 68% |
| 55 | 1.84 to 1.91 | 1.24 | 0.10 | 0.993 | Br 73% |
| 56 | 1.87 to 1.96 | 1.00 | 0.16 | 0.992 | Br 65% |
| 57 | 1.91 to 1.97 | 1.05 | 0.13 | 0.992 | Br 69% |
| 58 | 1.94 to 1.99 | 1.00 | 0.18 | 0.992 | Br 72% |
| 59 | 1.98 to 2.02 | 0.89 | 0.15 | 0.991 | Br 72% |
| 60 | 2.00 to 2.05 | 0.98 | 0.10 | 0.991 | Br 74% |
| 61 | 2.03 to 2.07 | 1.00 | 0.11 | 0.991 | Br 74% |
| 62 | 2.05 to 2.09 | 1.00 | 0.12 | 0.991 | Br 75% |
| 63 | 2.08 to 2.11 | 0.96 | 0.10 | 0.991 | Br 70% |
| 64 | 2.10 to 2.13 | 1.03 | 0.11 | 0.991 | Br 71% |
| 65 | 2.12 to 2.15 | 1.02 | 0.10 | 0.990 | Br 71% |
| 66 | 2.15 to 2.18 | 1.06 | 0.10 | 0.990 | Br 71% |
| 67 | 2.17 to 2.22 | 0.98 | 0.10 | 0.990 | Br 65% |
| 68 | 2.20 to 2.26 | 0.94 | 0.11 | 0.989 | Br 68% |
| 69 | 2.23 to 2.28 | 0.89 | 0.09 | 0.989 | Br 68% |
| 70 | 2.27 to 2.32 | 0.83 | 0.10 | 0.989 | Br 64% |
| 71 | 2.30 to 2.35 | 0.91 | 0.07 | 0.989 | Br 67% |
| 72 | 2.32 to 2.37 | 0.94 | 0.07 | 0.988 | Br 65% |
| 73 | 2.35 to 2.42 | 0.90 | 0.17 | 0.988 | Br 64% |
| 74 | 2.37 to 2.44 | 0.83 | 0.08 | 0.988 | Br 67% |
| 75 | 2.40 to 2.49 | 0.77 | 0.09 | 0.987 | Br 62% |
| 76 | 2.46 to 2.51 | 0.72 | 0.07 | 0.987 | Br 54% |
| 77 | 2.50 to 2.54 | 0.93 | 0.24 | 0.987 | Br 62% |
| 78 | 2.52 to 2.57 | 0.88 | 0.29 | 0.986 | Br 61% |
| 79 | 2.56 to 2.61 | 0.65 | 0.09 | 0.986 | Br 52% |
| 80 | 2.59 to 2.63 | 0.71 | 0.12 | 0.986 | Br 61% |
| 81 | 2.61 to 2.64 | 0.67 | 0.08 | 0.985 | Br 59% |
| 82 | 2.62 to 2.66 | 0.69 | 0.12 | 0.985 | Br 58% |
| 83 | 2.65 to 2.68 | 0.75 | 0.07 | 0.985 | Br 63% |
| 84 | 2.67 to 2.73 | 0.69 | 0.13 | 0.985 | Br 66% |
| 85 | 2.71 to 2.75 | 0.67 | 0.11 | 0.984 | Br 68% |
| 86 | 2.73 to 2.77 | 0.70 | 0.06 | 0.984 | Br 64% |
| 87 | 2.75 to 2.79 | 0.68 | 0.07 | 0.984 | Br 61% |
| 88 | 2.76 to 2.81 | 0.64 | 0.06 | 0.984 | Br 63% |
| 89 | 2.78 to 2.84 | 0.63 | 0.07 | 0.983 | Br 63% |
| 90 | 2.81 to 2.85 | 0.63 | 0.06 | 0.983 | Br 63% |
| 91 | 2.83 to 2.88 | 0.58 | 0.08 | 0.983 | Br 60% |
| 92 | 2.85 to 2.90 | 0.59 | 0.09 | 0.982 | Br 59% |
| 93 | 2.88 to 2.93 | 0.53 | 0.12 | 0.982 | Br 63% |
| 94 | 2.90 to 2.95 | 0.63 | 0.06 | 0.982 | Br 65% |
| 95 | 2.93 to 2.99 | 0.65 | 0.06 | 0.981 | Br 65% |
| 96 | 2.95 to 3.02 | 0.62 | 0.07 | 0.981 | Br 58% |
| 97 | 2.99 to 3.05 | 0.64 | 0.07 | 0.981 | Br 57% |
| 98 | 3.01 to 3.10 | 0.57 | 0.09 | 0.980 | Br 52% |
| 99 | 3.06 to 3.13 | 0.65 | 0.13 | 0.980 | Br 59% |
| 100 | 3.07 to 3.15 | 0.66 | 0.12 | 0.980 | Br 62% |
| 101 | 3.12 to 3.18 | 0.53 | 0.08 | 0.979 | Br 69% |
| 102 | 3.15 to 3.21 | 0.68 | 0.09 | 0.979 | Br 63% |
| 103 | 3.24 to 3.34 | 0.36 | 0.11 | 0.977 | Br 42% |
| 104 | 3.33 to 3.37 | 0.34 | 0.05 | 0.976 | Br 69% |
| 105 | 3.37 to 3.40 | 0.41 | 0.06 | 0.976 | Br 71% |
| 106 | 3.39 to 3.43 | 0.44 | 0.05 | 0.976 | Br 69% |
| 107 | 3.42 to 3.45 | 0.51 | 0.05 | 0.975 | Br 77% |
| 108 | 3.44 to 3.48 | 0.53 | 0.05 | 0.975 | Br 77% |
| 109 | 3.47 to 3.51 | 0.53 | 0.06 | 0.974 | Br 76% |
| 110 | 3.52 to 3.57 | 0.68 | 0.04 | 0.974 | Br 81% |
| 111 | 3.54 to 3.57 | 0.68 | 0.04 | 0.973 | Br 87% |
| 112 | 3.55 to 3.62 | 0.63 | 0.11 | 0.973 | Br 53% |
| 113 | 3.60 to 3.72 | 0.56 | 0.07 | 0.972 | Br 61% |
| 114 | 3.64 to 3.89 | 0.57 | 0.06 | 0.970 | Br 69% |
| 115 | 3.76 to 3.95 | 0.47 | 0.11 | 0.969 | Br 71% |
| 116 | 3.95 to 4.01 | 0.56 | 0.07 | 0.967 | Br 75% |
| 117 | 3.98 to 4.06 | 0.62 | 0.08 | 0.966 | Br 74% |
| 118 | 4.07 to 4.20 | 0.67 | 0.05 | 0.965 | Br 51% |
| 119 | 4.16 to 4.27 | 0.65 | 0.05 | 0.963 | Br 54% |
| 120 | 4.20 to 4.32 | 0.32 | 0.03 | 0.962 | Br 74% |
| 121 | 4.23 to 4.34 | 0.49 | 0.04 | 0.962 | Br 70% |
| 122 | 4.33 to 4.44 | 0.51 | 0.06 | 0.960 | Br 76% |
| 123 | 4.45 to 4.55 | 0.56 | 0.03 | 0.958 | Br 80% |
| 124 | 4.61 to 4.75 | 0.65 | 0.14 | 0.954 | Br 83% |
| 125 | 4.71 to 4.78 | 0.45 | 0.04 | 0.953 | Br 87% |
| 126 | 4.75 to 4.78 | 0.36 | 0.03 | 0.953 | Br 92% |
| 127 | 4.78 to 4.81 | 0.26 | 0.07 | 0.952 | Br 91% |
| 128 | 4.83 to 4.89 | 0.41 | 0.10 | 0.951 | Br 73% |
| 129 | 4.90 to 4.94 | 0.36 | 0.07 | 0.950 | Br 73% |
| 130 | 4.95 to 5.02 | 0.45 | 0.06 | 0.949 | Br 70% |
| 131 | 5.02 to 5.08 | 0.42 | 0.04 | 0.947 | Br 70% |
| 132 | 5.08 to 5.11 | 0.27 | 0.03 | 0.946 | Br 78% |
| 133 | 5.11 to 5.17 | 0.29 | 0.05 | 0.945 | Br 82% |
| 134 | 5.16 to 5.18 | 0.40 | 0.05 | 0.945 | Br 86% |
| 135 | 5.17 to 5.24 | 0.39 | 0.02 | 0.944 | Br 78% |
| 136 | 5.22 to 5.31 | 0.25 | 0.05 | 0.943 | Br 66% |
| 137 | 5.25 to 5.35 | 0.36 | 0.05 | 0.942 | Br 63% |
| 138 | 5.37 to 5.44 | 0.34 | 0.09 | 0.940 | Br 60% |
| 139 | 5.41 to 5.47 | 0.47 | 0.05 | 0.939 | Br 57% |
| 140 | 5.51 to 5.61 | 0.32 | 0.03 | 0.937 | Br 52% |
| 141 | 5.75 to 5.93 | 0.32 | 0.02 | 0.930 | Br 43% |
| 142 | 5.78 to 5.99 | 0.31 | 0.02 | 0.929 | Br 48% |
| 143 | 5.83 to 6.02 | 0.33 | 0.02 | 0.928 | Br 41% |
| 144 | 5.88 to 6.16 | 0.27 | 0.09 | 0.925 | Te 35% |
| 145 | 5.93 to 6.19 | 0.34 | 0.12 | 0.924 | Cl 42% |
| 146 | 6.07 to 6.28 | 0.34 | 0.09 | 0.922 | Cl 50% |
| 147 | 6.17 to 6.31 | 0.56 | 0.06 | 0.920 | Cl 82% |
| 148 | 6.31 to 6.34 | 0.34 | 0.05 | 0.919 | Cl 71% |
| 149 | 6.38 to 6.52 | 0.59 | 0.15 | 0.916 | Cl 72% |
| 150 | 6.63 to 6.79 | 0.42 | 0.04 | 0.909 | Cl 81% |
| 151 | 6.77 to 6.82 | 0.29 | 0.03 | 0.907 | Cl 45% |
| 152 | 6.82 to 6.92 | 0.20 | 0.05 | 0.905 | Br 53% |
| 153 | 6.86 to 6.95 | 0.20 | 0.05 | 0.904 | Br 48% |
| 154 | 6.93 to 7.02 | 0.23 | 0.06 | 0.902 | Br 40% |
| 155 | 7.02 to 7.13 | 0.24 | 0.04 | 0.900 | Br 36% |
| 156 | 7.12 to 7.17 | 0.21 | 0.02 | 0.898 | Cl 49% |
| 157 | 7.17 to 7.24 | 0.16 | 0.03 | 0.896 | Br 36% |
| 158 | 7.22 to 7.28 | 0.13 | 0.04 | 0.895 | Br 42% |
| 159 | 7.23 to 7.32 | 0.14 | 0.03 | 0.894 | Br 41% |
| 160 | 7.30 to 7.36 | 0.17 | 0.06 | 0.893 | Br 39% |
| 161 | 7.33 to 7.39 | 0.14 | 0.05 | 0.892 | Br 43% |
| 162 | 7.35 to 7.44 | 0.14 | 0.05 | 0.891 | Br 44% |
| 163 | 7.38 to 7.46 | 0.15 | 0.06 | 0.890 | Br 44% |
| 164 | 7.42 to 7.49 | 0.16 | 0.05 | 0.889 | Br 42% |
| 165 | 7.44 to 7.53 | 0.17 | 0.04 | 0.889 | Br 42% |
| 166 | 7.48 to 7.57 | 0.20 | 0.04 | 0.888 | Br 42% |
| 167 | 7.52 to 7.62 | 0.23 | 0.05 | 0.886 | Br 38% |
| 168 | 7.60 to 7.68 | 0.24 | 0.03 | 0.884 | Br 40% |
| 169 | 7.70 to 7.74 | 0.18 | 0.04 | 0.882 | Cl 43% |
| 170 | 7.73 to 7.78 | 0.18 | 0.05 | 0.881 | Cl 48% |
| 171 | 7.79 to 7.84 | 0.21 | 0.04 | 0.879 | Cl 44% |
| 172 | 7.82 to 7.90 | 0.20 | 0.06 | 0.878 | Cl 42% |
| 173 | 7.98 to 8.01 | 0.36 | 0.01 | 0.874 | Cl 83% |
| 174 | 8.04 to 8.09 | 0.17 | 0.03 | 0.872 | Cl 64% |

#### Expansion to first order

Warming at a fixed cell builds up a thermal pressure, positive in compression, whose slope with temperature is Σ c·γᵢ/V over the modes, where c is a mode's heat capacity. Letting the cell yield turns that into α = S·Σ c·γ/V. At 300 K, Cv = 2.8970 k per atom and V = 33.750 Å³ per atom, so Cv/V = 1.1851 MPa/K.

| Direction | γ, weighted by heat capacity | Thermal pressure's slope (MPa/K) | α (10⁻⁶/K) |
| --- | --- | --- | --- |
| xx | 1.059 | 1.255 | 31.88 |
| yy | 0.881 | 1.044 | 42.40 |
| zz | 1.091 | 1.293 | 36.30 |
| yz | 0.072 | 0.085 | 14.65 |
| xz | −0.100 | −0.119 | −22.23 |
| xy | 0.027 | 0.032 | 5.79 |

The first three add up to a volume coefficient of 110.6×10⁻⁶/K, and the shears are engineering strains. The tensor's principal values are 20.5, 41.4, 48.7×10⁻⁶/K. Zero-point motion alone swells the static cell by 0.53% in volume. The heat capacity at constant pressure adds T·V·α·C·α, which is 0.0992 k per atom at 300 K.

| T (K) | γ = αBV/Cv | α along a (10⁻⁶/K) | along b | along c | α volume | Volume over the static one (%) | Cp (J/(K mol of atoms)) |
| --- | --- | --- | --- | --- | --- | --- | --- |
| 30 | 1.535 | 17.62 | 19.88 | 17.14 | 63.01 | 0.628 | 8.270 |
| 40 | 1.382 | 21.02 | 26.19 | 20.64 | 74.99 | 0.698 | 10.949 |
| 50 | 1.278 | 23.33 | 30.48 | 23.22 | 83.22 | 0.777 | 13.148 |
| 75 | 1.124 | 26.82 | 36.39 | 27.09 | 95.14 | 1.002 | 17.142 |
| 100 | 1.044 | 28.71 | 39.16 | 29.04 | 101.16 | 1.248 | 19.672 |
| 125 | 1.000 | 29.82 | 40.63 | 30.13 | 104.54 | 1.506 | 21.299 |
| 150 | 0.973 | 30.51 | 41.50 | 30.79 | 106.60 | 1.770 | 22.383 |
| 200 | 0.944 | 31.27 | 42.42 | 31.50 | 108.84 | 2.309 | 23.685 |
| 250 | 0.929 | 31.65 | 42.86 | 31.85 | 109.95 | 2.856 | 24.426 |
| 300 | 0.921 | 31.87 | 43.11 | 32.04 | 110.58 | 3.408 | 24.912 |
| 350 | 0.917 | 32.00 | 43.26 | 32.16 | 110.97 | 3.962 | 25.268 |
| 400 | 0.913 | 32.09 | 43.36 | 32.24 | 111.22 | 4.517 | 25.552 |
| 450 | 0.911 | 32.15 | 43.43 | 32.30 | 111.40 | 5.074 | 25.793 |
| 500 | 0.910 | 32.20 | 43.47 | 32.34 | 111.52 | 5.631 | 26.006 |

Under 30 K the mesh is too coarse for the few modes that count. By 600 K the strain from warming has passed 1.7% in the mean or 3% in one direction, and a theory of first order gives no value.

#### The quasi-harmonic approximation over volume

At each of these volumes the cell's shape and the atoms were relaxed in the static potential, and the phonons were calculated again. Energies are in meV per atom, the static one being measured from the static minimum.

| Change (%) | Volume (Å³/atom) | Static energy | Static pressure (GPa) | Lowest mode (THz) | Mean (THz) | Phonons' free energy at 0 K | 300 K | 600 K | 900 K | In the fit |
| --- | --- | --- | --- | --- | --- | --- | --- | --- | --- | --- |
| −3.5 | 32.569 | 1.39 | 0.395 | 0.06 | 3.452 | 21.41 | −63.41 | −236.35 | −449.41 | no |
| −2.0 | 33.075 | 0.44 | 0.213 | 0.08i | 3.421 | 21.22 | −64.49 | −238.48 | −452.59 | no |
| −1.0 | 33.412 | 0.11 | 0.103 | 0.11i | 3.402 | 21.10 | −65.20 | −239.88 | −454.67 | no |
| 0.0 | 33.750 | 0.00 | 0.000 | 0.14i | 3.383 | 20.99 | −65.74 | −240.88 | −456.12 | no |
| 1.0 | 34.087 | 0.10 | −0.095 | 0.16i | 3.366 | 20.88 | −66.38 | −242.12 | −457.97 | no |
| 2.0 | 34.425 | 0.39 | −0.181 | 0.17i | 3.350 | 20.78 | −67.03 | −243.41 | −459.88 | no |
| 3.5 | 34.931 | 1.15 | −0.296 | 0.20i | 3.326 | 20.63 | −67.70 | −244.61 | −461.57 | no |
| 5.0 | 35.437 | 2.25 | −0.393 | 0.25i | 3.304 | 20.50 | −68.50 | −246.12 | −463.75 | no |
| 7.0 | 36.112 | 4.13 | −0.494 | 0.26i | 3.279 | 20.35 | −69.56 | −248.16 | −466.76 | no |
| 9.5 | 36.956 | 6.99 | −0.583 | 0.26i | 3.256 | 20.20 | −70.59 | −250.14 | −469.67 | no |

Modes that are imaginary or under 0.1 THz are left out of the sums, and take their entropy with them. So the fit uses the longest run of volumes round the static one in which a real lowest mode keeps a third of its frequency, the share that is left out changes by under 0.05%, the cell relaxed, and the results lie on smooth curves.

Fewer than five volumes remain, or the least free energy lies outside them even at 0 K, so this route gives no value.

#### Error bars

The first-order calculation was repeated with a supercell of 464 atoms, a mesh of 10×4×4 and strains of ±1.0%. Its lowest mode is 0.17i THz. At 300 K the two runs give the following.

| Run | α along a (10⁻⁶/K) | along b | along c | α volume | γ = αBV/Cv | Static B (GPa) | Cp (J/(K mol of atoms)) | Entropy (J/(K mol of atoms)) |
| --- | --- | --- | --- | --- | --- | --- | --- | --- |
| Main | 31.87 | 43.11 | 32.04 | 110.58 | 0.92 | 9.88 | 24.91 | 46.91 |
| Repeated | 33.44 | 46.85 | 31.44 | 111.27 | 0.93 | 9.87 | 24.91 | 46.90 |

The potential was tested against r²SCAN+rVV10 in a cell of 58 atoms of ordering F1-771, at rest and with every atom moved at random by about 0.06 Å along each axis, one way and then the opposite way. The part of the forces that changes sign is harmonic, and the part that keeps its sign is anharmonic.

| Part | DFT's rms force (eV/Å) | The potential's over DFT's, by least squares | Rms miss |
| --- | --- | --- | --- |
| Harmonic | 0.4987 | 1.02 | 6% |
| Anharmonic | 0.1207 | 1.03 | 4% |

Scaling each set of constants to match DFT gives a further row. The expansion goes as the cubic constants over the square of the harmonic ones, γ as their plain ratio, B as the harmonic ones, and the entropy as −1.5R times their logarithm.

| Value | Source | Arithmetic | Change |
| --- | --- | --- | --- |
| Volume expansion, first order (10⁻⁶/K) | supercell, mesh and strain | 111.27 − 110.58 | 0.69 |
| Volume expansion, first order (10⁻⁶/K) | the potential against DFT | 110.58 × (1.02²/1.03 − 1) | 1.12 |
| Grüneisen parameter, αBV/Cv | supercell, mesh and strain | 0.93 − 0.92 | 0.01 |
| Grüneisen parameter, αBV/Cv | the potential against DFT | 0.92 × (1.02/1.03 − 1) | −0.01 |
| Cp (J/(K mol of atoms)) | supercell, mesh and strain | 24.91 − 24.91 | 0.00 |
| Cp (J/(K mol of atoms)) | the expansion's bar | 2 × 1.32/110.58 × 0.82, which is Cp − Cv | 0.02 |
| Vibrational entropy (J/(K mol of atoms)) | supercell, mesh and strain | 46.90 − 46.91 | −0.01 |
| Vibrational entropy (J/(K mol of atoms)) | the potential against DFT | 1.5R × ln 1.02 | 0.25 |
| Static bulk modulus (GPa) | supercell, mesh and strain | 9.87 − 9.88 | −0.01 |
| Static bulk modulus (GPa) | the potential against DFT | 9.88 × (1/1.02 − 1) | −0.19 |

A value's bar is the root of the sum of the squares of its changes, and at least one in the last place that is printed.

### The polymorph's values

| At 300 K | Value | Error bar | The bar covers | Spread among orderings |
| --- | --- | --- | --- | --- |
| Volume expansion, first order (10⁻⁶/K) | 114.0 | ±18.0 | supercell, mesh and strain; the potential against DFT; the two theories (for some orderings) | 3.3 |
| Grüneisen parameter, αBV/Cv | 0.99 | ±0.15 | supercell, mesh and strain; the potential against DFT; the two theories (for some orderings) | 0.03 |
| Cp (J/(K mol of atoms)) | 24.95 | ±0.27 | supercell, mesh and strain; the expansion's bar | 0.06 |
| Vibrational entropy (J/(K mol of atoms)) | 46.84 | ±0.36 | supercell, mesh and strain; the potential against DFT | 0.03 |
| Static bulk modulus (GPa) | 10.4 | ±0.3 | supercell, mesh and strain; the potential against DFT | 0.2 |
| Cp (J/(g K)) | 0.289 | ±0.003 | supercell, mesh and strain; the expansion's bar | 0.001 |
| Debye temperature of the hot limit, from the mean square frequency (K) | 251 | not calculated | nothing | 0 |

The linear expansion of ordering F1-117 at 300 K, to first order and in 10⁻⁶/K, is:

| Run | Along a | Along b | Along c | Least principal value | Middle | Greatest |
| --- | --- | --- | --- | --- | --- | --- |
| Main | 23.7 | 56.9 | 34.3 | 15.9 | 37.0 | 63.8 |
| Repeated with other settings | 26.1 | 52.0 | 34.1 | 20.9 | 35.8 | 56.8 |

As a test, six supercells were drawn from the harmonic phonons' own distribution of displacements, with zero-point motion. This is the rms force that the harmonic constants miss in them, as a share of the whole, at the first of 100, 300 and 600 K where it passes 40%. The test's supercell is smaller than the phonons', and has harmonic constants of its own. A large share need not shift an element's mean frequency much.

| T (K) | All atoms of ordering F1-117 | Cl | K | Br | Te | Er |
| --- | --- | --- | --- | --- | --- | --- |
| 300 | 36% | 33% | 53% | 38% | 35% | 30% |
| 600 | 50% | 44% | 74% | 53% | 43% | 43% |

| T (K) | All atoms of ordering F1-1 | Cl | K | Br | Te | Er |
| --- | --- | --- | --- | --- | --- | --- |
| 300 | 34% | 32% | 56% | 37% | 32% | 29% |
| 600 | 49% | 40% | 81% | 53% | 42% | 40% |

| T (K) | All atoms of ordering F1-771 | Cl | K | Br | Te | Er |
| --- | --- | --- | --- | --- | --- | --- |
| 300 | 38% | 31% | 74% | 40% | 35% | 29% |
| 600 | 49% | 45% | 73% | 51% | 50% | 37% |

Each error bar is the weighted mean of the orderings' own. No bar covers anharmonicity beyond the quasi-harmonic level or the functional's error. The test against DFT enters only as overall ratios of the forces in a fixed cell, and strains nothing, so the potential's error can be far over these bars, most of all in the bulk modulus. For ordering F1-117 the route over volume gave too little to compare with, so the expansion's bar lacks the two theories' difference, which may be its largest part. For ordering F1-771 the route over volume gave too little to compare with, so the expansion's bar lacks the two theories' difference, which may be its largest part. With the force constants interpolated between the supercell's own wave vectors, ordering F1-117 has imaginary modes down to 0.08i THz, which are left out of any sum that meets them. At q = (0, 0, 1/4) in the conventional cell's reciprocal axes, interpolation gives 0.08i THz, and a supercell that holds that wave vector gives 0.13 THz. So that mode is an artefact of the interpolation. With the force constants interpolated between the supercell's own wave vectors, ordering F1-771 has imaginary modes down to 0.16i THz, which are left out of any sum that meets them. At q = (1/2, 1/2, 0) in the conventional cell's reciprocal axes, interpolation gives 0.16i THz, and a supercell that holds that wave vector gives 0.12i THz. So the potential has a weak instability there, and values that hang on the lowest modes are unsure. In ordering F1-117 50% of the rms force at 600 K isn't harmonic, so its values at that temperature and above are rough. For K in ordering F1-117 53% of the rms force isn't harmonic at 300 K, so that element's motion is rough from there. In ordering F1-1 49% of the rms force at 600 K isn't harmonic, so its values at that temperature and above are rough. For K in ordering F1-1 56% of the rms force isn't harmonic at 300 K, so that element's motion is rough from there. In ordering F1-771 49% of the rms force at 600 K isn't harmonic, so its values at that temperature and above are rough. For K in ordering F1-771 74% of the rms force isn't harmonic at 300 K, so that element's motion is rough from there. No separate long-range electric term is added to the phonons, so the splitting of longitudinal from transverse optical modes is missing at Γ and rough near it. Values above room temperature assume that the phase survives.

## Thermal conductivity of the lattice of polymorph F1

The phonons here are calculated in the learned interatomic potential that was used for the structure search.

Phonons carry heat in two ways. Each mode travels as a particle until it is scattered, which gives κ = Σ c·v·v·τ/V from its heat capacity c, group velocity v and lifetime τ. Where branches lie closer together than their widths, heat also passes between them like a wave. That second part, the coherence, comes from the terms of the Green–Kubo formula that join two different branches at one wave vector, each weighted by a Lorentzian of their difference in frequency with the sum of their widths. It is negligible in simple crystals, but its share grows with temperature, and it can dominate in large or soft cells. Both need the modes' widths, and so the cubic part of the energy.

Polymorph F1 is an ensemble of orderings. The values are for ordering F1-117 (P1, 58 atoms), ordering F1-1 (P1, 58 atoms) and ordering F1-771 (P1, 58 atoms), which stand for 59%, 34% and 6% of its weight at 300 K, each for itself and for any uncalculated orderings that are assigned to it. Its values are their averages with those weights, scaled to add up to one, at every temperature, and a spread is their weighted standard deviation. Each is a periodic ordering, so disorder within a crystal isn't included.

### Ordering F1-117

The structure (58 atoms in the primitive cell) is at rest in the potential, and its harmonic constants come from a supercell of 1218 atoms.

#### How anharmonic it is

Six supercells were drawn at each temperature from the harmonic phonons' own distribution of displacements, with zero-point motion and without modes under 0.3 THz. The measure is the rms of the force that the harmonic constants miss, over the rms of the whole force. The test's supercell is smaller than the phonons', and has harmonic constants of its own. Perturbation theory is taken here to be rough where that passes 0.4.

| T (K) | All atoms | Cl | K | Br | Te | Er |
| --- | --- | --- | --- | --- | --- | --- |
| 100 | 0.185 | 0.185 | 0.272 | 0.189 | 0.171 | 0.186 |
| 300 | 0.361 | 0.332 | 0.528 | 0.382 | 0.355 | 0.304 |
| 600 | 0.498 | 0.439 | 0.735 | 0.531 | 0.433 | 0.427 |

#### Third-order force constants

Each atom of the primitive cell was moved by ±0.03 Å along each axis, together with each atom within 6.73 Å of it, in a supercell of 174 atoms. That took 78,624 supercells. From the force F on a third atom, Φ = −[F(+,+) − F(+,−) − F(−,+) + F(−,−)]/(4h²), where h is the step. The constants were kept for the 38,944 ordered sets of three atoms, the first in the primitive cell, that all lie within that range of one another. They should not depend on the order of the three, and averaging over the orders changed them by 1.82%. They should also sum to zero over any one atom, since moving the whole crystal costs nothing. The cut-off breaks that rule slightly, and restoring it changed them by 1.28%.

#### Widths

A mode decays into two others, or merges with one, at a rate given by the golden rule, and its width is that rate over 2π. The sum runs over a mesh of 72 wave vectors, of which 37 are distinct, with tetrahedra for the conservation of energy. Natural isotopes add a width that doesn't depend on temperature. Widths here are full widths in THz, and a lifetime is τ = 1/(2π × width). These are the optical modes at Γ. The rule fails for a mode that is wider than its frequency, and overstates the isotopes' width in a flat branch. No separate long-range electric term is added to the phonons, so the splitting of longitudinal from transverse optical modes is missing at Γ and rough near it.

| Mode | THz | Width at 100 K | 300 K | 600 K | From isotopes | Lifetime at 300 K (ps) |
| --- | --- | --- | --- | --- | --- | --- |
| 4 | 0.31 | 0.0123 | 0.0377 | 0.0755 | 0.0000 | 4.22 |
| 5 | 0.35 | 0.0147 | 0.0451 | 0.0904 | 0.0000 | 3.53 |
| 6 | 0.51 | 0.0562 | 0.1703 | 0.3409 | 0.0000 | 0.935 |
| 7 | 0.52 | 0.0393 | 0.1191 | 0.2384 | 0.0000 | 1.34 |
| 8 | 0.55 | 0.0278 | 0.0850 | 0.1703 | 0.0000 | 1.87 |
| 9 | 0.59 | 0.0267 | 0.0817 | 0.1638 | 0.0000 | 1.95 |
| 10 | 0.61 | 0.0162 | 0.0500 | 0.1002 | 0.0000 | 3.18 |
| 11 | 0.63 | 0.0193 | 0.0595 | 0.1194 | 0.0000 | 2.67 |
| 12 | 0.65 | 0.0290 | 0.0891 | 0.1787 | 0.0000 | 1.79 |
| 13 | 0.72 | 0.0332 | 0.1017 | 0.2038 | 0.0000 | 1.56 |
| 14 | 0.74 | 0.0254 | 0.0781 | 0.1566 | 0.0000 | 2.04 |
| 15 | 0.77 | 0.0227 | 0.0706 | 0.1418 | 0.0000 | 2.25 |
| 16 | 0.83 | 0.0489 | 0.1497 | 0.2999 | 0.0000 | 1.06 |
| 17 | 0.89 | 0.0296 | 0.0911 | 0.1828 | 0.0001 | 1.74 |
| 18 | 0.91 | 0.0337 | 0.1039 | 0.2083 | 0.0001 | 1.53 |
| 19 | 0.93 | 0.0536 | 0.1640 | 0.3287 | 0.0001 | 0.970 |
| 20 | 0.98 | 0.0340 | 0.1046 | 0.2097 | 0.0001 | 1.52 |
| 21 | 0.99 | 0.0321 | 0.0984 | 0.1973 | 0.0001 | 1.62 |
| 22 | 1.04 | 0.0393 | 0.1219 | 0.2446 | 0.0001 | 1.30 |
| 23 | 1.04 | 0.0402 | 0.1229 | 0.2463 | 0.0001 | 1.29 |
| 24 | 1.10 | 0.0287 | 0.0902 | 0.1813 | 0.0001 | 1.76 |
| 25 | 1.12 | 0.0443 | 0.1355 | 0.2716 | 0.0002 | 1.17 |
| 26 | 1.14 | 0.0334 | 0.1036 | 0.2079 | 0.0001 | 1.53 |
| 27 | 1.16 | 0.0399 | 0.1235 | 0.2479 | 0.0002 | 1.29 |
| 28 | 1.20 | 0.0314 | 0.0978 | 0.1964 | 0.0001 | 1.63 |
| 29 | 1.25 | 0.0274 | 0.0848 | 0.1702 | 0.0002 | 1.87 |
| 30 | 1.26 | 0.0275 | 0.0862 | 0.1732 | 0.0002 | 1.84 |
| 31 | 1.27 | 0.0389 | 0.1201 | 0.2410 | 0.0004 | 1.32 |
| 32 | 1.29 | 0.0431 | 0.1326 | 0.2659 | 0.0011 | 1.19 |
| 33 | 1.30 | 0.0436 | 0.1352 | 0.2714 | 0.0002 | 1.18 |
| 34 | 1.32 | 0.0451 | 0.1396 | 0.2800 | 0.0004 | 1.14 |
| 35 | 1.34 | 0.0371 | 0.1146 | 0.2300 | 0.0004 | 1.38 |
| 36 | 1.40 | 0.0324 | 0.1012 | 0.2033 | 0.0002 | 1.57 |
| 37 | 1.43 | 0.0486 | 0.1498 | 0.3006 | 0.0003 | 1.06 |
| 38 | 1.45 | 0.0380 | 0.1193 | 0.2397 | 0.0003 | 1.33 |
| 39 | 1.46 | 0.0482 | 0.1492 | 0.2994 | 0.0003 | 1.06 |
| 40 | 1.49 | 0.0388 | 0.1210 | 0.2431 | 0.0003 | 1.31 |
| 41 | 1.51 | 0.0543 | 0.1668 | 0.3343 | 0.0003 | 0.953 |
| 42 | 1.53 | 0.0373 | 0.1154 | 0.2316 | 0.0003 | 1.38 |
| 43 | 1.55 | 0.0394 | 0.1215 | 0.2437 | 0.0007 | 1.30 |
| 44 | 1.59 | 0.0497 | 0.1525 | 0.3057 | 0.0005 | 1.04 |
| 45 | 1.60 | 0.0542 | 0.1659 | 0.3324 | 0.0004 | 0.957 |
| 46 | 1.63 | 0.0374 | 0.1150 | 0.2305 | 0.0004 | 1.38 |
| 47 | 1.65 | 0.0639 | 0.1951 | 0.3909 | 0.0004 | 0.814 |
| 48 | 1.67 | 0.0622 | 0.1908 | 0.3826 | 0.0011 | 0.829 |
| 49 | 1.69 | 0.0384 | 0.1184 | 0.2375 | 0.0005 | 1.34 |
| 50 | 1.70 | 0.0527 | 0.1610 | 0.3226 | 0.0002 | 0.988 |
| 51 | 1.73 | 0.0424 | 0.1301 | 0.2608 | 0.0004 | 1.22 |
| 52 | 1.76 | 0.0750 | 0.2297 | 0.4603 | 0.0008 | 0.691 |
| 53 | 1.83 | 0.0428 | 0.1313 | 0.2633 | 0.0003 | 1.21 |
| 54 | 1.86 | 0.0992 | 0.3007 | 0.6021 | 0.0004 | 0.529 |
| 55 | 1.89 | 0.0474 | 0.1448 | 0.2902 | 0.0005 | 1.10 |
| 56 | 1.89 | 0.0629 | 0.1921 | 0.3849 | 0.0004 | 0.827 |
| 57 | 1.92 | 0.0733 | 0.2229 | 0.4464 | 0.0007 | 0.712 |
| 58 | 1.96 | 0.0468 | 0.1434 | 0.2875 | 0.0007 | 1.10 |
| 59 | 1.99 | 0.0392 | 0.1203 | 0.2411 | 0.0007 | 1.32 |
| 60 | 2.03 | 0.0476 | 0.1459 | 0.2926 | 0.0009 | 1.08 |
| 61 | 2.05 | 0.0540 | 0.1658 | 0.3324 | 0.0005 | 0.957 |
| 62 | 2.08 | 0.0567 | 0.1732 | 0.3471 | 0.0009 | 0.914 |
| 63 | 2.11 | 0.0805 | 0.2440 | 0.4885 | 0.0007 | 0.650 |
| 64 | 2.14 | 0.0471 | 0.1441 | 0.2888 | 0.0013 | 1.09 |
| 65 | 2.15 | 0.0512 | 0.1574 | 0.3156 | 0.0012 | 1.00 |
| 66 | 2.16 | 0.0442 | 0.1348 | 0.2700 | 0.0009 | 1.17 |
| 67 | 2.20 | 0.0625 | 0.1898 | 0.3801 | 0.0010 | 0.834 |
| 68 | 2.23 | 0.0492 | 0.1491 | 0.2985 | 0.0005 | 1.06 |
| 69 | 2.28 | 0.0595 | 0.1801 | 0.3606 | 0.0012 | 0.878 |
| 70 | 2.30 | 0.0639 | 0.1932 | 0.3869 | 0.0002 | 0.823 |
| 71 | 2.31 | 0.0597 | 0.1820 | 0.3645 | 0.0004 | 0.873 |
| 72 | 2.34 | 0.0788 | 0.2375 | 0.4752 | 0.0015 | 0.666 |
| 73 | 2.35 | 0.0642 | 0.1943 | 0.3891 | 0.0006 | 0.816 |
| 74 | 2.37 | 0.0516 | 0.1562 | 0.3128 | 0.0015 | 1.01 |
| 75 | 2.46 | 0.0625 | 0.1900 | 0.3805 | 0.0012 | 0.833 |
| 76 | 2.51 | 0.1019 | 0.3098 | 0.6204 | 0.0063 | 0.504 |
| 77 | 2.53 | 0.0846 | 0.2586 | 0.5182 | 0.0013 | 0.612 |
| 78 | 2.59 | 0.0742 | 0.2250 | 0.4506 | 0.0018 | 0.702 |
| 79 | 2.61 | 0.0815 | 0.2474 | 0.4955 | 0.0036 | 0.634 |
| 80 | 2.63 | 0.0784 | 0.2378 | 0.4763 | 0.0014 | 0.665 |
| 81 | 2.66 | 0.0716 | 0.2166 | 0.4338 | 0.0025 | 0.726 |
| 82 | 2.66 | 0.0466 | 0.1412 | 0.2829 | 0.0010 | 1.12 |
| 83 | 2.71 | 0.0512 | 0.1536 | 0.3072 | 0.0023 | 1.02 |
| 84 | 2.74 | 0.0466 | 0.1398 | 0.2796 | 0.0019 | 1.12 |
| 85 | 2.75 | 0.0510 | 0.1535 | 0.3073 | 0.0013 | 1.03 |
| 86 | 2.77 | 0.0501 | 0.1514 | 0.3030 | 0.0023 | 1.04 |
| 87 | 2.79 | 0.0538 | 0.1609 | 0.3218 | 0.0034 | 0.969 |
| 88 | 2.82 | 0.0580 | 0.1753 | 0.3509 | 0.0026 | 0.895 |
| 89 | 2.83 | 0.0580 | 0.1746 | 0.3494 | 0.0009 | 0.907 |
| 90 | 2.86 | 0.0490 | 0.1476 | 0.2955 | 0.0017 | 1.07 |
| 91 | 2.89 | 0.0489 | 0.1477 | 0.2957 | 0.0017 | 1.07 |
| 92 | 2.91 | 0.0507 | 0.1537 | 0.3079 | 0.0035 | 1.01 |
| 93 | 2.94 | 0.0781 | 0.2340 | 0.4680 | 0.0019 | 0.675 |
| 94 | 2.98 | 0.0577 | 0.1757 | 0.3522 | 0.0013 | 0.899 |
| 95 | 3.03 | 0.0598 | 0.1826 | 0.3661 | 0.0021 | 0.862 |
| 96 | 3.03 | 0.0715 | 0.2161 | 0.4327 | 0.0002 | 0.736 |
| 97 | 3.07 | 0.0958 | 0.2873 | 0.5747 | 0.0038 | 0.547 |
| 98 | 3.12 | 0.0950 | 0.2829 | 0.5654 | 0.0028 | 0.557 |
| 99 | 3.15 | 0.0609 | 0.1818 | 0.3634 | 0.0016 | 0.868 |
| 100 | 3.17 | 0.0711 | 0.2123 | 0.4244 | 0.0021 | 0.742 |
| 101 | 3.23 | 0.0596 | 0.1773 | 0.3545 | 0.0031 | 0.882 |
| 102 | 3.30 | 0.0550 | 0.1680 | 0.3368 | 0.1233 | 0.546 |
| 103 | 3.33 | 0.0593 | 0.1834 | 0.3680 | 0.0089 | 0.828 |
| 104 | 3.35 | 0.0447 | 0.1380 | 0.2770 | 0.0020 | 1.14 |
| 105 | 3.38 | 0.0399 | 0.1224 | 0.2455 | 0.0007 | 1.29 |
| 106 | 3.41 | 0.0390 | 0.1170 | 0.2340 | 0.0038 | 1.32 |
| 107 | 3.44 | 0.0605 | 0.1787 | 0.3571 | 0.0036 | 0.873 |
| 108 | 3.47 | 0.0473 | 0.1407 | 0.2813 | 0.0020 | 1.12 |
| 109 | 3.49 | 0.0368 | 0.1136 | 0.2280 | 0.0000 | 1.40 |
| 110 | 3.52 | 0.0689 | 0.2025 | 0.4043 | 0.0023 | 0.777 |
| 111 | 3.54 | 0.0608 | 0.1789 | 0.3572 | 0.0030 | 0.875 |
| 112 | 3.59 | 0.0437 | 0.1334 | 0.2674 | 0.0003 | 1.19 |
| 113 | 3.63 | 0.0639 | 0.1905 | 0.3810 | 0.0025 | 0.824 |
| 114 | 3.68 | 0.0715 | 0.2165 | 0.4338 | 0.0000 | 0.735 |
| 115 | 3.70 | 0.0620 | 0.1895 | 0.3802 | 0.0131 | 0.786 |
| 116 | 3.75 | 0.0477 | 0.1460 | 0.2930 | 0.0005 | 1.09 |
| 117 | 3.98 | 0.0512 | 0.1571 | 0.3150 | 0.0001 | 1.01 |
| 118 | 4.11 | 0.0526 | 0.1579 | 0.3160 | 0.0255 | 0.868 |
| 119 | 4.20 | 0.1778 | 0.5414 | 1.0868 | 0.0161 | 0.285 |
| 120 | 4.29 | 0.0446 | 0.1336 | 0.2674 | 0.0251 | 1.00 |
| 121 | 4.32 | 0.1300 | 0.3736 | 0.7443 | 0.0117 | 0.413 |
| 122 | 4.38 | 0.0410 | 0.1202 | 0.2399 | 0.0089 | 1.23 |
| 123 | 4.43 | 0.0384 | 0.1129 | 0.2255 | 0.0059 | 1.34 |
| 124 | 4.58 | 0.0440 | 0.1299 | 0.2595 | 0.0051 | 1.18 |
| 125 | 4.65 | 0.0339 | 0.1013 | 0.2025 | 0.0086 | 1.45 |
| 126 | 4.70 | 0.0567 | 0.1694 | 0.3388 | 0.0049 | 0.913 |
| 127 | 4.73 | 0.0681 | 0.2027 | 0.4053 | 0.0582 | 0.610 |
| 128 | 4.80 | 0.0393 | 0.1137 | 0.2267 | 0.0129 | 1.26 |
| 129 | 4.82 | 0.0506 | 0.1467 | 0.2926 | 0.0000 | 1.08 |
| 130 | 4.90 | 0.0450 | 0.1327 | 0.2651 | 0.0000 | 1.20 |
| 131 | 5.00 | 0.0493 | 0.1421 | 0.2832 | 0.0000 | 1.12 |
| 132 | 5.10 | 0.0528 | 0.1539 | 0.3070 | 0.0485 | 0.787 |
| 133 | 5.13 | 0.0415 | 0.1208 | 0.2409 | 0.0198 | 1.13 |
| 134 | 5.14 | 0.0488 | 0.1415 | 0.2821 | 0.0058 | 1.08 |
| 135 | 5.22 | 0.0426 | 0.1247 | 0.2491 | 0.0621 | 0.852 |
| 136 | 5.23 | 0.0499 | 0.1442 | 0.2874 | 0.0105 | 1.03 |
| 137 | 5.31 | 0.0406 | 0.1155 | 0.2297 | 0.0021 | 1.35 |
| 138 | 5.32 | 0.0427 | 0.1211 | 0.2409 | 0.0015 | 1.30 |
| 139 | 5.34 | 0.0346 | 0.0996 | 0.1985 | 0.0034 | 1.54 |
| 140 | 5.49 | 0.0451 | 0.1284 | 0.2555 | 0.0061 | 1.18 |
| 141 | 5.58 | 0.0491 | 0.1388 | 0.2760 | 0.0078 | 1.09 |
| 142 | 5.78 | 0.0365 | 0.1065 | 0.2124 | 0.0000 | 1.49 |
| 143 | 5.86 | 0.0913 | 0.2547 | 0.5057 | 0.0036 | 0.616 |
| 144 | 5.90 | 0.0496 | 0.1434 | 0.2858 | 0.0070 | 1.06 |
| 145 | 5.99 | 0.0514 | 0.1545 | 0.3095 | 0.0506 | 0.776 |
| 146 | 6.02 | 0.0616 | 0.1743 | 0.3467 | 0.0072 | 0.877 |
| 147 | 6.15 | 0.0571 | 0.1781 | 0.3580 | 0.0638 | 0.658 |
| 148 | 6.22 | 0.0582 | 0.1817 | 0.3653 | 0.0039 | 0.857 |
| 149 | 6.38 | 0.0649 | 0.1961 | 0.3930 | 0.0207 | 0.734 |
| 150 | 6.58 | 0.0647 | 0.1902 | 0.3800 | 0.0057 | 0.812 |
| 151 | 6.78 | 0.0390 | 0.1149 | 0.2296 | 0.0171 | 1.21 |
| 152 | 6.81 | 0.0336 | 0.1031 | 0.2068 | 0.0073 | 1.44 |
| 153 | 6.94 | 0.0349 | 0.0996 | 0.1982 | 0.0035 | 1.54 |
| 154 | 6.97 | 0.0332 | 0.0952 | 0.1897 | 0.0175 | 1.41 |
| 155 | 7.09 | 0.0373 | 0.1072 | 0.2136 | 0.0683 | 0.907 |
| 156 | 7.14 | 0.0463 | 0.1321 | 0.2628 | 0.0258 | 1.01 |
| 157 | 7.20 | 0.0456 | 0.1315 | 0.2619 | 0.0192 | 1.06 |
| 158 | 7.23 | 0.0430 | 0.1218 | 0.2421 | 0.0718 | 0.822 |
| 159 | 7.27 | 0.0288 | 0.0818 | 0.1627 | 0.0221 | 1.53 |
| 160 | 7.27 | 0.0534 | 0.1519 | 0.3022 | 0.0341 | 0.855 |
| 161 | 7.36 | 0.0390 | 0.1137 | 0.2268 | 0.0201 | 1.19 |
| 162 | 7.38 | 0.0499 | 0.1442 | 0.2873 | 0.0130 | 1.01 |
| 163 | 7.44 | 0.0642 | 0.1736 | 0.3433 | 0.0235 | 0.808 |
| 164 | 7.45 | 0.0368 | 0.1024 | 0.2031 | 0.0083 | 1.44 |
| 165 | 7.48 | 0.0236 | 0.0645 | 0.1278 | 0.0366 | 1.57 |
| 166 | 7.52 | 0.0377 | 0.1062 | 0.2110 | 0.0340 | 1.13 |
| 167 | 7.57 | 0.0388 | 0.1055 | 0.2088 | 0.0364 | 1.12 |
| 168 | 7.61 | 0.0460 | 0.1271 | 0.2521 | 0.0202 | 1.08 |
| 169 | 7.68 | 0.0440 | 0.1165 | 0.2299 | 0.1256 | 0.657 |
| 170 | 7.75 | 0.0411 | 0.1105 | 0.2184 | 0.0349 | 1.09 |
| 171 | 7.80 | 0.0318 | 0.0869 | 0.1720 | 0.0000 | 1.83 |
| 172 | 7.87 | 0.0556 | 0.1493 | 0.2950 | 0.0414 | 0.835 |
| 173 | 7.97 | 0.0353 | 0.0939 | 0.1853 | 0.0734 | 0.951 |
| 174 | 8.13 | 0.0613 | 0.1552 | 0.3047 | 0.0000 | 1.03 |

Over the whole mesh at 300 K, with the branches numbered by frequency and the means weighted by heat capacity:

| Branch | Mean THz | Heat capacity (kJ/(m³ K)) | Mean speed (km/s) | Mean width (THz) | Particle conductivity (mW/(m K)) |
| --- | --- | --- | --- | --- | --- |
| 1 | 0.26 | 6.1 | 0.807 | 0.0744 | 6.3 |
| 2 | 0.32 | 7.0 | 0.728 | 0.0846 | 7.7 |
| 3 | 0.44 | 7.0 | 0.499 | 0.0604 | 4.6 |
| 4 | 0.48 | 7.1 | 0.399 | 0.0637 | 2.4 |
| 5 | 0.53 | 7.1 | 0.407 | 0.0646 | 1.8 |
| 6 | 0.56 | 7.1 | 0.334 | 0.0788 | 0.9 |
| 7 | 0.59 | 7.1 | 0.345 | 0.0728 | 1.0 |
| 8 | 0.62 | 7.1 | 0.292 | 0.0815 | 0.5 |
| 9 | 0.66 | 7.1 | 0.292 | 0.0928 | 0.5 |
| 10 | 0.68 | 7.1 | 0.314 | 0.0850 | 0.6 |
| 11 | 0.71 | 7.1 | 0.309 | 0.0868 | 0.6 |
| 12 | 0.74 | 7.1 | 0.326 | 0.0899 | 0.7 |
| 13 | 0.78 | 7.1 | 0.245 | 0.1081 | 0.3 |
| 14 | 0.82 | 7.1 | 0.291 | 0.1070 | 0.4 |
| 15 | 0.85 | 7.1 | 0.297 | 0.1093 | 0.4 |
| 16 | 0.89 | 7.1 | 0.246 | 0.1173 | 0.2 |
| 17 | 0.92 | 7.1 | 0.230 | 0.1112 | 0.2 |
| 18 | 0.95 | 7.1 | 0.199 | 0.1126 | 0.2 |
| 19 | 0.98 | 7.1 | 0.228 | 0.1124 | 0.2 |
| 20 | 1.01 | 7.1 | 0.198 | 0.1140 | 0.2 |
| 21 | 1.03 | 7.1 | 0.157 | 0.1197 | 0.1 |
| 22 | 1.06 | 7.1 | 0.158 | 0.1151 | 0.1 |
| 23 | 1.08 | 7.1 | 0.166 | 0.1150 | 0.1 |
| 24 | 1.11 | 7.1 | 0.172 | 0.1124 | 0.1 |
| 25 | 1.13 | 7.1 | 0.181 | 0.1125 | 0.2 |
| 26 | 1.16 | 7.1 | 0.164 | 0.1242 | 0.1 |
| 27 | 1.18 | 7.1 | 0.153 | 0.1275 | 0.1 |
| 28 | 1.21 | 7.1 | 0.161 | 0.1341 | 0.1 |
| 29 | 1.23 | 7.1 | 0.126 | 0.1246 | 0.1 |
| 30 | 1.25 | 7.1 | 0.128 | 0.1235 | 0.1 |
| 31 | 1.27 | 7.1 | 0.104 | 0.1175 | 0.0 |
| 32 | 1.29 | 7.1 | 0.126 | 0.1180 | 0.1 |
| 33 | 1.31 | 7.1 | 0.112 | 0.1257 | 0.1 |
| 34 | 1.34 | 7.1 | 0.132 | 0.1320 | 0.1 |
| 35 | 1.35 | 7.1 | 0.159 | 0.1172 | 0.1 |
| 36 | 1.38 | 7.1 | 0.181 | 0.1137 | 0.1 |
| 37 | 1.40 | 7.1 | 0.190 | 0.1210 | 0.1 |
| 38 | 1.43 | 7.1 | 0.235 | 0.1243 | 0.3 |
| 39 | 1.45 | 7.1 | 0.175 | 0.1315 | 0.1 |
| 40 | 1.48 | 7.1 | 0.152 | 0.1278 | 0.1 |
| 41 | 1.50 | 7.1 | 0.129 | 0.1338 | 0.1 |
| 42 | 1.53 | 7.1 | 0.126 | 0.1406 | 0.1 |
| 43 | 1.55 | 7.1 | 0.113 | 0.1377 | 0.0 |
| 44 | 1.58 | 7.1 | 0.095 | 0.1478 | 0.0 |
| 45 | 1.60 | 7.1 | 0.110 | 0.1507 | 0.0 |
| 46 | 1.63 | 7.1 | 0.097 | 0.1585 | 0.0 |
| 47 | 1.65 | 7.1 | 0.117 | 0.1636 | 0.0 |
| 48 | 1.67 | 7.1 | 0.099 | 0.1701 | 0.0 |
| 49 | 1.70 | 7.1 | 0.099 | 0.1462 | 0.0 |
| 50 | 1.72 | 7.1 | 0.093 | 0.1433 | 0.0 |
| 51 | 1.74 | 7.1 | 0.079 | 0.1548 | 0.0 |
| 52 | 1.76 | 7.1 | 0.093 | 0.1680 | 0.0 |
| 53 | 1.80 | 7.1 | 0.133 | 0.1504 | 0.0 |
| 54 | 1.82 | 7.1 | 0.090 | 0.1824 | 0.0 |
| 55 | 1.88 | 7.1 | 0.181 | 0.1669 | 0.1 |
| 56 | 1.91 | 7.1 | 0.175 | 0.1527 | 0.1 |
| 57 | 1.94 | 7.1 | 0.142 | 0.1665 | 0.1 |
| 58 | 1.96 | 7.1 | 0.117 | 0.1843 | 0.0 |
| 59 | 2.00 | 7.1 | 0.128 | 0.1683 | 0.0 |
| 60 | 2.02 | 7.1 | 0.092 | 0.1576 | 0.0 |
| 61 | 2.06 | 7.1 | 0.092 | 0.1661 | 0.0 |
| 62 | 2.08 | 7.1 | 0.110 | 0.1838 | 0.0 |
| 63 | 2.10 | 7.1 | 0.091 | 0.1931 | 0.0 |
| 64 | 2.13 | 7.0 | 0.112 | 0.1861 | 0.0 |
| 65 | 2.15 | 7.0 | 0.086 | 0.1855 | 0.0 |
| 66 | 2.17 | 7.0 | 0.096 | 0.1809 | 0.0 |
| 67 | 2.19 | 7.0 | 0.109 | 0.1940 | 0.0 |
| 68 | 2.22 | 7.0 | 0.117 | 0.2033 | 0.0 |
| 69 | 2.25 | 7.0 | 0.120 | 0.1927 | 0.0 |
| 70 | 2.28 | 7.0 | 0.105 | 0.1791 | 0.0 |
| 71 | 2.30 | 7.0 | 0.117 | 0.1940 | 0.0 |
| 72 | 2.34 | 7.0 | 0.098 | 0.2212 | 0.0 |
| 73 | 2.37 | 7.0 | 0.123 | 0.1905 | 0.0 |
| 74 | 2.41 | 7.0 | 0.160 | 0.2087 | 0.1 |
| 75 | 2.49 | 7.0 | 0.111 | 0.1765 | 0.0 |
| 76 | 2.52 | 7.0 | 0.087 | 0.2626 | 0.0 |
| 77 | 2.55 | 7.0 | 0.111 | 0.2264 | 0.0 |
| 78 | 2.59 | 7.0 | 0.087 | 0.1934 | 0.0 |
| 79 | 2.62 | 7.0 | 0.089 | 0.2023 | 0.0 |
| 80 | 2.64 | 7.0 | 0.094 | 0.1850 | 0.0 |
| 81 | 2.66 | 7.0 | 0.089 | 0.1861 | 0.0 |
| 82 | 2.68 | 7.0 | 0.087 | 0.1679 | 0.0 |
| 83 | 2.70 | 7.0 | 0.085 | 0.1637 | 0.0 |
| 84 | 2.72 | 7.0 | 0.104 | 0.1616 | 0.0 |
| 85 | 2.74 | 7.0 | 0.104 | 0.1601 | 0.0 |
| 86 | 2.77 | 7.0 | 0.085 | 0.1620 | 0.0 |
| 87 | 2.79 | 7.0 | 0.074 | 0.1824 | 0.0 |
| 88 | 2.81 | 7.0 | 0.086 | 0.1821 | 0.0 |
| 89 | 2.84 | 7.0 | 0.086 | 0.1462 | 0.0 |
| 90 | 2.86 | 7.0 | 0.088 | 0.1592 | 0.0 |
| 91 | 2.89 | 7.0 | 0.080 | 0.1933 | 0.0 |
| 92 | 2.91 | 7.0 | 0.095 | 0.2051 | 0.0 |
| 93 | 2.94 | 7.0 | 0.088 | 0.2120 | 0.0 |
| 94 | 2.96 | 7.0 | 0.099 | 0.2510 | 0.0 |
| 95 | 3.00 | 7.0 | 0.168 | 0.1785 | 0.1 |
| 96 | 3.05 | 7.0 | 0.106 | 0.2289 | 0.0 |
| 97 | 3.08 | 7.0 | 0.168 | 0.2741 | 0.0 |
| 98 | 3.11 | 7.0 | 0.121 | 0.2411 | 0.0 |
| 99 | 3.15 | 7.0 | 0.075 | 0.1794 | 0.0 |
| 100 | 3.17 | 7.0 | 0.090 | 0.2040 | 0.0 |
| 101 | 3.22 | 7.0 | 0.239 | 0.2192 | 0.2 |
| 102 | 3.30 | 7.0 | 0.075 | 0.2433 | 0.0 |
| 103 | 3.33 | 7.0 | 0.131 | 0.1805 | 0.1 |
| 104 | 3.36 | 6.9 | 0.057 | 0.1866 | 0.0 |
| 105 | 3.38 | 6.9 | 0.060 | 0.1753 | 0.0 |
| 106 | 3.41 | 6.9 | 0.075 | 0.1742 | 0.0 |
| 107 | 3.44 | 6.9 | 0.104 | 0.1804 | 0.0 |
| 108 | 3.46 | 6.9 | 0.067 | 0.1701 | 0.0 |
| 109 | 3.51 | 6.9 | 0.070 | 0.1836 | 0.0 |
| 110 | 3.54 | 6.9 | 0.059 | 0.2205 | 0.0 |
| 111 | 3.57 | 6.9 | 0.114 | 0.2015 | 0.1 |
| 112 | 3.61 | 6.9 | 0.080 | 0.1947 | 0.0 |
| 113 | 3.65 | 6.9 | 0.109 | 0.1853 | 0.1 |
| 114 | 3.72 | 6.9 | 0.072 | 0.2839 | 0.0 |
| 115 | 3.81 | 6.9 | 0.323 | 0.1702 | 0.3 |
| 116 | 3.89 | 6.9 | 0.334 | 0.1587 | 0.4 |
| 117 | 4.03 | 6.9 | 0.111 | 0.2892 | 0.0 |
| 118 | 4.09 | 6.9 | 0.089 | 0.2604 | 0.0 |
| 119 | 4.14 | 6.9 | 0.175 | 0.5519 | 0.0 |
| 120 | 4.24 | 6.9 | 0.146 | 0.1554 | 0.1 |
| 121 | 4.26 | 6.8 | 0.168 | 0.2676 | 0.1 |
| 122 | 4.33 | 6.8 | 0.161 | 0.1327 | 0.1 |
| 123 | 4.39 | 6.8 | 0.171 | 0.1488 | 0.1 |
| 124 | 4.55 | 6.8 | 0.148 | 0.1370 | 0.1 |
| 125 | 4.63 | 6.8 | 0.101 | 0.1421 | 0.0 |
| 126 | 4.72 | 6.8 | 0.065 | 0.1732 | 0.0 |
| 127 | 4.75 | 6.8 | 0.063 | 0.2203 | 0.0 |
| 128 | 4.81 | 6.8 | 0.037 | 0.1411 | 0.0 |
| 129 | 4.84 | 6.8 | 0.063 | 0.1506 | 0.0 |
| 130 | 4.94 | 6.8 | 0.088 | 0.1253 | 0.0 |
| 131 | 5.03 | 6.7 | 0.089 | 0.1385 | 0.0 |
| 132 | 5.10 | 6.7 | 0.051 | 0.1824 | 0.0 |
| 133 | 5.15 | 6.7 | 0.088 | 0.1433 | 0.0 |
| 134 | 5.17 | 6.7 | 0.084 | 0.1505 | 0.0 |
| 135 | 5.23 | 6.7 | 0.066 | 0.1557 | 0.0 |
| 136 | 5.25 | 6.7 | 0.077 | 0.1496 | 0.0 |
| 137 | 5.29 | 6.7 | 0.106 | 0.1407 | 0.0 |
| 138 | 5.37 | 6.7 | 0.143 | 0.1106 | 0.1 |
| 139 | 5.40 | 6.7 | 0.170 | 0.1134 | 0.1 |
| 140 | 5.49 | 6.7 | 0.098 | 0.1364 | 0.0 |
| 141 | 5.55 | 6.7 | 0.129 | 0.1357 | 0.1 |
| 142 | 5.94 | 6.6 | 0.294 | 0.2084 | 0.3 |
| 143 | 6.01 | 6.6 | 0.335 | 0.3199 | 0.4 |
| 144 | 6.07 | 6.6 | 0.360 | 0.1775 | 0.4 |
| 145 | 6.13 | 6.6 | 0.362 | 0.1846 | 0.4 |
| 146 | 6.19 | 6.6 | 0.343 | 0.1669 | 0.4 |
| 147 | 6.26 | 6.6 | 0.285 | 0.2745 | 0.3 |
| 148 | 6.39 | 6.5 | 0.356 | 0.1933 | 0.5 |
| 149 | 6.52 | 6.5 | 0.364 | 0.2314 | 0.4 |
| 150 | 6.68 | 6.5 | 0.261 | 0.2163 | 0.2 |
| 151 | 6.83 | 6.4 | 0.146 | 0.1432 | 0.1 |
| 152 | 6.88 | 6.4 | 0.191 | 0.1417 | 0.2 |
| 153 | 6.92 | 6.4 | 0.164 | 0.1313 | 0.1 |
| 154 | 6.98 | 6.4 | 0.217 | 0.1306 | 0.2 |
| 155 | 7.04 | 6.4 | 0.259 | 0.1351 | 0.2 |
| 156 | 7.11 | 6.4 | 0.167 | 0.1667 | 0.1 |
| 157 | 7.17 | 6.4 | 0.178 | 0.1526 | 0.1 |
| 158 | 7.23 | 6.4 | 0.174 | 0.1700 | 0.1 |
| 159 | 7.27 | 6.4 | 0.199 | 0.1537 | 0.1 |
| 160 | 7.30 | 6.4 | 0.203 | 0.1476 | 0.1 |
| 161 | 7.35 | 6.4 | 0.143 | 0.1477 | 0.1 |
| 162 | 7.39 | 6.3 | 0.158 | 0.1676 | 0.1 |
| 163 | 7.41 | 6.3 | 0.130 | 0.1668 | 0.0 |
| 164 | 7.45 | 6.3 | 0.117 | 0.1542 | 0.0 |
| 165 | 7.47 | 6.3 | 0.132 | 0.1355 | 0.1 |
| 166 | 7.51 | 6.3 | 0.184 | 0.1311 | 0.1 |
| 167 | 7.55 | 6.3 | 0.187 | 0.1498 | 0.1 |
| 168 | 7.62 | 6.3 | 0.121 | 0.1528 | 0.0 |
| 169 | 7.70 | 6.3 | 0.160 | 0.2758 | 0.1 |
| 170 | 7.74 | 6.3 | 0.118 | 0.2159 | 0.0 |
| 171 | 7.84 | 6.3 | 0.121 | 0.1463 | 0.0 |
| 172 | 7.91 | 6.2 | 0.119 | 0.1746 | 0.0 |
| 173 | 7.99 | 6.2 | 0.056 | 0.4886 | 0.0 |
| 174 | 8.20 | 6.2 | 0.180 | 0.6077 | 0.0 |

The heat capacity comes to 1.20 MJ/(m³ K), and the last column to 0.0412 W/(m K). The mean mode moves at 0.16 km/s and has a width of 0.17 THz, against a mean spacing between branches of 8.26/174 = 0.047 THz. Weighted by the particle conductivity, the median speed is 0.71 km/s, the median lifetime 3.0 ps and the median mean free path 1.9 nm.

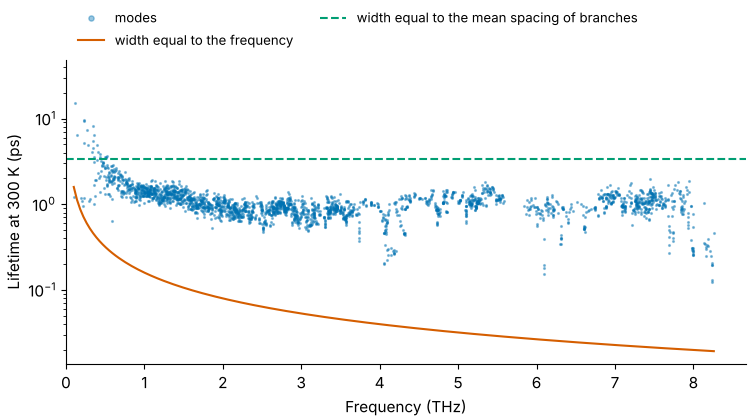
The lifetimes at 300 K of 2,500 modes of ordering F1-117, picked at random from the mesh's distinct wave vectors. Modes below the dashed line overlap their neighbours, as do some above it where branches crowd. Below the solid line a mode would hardly oscillate, and 1 of those drawn lies there.

#### The conductivity

Conductivities are in W/(m K). x, y and z are the Cartesian axes in which the conventional cell's unit vectors are a = (1.000, 0.000, −0.001), b = (0.199, 0.980, 0.000), c = (0.195, 0.001, 0.981).

| T (K) | xx | yy | zz | yz | xz | xy | Mean as particles | Mean between branches | Mean in total | Width ÷ frequency, capped at 100%, mean by heat capacity |
| --- | --- | --- | --- | --- | --- | --- | --- | --- | --- | --- |
| 50 | 0.461 | 0.174 | 0.198 | −0.001 | −0.023 | −0.007 | 0.217 | 0.061 | 0.278 | 1.4% |
| 100 | 0.333 | 0.144 | 0.166 | 0.000 | −0.012 | −0.004 | 0.114 | 0.101 | 0.214 | 2.6% |
| 150 | 0.295 | 0.142 | 0.164 | 0.000 | −0.009 | −0.003 | 0.079 | 0.122 | 0.200 | 3.6% |
| 200 | 0.276 | 0.143 | 0.165 | 0.000 | −0.007 | −0.002 | 0.060 | 0.134 | 0.195 | 4.7% |
| 300 | 0.257 | 0.147 | 0.169 | 0.001 | −0.006 | −0.001 | 0.041 | 0.150 | 0.191 | 7.0% |
| 400 | 0.248 | 0.152 | 0.173 | 0.001 | −0.005 | −0.001 | 0.031 | 0.160 | 0.191 | 9.2% |
| 500 | 0.244 | 0.156 | 0.177 | 0.001 | −0.005 | 0.000 | 0.025 | 0.167 | 0.193 | 11.5% |
| 600 | 0.242 | 0.161 | 0.181 | 0.001 | −0.004 | 0.000 | 0.021 | 0.174 | 0.195 | 13.7% |
| 750 | 0.242 | 0.168 | 0.186 | 0.001 | −0.004 | 0.000 | 0.017 | 0.182 | 0.199 | 17.0% |
| 900 | 0.243 | 0.174 | 0.191 | 0.001 | −0.003 | 0.001 | 0.014 | 0.189 | 0.203 | 20.3% |

At 300 K the principal values are 0.147, 0.169 and 0.257, and the terms between branches give 78% of the mean. From 300 to 600 K the mean goes as T to the power 0.03, where particles with a classical heat capacity would give −1. The value at 50 K hangs on few modes, and is the least sure.

With the heat capacity C, the mean conductivity gives the diffusivity κ/C, which sets how fast a change of temperature spreads, and the effusivity √(κC), which sets how much heat a surface takes up.

| T (K) | κ (W/(m K)) | C (MJ/(m³ K)) | Diffusivity (mm²/s) | Effusivity (W √s/(m² K)) |
| --- | --- | --- | --- | --- |
| 100 | 0.214 | 0.965 | 0.222 | 460 |
| 300 | 0.191 | 1.20 | 0.160 | 480 |
| 600 | 0.195 | 1.23 | 0.159 | 490 |

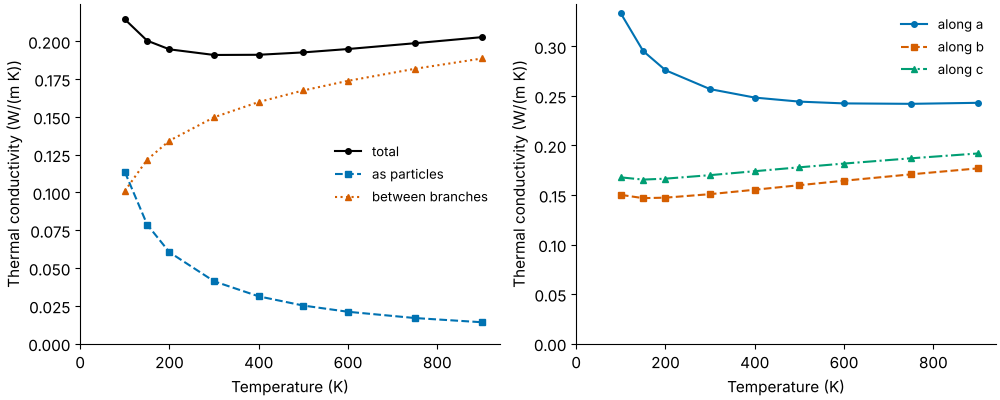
The lattice's thermal conductivity of ordering F1-117, from the first run (on a mesh, with Lorentzian lines), as the mean over directions with its two parts (left), and in total along the conventional cell's axes (right).

#### Which phonons carry it

| Frequency (THz) | Particle conductivity at 300 K (mW/(m K)) |
| --- | --- |
| 0.00 to 0.41 | 19.1 |
| 0.41 to 0.83 | 9.4 |
| 0.83 to 1.24 | 2.3 |
| 1.24 to 1.65 | 1.4 |
| 1.65 to 2.07 | 0.6 |
| 2.07 to 2.48 | 0.4 |
| 2.48 to 2.89 | 0.4 |
| 2.89 to 3.30 | 0.5 |
| 3.30 to 3.72 | 0.4 |
| 3.72 to 4.13 | 0.8 |
| 4.13 to 4.54 | 0.3 |
| 4.54 to 4.96 | 0.1 |
| 4.96 to 5.37 | 0.2 |
| 5.37 to 5.78 | 0.2 |
| 5.78 to 6.20 | 1.7 |
| 6.20 to 6.61 | 1.3 |
| 6.61 to 7.02 | 0.6 |
| 7.02 to 7.44 | 0.9 |
| 7.44 to 7.85 | 0.5 |
| 7.85 to 8.26 | 0.1 |

| Mean free path up to (nm) | Share of the particle conductivity |
| --- | --- |
| 0.060 | 0.4% |
| 0.12 | 2.9% |
| 0.24 | 9.5% |
| 0.48 | 22.1% |
| 0.96 | 37.6% |
| 1.9 | 50.9% |
| 3.9 | 61.3% |
| 7.7 | 79.9% |
| 15 | 92.7% |

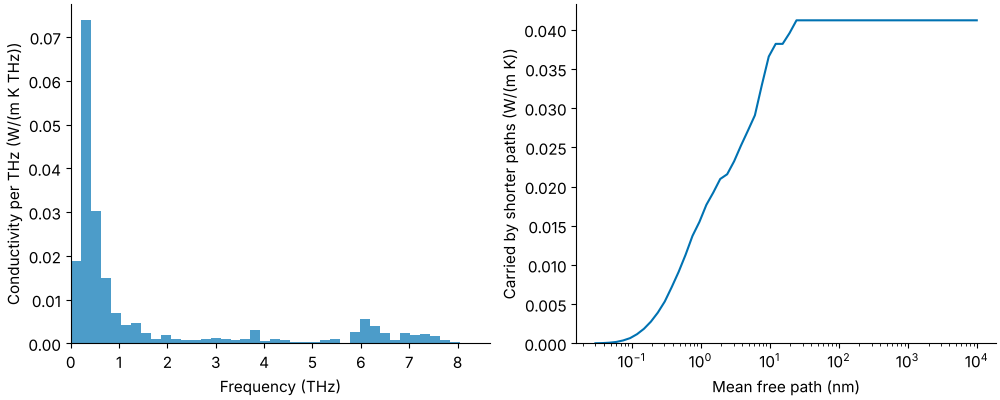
Which phonons of ordering F1-117 carry the particle part of the conductivity at 300 K, by frequency (left) and accumulated over mean free path (right). Half of it comes from under 0.4 THz, and half from paths shorter than 1.9 nm.

Walls a distance L apart add a rate of about v/L to each mode. This is the mean conductivity with them, taking the terms between branches as unchanged, beside that of an isotopically pure crystal.

| T (K) | Large crystal | L = 10 nm | L = 30 nm | L = 100 nm | L = 1,000 nm | No isotopes |
| --- | --- | --- | --- | --- | --- | --- |
| 100 | 0.214 | 0.165 | 0.185 | 0.202 | 0.213 | 0.218 |
| 300 | 0.191 | 0.181 | 0.186 | 0.189 | 0.191 | 0.192 |
| 600 | 0.195 | 0.192 | 0.194 | 0.194 | 0.195 | 0.195 |

#### Convergence

At 300 K, as means over directions in W/(m K):

| Run | Wave vectors | Range of the constants (Å) | As particles | Between branches | Total |
| --- | --- | --- | --- | --- | --- |
| Main | 72 | 6.73 | 0.041 | 0.150 | 0.191 |
| Coarser mesh | 24 | 6.73 | 0.028 | 0.151 | 0.179 |
| Coarser mesh and shorter range | 24 | 5.51 | 0.031 | 0.149 | 0.181 |

The bar below also uses the test against r²SCAN+rVV10 that was made for the thermal expansion, in which the potential's harmonic forces were 1.03 times DFT's, and its anharmonic ones 1.02 times.

The runs' differences give an error bar on the mean at 300 K. Where the finer mesh gives more, what a mesh misses is taken to go as its spacing. The particle part goes as the harmonic constants to the power 3.5, over the square of the cubic ones, and the coherence roughly as the root of the harmonic ones. Scaling each set to match DFT's forces gives the last two rows.

| Source | Arithmetic | Change (W/(m K)) |
| --- | --- | --- |
| Mesh, carried on to an endless one | (0.191 − 0.179)/(∛(72/24) − 1) | 0.027 |
| Range of the constants | 0.181 − 0.179 | 0.002 |
| The potential against DFT, in the particle part | 0.041 × (1.02²/1.03^3.5 − 1) | −0.003 |
| The potential against DFT, in the coherence | 0.150 × (1/√1.03 − 1) | −0.002 |

The root of the sum of their squares is 0.027 W/(m K).

A finite mesh misses the longest sound waves, and relaxation times treat collisions that keep the crystal momentum as if they resisted the flow. Both tend to make the value too low, and leaving out four-phonon scattering and defects makes it too high.

### Ordering F1-1

The structure (58 atoms in the primitive cell) is at rest in the potential, and its harmonic constants come from a supercell of 1218 atoms.

#### How anharmonic it is

Six supercells were drawn at each temperature from the harmonic phonons' own distribution of displacements, with zero-point motion and without modes under 0.3 THz. The measure is the rms of the force that the harmonic constants miss, over the rms of the whole force. The test's supercell is smaller than the phonons', and has harmonic constants of its own. Perturbation theory is taken here to be rough where that passes 0.4.

| T (K) | All atoms | Cl | K | Br | Te | Er |
| --- | --- | --- | --- | --- | --- | --- |
| 100 | 0.195 | 0.189 | 0.394 | 0.199 | 0.181 | 0.196 |
| 300 | 0.341 | 0.319 | 0.563 | 0.371 | 0.316 | 0.291 |
| 600 | 0.492 | 0.403 | 0.813 | 0.533 | 0.422 | 0.405 |

#### Third-order force constants

Each atom of the primitive cell was moved by ±0.03 Å along each axis, together with each atom within 7.03 Å of it, in a supercell of 174 atoms. That took 96,120 supercells. From the force F on a third atom, Φ = −[F(+,+) − F(+,−) − F(−,+) + F(−,−)]/(4h²), where h is the step. The constants were kept for the 58,578 ordered sets of three atoms, the first in the primitive cell, that all lie within that range of one another. They should not depend on the order of the three, and averaging over the orders changed them by 1.52%. They should also sum to zero over any one atom, since moving the whole crystal costs nothing. The cut-off breaks that rule slightly, and restoring it changed them by 1.11%.

#### Widths

A mode decays into two others, or merges with one, at a rate given by the golden rule, and its width is that rate over 2π. The sum runs over a mesh of 96 wave vectors, of which 38 are distinct, with tetrahedra for the conservation of energy. Natural isotopes add a width that doesn't depend on temperature. Widths here are full widths in THz, and a lifetime is τ = 1/(2π × width). These are the optical modes at Γ. The rule fails for a mode that is wider than its frequency, and overstates the isotopes' width in a flat branch. No separate long-range electric term is added to the phonons, so the splitting of longitudinal from transverse optical modes is missing at Γ and rough near it.

| Mode | THz | Width at 100 K | 300 K | 600 K | From isotopes | Lifetime at 300 K (ps) |
| --- | --- | --- | --- | --- | --- | --- |
| 4 | 0.32 | 0.0094 | 0.0287 | 0.0576 | 0.0000 | 5.54 |
| 5 | 0.37 | 0.0134 | 0.0412 | 0.0826 | 0.0000 | 3.86 |
| 6 | 0.52 | 0.0207 | 0.0632 | 0.1267 | 0.0000 | 2.52 |
| 7 | 0.54 | 0.0249 | 0.0763 | 0.1528 | 0.0000 | 2.09 |
| 8 | 0.56 | 0.0227 | 0.0693 | 0.1388 | 0.0000 | 2.30 |
| 9 | 0.60 | 0.0180 | 0.0554 | 0.1111 | 0.0000 | 2.87 |
| 10 | 0.62 | 0.0147 | 0.0452 | 0.0907 | 0.0000 | 3.52 |
| 11 | 0.64 | 0.0150 | 0.0466 | 0.0935 | 0.0000 | 3.41 |
| 12 | 0.65 | 0.0250 | 0.0766 | 0.1536 | 0.0000 | 2.08 |
| 13 | 0.72 | 0.0430 | 0.1315 | 0.2635 | 0.0000 | 1.21 |
| 14 | 0.75 | 0.0166 | 0.0516 | 0.1036 | 0.0000 | 3.08 |
| 15 | 0.78 | 0.0183 | 0.0575 | 0.1155 | 0.0000 | 2.77 |
| 16 | 0.85 | 0.0425 | 0.1308 | 0.2622 | 0.0000 | 1.22 |
| 17 | 0.88 | 0.0241 | 0.0748 | 0.1502 | 0.0000 | 2.13 |
| 18 | 0.91 | 0.0242 | 0.0754 | 0.1514 | 0.0001 | 2.11 |
| 19 | 0.94 | 0.0407 | 0.1253 | 0.2512 | 0.0001 | 1.27 |
| 20 | 0.99 | 0.0262 | 0.0823 | 0.1654 | 0.0001 | 1.93 |
| 21 | 0.99 | 0.0226 | 0.0703 | 0.1410 | 0.0001 | 2.26 |
| 22 | 1.04 | 0.0323 | 0.0992 | 0.1989 | 0.0001 | 1.60 |
| 23 | 1.06 | 0.0314 | 0.0988 | 0.1985 | 0.0001 | 1.61 |
| 24 | 1.11 | 0.0229 | 0.0728 | 0.1466 | 0.0002 | 2.18 |
| 25 | 1.13 | 0.0396 | 0.1211 | 0.2427 | 0.0002 | 1.31 |
| 26 | 1.15 | 0.0304 | 0.0948 | 0.1904 | 0.0002 | 1.68 |
| 27 | 1.18 | 0.0365 | 0.1124 | 0.2254 | 0.0002 | 1.41 |
| 28 | 1.18 | 0.0254 | 0.0795 | 0.1598 | 0.0002 | 2.00 |
| 29 | 1.25 | 0.0215 | 0.0667 | 0.1338 | 0.0004 | 2.37 |
| 30 | 1.28 | 0.0202 | 0.0638 | 0.1283 | 0.0002 | 2.49 |
| 31 | 1.29 | 0.0266 | 0.0828 | 0.1662 | 0.0004 | 1.91 |
| 32 | 1.30 | 0.0359 | 0.1119 | 0.2246 | 0.0003 | 1.42 |
| 33 | 1.30 | 0.0368 | 0.1136 | 0.2280 | 0.0002 | 1.40 |
| 34 | 1.31 | 0.0367 | 0.1128 | 0.2263 | 0.0003 | 1.41 |
| 35 | 1.35 | 0.0343 | 0.1065 | 0.2139 | 0.0002 | 1.49 |
| 36 | 1.36 | 0.0406 | 0.1268 | 0.2547 | 0.0004 | 1.25 |
| 37 | 1.45 | 0.0343 | 0.1076 | 0.2163 | 0.0004 | 1.47 |
| 38 | 1.45 | 0.0296 | 0.0923 | 0.1854 | 0.0003 | 1.72 |
| 39 | 1.46 | 0.0274 | 0.0865 | 0.1738 | 0.0003 | 1.83 |
| 40 | 1.50 | 0.0329 | 0.1046 | 0.2105 | 0.0003 | 1.52 |
| 41 | 1.52 | 0.0441 | 0.1375 | 0.2762 | 0.0001 | 1.16 |
| 42 | 1.53 | 0.0403 | 0.1240 | 0.2487 | 0.0002 | 1.28 |
| 43 | 1.57 | 0.0467 | 0.1440 | 0.2888 | 0.0004 | 1.10 |
| 44 | 1.58 | 0.0347 | 0.1079 | 0.2167 | 0.0004 | 1.47 |
| 45 | 1.60 | 0.0488 | 0.1514 | 0.3038 | 0.0004 | 1.05 |
| 46 | 1.62 | 0.0480 | 0.1479 | 0.2966 | 0.0006 | 1.07 |
| 47 | 1.62 | 0.0430 | 0.1316 | 0.2638 | 0.0004 | 1.21 |
| 48 | 1.64 | 0.0470 | 0.1459 | 0.2929 | 0.0001 | 1.09 |
| 49 | 1.67 | 0.0624 | 0.1907 | 0.3822 | 0.0004 | 0.833 |
| 50 | 1.70 | 0.0479 | 0.1471 | 0.2949 | 0.0004 | 1.08 |
| 51 | 1.73 | 0.0505 | 0.1558 | 0.3125 | 0.0006 | 1.02 |
| 52 | 1.74 | 0.0748 | 0.2287 | 0.4584 | 0.0007 | 0.694 |
| 53 | 1.80 | 0.0681 | 0.2082 | 0.4171 | 0.0005 | 0.763 |
| 54 | 1.81 | 0.0342 | 0.1044 | 0.2093 | 0.0006 | 1.52 |
| 55 | 1.89 | 0.0762 | 0.2310 | 0.4625 | 0.0006 | 0.687 |
| 56 | 1.90 | 0.0436 | 0.1337 | 0.2680 | 0.0006 | 1.19 |
| 57 | 1.97 | 0.0435 | 0.1337 | 0.2680 | 0.0007 | 1.18 |
| 58 | 1.97 | 0.0451 | 0.1385 | 0.2777 | 0.0008 | 1.14 |
| 59 | 1.99 | 0.0298 | 0.0932 | 0.1871 | 0.0010 | 1.69 |
| 60 | 2.00 | 0.0684 | 0.2085 | 0.4177 | 0.0013 | 0.759 |
| 61 | 2.03 | 0.0608 | 0.1842 | 0.3689 | 0.0002 | 0.863 |
| 62 | 2.09 | 0.0605 | 0.1853 | 0.3714 | 0.0005 | 0.856 |
| 63 | 2.11 | 0.0355 | 0.1082 | 0.2168 | 0.0015 | 1.45 |
| 64 | 2.11 | 0.0503 | 0.1531 | 0.3068 | 0.0007 | 1.03 |
| 65 | 2.16 | 0.0376 | 0.1155 | 0.2317 | 0.0005 | 1.37 |
| 66 | 2.17 | 0.0580 | 0.1766 | 0.3539 | 0.0006 | 0.898 |
| 67 | 2.23 | 0.0552 | 0.1683 | 0.3371 | 0.0010 | 0.940 |
| 68 | 2.24 | 0.0356 | 0.1090 | 0.2184 | 0.0009 | 1.45 |
| 69 | 2.26 | 0.0441 | 0.1342 | 0.2689 | 0.0003 | 1.18 |
| 70 | 2.30 | 0.0679 | 0.2046 | 0.4093 | 0.0001 | 0.778 |
| 71 | 2.31 | 0.0559 | 0.1697 | 0.3398 | 0.0001 | 0.937 |
| 72 | 2.34 | 0.0497 | 0.1511 | 0.3027 | 0.0016 | 1.04 |
| 73 | 2.34 | 0.0579 | 0.1761 | 0.3528 | 0.0018 | 0.895 |
| 74 | 2.37 | 0.0530 | 0.1601 | 0.3205 | 0.0005 | 0.991 |
| 75 | 2.48 | 0.0818 | 0.2519 | 0.5053 | 0.0001 | 0.632 |
| 76 | 2.52 | 0.1052 | 0.3176 | 0.6358 | 0.0018 | 0.498 |
| 77 | 2.52 | 0.1025 | 0.3092 | 0.6188 | 0.0016 | 0.512 |
| 78 | 2.55 | 0.0546 | 0.1663 | 0.3332 | 0.0021 | 0.945 |
| 79 | 2.61 | 0.0585 | 0.1774 | 0.3552 | 0.0008 | 0.893 |
| 80 | 2.63 | 0.0768 | 0.2331 | 0.4668 | 0.0017 | 0.678 |
| 81 | 2.65 | 0.0556 | 0.1690 | 0.3385 | 0.0011 | 0.936 |
| 82 | 2.68 | 0.0339 | 0.1026 | 0.2054 | 0.0040 | 1.49 |
| 83 | 2.70 | 0.0394 | 0.1184 | 0.2370 | 0.0017 | 1.32 |
| 84 | 2.73 | 0.0504 | 0.1518 | 0.3039 | 0.0010 | 1.04 |
| 85 | 2.74 | 0.0551 | 0.1661 | 0.3325 | 0.0016 | 0.949 |
| 86 | 2.74 | 0.0311 | 0.0941 | 0.1883 | 0.0022 | 1.65 |
| 87 | 2.79 | 0.0574 | 0.1735 | 0.3474 | 0.0016 | 0.909 |
| 88 | 2.84 | 0.0357 | 0.1079 | 0.2160 | 0.0027 | 1.44 |
| 89 | 2.85 | 0.0328 | 0.0988 | 0.1978 | 0.0037 | 1.55 |
| 90 | 2.87 | 0.0643 | 0.1943 | 0.3890 | 0.0034 | 0.805 |
| 91 | 2.88 | 0.0465 | 0.1405 | 0.2813 | 0.0088 | 1.07 |
| 92 | 2.92 | 0.0675 | 0.2025 | 0.4051 | 0.0006 | 0.784 |
| 93 | 2.93 | 0.0456 | 0.1363 | 0.2727 | 0.0054 | 1.12 |
| 94 | 2.98 | 0.0592 | 0.1782 | 0.3567 | 0.0009 | 0.889 |
| 95 | 3.00 | 0.0764 | 0.2315 | 0.4637 | 0.0014 | 0.683 |
| 96 | 3.01 | 0.0627 | 0.1891 | 0.3784 | 0.0033 | 0.827 |
| 97 | 3.05 | 0.1071 | 0.3201 | 0.6402 | 0.0028 | 0.493 |
| 98 | 3.11 | 0.1006 | 0.3006 | 0.6010 | 0.0028 | 0.525 |
| 99 | 3.16 | 0.0325 | 0.0966 | 0.1930 | 0.0047 | 1.57 |
| 100 | 3.19 | 0.0404 | 0.1200 | 0.2398 | 0.0026 | 1.30 |
| 101 | 3.25 | 0.0369 | 0.1116 | 0.2235 | 0.0024 | 1.40 |
| 102 | 3.28 | 0.0390 | 0.1182 | 0.2367 | 0.0003 | 1.34 |
| 103 | 3.32 | 0.0538 | 0.1676 | 0.3366 | 0.0007 | 0.945 |
| 104 | 3.34 | 0.0531 | 0.1642 | 0.3296 | 0.0026 | 0.954 |
| 105 | 3.37 | 0.0509 | 0.1521 | 0.3042 | 0.0054 | 1.01 |
| 106 | 3.42 | 0.0483 | 0.1449 | 0.2898 | 0.0018 | 1.09 |
| 107 | 3.45 | 0.0515 | 0.1530 | 0.3059 | 0.0062 | 0.999 |
| 108 | 3.46 | 0.0415 | 0.1271 | 0.2549 | 0.0010 | 1.24 |
| 109 | 3.49 | 0.0538 | 0.1589 | 0.3175 | 0.0000 | 1.00 |
| 110 | 3.53 | 0.0600 | 0.1786 | 0.3570 | 0.0161 | 0.818 |
| 111 | 3.53 | 0.0650 | 0.1900 | 0.3791 | 0.0130 | 0.784 |
| 112 | 3.55 | 0.0372 | 0.1132 | 0.2269 | 0.0024 | 1.38 |
| 113 | 3.58 | 0.0537 | 0.1601 | 0.3203 | 0.0045 | 0.966 |
| 114 | 3.64 | 0.0544 | 0.1624 | 0.3249 | 0.0061 | 0.944 |
| 115 | 3.67 | 0.0546 | 0.1667 | 0.3344 | 0.0000 | 0.955 |
| 116 | 3.71 | 0.0500 | 0.1527 | 0.3062 | 0.0032 | 1.02 |
| 117 | 4.16 | 0.1141 | 0.3311 | 0.6603 | 0.0108 | 0.465 |
| 118 | 4.18 | 0.0652 | 0.1932 | 0.3860 | 0.0167 | 0.758 |
| 119 | 4.21 | 0.0982 | 0.2874 | 0.5735 | 0.0106 | 0.534 |
| 120 | 4.23 | 0.1310 | 0.3772 | 0.7516 | 0.0016 | 0.420 |
| 121 | 4.36 | 0.0336 | 0.0981 | 0.1957 | 0.0055 | 1.54 |
| 122 | 4.38 | 0.0387 | 0.1131 | 0.2258 | 0.0063 | 1.33 |
| 123 | 4.61 | 0.0371 | 0.1110 | 0.2222 | 0.0041 | 1.38 |
| 124 | 4.62 | 0.0362 | 0.1080 | 0.2160 | 0.0043 | 1.42 |
| 125 | 4.68 | 0.0479 | 0.1415 | 0.2828 | 0.0000 | 1.12 |
| 126 | 4.69 | 0.0417 | 0.1237 | 0.2472 | 0.0042 | 1.24 |
| 127 | 4.85 | 0.0366 | 0.1064 | 0.2122 | 0.0001 | 1.50 |
| 128 | 4.86 | 0.0401 | 0.1165 | 0.2324 | 0.0103 | 1.26 |
| 129 | 4.97 | 0.0579 | 0.1684 | 0.3359 | 0.0000 | 0.945 |
| 130 | 4.99 | 0.0599 | 0.1742 | 0.3476 | 0.0089 | 0.869 |
| 131 | 5.06 | 0.0540 | 0.1544 | 0.3074 | 0.0000 | 1.03 |
| 132 | 5.08 | 0.0457 | 0.1323 | 0.2639 | 0.0091 | 1.13 |
| 133 | 5.13 | 0.0406 | 0.1176 | 0.2346 | 0.0293 | 1.08 |
| 134 | 5.14 | 0.0540 | 0.1549 | 0.3086 | 0.0323 | 0.850 |
| 135 | 5.26 | 0.0379 | 0.1078 | 0.2146 | 0.0069 | 1.39 |
| 136 | 5.30 | 0.0490 | 0.1381 | 0.2746 | 0.0127 | 1.06 |
| 137 | 5.31 | 0.0338 | 0.0957 | 0.1903 | 0.0022 | 1.63 |
| 138 | 5.34 | 0.0338 | 0.0955 | 0.1900 | 0.0077 | 1.54 |
| 139 | 5.42 | 0.0586 | 0.1671 | 0.3325 | 0.0089 | 0.905 |
| 140 | 5.49 | 0.0697 | 0.1983 | 0.3946 | 0.0002 | 0.802 |
| 141 | 5.75 | 0.0355 | 0.1027 | 0.2046 | 0.0000 | 1.55 |
| 142 | 5.83 | 0.0362 | 0.1052 | 0.2098 | 0.0118 | 1.36 |
| 143 | 5.89 | 0.0682 | 0.1904 | 0.3781 | 0.0025 | 0.825 |
| 144 | 5.98 | 0.0686 | 0.1919 | 0.3811 | 0.0061 | 0.804 |
| 145 | 6.04 | 0.0459 | 0.1454 | 0.2927 | 0.0049 | 1.06 |
| 146 | 6.05 | 0.0481 | 0.1540 | 0.3104 | 0.0132 | 0.952 |
| 147 | 6.20 | 0.0482 | 0.1524 | 0.3068 | 0.0832 | 0.676 |
| 148 | 6.22 | 0.0466 | 0.1483 | 0.2987 | 0.0953 | 0.653 |
| 149 | 6.43 | 0.0593 | 0.1827 | 0.3669 | 0.0000 | 0.871 |
| 150 | 6.44 | 0.0577 | 0.1768 | 0.3548 | 0.0339 | 0.755 |
| 151 | 6.78 | 0.0442 | 0.1283 | 0.2558 | 0.0039 | 1.20 |
| 152 | 6.81 | 0.0478 | 0.1365 | 0.2718 | 0.0952 | 0.687 |
| 153 | 6.84 | 0.0305 | 0.0918 | 0.1838 | 0.0169 | 1.46 |
| 154 | 6.99 | 0.0288 | 0.0817 | 0.1624 | 0.0237 | 1.51 |
| 155 | 6.99 | 0.0271 | 0.0774 | 0.1540 | 0.0327 | 1.45 |
| 156 | 7.16 | 0.0255 | 0.0733 | 0.1460 | 0.0020 | 2.11 |
| 157 | 7.20 | 0.0430 | 0.1269 | 0.2534 | 0.0037 | 1.22 |
| 158 | 7.23 | 0.0262 | 0.0719 | 0.1425 | 0.0223 | 1.69 |
| 159 | 7.32 | 0.0253 | 0.0714 | 0.1418 | 0.0246 | 1.66 |
| 160 | 7.36 | 0.0242 | 0.0678 | 0.1347 | 0.0587 | 1.26 |
| 161 | 7.37 | 0.0311 | 0.0882 | 0.1755 | 0.0433 | 1.21 |
| 162 | 7.44 | 0.0232 | 0.0647 | 0.1284 | 0.0383 | 1.55 |
| 163 | 7.47 | 0.0245 | 0.0691 | 0.1372 | 0.0160 | 1.87 |
| 164 | 7.49 | 0.0315 | 0.0888 | 0.1764 | 0.0127 | 1.57 |
| 165 | 7.53 | 0.0436 | 0.1163 | 0.2297 | 0.0087 | 1.27 |
| 166 | 7.61 | 0.0725 | 0.1939 | 0.3829 | 0.1082 | 0.527 |
| 167 | 7.62 | 0.0622 | 0.1674 | 0.3309 | 0.0715 | 0.666 |
| 168 | 7.63 | 0.0188 | 0.0507 | 0.1002 | 0.0119 | 2.54 |
| 169 | 7.75 | 0.0415 | 0.1122 | 0.2219 | 0.0420 | 1.03 |
| 170 | 7.77 | 0.0439 | 0.1166 | 0.2300 | 0.0390 | 1.02 |
| 171 | 7.83 | 0.0342 | 0.0917 | 0.1810 | 0.0341 | 1.27 |
| 172 | 7.85 | 0.0444 | 0.1179 | 0.2327 | 0.0946 | 0.749 |
| 173 | 7.96 | 0.0563 | 0.1494 | 0.2948 | 0.0095 | 1.00 |
| 174 | 7.98 | 0.0495 | 0.1320 | 0.2607 | 0.1453 | 0.574 |

Over the whole mesh at 300 K, with the branches numbered by frequency and the means weighted by heat capacity:

| Branch | Mean THz | Heat capacity (kJ/(m³ K)) | Mean speed (km/s) | Mean width (THz) | Particle conductivity (mW/(m K)) |
| --- | --- | --- | --- | --- | --- |
| 1 | 0.29 | 6.9 | 0.585 | 0.0686 | 6.9 |
| 2 | 0.35 | 7.1 | 0.658 | 0.0601 | 10.8 |
| 3 | 0.45 | 7.1 | 0.527 | 0.0443 | 6.7 |
| 4 | 0.49 | 7.1 | 0.408 | 0.0449 | 3.9 |
| 5 | 0.53 | 7.1 | 0.317 | 0.0460 | 1.8 |
| 6 | 0.57 | 7.1 | 0.308 | 0.0528 | 1.3 |
| 7 | 0.60 | 7.1 | 0.342 | 0.0560 | 1.2 |
| 8 | 0.63 | 7.1 | 0.273 | 0.0650 | 0.6 |
| 9 | 0.66 | 7.1 | 0.270 | 0.0753 | 0.5 |
| 10 | 0.69 | 7.1 | 0.307 | 0.0713 | 0.7 |
| 11 | 0.72 | 7.1 | 0.339 | 0.0754 | 0.8 |
| 12 | 0.75 | 7.1 | 0.311 | 0.0743 | 0.7 |
| 13 | 0.79 | 7.1 | 0.227 | 0.0945 | 0.4 |
| 14 | 0.82 | 7.1 | 0.279 | 0.0870 | 0.5 |
| 15 | 0.86 | 7.1 | 0.334 | 0.0994 | 0.6 |
| 16 | 0.90 | 7.1 | 0.248 | 0.1013 | 0.3 |
| 17 | 0.93 | 7.1 | 0.219 | 0.0955 | 0.2 |
| 18 | 0.96 | 7.1 | 0.222 | 0.0940 | 0.3 |
| 19 | 0.98 | 7.1 | 0.238 | 0.1004 | 0.3 |
| 20 | 1.01 | 7.1 | 0.145 | 0.0944 | 0.1 |
| 21 | 1.04 | 7.1 | 0.140 | 0.0986 | 0.1 |
| 22 | 1.06 | 7.1 | 0.171 | 0.0968 | 0.1 |
| 23 | 1.09 | 7.1 | 0.182 | 0.0951 | 0.2 |
| 24 | 1.11 | 7.1 | 0.134 | 0.0906 | 0.1 |
| 25 | 1.14 | 7.1 | 0.166 | 0.0925 | 0.1 |
| 26 | 1.16 | 7.1 | 0.168 | 0.0965 | 0.1 |
| 27 | 1.18 | 7.1 | 0.148 | 0.1019 | 0.1 |
| 28 | 1.21 | 7.1 | 0.167 | 0.1104 | 0.1 |
| 29 | 1.24 | 7.1 | 0.127 | 0.1031 | 0.1 |
| 30 | 1.25 | 7.1 | 0.118 | 0.1022 | 0.1 |
| 31 | 1.27 | 7.1 | 0.146 | 0.1075 | 0.1 |
| 32 | 1.29 | 7.1 | 0.123 | 0.1054 | 0.1 |
| 33 | 1.31 | 7.1 | 0.145 | 0.1063 | 0.1 |
| 34 | 1.33 | 7.1 | 0.123 | 0.1131 | 0.1 |
| 35 | 1.35 | 7.1 | 0.151 | 0.1050 | 0.1 |
| 36 | 1.37 | 7.1 | 0.165 | 0.1096 | 0.1 |
| 37 | 1.40 | 7.1 | 0.194 | 0.1108 | 0.2 |
| 38 | 1.42 | 7.1 | 0.180 | 0.1111 | 0.1 |
| 39 | 1.45 | 7.1 | 0.225 | 0.1025 | 0.3 |
| 40 | 1.47 | 7.1 | 0.241 | 0.1069 | 0.4 |
| 41 | 1.50 | 7.1 | 0.208 | 0.1233 | 0.2 |
| 42 | 1.52 | 7.1 | 0.159 | 0.1209 | 0.1 |
| 43 | 1.56 | 7.1 | 0.121 | 0.1122 | 0.1 |
| 44 | 1.58 | 7.1 | 0.127 | 0.1265 | 0.1 |
| 45 | 1.61 | 7.1 | 0.127 | 0.1400 | 0.1 |
| 46 | 1.63 | 7.1 | 0.114 | 0.1365 | 0.0 |
| 47 | 1.66 | 7.1 | 0.135 | 0.1437 | 0.1 |
| 48 | 1.68 | 7.1 | 0.108 | 0.1589 | 0.0 |
| 49 | 1.70 | 7.1 | 0.097 | 0.1375 | 0.0 |
| 50 | 1.72 | 7.1 | 0.125 | 0.1414 | 0.1 |
| 51 | 1.74 | 7.1 | 0.118 | 0.1595 | 0.0 |
| 52 | 1.76 | 7.1 | 0.090 | 0.1844 | 0.0 |
| 53 | 1.80 | 7.1 | 0.099 | 0.1444 | 0.0 |
| 54 | 1.82 | 7.1 | 0.117 | 0.1415 | 0.0 |
| 55 | 1.89 | 7.1 | 0.193 | 0.1422 | 0.2 |
| 56 | 1.91 | 7.1 | 0.174 | 0.1493 | 0.1 |
| 57 | 1.95 | 7.1 | 0.128 | 0.1583 | 0.1 |
| 58 | 1.97 | 7.1 | 0.144 | 0.1661 | 0.1 |
| 59 | 2.00 | 7.1 | 0.089 | 0.1561 | 0.0 |
| 60 | 2.02 | 7.1 | 0.114 | 0.1475 | 0.0 |
| 61 | 2.05 | 7.1 | 0.136 | 0.1483 | 0.1 |
| 62 | 2.06 | 7.1 | 0.111 | 0.1460 | 0.0 |
| 63 | 2.09 | 7.1 | 0.088 | 0.1446 | 0.0 |
| 64 | 2.11 | 7.1 | 0.104 | 0.1662 | 0.0 |
| 65 | 2.13 | 7.1 | 0.133 | 0.1686 | 0.1 |
| 66 | 2.15 | 7.1 | 0.131 | 0.1736 | 0.0 |
| 67 | 2.20 | 7.1 | 0.142 | 0.1603 | 0.1 |
| 68 | 2.23 | 7.1 | 0.119 | 0.1660 | 0.0 |
| 69 | 2.25 | 7.1 | 0.146 | 0.1699 | 0.1 |
| 70 | 2.28 | 7.1 | 0.154 | 0.1641 | 0.1 |
| 71 | 2.32 | 7.1 | 0.118 | 0.1756 | 0.0 |
| 72 | 2.35 | 7.1 | 0.148 | 0.1772 | 0.1 |
| 73 | 2.39 | 7.1 | 0.155 | 0.1932 | 0.1 |
| 74 | 2.41 | 7.1 | 0.169 | 0.2045 | 0.1 |
| 75 | 2.50 | 7.0 | 0.125 | 0.1944 | 0.0 |
| 76 | 2.53 | 7.0 | 0.119 | 0.2226 | 0.0 |
| 77 | 2.55 | 7.0 | 0.092 | 0.2200 | 0.0 |
| 78 | 2.57 | 7.0 | 0.130 | 0.1923 | 0.0 |
| 79 | 2.61 | 7.0 | 0.126 | 0.1796 | 0.0 |
| 80 | 2.62 | 7.0 | 0.098 | 0.1813 | 0.0 |
| 81 | 2.64 | 7.0 | 0.100 | 0.1677 | 0.0 |
| 82 | 2.67 | 7.0 | 0.116 | 0.1531 | 0.0 |
| 83 | 2.70 | 7.0 | 0.088 | 0.1471 | 0.0 |
| 84 | 2.71 | 7.0 | 0.072 | 0.1560 | 0.0 |
| 85 | 2.74 | 7.0 | 0.097 | 0.1579 | 0.0 |
| 86 | 2.75 | 7.0 | 0.139 | 0.1440 | 0.1 |
| 87 | 2.79 | 7.0 | 0.133 | 0.1540 | 0.1 |
| 88 | 2.81 | 7.0 | 0.111 | 0.1428 | 0.0 |
| 89 | 2.83 | 7.0 | 0.139 | 0.1342 | 0.1 |
| 90 | 2.85 | 7.0 | 0.109 | 0.1405 | 0.0 |
| 91 | 2.87 | 7.0 | 0.142 | 0.1427 | 0.1 |
| 92 | 2.89 | 7.0 | 0.133 | 0.1664 | 0.1 |
| 93 | 2.92 | 7.0 | 0.180 | 0.1917 | 0.1 |
| 94 | 2.95 | 7.0 | 0.128 | 0.2121 | 0.0 |
| 95 | 3.00 | 7.0 | 0.193 | 0.2166 | 0.1 |
| 96 | 3.01 | 7.0 | 0.214 | 0.2334 | 0.1 |
| 97 | 3.08 | 7.0 | 0.297 | 0.2417 | 0.2 |
| 98 | 3.10 | 7.0 | 0.227 | 0.2274 | 0.1 |
| 99 | 3.15 | 7.0 | 0.114 | 0.1483 | 0.0 |
| 100 | 3.16 | 7.0 | 0.113 | 0.1557 | 0.0 |
| 101 | 3.26 | 7.0 | 0.257 | 0.1600 | 0.2 |
| 102 | 3.28 | 7.0 | 0.230 | 0.1625 | 0.2 |
| 103 | 3.35 | 7.0 | 0.069 | 0.1677 | 0.0 |
| 104 | 3.36 | 7.0 | 0.112 | 0.1780 | 0.0 |
| 105 | 3.38 | 7.0 | 0.117 | 0.1663 | 0.0 |
| 106 | 3.40 | 7.0 | 0.120 | 0.1628 | 0.0 |
| 107 | 3.43 | 7.0 | 0.089 | 0.1803 | 0.0 |
| 108 | 3.45 | 7.0 | 0.087 | 0.1723 | 0.0 |
| 109 | 3.52 | 7.0 | 0.094 | 0.1979 | 0.1 |
| 110 | 3.53 | 7.0 | 0.062 | 0.2112 | 0.0 |
| 111 | 3.56 | 7.0 | 0.111 | 0.1915 | 0.0 |
| 112 | 3.58 | 7.0 | 0.124 | 0.1815 | 0.1 |
| 113 | 3.61 | 6.9 | 0.116 | 0.1856 | 0.0 |
| 114 | 3.62 | 6.9 | 0.106 | 0.1810 | 0.0 |
| 115 | 3.82 | 6.9 | 0.390 | 0.1660 | 0.5 |
| 116 | 3.85 | 6.9 | 0.406 | 0.1762 | 0.6 |
| 117 | 4.09 | 6.9 | 0.239 | 0.4186 | 0.1 |
| 118 | 4.10 | 6.9 | 0.229 | 0.4072 | 0.1 |
| 119 | 4.18 | 6.9 | 0.106 | 0.1815 | 0.0 |
| 120 | 4.19 | 6.9 | 0.103 | 0.2209 | 0.0 |
| 121 | 4.31 | 6.9 | 0.212 | 0.1185 | 0.2 |
| 122 | 4.33 | 6.9 | 0.209 | 0.1233 | 0.2 |
| 123 | 4.53 | 6.8 | 0.243 | 0.1077 | 0.3 |
| 124 | 4.54 | 6.8 | 0.253 | 0.1126 | 0.3 |
| 125 | 4.71 | 6.8 | 0.066 | 0.1897 | 0.0 |
| 126 | 4.71 | 6.8 | 0.065 | 0.1904 | 0.0 |
| 127 | 4.87 | 6.8 | 0.056 | 0.1352 | 0.0 |
| 128 | 4.87 | 6.8 | 0.062 | 0.1223 | 0.0 |
| 129 | 4.99 | 6.8 | 0.076 | 0.1697 | 0.0 |
| 130 | 5.01 | 6.8 | 0.075 | 0.1638 | 0.0 |
| 131 | 5.08 | 6.8 | 0.069 | 0.1598 | 0.0 |
| 132 | 5.10 | 6.8 | 0.077 | 0.1521 | 0.0 |
| 133 | 5.14 | 6.8 | 0.074 | 0.1578 | 0.0 |
| 134 | 5.16 | 6.8 | 0.084 | 0.1551 | 0.0 |
| 135 | 5.24 | 6.7 | 0.146 | 0.1156 | 0.1 |
| 136 | 5.27 | 6.7 | 0.144 | 0.1232 | 0.1 |
| 137 | 5.31 | 6.7 | 0.110 | 0.1243 | 0.0 |
| 138 | 5.33 | 6.7 | 0.104 | 0.1326 | 0.0 |
| 139 | 5.41 | 6.7 | 0.207 | 0.1206 | 0.2 |
| 140 | 5.45 | 6.7 | 0.232 | 0.1310 | 0.2 |
| 141 | 5.98 | 6.6 | 0.552 | 0.1377 | 1.1 |
| 142 | 6.02 | 6.6 | 0.482 | 0.1466 | 0.8 |
| 143 | 6.09 | 6.6 | 0.387 | 0.1981 | 0.5 |
| 144 | 6.13 | 6.6 | 0.318 | 0.2058 | 0.4 |
| 145 | 6.18 | 6.6 | 0.248 | 0.2043 | 0.2 |
| 146 | 6.21 | 6.6 | 0.217 | 0.1881 | 0.1 |
| 147 | 6.29 | 6.6 | 0.182 | 0.2774 | 0.1 |
| 148 | 6.31 | 6.6 | 0.284 | 0.2396 | 0.4 |
| 149 | 6.65 | 6.5 | 0.543 | 0.1896 | 0.8 |
| 150 | 6.68 | 6.5 | 0.589 | 0.1913 | 1.0 |
| 151 | 6.84 | 6.5 | 0.178 | 0.1649 | 0.1 |
| 152 | 6.86 | 6.5 | 0.166 | 0.1610 | 0.1 |
| 153 | 6.92 | 6.5 | 0.293 | 0.1209 | 0.3 |
| 154 | 6.98 | 6.4 | 0.203 | 0.1121 | 0.2 |
| 155 | 7.06 | 6.4 | 0.290 | 0.1328 | 0.4 |
| 156 | 7.11 | 6.4 | 0.278 | 0.1168 | 0.3 |
| 157 | 7.23 | 6.4 | 0.251 | 0.1040 | 0.3 |
| 158 | 7.26 | 6.4 | 0.207 | 0.1071 | 0.2 |
| 159 | 7.30 | 6.4 | 0.218 | 0.1084 | 0.2 |
| 160 | 7.34 | 6.4 | 0.156 | 0.1143 | 0.1 |
| 161 | 7.37 | 6.4 | 0.196 | 0.1061 | 0.2 |
| 162 | 7.40 | 6.4 | 0.181 | 0.1047 | 0.2 |
| 163 | 7.43 | 6.4 | 0.222 | 0.1076 | 0.2 |
| 164 | 7.46 | 6.4 | 0.208 | 0.1130 | 0.2 |
| 165 | 7.51 | 6.3 | 0.308 | 0.1289 | 0.4 |
| 166 | 7.55 | 6.3 | 0.249 | 0.1654 | 0.2 |
| 167 | 7.62 | 6.3 | 0.186 | 0.1676 | 0.1 |
| 168 | 7.66 | 6.3 | 0.170 | 0.1378 | 0.1 |
| 169 | 7.75 | 6.3 | 0.181 | 0.1518 | 0.1 |
| 170 | 7.79 | 6.3 | 0.115 | 0.1985 | 0.0 |
| 171 | 7.84 | 6.3 | 0.099 | 0.1647 | 0.0 |
| 172 | 7.86 | 6.3 | 0.146 | 0.1461 | 0.1 |
| 173 | 7.99 | 6.2 | 0.085 | 0.3948 | 0.0 |
| 174 | 8.01 | 6.2 | 0.089 | 0.3829 | 0.0 |

The heat capacity comes to 1.20 MJ/(m³ K), and the last column to 0.0579 W/(m K). The mean mode moves at 0.18 km/s and has a width of 0.15 THz, against a mean spacing between branches of 8.03/174 = 0.046 THz. Weighted by the particle conductivity, the median speed is 0.75 km/s, the median lifetime 4.2 ps and the median mean free path 2.2 nm.

#### The conductivity

Conductivities are in W/(m K). x, y and z are the Cartesian axes in which the conventional cell's unit vectors are a = (−1.000, −0.001, 0.002), b = (−0.204, 0.979, 0.000), c = (−0.185, 0.000, −0.983).

| T (K) | xx | yy | zz | yz | xz | xy | Mean as particles | Mean between branches | Mean in total | Width ÷ frequency, capped at 100%, mean by heat capacity |
| --- | --- | --- | --- | --- | --- | --- | --- | --- | --- | --- |
| 50 | 0.583 | 0.199 | 0.267 | 0.000 | −0.041 | 0.000 | 0.293 | 0.057 | 0.350 | 1.2% |
| 100 | 0.405 | 0.154 | 0.196 | 0.000 | −0.019 | 0.000 | 0.156 | 0.096 | 0.252 | 2.2% |
| 150 | 0.349 | 0.147 | 0.181 | 0.000 | −0.012 | 0.000 | 0.109 | 0.117 | 0.226 | 3.2% |
| 200 | 0.319 | 0.145 | 0.176 | 0.000 | −0.009 | 0.000 | 0.084 | 0.129 | 0.213 | 4.1% |
| 300 | 0.287 | 0.146 | 0.173 | 0.000 | −0.006 | 0.000 | 0.058 | 0.144 | 0.202 | 6.1% |
| 400 | 0.271 | 0.149 | 0.174 | 0.000 | −0.004 | 0.000 | 0.044 | 0.154 | 0.198 | 8.0% |
| 500 | 0.261 | 0.153 | 0.176 | 0.000 | −0.003 | 0.000 | 0.036 | 0.161 | 0.197 | 10.0% |
| 600 | 0.256 | 0.157 | 0.178 | 0.000 | −0.003 | 0.000 | 0.030 | 0.167 | 0.197 | 12.0% |
| 750 | 0.251 | 0.163 | 0.182 | 0.000 | −0.002 | 0.000 | 0.024 | 0.175 | 0.199 | 14.9% |
| 900 | 0.249 | 0.168 | 0.186 | 0.000 | −0.001 | 0.000 | 0.020 | 0.181 | 0.201 | 17.9% |

At 300 K the principal values are 0.146, 0.173 and 0.287, and the terms between branches give 71% of the mean. From 300 to 600 K the mean goes as T to the power −0.04, where particles with a classical heat capacity would give −1. The value at 50 K hangs on few modes, and is the least sure.

With the heat capacity C, the mean conductivity gives the diffusivity κ/C, which sets how fast a change of temperature spreads, and the effusivity √(κC), which sets how much heat a surface takes up.

| T (K) | κ (W/(m K)) | C (MJ/(m³ K)) | Diffusivity (mm²/s) | Effusivity (W √s/(m² K)) |
| --- | --- | --- | --- | --- |
| 100 | 0.252 | 0.969 | 0.260 | 490 |
| 300 | 0.202 | 1.20 | 0.168 | 490 |
| 600 | 0.197 | 1.23 | 0.160 | 490 |

#### Which phonons carry it

| Frequency (THz) | Particle conductivity at 300 K (mW/(m K)) |
| --- | --- |
| 0.00 to 0.40 | 21.6 |
| 0.40 to 0.80 | 14.8 |
| 0.80 to 1.20 | 3.2 |
| 1.20 to 1.61 | 2.2 |
| 1.61 to 2.01 | 0.8 |
| 2.01 to 2.41 | 0.7 |
| 2.41 to 2.81 | 0.5 |
| 2.81 to 3.21 | 1.1 |
| 3.21 to 3.61 | 0.8 |
| 3.61 to 4.02 | 1.1 |
| 4.02 to 4.42 | 0.5 |
| 4.42 to 4.82 | 0.6 |
| 4.82 to 5.22 | 0.1 |
| 5.22 to 5.62 | 0.6 |
| 5.62 to 6.02 | 1.5 |
| 6.02 to 6.42 | 2.1 |
| 6.42 to 6.83 | 1.8 |
| 6.83 to 7.23 | 1.5 |
| 7.23 to 7.63 | 1.9 |
| 7.63 to 8.03 | 0.4 |

| Mean free path up to (nm) | Share of the particle conductivity |
| --- | --- |
| 0.12 | 1.7% |
| 0.24 | 6.6% |
| 0.48 | 18.2% |
| 0.96 | 37.2% |
| 1.9 | 48.5% |
| 3.9 | 56.0% |
| 7.7 | 70.9% |
| 15 | 85.8% |
| 31 | 96.4% |

Walls a distance L apart add a rate of about v/L to each mode. This is the mean conductivity with them, taking the terms between branches as unchanged, beside that of an isotopically pure crystal.

| T (K) | Large crystal | L = 10 nm | L = 30 nm | L = 100 nm | L = 1,000 nm | No isotopes |
| --- | --- | --- | --- | --- | --- | --- |
| 100 | 0.252 | 0.176 | 0.203 | 0.228 | 0.248 | 0.257 |
| 300 | 0.202 | 0.186 | 0.194 | 0.199 | 0.202 | 0.204 |
| 600 | 0.197 | 0.192 | 0.195 | 0.196 | 0.197 | 0.198 |

#### Convergence

At 300 K, as means over directions in W/(m K):

| Run | Wave vectors | Range of the constants (Å) | As particles | Between branches | Total |
| --- | --- | --- | --- | --- | --- |
| Main | 96 | 7.03 | 0.058 | 0.144 | 0.202 |
| Coarser mesh | 24 | 7.03 | 0.041 | 0.145 | 0.186 |
| Coarser mesh and shorter range | 24 | 5.77 | 0.042 | 0.145 | 0.187 |

The bar below also uses the test against r²SCAN+rVV10 that was made for the thermal expansion, in which the potential's harmonic forces were 1.03 times DFT's, and its anharmonic ones 1.02 times.

The runs' differences give an error bar on the mean at 300 K. Where the finer mesh gives more, what a mesh misses is taken to go as its spacing. The particle part goes as the harmonic constants to the power 3.5, over the square of the cubic ones, and the coherence roughly as the root of the harmonic ones. Scaling each set to match DFT's forces gives the last two rows.

| Source | Arithmetic | Change (W/(m K)) |
| --- | --- | --- |
| Mesh, carried on to an endless one | (0.202 − 0.186)/(∛(96/24) − 1) | 0.027 |
| Range of the constants | 0.187 − 0.186 | 0.001 |
| The potential against DFT, in the particle part | 0.058 × (1.02²/1.03^3.5 − 1) | −0.004 |
| The potential against DFT, in the coherence | 0.144 × (1/√1.03 − 1) | −0.002 |

The root of the sum of their squares is 0.027 W/(m K).

A finite mesh misses the longest sound waves, and relaxation times treat collisions that keep the crystal momentum as if they resisted the flow. Both tend to make the value too low, and leaving out four-phonon scattering and defects makes it too high.

### Ordering F1-771

The structure (58 atoms in the primitive cell) is at rest in the potential, and its harmonic constants come from a supercell of 1218 atoms.

#### How anharmonic it is

Six supercells were drawn at each temperature from the harmonic phonons' own distribution of displacements, with zero-point motion and without modes under 0.3 THz. The measure is the rms of the force that the harmonic constants miss, over the rms of the whole force. The test's supercell is smaller than the phonons', and has harmonic constants of its own. Perturbation theory is taken here to be rough where that passes 0.4.

| T (K) | All atoms | Cl | K | Br | Te | Er |
| --- | --- | --- | --- | --- | --- | --- |
| 100 | 0.191 | 0.191 | 0.354 | 0.194 | 0.182 | 0.186 |
| 300 | 0.378 | 0.310 | 0.737 | 0.396 | 0.354 | 0.288 |
| 600 | 0.486 | 0.451 | 0.726 | 0.505 | 0.497 | 0.372 |

#### Third-order force constants

Each atom of the primitive cell was moved by ±0.03 Å along each axis, together with each atom within 6.95 Å of it, in a supercell of 174 atoms. That took 92,592 supercells. From the force F on a third atom, Φ = −[F(+,+) − F(+,−) − F(−,+) + F(−,−)]/(4h²), where h is the step. The constants were kept for the 54,174 ordered sets of three atoms, the first in the primitive cell, that all lie within that range of one another. They should not depend on the order of the three, and averaging over the orders changed them by 1.23%. They should also sum to zero over any one atom, since moving the whole crystal costs nothing. The cut-off breaks that rule slightly, and restoring it changed them by 1.08%.

#### Widths

A mode decays into two others, or merges with one, at a rate given by the golden rule, and its width is that rate over 2π. The sum runs over a mesh of 72 wave vectors, of which 37 are distinct, with tetrahedra for the conservation of energy. Natural isotopes add a width that doesn't depend on temperature. Widths here are full widths in THz, and a lifetime is τ = 1/(2π × width). These are the optical modes at Γ. The rule fails for a mode that is wider than its frequency, and overstates the isotopes' width in a flat branch. No separate long-range electric term is added to the phonons, so the splitting of longitudinal from transverse optical modes is missing at Γ and rough near it.

| Mode | THz | Width at 100 K | 300 K | 600 K | From isotopes | Lifetime at 300 K (ps) |
| --- | --- | --- | --- | --- | --- | --- |
| 4 | 0.23 | 0.0151 | 0.0459 | 0.0920 | 0.0000 | 3.47 |
| 5 | 0.31 | 0.0190 | 0.0580 | 0.1163 | 0.0000 | 2.74 |
| 6 | 0.49 | 0.0373 | 0.1133 | 0.2270 | 0.0000 | 1.40 |
| 7 | 0.50 | 0.0566 | 0.1714 | 0.3430 | 0.0000 | 0.929 |
| 8 | 0.53 | 0.0589 | 0.1783 | 0.3570 | 0.0000 | 0.892 |
| 9 | 0.57 | 0.0203 | 0.0622 | 0.1247 | 0.0000 | 2.56 |
| 10 | 0.59 | 0.0198 | 0.0607 | 0.1217 | 0.0000 | 2.62 |
| 11 | 0.62 | 0.0228 | 0.0702 | 0.1409 | 0.0000 | 2.26 |
| 12 | 0.66 | 0.0249 | 0.0766 | 0.1535 | 0.0000 | 2.08 |
| 13 | 0.69 | 0.0463 | 0.1414 | 0.2833 | 0.0001 | 1.12 |
| 14 | 0.72 | 0.0480 | 0.1470 | 0.2945 | 0.0000 | 1.08 |
| 15 | 0.76 | 0.0432 | 0.1327 | 0.2660 | 0.0000 | 1.20 |
| 16 | 0.81 | 0.0603 | 0.1845 | 0.3697 | 0.0000 | 0.863 |
| 17 | 0.89 | 0.0345 | 0.1057 | 0.2119 | 0.0000 | 1.50 |
| 18 | 0.90 | 0.0493 | 0.1516 | 0.3041 | 0.0001 | 1.05 |
| 19 | 0.92 | 0.0420 | 0.1290 | 0.2586 | 0.0001 | 1.23 |
| 20 | 0.96 | 0.0444 | 0.1365 | 0.2737 | 0.0001 | 1.17 |
| 21 | 0.99 | 0.0413 | 0.1276 | 0.2560 | 0.0001 | 1.25 |
| 22 | 1.01 | 0.0428 | 0.1318 | 0.2643 | 0.0002 | 1.21 |
| 23 | 1.05 | 0.0319 | 0.0984 | 0.1974 | 0.0001 | 1.62 |
| 24 | 1.09 | 0.0387 | 0.1211 | 0.2433 | 0.0002 | 1.31 |
| 25 | 1.11 | 0.0553 | 0.1685 | 0.3376 | 0.0002 | 0.943 |
| 26 | 1.13 | 0.0404 | 0.1245 | 0.2497 | 0.0002 | 1.28 |
| 27 | 1.16 | 0.0354 | 0.1106 | 0.2222 | 0.0001 | 1.44 |
| 28 | 1.20 | 0.0372 | 0.1149 | 0.2305 | 0.0003 | 1.38 |
| 29 | 1.22 | 0.0665 | 0.2044 | 0.4100 | 0.0003 | 0.777 |
| 30 | 1.25 | 0.0520 | 0.1592 | 0.3190 | 0.0003 | 0.998 |
| 31 | 1.27 | 0.0431 | 0.1326 | 0.2660 | 0.0002 | 1.20 |
| 32 | 1.29 | 0.0320 | 0.1004 | 0.2019 | 0.0001 | 1.58 |
| 33 | 1.30 | 0.0428 | 0.1314 | 0.2634 | 0.0005 | 1.21 |
| 34 | 1.33 | 0.0607 | 0.1854 | 0.3715 | 0.0002 | 0.857 |
| 35 | 1.37 | 0.0260 | 0.0810 | 0.1626 | 0.0003 | 1.96 |
| 36 | 1.42 | 0.0515 | 0.1582 | 0.3172 | 0.0003 | 1.00 |
| 37 | 1.42 | 0.0374 | 0.1166 | 0.2341 | 0.0002 | 1.36 |
| 38 | 1.43 | 0.0420 | 0.1316 | 0.2646 | 0.0003 | 1.21 |
| 39 | 1.47 | 0.0550 | 0.1685 | 0.3377 | 0.0002 | 0.943 |
| 40 | 1.48 | 0.0574 | 0.1770 | 0.3550 | 0.0003 | 0.898 |
| 41 | 1.51 | 0.0917 | 0.2801 | 0.5613 | 0.0004 | 0.567 |
| 42 | 1.53 | 0.0576 | 0.1764 | 0.3537 | 0.0003 | 0.900 |
| 43 | 1.57 | 0.0677 | 0.2075 | 0.4158 | 0.0001 | 0.767 |
| 44 | 1.58 | 0.0518 | 0.1591 | 0.3191 | 0.0002 | 0.999 |
| 45 | 1.62 | 0.0498 | 0.1530 | 0.3068 | 0.0006 | 1.04 |
| 46 | 1.63 | 0.0559 | 0.1704 | 0.3415 | 0.0005 | 0.931 |
| 47 | 1.66 | 0.0657 | 0.2010 | 0.4028 | 0.0006 | 0.790 |
| 48 | 1.67 | 0.0947 | 0.2886 | 0.5783 | 0.0002 | 0.551 |
| 49 | 1.69 | 0.0640 | 0.1955 | 0.3917 | 0.0006 | 0.812 |
| 50 | 1.72 | 0.0777 | 0.2365 | 0.4739 | 0.0009 | 0.670 |
| 51 | 1.74 | 0.0481 | 0.1468 | 0.2942 | 0.0040 | 1.05 |
| 52 | 1.78 | 0.1206 | 0.3644 | 0.7293 | 0.0006 | 0.436 |
| 53 | 1.80 | 0.0948 | 0.2880 | 0.5767 | 0.0003 | 0.552 |
| 54 | 1.83 | 0.0783 | 0.2382 | 0.4772 | 0.0000 | 0.668 |
| 55 | 1.86 | 0.0731 | 0.2219 | 0.4444 | 0.0004 | 0.716 |
| 56 | 1.88 | 0.0506 | 0.1544 | 0.3094 | 0.0010 | 1.02 |
| 57 | 1.92 | 0.0509 | 0.1552 | 0.3109 | 0.0002 | 1.02 |
| 58 | 1.96 | 0.0916 | 0.2776 | 0.5557 | 0.0008 | 0.572 |
| 59 | 2.01 | 0.0566 | 0.1723 | 0.3452 | 0.0005 | 0.921 |
| 60 | 2.02 | 0.0905 | 0.2745 | 0.5497 | 0.0004 | 0.579 |
| 61 | 2.05 | 0.0650 | 0.1965 | 0.3933 | 0.0010 | 0.806 |
| 62 | 2.06 | 0.1096 | 0.3308 | 0.6620 | 0.0006 | 0.480 |
| 63 | 2.09 | 0.1024 | 0.3089 | 0.6183 | 0.0007 | 0.514 |
| 64 | 2.12 | 0.0872 | 0.2630 | 0.5264 | 0.0008 | 0.603 |
| 65 | 2.14 | 0.0647 | 0.1956 | 0.3915 | 0.0015 | 0.807 |
| 66 | 2.18 | 0.0948 | 0.2855 | 0.5714 | 0.0004 | 0.557 |
| 67 | 2.19 | 0.0653 | 0.1980 | 0.3964 | 0.0004 | 0.802 |
| 68 | 2.23 | 0.0496 | 0.1503 | 0.3009 | 0.0012 | 1.05 |
| 69 | 2.27 | 0.0618 | 0.1870 | 0.3743 | 0.0009 | 0.847 |
| 70 | 2.29 | 0.0611 | 0.1859 | 0.3723 | 0.0006 | 0.853 |
| 71 | 2.31 | 0.0849 | 0.2572 | 0.5151 | 0.0007 | 0.617 |
| 72 | 2.34 | 0.0724 | 0.2191 | 0.4386 | 0.0011 | 0.723 |
| 73 | 2.36 | 0.0527 | 0.1608 | 0.3223 | 0.0012 | 0.982 |
| 74 | 2.37 | 0.0966 | 0.2900 | 0.5801 | 0.0002 | 0.548 |
| 75 | 2.41 | 0.0686 | 0.2074 | 0.4152 | 0.0035 | 0.755 |
| 76 | 2.46 | 0.0577 | 0.1758 | 0.3524 | 0.0025 | 0.892 |
| 77 | 2.50 | 0.1267 | 0.3814 | 0.7631 | 0.0007 | 0.417 |
| 78 | 2.52 | 0.1188 | 0.3599 | 0.7206 | 0.0017 | 0.440 |
| 79 | 2.58 | 0.0582 | 0.1802 | 0.3618 | 0.0065 | 0.852 |
| 80 | 2.62 | 0.0810 | 0.2452 | 0.4910 | 0.0038 | 0.639 |
| 81 | 2.64 | 0.0574 | 0.1734 | 0.3471 | 0.0089 | 0.873 |
| 82 | 2.65 | 0.0447 | 0.1350 | 0.2703 | 0.0039 | 1.15 |
| 83 | 2.69 | 0.0624 | 0.1883 | 0.3770 | 0.0008 | 0.842 |
| 84 | 2.71 | 0.0504 | 0.1518 | 0.3039 | 0.0026 | 1.03 |
| 85 | 2.72 | 0.0518 | 0.1558 | 0.3118 | 0.0007 | 1.02 |
| 86 | 2.76 | 0.0566 | 0.1715 | 0.3435 | 0.0025 | 0.914 |
| 87 | 2.76 | 0.0437 | 0.1335 | 0.2675 | 0.0019 | 1.18 |
| 88 | 2.79 | 0.0443 | 0.1327 | 0.2654 | 0.0007 | 1.19 |
| 89 | 2.79 | 0.0592 | 0.1786 | 0.3575 | 0.0016 | 0.883 |
| 90 | 2.84 | 0.0710 | 0.2154 | 0.4315 | 0.0025 | 0.730 |
| 91 | 2.85 | 0.0390 | 0.1176 | 0.2354 | 0.0006 | 1.35 |
| 92 | 2.87 | 0.0533 | 0.1604 | 0.3211 | 0.0027 | 0.975 |
| 93 | 2.91 | 0.0673 | 0.2020 | 0.4042 | 0.0023 | 0.779 |
| 94 | 2.93 | 0.0573 | 0.1727 | 0.3456 | 0.0013 | 0.915 |
| 95 | 2.99 | 0.0516 | 0.1560 | 0.3124 | 0.0013 | 1.01 |
| 96 | 3.00 | 0.0916 | 0.2755 | 0.5513 | 0.0038 | 0.570 |
| 97 | 3.03 | 0.0717 | 0.2170 | 0.4345 | 0.0013 | 0.729 |
| 98 | 3.07 | 0.0853 | 0.2562 | 0.5127 | 0.0021 | 0.616 |
| 99 | 3.10 | 0.0510 | 0.1537 | 0.3076 | 0.0026 | 1.02 |
| 100 | 3.13 | 0.1234 | 0.3692 | 0.7384 | 0.0007 | 0.430 |
| 101 | 3.15 | 0.0473 | 0.1408 | 0.2814 | 0.0011 | 1.12 |
| 102 | 3.19 | 0.0493 | 0.1463 | 0.2924 | 0.0024 | 1.07 |
| 103 | 3.29 | 0.0405 | 0.1219 | 0.2440 | 0.0014 | 1.29 |
| 104 | 3.34 | 0.0662 | 0.2066 | 0.4151 | 0.0006 | 0.768 |
| 105 | 3.38 | 0.0521 | 0.1556 | 0.3112 | 0.0025 | 1.01 |
| 106 | 3.41 | 0.0607 | 0.1814 | 0.3628 | 0.0043 | 0.857 |
| 107 | 3.43 | 0.0533 | 0.1626 | 0.3260 | 0.0068 | 0.939 |
| 108 | 3.46 | 0.0508 | 0.1504 | 0.3006 | 0.0015 | 1.05 |
| 109 | 3.50 | 0.0561 | 0.1659 | 0.3314 | 0.0019 | 0.949 |
| 110 | 3.52 | 0.0447 | 0.1379 | 0.2768 | 0.0006 | 1.15 |
| 111 | 3.54 | 0.0702 | 0.2067 | 0.4128 | 0.0102 | 0.733 |
| 112 | 3.55 | 0.0696 | 0.2054 | 0.4103 | 0.0386 | 0.652 |
| 113 | 3.60 | 0.0557 | 0.1673 | 0.3349 | 0.0174 | 0.862 |
| 114 | 3.64 | 0.0501 | 0.1533 | 0.3076 | 0.0015 | 1.03 |
| 115 | 3.76 | 0.0478 | 0.1454 | 0.2914 | 0.0002 | 1.09 |
| 116 | 3.95 | 0.0526 | 0.1592 | 0.3188 | 0.0000 | 1.000 |
| 117 | 3.98 | 0.0620 | 0.1867 | 0.3736 | 0.0253 | 0.751 |
| 118 | 4.19 | 0.1734 | 0.4995 | 0.9951 | 0.0131 | 0.310 |
| 119 | 4.25 | 0.1375 | 0.3972 | 0.7916 | 0.0111 | 0.390 |
| 120 | 4.31 | 0.0398 | 0.1220 | 0.2448 | 0.0138 | 1.17 |
| 121 | 4.33 | 0.0591 | 0.1761 | 0.3521 | 0.0043 | 0.882 |
| 122 | 4.43 | 0.0361 | 0.1079 | 0.2159 | 0.0029 | 1.44 |
| 123 | 4.45 | 0.0491 | 0.1448 | 0.2893 | 0.0000 | 1.10 |
| 124 | 4.60 | 0.0463 | 0.1360 | 0.2714 | 0.0044 | 1.13 |
| 125 | 4.71 | 0.0546 | 0.1624 | 0.3247 | 0.0017 | 0.970 |
| 126 | 4.75 | 0.0783 | 0.2311 | 0.4616 | 0.0016 | 0.684 |
| 127 | 4.80 | 0.0472 | 0.1369 | 0.2730 | 0.0316 | 0.945 |
| 128 | 4.84 | 0.0406 | 0.1230 | 0.2464 | 0.0021 | 1.27 |
| 129 | 4.94 | 0.0403 | 0.1165 | 0.2321 | 0.0244 | 1.13 |
| 130 | 4.99 | 0.0695 | 0.2021 | 0.4031 | 0.0194 | 0.719 |
| 131 | 5.05 | 0.0453 | 0.1332 | 0.2661 | 0.0060 | 1.14 |
| 132 | 5.09 | 0.0531 | 0.1533 | 0.3056 | 0.0059 | 0.999 |
| 133 | 5.11 | 0.0435 | 0.1262 | 0.2517 | 0.0000 | 1.26 |
| 134 | 5.16 | 0.0448 | 0.1298 | 0.2589 | 0.0349 | 0.966 |
| 135 | 5.17 | 0.0574 | 0.1656 | 0.3300 | 0.0246 | 0.837 |
| 136 | 5.29 | 0.0337 | 0.0970 | 0.1933 | 0.0119 | 1.46 |
| 137 | 5.35 | 0.0518 | 0.1480 | 0.2947 | 0.0027 | 1.06 |
| 138 | 5.39 | 0.0498 | 0.1432 | 0.2853 | 0.0087 | 1.05 |
| 139 | 5.41 | 0.0577 | 0.1652 | 0.3288 | 0.0012 | 0.957 |
| 140 | 5.59 | 0.0520 | 0.1484 | 0.2953 | 0.0046 | 1.04 |
| 141 | 5.74 | 0.0410 | 0.1192 | 0.2378 | 0.0000 | 1.34 |
| 142 | 5.77 | 0.0445 | 0.1263 | 0.2512 | 0.0024 | 1.24 |
| 143 | 5.83 | 0.0633 | 0.1790 | 0.3559 | 0.0075 | 0.853 |
| 144 | 5.89 | 0.0707 | 0.1989 | 0.3952 | 0.0107 | 0.759 |
| 145 | 5.93 | 0.0384 | 0.1125 | 0.2245 | 0.0049 | 1.36 |
| 146 | 6.05 | 0.0493 | 0.1558 | 0.3136 | 0.0071 | 0.977 |
| 147 | 6.17 | 0.0612 | 0.1920 | 0.3861 | 0.1232 | 0.505 |
| 148 | 6.31 | 0.0575 | 0.1813 | 0.3648 | 0.3828 | 0.282 |
| 149 | 6.38 | 0.0707 | 0.2229 | 0.4486 | 0.0848 | 0.517 |
| 150 | 6.62 | 0.0590 | 0.1719 | 0.3429 | 0.0044 | 0.903 |
| 151 | 6.76 | 0.0393 | 0.1165 | 0.2328 | 0.0150 | 1.21 |
| 152 | 6.83 | 0.0362 | 0.1102 | 0.2208 | 0.0067 | 1.36 |
| 153 | 6.86 | 0.0417 | 0.1214 | 0.2421 | 0.0077 | 1.23 |
| 154 | 6.95 | 0.0297 | 0.0855 | 0.1703 | 0.0054 | 1.75 |
| 155 | 7.13 | 0.0498 | 0.1433 | 0.2855 | 0.0073 | 1.06 |
| 156 | 7.15 | 0.0483 | 0.1385 | 0.2758 | 0.0262 | 0.966 |
| 157 | 7.17 | 0.0388 | 0.1097 | 0.2180 | 0.0000 | 1.45 |
| 158 | 7.21 | 0.0314 | 0.0881 | 0.1750 | 0.0232 | 1.43 |
| 159 | 7.28 | 0.0361 | 0.1048 | 0.2089 | 0.0325 | 1.16 |
| 160 | 7.33 | 0.0328 | 0.0929 | 0.1847 | 0.0430 | 1.17 |
| 161 | 7.35 | 0.0328 | 0.0925 | 0.1838 | 0.0339 | 1.26 |
| 162 | 7.40 | 0.0477 | 0.1402 | 0.2798 | 0.0228 | 0.976 |
| 163 | 7.44 | 0.0362 | 0.1025 | 0.2038 | 0.0230 | 1.27 |
| 164 | 7.47 | 0.0373 | 0.1038 | 0.2058 | 0.0299 | 1.19 |
| 165 | 7.49 | 0.0359 | 0.0985 | 0.1952 | 0.0190 | 1.35 |
| 166 | 7.53 | 0.0458 | 0.1319 | 0.2628 | 0.0452 | 0.898 |
| 167 | 7.55 | 0.0621 | 0.1709 | 0.3386 | 0.0110 | 0.875 |
| 168 | 7.61 | 0.0520 | 0.1416 | 0.2803 | 0.0026 | 1.10 |
| 169 | 7.70 | 0.0312 | 0.0849 | 0.1680 | 0.0000 | 1.87 |
| 170 | 7.75 | 0.0459 | 0.1254 | 0.2482 | 0.0758 | 0.791 |
| 171 | 7.80 | 0.0664 | 0.1758 | 0.3469 | 0.0735 | 0.638 |
| 172 | 7.83 | 0.0419 | 0.1123 | 0.2218 | 0.0883 | 0.793 |
| 173 | 7.98 | 0.0417 | 0.1115 | 0.2201 | 0.0501 | 0.985 |
| 174 | 8.05 | 0.0279 | 0.0741 | 0.1462 | 0.3286 | 0.395 |

Over the whole mesh at 300 K, with the branches numbered by frequency and the means weighted by heat capacity:

| Branch | Mean THz | Heat capacity (kJ/(m³ K)) | Mean speed (km/s) | Mean width (THz) | Particle conductivity (mW/(m K)) |
| --- | --- | --- | --- | --- | --- |
| 1 | 0.24 | 5.7 | 0.860 | 0.1097 | 5.5 |
| 2 | 0.31 | 7.0 | 0.707 | 0.1141 | 4.4 |
| 3 | 0.41 | 7.0 | 0.513 | 0.0749 | 3.6 |
| 4 | 0.46 | 7.0 | 0.477 | 0.0851 | 2.5 |
| 5 | 0.51 | 7.0 | 0.434 | 0.0821 | 2.0 |
| 6 | 0.54 | 7.0 | 0.362 | 0.0959 | 0.9 |
| 7 | 0.58 | 7.0 | 0.344 | 0.0945 | 0.7 |
| 8 | 0.61 | 7.0 | 0.313 | 0.0912 | 0.5 |
| 9 | 0.64 | 7.0 | 0.321 | 0.1097 | 0.5 |
| 10 | 0.67 | 7.0 | 0.310 | 0.0988 | 0.5 |
| 11 | 0.70 | 7.0 | 0.292 | 0.1024 | 0.4 |
| 12 | 0.73 | 7.0 | 0.321 | 0.1085 | 0.5 |
| 13 | 0.76 | 7.0 | 0.262 | 0.1397 | 0.3 |
| 14 | 0.80 | 7.0 | 0.309 | 0.1309 | 0.4 |
| 15 | 0.83 | 7.0 | 0.301 | 0.1338 | 0.4 |
| 16 | 0.87 | 7.0 | 0.266 | 0.1444 | 0.2 |
| 17 | 0.91 | 7.0 | 0.219 | 0.1341 | 0.2 |
| 18 | 0.94 | 7.0 | 0.197 | 0.1262 | 0.1 |
| 19 | 0.97 | 7.0 | 0.229 | 0.1247 | 0.2 |
| 20 | 1.00 | 7.0 | 0.166 | 0.1333 | 0.1 |
| 21 | 1.02 | 7.0 | 0.177 | 0.1387 | 0.1 |
| 22 | 1.05 | 7.0 | 0.157 | 0.1342 | 0.1 |
| 23 | 1.07 | 7.0 | 0.176 | 0.1359 | 0.1 |
| 24 | 1.10 | 7.0 | 0.155 | 0.1299 | 0.1 |
| 25 | 1.12 | 7.0 | 0.143 | 0.1282 | 0.1 |
| 26 | 1.15 | 7.0 | 0.138 | 0.1327 | 0.1 |
| 27 | 1.17 | 7.0 | 0.146 | 0.1431 | 0.1 |
| 28 | 1.20 | 7.0 | 0.122 | 0.1472 | 0.0 |
| 29 | 1.22 | 7.0 | 0.131 | 0.1454 | 0.1 |
| 30 | 1.24 | 7.0 | 0.123 | 0.1470 | 0.0 |
| 31 | 1.26 | 7.0 | 0.106 | 0.1453 | 0.0 |
| 32 | 1.28 | 7.0 | 0.120 | 0.1620 | 0.0 |
| 33 | 1.30 | 7.0 | 0.133 | 0.1462 | 0.1 |
| 34 | 1.33 | 7.0 | 0.160 | 0.1478 | 0.1 |
| 35 | 1.35 | 7.0 | 0.171 | 0.1284 | 0.1 |
| 36 | 1.37 | 7.0 | 0.201 | 0.1363 | 0.1 |
| 37 | 1.40 | 7.0 | 0.191 | 0.1494 | 0.1 |
| 38 | 1.42 | 7.0 | 0.159 | 0.1640 | 0.1 |
| 39 | 1.45 | 7.0 | 0.202 | 0.1586 | 0.1 |
| 40 | 1.47 | 7.0 | 0.138 | 0.1573 | 0.1 |
| 41 | 1.50 | 7.0 | 0.127 | 0.1740 | 0.0 |
| 42 | 1.53 | 7.0 | 0.136 | 0.1912 | 0.0 |
| 43 | 1.55 | 7.0 | 0.132 | 0.2116 | 0.0 |
| 44 | 1.58 | 7.0 | 0.114 | 0.1777 | 0.0 |
| 45 | 1.60 | 7.0 | 0.120 | 0.1824 | 0.0 |
| 46 | 1.62 | 7.0 | 0.115 | 0.1784 | 0.0 |
| 47 | 1.64 | 7.0 | 0.134 | 0.2106 | 0.0 |
| 48 | 1.66 | 7.0 | 0.129 | 0.2427 | 0.0 |
| 49 | 1.69 | 7.0 | 0.119 | 0.2000 | 0.0 |
| 50 | 1.71 | 7.0 | 0.118 | 0.2033 | 0.0 |
| 51 | 1.74 | 7.0 | 0.090 | 0.1688 | 0.0 |
| 52 | 1.76 | 7.0 | 0.091 | 0.2128 | 0.0 |
| 53 | 1.78 | 7.0 | 0.085 | 0.2536 | 0.0 |
| 54 | 1.82 | 7.0 | 0.169 | 0.2035 | 0.1 |
| 55 | 1.87 | 7.0 | 0.133 | 0.3098 | 0.0 |
| 56 | 1.91 | 7.0 | 0.152 | 0.2878 | 0.0 |
| 57 | 1.95 | 7.0 | 0.154 | 0.2729 | 0.0 |
| 58 | 1.97 | 7.0 | 0.147 | 0.2522 | 0.0 |
| 59 | 2.00 | 7.0 | 0.112 | 0.2312 | 0.0 |
| 60 | 2.02 | 7.0 | 0.105 | 0.2291 | 0.0 |
| 61 | 2.05 | 7.0 | 0.121 | 0.2297 | 0.0 |
| 62 | 2.07 | 7.0 | 0.106 | 0.2385 | 0.0 |
| 63 | 2.09 | 7.0 | 0.112 | 0.2309 | 0.0 |
| 64 | 2.12 | 7.0 | 0.100 | 0.2422 | 0.0 |
| 65 | 2.14 | 7.0 | 0.091 | 0.2670 | 0.0 |
| 66 | 2.17 | 7.0 | 0.095 | 0.2957 | 0.0 |
| 67 | 2.19 | 7.0 | 0.122 | 0.2161 | 0.0 |
| 68 | 2.23 | 7.0 | 0.128 | 0.2127 | 0.0 |
| 69 | 2.26 | 7.0 | 0.145 | 0.2004 | 0.1 |
| 70 | 2.29 | 7.0 | 0.131 | 0.1867 | 0.0 |
| 71 | 2.32 | 7.0 | 0.123 | 0.2154 | 0.0 |
| 72 | 2.35 | 7.0 | 0.114 | 0.2181 | 0.0 |
| 73 | 2.38 | 7.0 | 0.109 | 0.2097 | 0.0 |
| 74 | 2.41 | 7.0 | 0.111 | 0.2109 | 0.0 |
| 75 | 2.45 | 7.0 | 0.126 | 0.1868 | 0.0 |
| 76 | 2.48 | 7.0 | 0.101 | 0.2102 | 0.0 |
| 77 | 2.52 | 7.0 | 0.095 | 0.2791 | 0.0 |
| 78 | 2.55 | 7.0 | 0.112 | 0.2427 | 0.0 |
| 79 | 2.58 | 7.0 | 0.116 | 0.1858 | 0.0 |
| 80 | 2.61 | 7.0 | 0.093 | 0.1963 | 0.0 |
| 81 | 2.63 | 7.0 | 0.095 | 0.1809 | 0.0 |
| 82 | 2.64 | 6.9 | 0.083 | 0.1825 | 0.0 |
| 83 | 2.67 | 6.9 | 0.090 | 0.1924 | 0.0 |
| 84 | 2.70 | 6.9 | 0.115 | 0.1716 | 0.0 |
| 85 | 2.73 | 6.9 | 0.099 | 0.1639 | 0.0 |
| 86 | 2.75 | 6.9 | 0.078 | 0.1628 | 0.0 |
| 87 | 2.77 | 6.9 | 0.092 | 0.1836 | 0.0 |
| 88 | 2.79 | 6.9 | 0.107 | 0.1843 | 0.0 |
| 89 | 2.81 | 6.9 | 0.097 | 0.1866 | 0.0 |
| 90 | 2.84 | 6.9 | 0.074 | 0.1834 | 0.0 |
| 91 | 2.86 | 6.9 | 0.102 | 0.1757 | 0.0 |
| 92 | 2.88 | 6.9 | 0.106 | 0.1661 | 0.0 |
| 93 | 2.91 | 6.9 | 0.112 | 0.1769 | 0.0 |
| 94 | 2.93 | 6.9 | 0.126 | 0.2157 | 0.0 |
| 95 | 2.97 | 6.9 | 0.094 | 0.2161 | 0.0 |
| 96 | 2.99 | 6.9 | 0.129 | 0.1930 | 0.0 |
| 97 | 3.02 | 6.9 | 0.103 | 0.2034 | 0.0 |
| 98 | 3.06 | 6.9 | 0.174 | 0.1954 | 0.1 |
| 99 | 3.09 | 6.9 | 0.136 | 0.2107 | 0.0 |
| 100 | 3.12 | 6.9 | 0.107 | 0.2230 | 0.0 |
| 101 | 3.15 | 6.9 | 0.152 | 0.1973 | 0.1 |
| 102 | 3.18 | 6.9 | 0.138 | 0.2964 | 0.0 |
| 103 | 3.29 | 6.9 | 0.243 | 0.1729 | 0.2 |
| 104 | 3.35 | 6.9 | 0.074 | 0.1911 | 0.0 |
| 105 | 3.39 | 6.9 | 0.111 | 0.1839 | 0.0 |
| 106 | 3.41 | 6.9 | 0.104 | 0.1807 | 0.0 |
| 107 | 3.43 | 6.9 | 0.093 | 0.1749 | 0.0 |
| 108 | 3.46 | 6.9 | 0.073 | 0.1675 | 0.0 |
| 109 | 3.49 | 6.9 | 0.087 | 0.1664 | 0.0 |
| 110 | 3.54 | 6.9 | 0.060 | 0.2357 | 0.0 |
| 111 | 3.55 | 6.9 | 0.041 | 0.2392 | 0.0 |
| 112 | 3.60 | 6.9 | 0.184 | 0.2018 | 0.2 |
| 113 | 3.68 | 6.9 | 0.124 | 0.2000 | 0.1 |
| 114 | 3.77 | 6.8 | 0.360 | 0.1587 | 0.4 |
| 115 | 3.86 | 6.8 | 0.241 | 0.2261 | 0.2 |
| 116 | 3.98 | 6.8 | 0.106 | 0.2479 | 0.0 |
| 117 | 4.02 | 6.8 | 0.186 | 0.2822 | 0.1 |
| 118 | 4.12 | 6.8 | 0.223 | 0.3770 | 0.1 |
| 119 | 4.21 | 6.8 | 0.151 | 0.3587 | 0.0 |
| 120 | 4.26 | 6.8 | 0.156 | 0.1371 | 0.1 |
| 121 | 4.29 | 6.8 | 0.144 | 0.1716 | 0.1 |
| 122 | 4.39 | 6.8 | 0.146 | 0.1513 | 0.1 |
| 123 | 4.49 | 6.8 | 0.137 | 0.1502 | 0.1 |
| 124 | 4.68 | 6.7 | 0.194 | 0.1458 | 0.2 |
| 125 | 4.74 | 6.7 | 0.083 | 0.1945 | 0.0 |
| 126 | 4.77 | 6.7 | 0.049 | 0.2057 | 0.0 |
| 127 | 4.80 | 6.7 | 0.041 | 0.1918 | 0.0 |
| 128 | 4.86 | 6.7 | 0.098 | 0.1286 | 0.0 |
| 129 | 4.92 | 6.7 | 0.059 | 0.1648 | 0.0 |
| 130 | 4.99 | 6.7 | 0.110 | 0.1753 | 0.0 |
| 131 | 5.04 | 6.7 | 0.091 | 0.1606 | 0.0 |
| 132 | 5.10 | 6.7 | 0.083 | 0.1692 | 0.0 |
| 133 | 5.14 | 6.7 | 0.122 | 0.1429 | 0.0 |
| 134 | 5.17 | 6.7 | 0.056 | 0.1827 | 0.0 |
| 135 | 5.21 | 6.7 | 0.101 | 0.1771 | 0.0 |
| 136 | 5.26 | 6.7 | 0.115 | 0.1469 | 0.0 |
| 137 | 5.30 | 6.6 | 0.161 | 0.1531 | 0.1 |
| 138 | 5.40 | 6.6 | 0.133 | 0.1355 | 0.1 |
| 139 | 5.45 | 6.6 | 0.089 | 0.1854 | 0.0 |
| 140 | 5.54 | 6.6 | 0.144 | 0.1848 | 0.1 |
| 141 | 5.84 | 6.6 | 0.231 | 0.1904 | 0.1 |
| 142 | 5.91 | 6.6 | 0.310 | 0.1612 | 0.3 |
| 143 | 5.95 | 6.5 | 0.267 | 0.2075 | 0.2 |
| 144 | 6.05 | 6.5 | 0.391 | 0.1838 | 0.5 |
| 145 | 6.11 | 6.5 | 0.315 | 0.2401 | 0.5 |
| 146 | 6.19 | 6.5 | 0.250 | 0.1995 | 0.2 |
| 147 | 6.26 | 6.5 | 0.249 | 0.3421 | 0.3 |
| 148 | 6.32 | 6.5 | 0.055 | 0.6138 | 0.0 |
| 149 | 6.45 | 6.5 | 0.203 | 0.2911 | 0.1 |
| 150 | 6.71 | 6.4 | 0.210 | 0.1946 | 0.1 |
| 151 | 6.80 | 6.4 | 0.127 | 0.1703 | 0.1 |
| 152 | 6.87 | 6.4 | 0.183 | 0.1270 | 0.1 |
| 153 | 6.93 | 6.4 | 0.157 | 0.1398 | 0.1 |
| 154 | 6.98 | 6.4 | 0.222 | 0.1461 | 0.1 |
| 155 | 7.07 | 6.3 | 0.207 | 0.1455 | 0.1 |
| 156 | 7.14 | 6.3 | 0.116 | 0.2425 | 0.0 |
| 157 | 7.21 | 6.3 | 0.161 | 0.1522 | 0.1 |
| 158 | 7.25 | 6.3 | 0.187 | 0.1381 | 0.1 |
| 159 | 7.28 | 6.3 | 0.187 | 0.1273 | 0.1 |
| 160 | 7.33 | 6.3 | 0.144 | 0.1459 | 0.1 |
| 161 | 7.36 | 6.3 | 0.147 | 0.1351 | 0.1 |
| 162 | 7.39 | 6.3 | 0.172 | 0.1404 | 0.1 |
| 163 | 7.42 | 6.3 | 0.142 | 0.1383 | 0.1 |
| 164 | 7.46 | 6.3 | 0.135 | 0.1532 | 0.0 |
| 165 | 7.49 | 6.3 | 0.182 | 0.1550 | 0.1 |
| 166 | 7.53 | 6.3 | 0.193 | 0.1542 | 0.1 |
| 167 | 7.57 | 6.3 | 0.189 | 0.1723 | 0.1 |
| 168 | 7.64 | 6.2 | 0.155 | 0.1789 | 0.1 |
| 169 | 7.72 | 6.2 | 0.068 | 0.3560 | 0.0 |
| 170 | 7.76 | 6.2 | 0.114 | 0.2532 | 0.0 |
| 171 | 7.82 | 6.2 | 0.106 | 0.1698 | 0.0 |
| 172 | 7.85 | 6.2 | 0.148 | 0.1633 | 0.1 |
| 173 | 7.99 | 6.2 | 0.054 | 0.5542 | 0.0 |
| 174 | 8.06 | 6.2 | 0.102 | 0.4873 | 0.0 |

The heat capacity comes to 1.18 MJ/(m³ K), and the last column to 0.0340 W/(m K). The mean mode moves at 0.16 km/s and has a width of 0.19 THz, against a mean spacing between branches of 8.09/174 = 0.047 THz. Weighted by the particle conductivity, the median speed is 0.70 km/s, the median lifetime 2.2 ps and the median mean free path 1.4 nm.

#### The conductivity

Conductivities are in W/(m K). x, y and z are the Cartesian axes in which the conventional cell's unit vectors are a = (1.000, 0.000, 0.001), b = (0.196, 0.981, 0.000), c = (0.195, 0.011, 0.981).

| T (K) | xx | yy | zz | yz | xz | xy | Mean as particles | Mean between branches | Mean in total | Width ÷ frequency, capped at 100%, mean by heat capacity |
| --- | --- | --- | --- | --- | --- | --- | --- | --- | --- | --- |
| 50 | 0.417 | 0.138 | 0.174 | 0.002 | 0.018 | 0.005 | 0.175 | 0.068 | 0.243 | 1.8% |
| 100 | 0.317 | 0.131 | 0.157 | 0.000 | 0.010 | 0.003 | 0.093 | 0.108 | 0.202 | 3.1% |
| 150 | 0.286 | 0.135 | 0.160 | 0.000 | 0.008 | 0.003 | 0.065 | 0.129 | 0.194 | 4.3% |
| 200 | 0.270 | 0.139 | 0.163 | −0.001 | 0.006 | 0.003 | 0.050 | 0.141 | 0.191 | 5.6% |
| 300 | 0.254 | 0.146 | 0.169 | −0.001 | 0.005 | 0.003 | 0.034 | 0.156 | 0.190 | 8.2% |
| 400 | 0.248 | 0.152 | 0.175 | −0.001 | 0.004 | 0.003 | 0.026 | 0.166 | 0.192 | 10.8% |
| 500 | 0.245 | 0.158 | 0.179 | −0.001 | 0.003 | 0.003 | 0.021 | 0.173 | 0.194 | 13.4% |
| 600 | 0.244 | 0.163 | 0.184 | −0.001 | 0.002 | 0.003 | 0.017 | 0.180 | 0.197 | 16.0% |
| 750 | 0.245 | 0.171 | 0.190 | −0.001 | 0.001 | 0.003 | 0.014 | 0.188 | 0.202 | 19.9% |
| 900 | 0.247 | 0.177 | 0.195 | −0.001 | 0.001 | 0.002 | 0.012 | 0.195 | 0.206 | 23.7% |

At 300 K the principal values are 0.146, 0.169 and 0.255, and the terms between branches give 82% of the mean. From 300 to 600 K the mean goes as T to the power 0.05, where particles with a classical heat capacity would give −1. The value at 50 K hangs on few modes, and is the least sure.

With the heat capacity C, the mean conductivity gives the diffusivity κ/C, which sets how fast a change of temperature spreads, and the effusivity √(κC), which sets how much heat a surface takes up.

| T (K) | κ (W/(m K)) | C (MJ/(m³ K)) | Diffusivity (mm²/s) | Effusivity (W √s/(m² K)) |
| --- | --- | --- | --- | --- |
| 100 | 0.202 | 0.956 | 0.211 | 440 |
| 300 | 0.190 | 1.18 | 0.160 | 470 |
| 600 | 0.197 | 1.22 | 0.162 | 490 |

#### Which phonons carry it

| Frequency (THz) | Particle conductivity at 300 K (mW/(m K)) |
| --- | --- |
| 0.00 to 0.40 | 15.2 |
| 0.40 to 0.81 | 7.6 |
| 0.81 to 1.21 | 1.8 |
| 1.21 to 1.62 | 1.2 |
| 1.62 to 2.02 | 0.5 |
| 2.02 to 2.43 | 0.4 |
| 2.43 to 2.83 | 0.4 |
| 2.83 to 3.24 | 0.5 |
| 3.24 to 3.64 | 0.6 |
| 3.64 to 4.04 | 0.8 |
| 4.04 to 4.45 | 0.3 |
| 4.45 to 4.85 | 0.3 |
| 4.85 to 5.26 | 0.3 |
| 5.26 to 5.66 | 0.2 |
| 5.66 to 6.07 | 1.4 |
| 6.07 to 6.47 | 0.8 |
| 6.47 to 6.87 | 0.2 |
| 6.87 to 7.28 | 0.7 |
| 7.28 to 7.68 | 0.8 |
| 7.68 to 8.09 | 0.2 |

| Mean free path up to (nm) | Share of the particle conductivity |
| --- | --- |
| 0.060 | 0.6% |
| 0.12 | 3.7% |
| 0.24 | 13.1% |
| 0.48 | 27.3% |
| 0.96 | 43.5% |
| 1.9 | 56.2% |
| 3.9 | 66.8% |
| 7.7 | 88.3% |

Walls a distance L apart add a rate of about v/L to each mode. This is the mean conductivity with them, taking the terms between branches as unchanged, beside that of an isotopically pure crystal.

| T (K) | Large crystal | L = 10 nm | L = 30 nm | L = 100 nm | L = 1,000 nm | No isotopes |
| --- | --- | --- | --- | --- | --- | --- |
| 100 | 0.202 | 0.166 | 0.182 | 0.193 | 0.201 | 0.204 |
| 300 | 0.190 | 0.183 | 0.187 | 0.189 | 0.190 | 0.191 |
| 600 | 0.197 | 0.195 | 0.196 | 0.197 | 0.197 | 0.197 |

#### Convergence

At 300 K, as means over directions in W/(m K):

| Run | Wave vectors | Range of the constants (Å) | As particles | Between branches | Total |
| --- | --- | --- | --- | --- | --- |
| Main | 72 | 6.95 | 0.034 | 0.156 | 0.190 |
| Coarser mesh | 24 | 6.95 | 0.025 | 0.154 | 0.179 |
| Coarser mesh and shorter range | 24 | 5.70 | 0.026 | 0.154 | 0.180 |

The bar below also uses the test against r²SCAN+rVV10 that was made for the thermal expansion, in which the potential's harmonic forces were 1.02 times DFT's, and its anharmonic ones 1.03 times.

The runs' differences give an error bar on the mean at 300 K. Where the finer mesh gives more, what a mesh misses is taken to go as its spacing. The particle part goes as the harmonic constants to the power 3.5, over the square of the cubic ones, and the coherence roughly as the root of the harmonic ones. Scaling each set to match DFT's forces gives the last two rows.

| Source | Arithmetic | Change (W/(m K)) |
| --- | --- | --- |
| Mesh, carried on to an endless one | (0.190 − 0.179)/(∛(72/24) − 1) | 0.025 |
| Range of the constants | 0.180 − 0.179 | 0.001 |
| The potential against DFT, in the particle part | 0.034 × (1.03²/1.02^3.5 − 1) | 0.000 |
| The potential against DFT, in the coherence | 0.156 × (1/√1.02 − 1) | −0.002 |

The root of the sum of their squares is 0.025 W/(m K).

A finite mesh misses the longest sound waves, and relaxation times treat collisions that keep the crystal momentum as if they resisted the flow. Both tend to make the value too low, and leaving out four-phonon scattering and defects makes it too high.

### The polymorph's values

| T (K) | Mean over directions (W/(m K)) | Share from coherence between branches | Spread among orderings |
| --- | --- | --- | --- |
| 100 | 0.226 | 44% | 0.018 |
| 200 | 0.201 | 66% | 0.0091 |
| 300 | 0.195 | 76% | 0.0054 |
| 600 | 0.196 | 88% | 0.0011 |
| 900 | 0.202 | 92% | 0.0013 |

At 300 K the mean is 0.19 ± 0.03 W/(m K). That bar is the mean's alone, and covers the mesh and the range of the third-order constants, and the potential's difference from DFT. It doesn't cover the harmonic supercell's size, four-phonon scattering, the shift of frequencies with temperature or defects, which may matter more.

At 300 K ordering F1-117 conducts 0.257, 0.151 and 0.170 W/(m K) along its conventional axes a, b and c. Half of its particle part comes from mean free paths under 1.9 nm, and grains of 30 nm would bring the average over the orderings down to 0.189 W/(m K).

The error bar is the weighted mean of the orderings' own, which are 0.027 for ordering F1-117, 0.027 for ordering F1-1 and 0.025 for ordering F1-771. The formula for the coherence counts beating within one layer, chain or molecular unit as flow, even where no force joins that unit to the next. So it can overstate the conductivity across weak bonds, and with it the mean, which the bar doesn't cover. In ordering F1-771 the modes' widths at 300 K average 8% of their frequencies, counting none as over 100%, and modes wider than their frequency hold 0.1% of the heat capacity. The theory takes the widths to be small, so the value is far rougher than its bar. With the force constants interpolated between the supercell's own wave vectors, ordering F1-117 has imaginary modes down to 0.08i THz, which are left out of any sum that meets them. At q = (0, 0, 1/4) in the conventional cell's reciprocal axes, interpolation gives 0.08i THz, and a supercell that holds that wave vector gives 0.13 THz. So that mode is an artefact of the interpolation. With the force constants interpolated between the supercell's own wave vectors, ordering F1-771 has imaginary modes down to 0.16i THz, which are left out of any sum that meets them. At q = (1/2, 1/2, 0) in the conventional cell's reciprocal axes, interpolation gives 0.16i THz, and a supercell that holds that wave vector gives 0.12i THz. So the potential has a weak instability there, and values that hang on the lowest modes are unsure. In ordering F1-117 50% of the rms force at 600 K isn't harmonic, so its values at that temperature and above are rough. For K in ordering F1-117 53% of the rms force isn't harmonic at 300 K, so that element's motion is rough from there. In ordering F1-1 49% of the rms force at 600 K isn't harmonic, so its values at that temperature and above are rough. For K in ordering F1-1 56% of the rms force isn't harmonic at 300 K, so that element's motion is rough from there. In ordering F1-771 49% of the rms force at 600 K isn't harmonic, so its values at that temperature and above are rough. For K in ordering F1-771 74% of the rms force isn't harmonic at 300 K, so that element's motion is rough from there. No separate long-range electric term is added to the phonons, so the splitting of longitudinal from transverse optical modes is missing at Γ and rough near it. The values are for a perfect crystal, and assume that the phase survives at each temperature.

The terms between branches here have Lorentzian lines, which overstate the pairs of modes that lie far apart in frequency. A rough test took the modes as damped oscillators instead, with 16 wave vectors, a small supercell and the widths found before. At 300 K it lowers the mean conductivity of ordering F1-117 by 8%, or 10% in the worst direction; and the mean conductivity of ordering F1-1 by 6%, or 9% in the worst direction; and the mean conductivity of ordering F1-771 by 9%, or 12% in the worst direction. So the values with Lorentzians are probably too high by about that much, which their bars don't cover.

Further known sources of error: the Lorentzian lines, which overstate the terms between branches.

## Powder patterns and thermal motion of polymorph F1

DFT here is VASP in r²SCAN+rVV10.

The phonons here are calculated in the learned interatomic potential that was used for the structure search.

A powder pattern is how a laboratory would recognise the phase. The lines' places follow from the cell by Bragg's law, λ = 2d sin θ, and their strengths from the structure factor F = Σ f·exp(−2π² g·U·g)·exp(2πi g·r), summed over the atoms. Here g is the reciprocal vector of length 1/d, r an atom's place, U its tensor of mean square displacements, and f its scattering strength. For X-rays f starts at the atomic number and falls with sin θ/λ, and for neutrons it's a fixed length, which doesn't grow with the atomic number. Both come from standard tables for neutral, natural atoms. The wavelength is set to λ = 1.5406 Å (copper Kα₁) throughout.

Polymorph F1 is an ensemble of orderings. Patterns were simulated for ordering F1-117 (P1, 58 atoms), ordering F1-1 (P1, 58 atoms) and ordering F1-771 (P1, 58 atoms), which stand for 59%, 34% and 6% of its weight at 300 K, each for itself and for any uncalculated orderings that are assigned to it. The drawn pattern is their sum with those weights. Each is a periodic ordering, so disorder within a crystal isn't included.

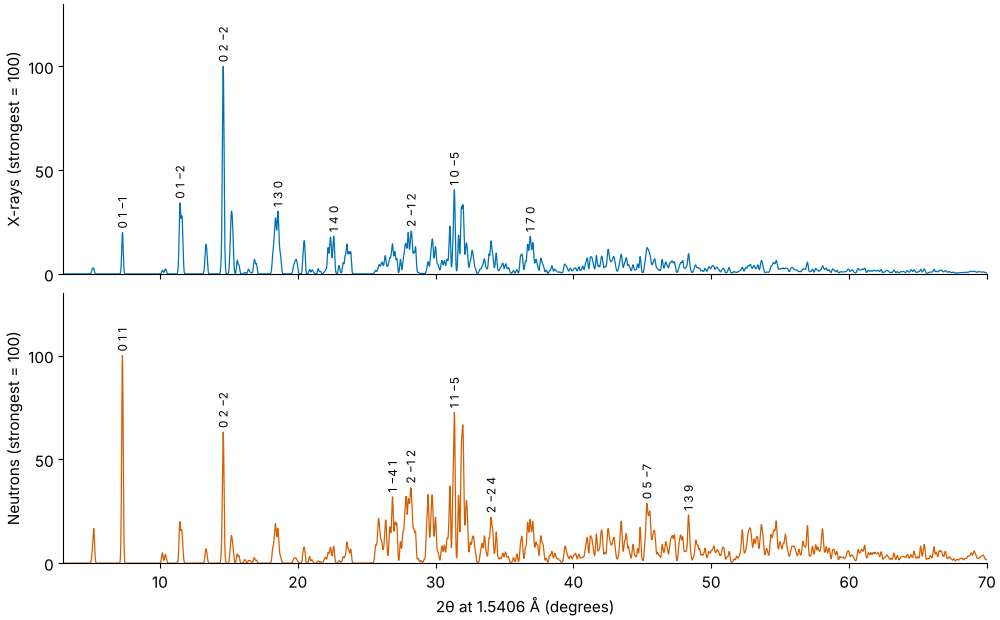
The calculated powder pattern of ordering F1-117, ordering F1-1 and ordering F1-771, added by their weights as separate crystallites, for X-rays (top) and neutrons (bottom). Lines are given a full width of 0.12°, and some strong peaks are labelled, in the conventional cell of ordering F1-117, by the reflection that adds the most at their top.

### Ordering F1-117

DFT's static cell, in P1, has a = 6.845, b = 17.045 and c = 17.491 Å, with α = 87.7°, β = 78.8° and γ = 78.6°. The thermal strain comes from the learned potential's phonons in twelve strained cells. To first order it is the elastic compliance times Σ E·γ/V, where E is a mode's energy with its zero-point part, γ its Grüneisen tensor and V the volume. At 300 K that gives 0.74%, 1.74% and 1.06% along a, b and c. The cell then has a = 6.896, b = 17.342 and c = 17.676 Å, with α = 87.6°, β = 78.5° and γ = 79.0°, which is 3.6% larger in volume. The fractional coordinates are left as DFT's.

#### Thermal motion

An atom of mass m has U = Σ E·e·e*/(m·ω²), averaged over the mesh's wave vectors and summed over the branches, where E is a mode's energy with its zero-point part and e the atom's part of its eigenvector. These come from the learned potential's harmonic phonons, on a mesh of 12×4×4. A finite mesh misses a little of the longest waves' motion. At 300 K the distinct sites have the following, in Å², with B = 8π²U for the mean.

| Element and Wyckoff letter | x | y | z | Least U | Middle | Greatest | Mean U | B |
| --- | --- | --- | --- | --- | --- | --- | --- | --- |
| Cl a | 0.1434 | 0.4640 | 0.4523 | 0.0215 | 0.0304 | 0.0513 | 0.0344 | 2.72 |
| Cl a | 0.8503 | 0.0404 | 0.9450 | 0.0213 | 0.0296 | 0.0494 | 0.0334 | 2.64 |
| Cl a | 0.4378 | 0.9798 | 0.8764 | 0.0200 | 0.0261 | 0.0581 | 0.0347 | 2.74 |
| Cl a | 0.6741 | 0.5259 | 0.3765 | 0.0199 | 0.0274 | 0.0607 | 0.0360 | 2.84 |
| Cl a | 0.6770 | 0.5788 | 0.5647 | 0.0202 | 0.0277 | 0.0446 | 0.0308 | 2.43 |
| Cl a | 0.1733 | 0.6523 | 0.5026 | 0.0203 | 0.0267 | 0.0538 | 0.0336 | 2.65 |
| Cl a | 0.1548 | 0.6160 | 0.3001 | 0.0211 | 0.0493 | 0.0662 | 0.0455 | 3.59 |
| Cl a | 0.2291 | 0.4899 | 0.6493 | 0.0252 | 0.0334 | 0.0644 | 0.0410 | 3.23 |
| K a | 0.2493 | 0.5199 | 0.1471 | 0.0373 | 0.0603 | 0.0697 | 0.0558 | 4.40 |
| K a | 0.0198 | 0.9899 | 0.6401 | 0.0391 | 0.0675 | 0.1094 | 0.0720 | 5.68 |
| Br a | 0.4935 | 0.9281 | 0.0745 | 0.0201 | 0.0271 | 0.0421 | 0.0298 | 2.35 |
| Br a | 0.0723 | 0.8460 | 0.0058 | 0.0195 | 0.0258 | 0.0489 | 0.0314 | 2.48 |
| Br a | 0.1398 | 0.1147 | 0.7677 | 0.0263 | 0.0483 | 0.0649 | 0.0465 | 3.67 |
| Br a | 0.8082 | 0.7719 | 0.1880 | 0.0283 | 0.0433 | 0.0551 | 0.0422 | 3.33 |
| Br a | 0.8374 | 0.7237 | 0.6853 | 0.0309 | 0.0441 | 0.0627 | 0.0459 | 3.62 |
| Br a | 0.4911 | 0.3936 | 0.2732 | 0.0246 | 0.0487 | 0.0579 | 0.0437 | 3.45 |
| Br a | 0.0252 | 0.8830 | 0.7923 | 0.0213 | 0.0520 | 0.0681 | 0.0471 | 3.72 |
| Br a | 0.3127 | 0.1001 | 0.2391 | 0.0266 | 0.0351 | 0.0720 | 0.0446 | 3.52 |
| Br a | 0.6706 | 0.4097 | 0.7396 | 0.0273 | 0.0349 | 0.0849 | 0.0490 | 3.87 |
| Br a | 0.9252 | 0.0171 | 0.1533 | 0.0228 | 0.0306 | 0.0667 | 0.0400 | 3.16 |
| Br a | 0.3554 | 0.7817 | 0.6137 | 0.0209 | 0.0494 | 0.0787 | 0.0497 | 3.92 |
| Br a | 0.3749 | 0.7153 | 0.1210 | 0.0207 | 0.0455 | 0.0825 | 0.0496 | 3.91 |
| Br a | 0.7082 | 0.2473 | 0.8992 | 0.0268 | 0.0410 | 0.1012 | 0.0563 | 4.45 |
| Br a | 0.1924 | 0.2584 | 0.4015 | 0.0255 | 0.0421 | 0.0977 | 0.0551 | 4.35 |
| Br a | 0.7469 | 0.9522 | 0.3423 | 0.0281 | 0.0472 | 0.1441 | 0.0731 | 5.77 |
| Br a | 0.2697 | 0.0337 | 0.4717 | 0.0355 | 0.0530 | 0.3450 | 0.1445 | 11.41 |
| Br a | 0.5487 | 0.4666 | 0.9786 | 0.0333 | 0.0552 | 0.2267 | 0.1051 | 8.30 |
| Br a | 0.9363 | 0.5499 | 0.8428 | 0.0288 | 0.0449 | 0.1023 | 0.0587 | 4.63 |
| Br a | 0.7368 | 0.5519 | 0.1695 | 0.0267 | 0.0487 | 0.0553 | 0.0436 | 3.44 |
| Br a | 0.5367 | 0.9490 | 0.6679 | 0.0263 | 0.0521 | 0.0568 | 0.0450 | 3.56 |
| Br a | 0.7489 | 0.1815 | 0.3173 | 0.0262 | 0.0406 | 0.0541 | 0.0403 | 3.18 |
| Br a | 0.1873 | 0.3266 | 0.8157 | 0.0258 | 0.0452 | 0.0540 | 0.0417 | 3.29 |
| Br a | 0.7250 | 0.0771 | 0.5128 | 0.0351 | 0.0441 | 0.0688 | 0.0493 | 3.90 |
| Br a | 0.0522 | 0.4244 | 0.0137 | 0.0337 | 0.0407 | 0.0544 | 0.0429 | 3.39 |
| Br a | 0.1049 | 0.6368 | 0.0017 | 0.0296 | 0.0441 | 0.1092 | 0.0610 | 4.81 |
| Br a | 0.9874 | 0.8627 | 0.5043 | 0.0338 | 0.0483 | 0.1537 | 0.0786 | 6.21 |
| Br a | 0.6492 | 0.7401 | 0.4055 | 0.0270 | 0.0456 | 0.0751 | 0.0492 | 3.89 |
| Br a | 0.6299 | 0.7625 | 0.9050 | 0.0262 | 0.0449 | 0.0647 | 0.0453 | 3.57 |
| Br a | 0.6658 | 0.2416 | 0.1095 | 0.0252 | 0.0381 | 0.0808 | 0.0480 | 3.79 |
| Br a | 0.1583 | 0.2730 | 0.6082 | 0.0245 | 0.0376 | 0.0903 | 0.0508 | 4.01 |
| Br a | 0.6550 | 0.1926 | 0.6900 | 0.0284 | 0.0419 | 0.0643 | 0.0448 | 3.54 |
| Br a | 0.0818 | 0.3185 | 0.1945 | 0.0279 | 0.0384 | 0.0645 | 0.0436 | 3.44 |
| Br a | 0.3593 | 0.6588 | 0.7859 | 0.0310 | 0.0629 | 0.1066 | 0.0669 | 5.28 |
| Br a | 0.2664 | 0.8381 | 0.2913 | 0.0296 | 0.0622 | 0.1135 | 0.0685 | 5.40 |
| Br a | 0.2237 | 0.1524 | 0.0182 | 0.0255 | 0.0338 | 0.0665 | 0.0419 | 3.31 |
| Br a | 0.6336 | 0.3580 | 0.5179 | 0.0269 | 0.0344 | 0.0690 | 0.0435 | 3.43 |
| Te a | 0.4064 | 0.2545 | 0.2666 | 0.0217 | 0.0276 | 0.0369 | 0.0287 | 2.27 |
| Te a | 0.9162 | 0.2542 | 0.7641 | 0.0230 | 0.0286 | 0.0395 | 0.0304 | 2.40 |
| Te a | 0.5125 | 0.7112 | 0.2460 | 0.0206 | 0.0266 | 0.0401 | 0.0291 | 2.30 |
| Te a | 0.4795 | 0.7860 | 0.7403 | 0.0213 | 0.0290 | 0.0393 | 0.0299 | 2.36 |
| Te a | 0.6282 | 0.9464 | 0.4881 | 0.0248 | 0.0368 | 0.0880 | 0.0499 | 3.94 |
| Te a | 0.8234 | 0.5541 | 0.9891 | 0.0255 | 0.0343 | 0.0683 | 0.0427 | 3.37 |
| Er a | 0.9984 | 0.1670 | 0.1668 | 0.0250 | 0.0340 | 0.0421 | 0.0337 | 2.66 |
| Er a | 0.4203 | 0.3457 | 0.6659 | 0.0262 | 0.0337 | 0.0444 | 0.0347 | 2.74 |
| Er a | 0.9162 | 0.6043 | 0.4305 | 0.0196 | 0.0217 | 0.0318 | 0.0244 | 1.93 |
| Er a | 0.7537 | 0.8993 | 0.9298 | 0.0199 | 0.0214 | 0.0315 | 0.0243 | 1.92 |
| Er a | 0.1699 | 0.9951 | 0.0053 | 0.0214 | 0.0233 | 0.0283 | 0.0244 | 1.92 |
| Er a | 0.4210 | 0.5156 | 0.5072 | 0.0216 | 0.0240 | 0.0306 | 0.0254 | 2.01 |

| T (K) | Mean U of Cl | Mean U of K | Mean U of Br | Mean U of Te | Mean U of Er |
| --- | --- | --- | --- | --- | --- |
| 0 | 0.0043 | 0.0060 | 0.0036 | 0.0020 | 0.0018 |
| 100 | 0.0130 | 0.0222 | 0.0182 | 0.0120 | 0.0095 |
| 200 | 0.0244 | 0.0429 | 0.0356 | 0.0235 | 0.0186 |
| 300 | 0.0362 | 0.0639 | 0.0533 | 0.0351 | 0.0278 |
| 400 | 0.0480 | 0.0850 | 0.0709 | 0.0467 | 0.0370 |
| 600 | 0.0718 | 0.1272 | 0.1063 | 0.0700 | 0.0555 |
| 900 | 0.1076 | 0.1907 | 0.1593 | 0.1050 | 0.0832 |

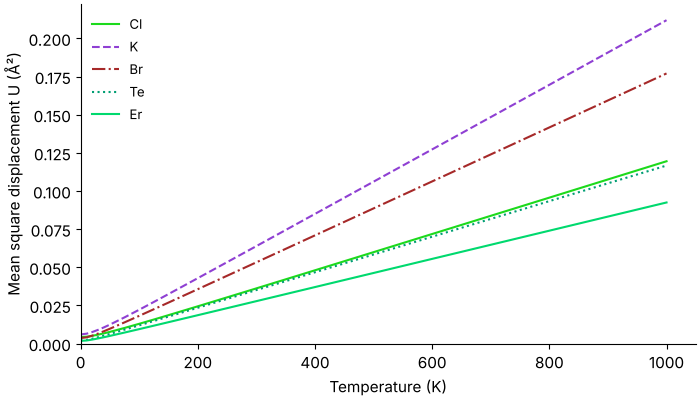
The harmonic mean square displacement along one direction in ordering F1-117, averaged over directions and over each element's atoms. What remains at 0 K is zero-point motion.

#### The strongest X-ray line, worked through

For 0 2 2, d = 6.0812 Å, so 2θ = 14.55° and sin θ/λ = 0.0822 per Å. Each element's sum is over its atoms in the calculated cell of 58, and holds their phases and thermal factors.

| Element | f (electrons) | Sum, real part | Imaginary part |
| --- | --- | --- | --- |
| Cl | 15.75 | 1.272 | −0.920 |
| K | 17.26 | −0.551 | 1.792 |
| Br | 33.20 | 0.883 | −1.014 |
| Te | 49.27 | 5.188 | 0.103 |
| Er | 64.93 | 2.763 | −0.843 |

Adding f times each sum gives |F| = 479.5 electrons. The line's strength is |F|² times the number of equivalent reflections, 2, times the Lorentz and polarisation factor (1 + cos²2θ)/(sin²θ·cos θ) = 121.7. Neutrons have the same form without the factor 1 + cos²2θ.

#### Lines

From 2θ = 3.1° to 70°, 982 distinct reflections reach 1% of the strongest for X-rays or for neutrons. These are the 150 strongest. Reflections that overlap are listed apart.

| h k l | d (Å) | 2θ (°) | Equivalents | X-ray F (electrons) | X-ray strength (strongest = 100) | Neutron F (fm) | Neutron strength (strongest = 100) |
| --- | --- | --- | --- | --- | --- | --- | --- |
| 0 0 1 | 17.3196 | 5.10 | 2 | 38.7 | 5.4 | 10.2 | 12.2 |
| 0 1 0 | 17.0234 | 5.19 | 2 | 38.1 | 5.0 | 17.6 | 35.2 |
| 0 1 1 | 12.1624 | 7.26 | 2 | 87.4 | 13.5 | 41.5 | 100.0 |
| 0 1 −1 | 12.1191 | 7.29 | 2 | 111.6 | 21.9 | 40.4 | 94.2 |
| 0 2 0 | 8.5117 | 10.38 | 2 | 81.8 | 5.8 | 20.0 | 11.4 |
| 0 1 2 | 7.7296 | 11.44 | 2 | 186.5 | 24.7 | 30.6 | 22.1 |
| 0 1 −2 | 7.7074 | 11.47 | 2 | 220.5 | 34.3 | 22.1 | 11.4 |
| 0 2 1 | 7.6498 | 11.56 | 2 | 184.1 | 23.5 | 32.6 | 24.5 |
| 0 2 −1 | 7.6283 | 11.59 | 2 | 213.0 | 31.3 | 26.7 | 16.3 |
| 1 0 1 | 6.6487 | 13.31 | 2 | 180.7 | 17.0 | 21.5 | 8.0 |
| 1 1 1 | 6.6301 | 13.34 | 2 | 144.3 | 10.8 | 25.2 | 11.0 |
| 0 2 2 | 6.0812 | 14.55 | 2 | 479.5 | 100.0 | 69.4 | 70.5 |
| 0 2 −2 | 6.0596 | 14.61 | 2 | 473.5 | 96.8 | 68.5 | 68.1 |
| 1 0 −1 | 5.8299 | 15.19 | 2 | 226.4 | 20.4 | 29.0 | 11.3 |
| 1 −1 0 | 5.8283 | 15.19 | 2 | 199.1 | 15.8 | 22.9 | 7.0 |
| 1 1 −1 | 5.8126 | 15.23 | 2 | 217.2 | 18.7 | 27.3 | 10.0 |
| 0 3 0 | 5.6745 | 15.60 | 2 | 211.0 | 16.8 | 32.3 | 13.3 |
| 1 2 2 | 5.2465 | 16.89 | 2 | 197.9 | 12.6 | 16.7 | 3.0 |
| 1 0 3 | 4.8513 | 18.27 | 2 | 245.8 | 16.5 | 34.1 | 10.9 |
| 1 1 3 | 4.8468 | 18.29 | 2 | 213.9 | 12.5 | 31.8 | 9.4 |
| 1 0 −2 | 4.8323 | 18.34 | 2 | 239.4 | 15.5 | 38.9 | 14.0 |
| 1 1 −2 | 4.8211 | 18.39 | 2 | 266.6 | 19.2 | 39.0 | 14.1 |
| 1 −2 1 | 4.8184 | 18.40 | 2 | 222.7 | 13.4 | 38.7 | 13.8 |
| 1 −2 0 | 4.8173 | 18.40 | 2 | 217.4 | 12.7 | 32.6 | 9.8 |
| 1 3 1 | 4.7833 | 18.53 | 2 | 241.3 | 15.4 | 37.1 | 12.5 |
| 1 3 0 | 4.7757 | 18.56 | 2 | 231.7 | 14.2 | 29.6 | 7.9 |
| 0 3 2 | 4.7540 | 18.65 | 2 | 216.0 | 12.2 | 25.8 | 6.0 |
| 0 3 −2 | 4.7385 | 18.71 | 2 | 222.1 | 12.8 | 24.2 | 5.2 |
| 0 0 4 | 4.3299 | 20.50 | 2 | 413.1 | 36.8 | 51.3 | 19.7 |
| 1 0 4 | 4.0024 | 22.19 | 2 | 289.4 | 15.3 | 32.4 | 6.7 |
| 1 1 4 | 4.0006 | 22.20 | 2 | 304.2 | 16.9 | 35.5 | 8.1 |
| 1 −3 0 | 3.9639 | 22.41 | 2 | 295.2 | 15.6 | 42.0 | 11.1 |
| 1 4 0 | 3.9314 | 22.60 | 2 | 323.4 | 18.4 | 38.9 | 9.4 |
| −1 1 3 | 3.7913 | 23.45 | 2 | 330.8 | 17.8 | 30.7 | 5.4 |
| 1 2 −3 | 3.7731 | 23.56 | 2 | 299.7 | 14.5 | 35.6 | 7.2 |
| 1 −3 2 | 3.7709 | 23.57 | 2 | 340.2 | 18.6 | 60.8 | 21.1 |
| 1 4 2 | 3.7518 | 23.70 | 2 | 360.0 | 20.6 | 56.5 | 18.0 |
| 0 3 4 | 3.4482 | 25.82 | 2 | 106.3 | 1.5 | 56.4 | 15.2 |
| 0 3 −4 | 3.4363 | 25.91 | 2 | 178.4 | 4.2 | 54.8 | 14.3 |
| 0 4 3 | 3.4315 | 25.94 | 2 | 196.2 | 5.1 | 57.1 | 15.4 |
| 0 4 −3 | 3.4198 | 26.03 | 2 | 181.3 | 4.3 | 52.5 | 13.0 |
| 1 0 −4 | 3.3402 | 26.67 | 2 | 268.8 | 9.0 | 74.3 | 24.8 |
| 1 1 −4 | 3.3356 | 26.70 | 2 | 210.6 | 5.5 | 68.7 | 21.2 |
| 2 0 2 | 3.3243 | 26.80 | 2 | 369.1 | 16.7 | 62.1 | 17.2 |
| 2 0 0 | 3.3195 | 26.84 | 2 | 66.0 | 0.5 | 61.0 | 16.5 |
| 2 2 2 | 3.3151 | 26.87 | 2 | 320.1 | 12.5 | 57.8 | 14.8 |
| 1 −4 0 | 3.3132 | 26.89 | 2 | 188.3 | 4.3 | 66.0 | 19.3 |
| 1 −4 1 | 3.3126 | 26.89 | 2 | 323.6 | 12.8 | 74.1 | 24.3 |
| 2 2 0 | 3.3085 | 26.93 | 2 | 158.5 | 3.1 | 53.4 | 12.6 |
| 1 5 1 | 3.2921 | 27.06 | 2 | 342.5 | 14.1 | 77.6 | 26.3 |
| 1 5 0 | 3.2887 | 27.09 | 2 | 147.2 | 2.6 | 58.9 | 15.1 |
| 1 −1 5 | 3.2292 | 27.60 | 2 | 48.1 | 0.3 | 52.9 | 11.8 |
| 1 2 5 | 3.2277 | 27.61 | 2 | 7.1 | 0.0 | 51.3 | 11.0 |
| −1 1 4 | 3.2227 | 27.66 | 2 | 359.4 | 14.8 | 77.1 | 24.9 |
| 1 2 −4 | 3.2104 | 27.77 | 2 | 366.1 | 15.3 | 84.4 | 29.7 |
| 2 −1 1 | 3.2048 | 27.81 | 2 | 301.5 | 10.3 | 53.1 | 11.7 |
| −1 4 1 | 3.1987 | 27.87 | 2 | 167.9 | 3.2 | 66.9 | 18.5 |
| 1 −4 2 | 3.1972 | 27.88 | 2 | 442.5 | 22.1 | 122.2 | 61.7 |
| 2 3 1 | 3.1867 | 27.98 | 2 | 260.9 | 7.6 | 51.6 | 10.9 |
| 1 5 2 | 3.1822 | 28.02 | 2 | 523.5 | 30.7 | 115.9 | 54.9 |
| 1 5 −1 | 3.1732 | 28.10 | 2 | 145.3 | 2.3 | 70.8 | 20.4 |
| 2 −1 2 | 3.1531 | 28.28 | 2 | 465.6 | 23.8 | 82.1 | 27.1 |
| 2 2 3 | 3.1495 | 28.31 | 2 | 152.4 | 2.5 | 52.3 | 11.0 |
| 2 3 2 | 3.1373 | 28.43 | 2 | 447.5 | 21.7 | 89.1 | 31.6 |
| 0 4 4 | 3.0406 | 29.35 | 2 | 195.0 | 3.9 | 115.0 | 49.6 |
| 0 4 −4 | 3.0298 | 29.46 | 2 | 214.2 | 4.6 | 104.0 | 40.2 |
| 2 −1 3 | 3.0086 | 29.67 | 2 | 462.6 | 21.2 | 99.6 | 36.4 |
| −2 1 1 | 3.0027 | 29.73 | 2 | 171.4 | 2.9 | 68.1 | 17.0 |
| 1 −4 3 | 2.9989 | 29.77 | 2 | 287.1 | 8.1 | 54.7 | 10.9 |
| 2 3 3 | 2.9962 | 29.80 | 2 | 473.2 | 22.0 | 111.3 | 45.1 |
| 0 0 6 | 2.8866 | 30.95 | 2 | 284.6 | 7.3 | 63.1 | 13.5 |
| 1 0 6 | 2.8595 | 31.26 | 2 | 352.6 | 11.0 | 110.2 | 40.4 |
| 1 1 6 | 2.8594 | 31.26 | 2 | 358.7 | 11.4 | 111.8 | 41.6 |
| 1 0 −5 | 2.8509 | 31.35 | 2 | 784.3 | 54.1 | 161.5 | 86.3 |
| 1 1 −5 | 2.8478 | 31.39 | 2 | 703.4 | 43.4 | 168.3 | 93.6 |
| 1 −5 0 | 2.8233 | 31.67 | 2 | 407.6 | 14.3 | 110.2 | 39.4 |
| 1 −5 1 | 2.8227 | 31.67 | 2 | 639.5 | 35.2 | 137.0 | 60.9 |
| 1 6 1 | 2.8071 | 31.85 | 2 | 644.8 | 35.3 | 114.4 | 42.0 |
| 2 −1 4 | 2.8057 | 31.87 | 2 | 403.6 | 13.8 | 95.6 | 29.4 |
| 1 6 0 | 2.8048 | 31.88 | 2 | 447.1 | 16.9 | 123.1 | 48.6 |
| −2 1 2 | 2.7984 | 31.95 | 2 | 249.3 | 5.2 | 69.3 | 15.3 |
| 2 3 4 | 2.7966 | 31.98 | 2 | 343.0 | 9.9 | 106.9 | 36.4 |
| 2 3 −2 | 2.7832 | 32.13 | 2 | 252.1 | 5.3 | 61.4 | 11.9 |
| −1 1 5 | 2.7771 | 32.21 | 2 | 440.7 | 16.1 | 106.6 | 35.8 |
| 1 2 −5 | 2.7684 | 32.31 | 2 | 424.5 | 14.8 | 111.8 | 39.1 |
| 1 −5 2 | 2.7500 | 32.53 | 2 | 315.3 | 8.1 | 69.5 | 14.9 |
| 1 6 −1 | 2.7318 | 32.76 | 2 | 90.0 | 0.6 | 62.2 | 11.8 |
| 0 2 −6 | 2.7307 | 32.77 | 2 | 376.4 | 11.3 | 62.5 | 11.9 |
| 0 5 4 | 2.6810 | 33.39 | 2 | 212.2 | 3.5 | 67.7 | 13.5 |
| 2 −2 4 | 2.6345 | 34.00 | 2 | 556.9 | 22.9 | 118.7 | 40.1 |
| 2 4 4 | 2.6233 | 34.15 | 2 | 503.3 | 18.5 | 117.3 | 38.8 |
| 1 4 −5 | 2.4579 | 36.53 | 2 | 292.0 | 5.4 | 66.4 | 11.0 |
| 1 −6 0 | 2.4492 | 36.66 | 2 | 385.2 | 9.3 | 96.8 | 23.2 |
| −2 2 3 | 2.4396 | 36.81 | 2 | 346.7 | 7.5 | 68.3 | 11.5 |
| 2 4 5 | 2.4367 | 36.86 | 2 | 241.4 | 3.6 | 66.1 | 10.7 |
| 1 7 0 | 2.4349 | 36.89 | 2 | 481.9 | 14.3 | 82.1 | 16.5 |
| 2 4 −3 | 2.4235 | 37.07 | 2 | 331.6 | 6.7 | 69.9 | 11.9 |
| −1 6 1 | 2.4021 | 37.41 | 2 | 257.8 | 4.0 | 68.2 | 11.1 |
| 1 7 −1 | 2.3865 | 37.66 | 2 | 250.5 | 3.7 | 74.4 | 13.0 |
| 0 5 6 | 2.2056 | 40.88 | 2 | 349.7 | 6.0 | 76.6 | 11.9 |
| 1 1 8 | 2.1884 | 41.22 | 2 | 388.0 | 7.3 | 80.9 | 13.1 |
| 1 0 8 | 2.1882 | 41.22 | 2 | 314.6 | 4.8 | 74.2 | 11.0 |
| 0 0 8 | 2.1649 | 41.69 | 2 | 372.9 | 6.5 | 78.4 | 12.1 |
| −1 1 7 | 2.1495 | 42.00 | 2 | 430.5 | 8.6 | 96.4 | 18.0 |
| 1 2 −7 | 2.1448 | 42.10 | 2 | 437.9 | 8.8 | 88.0 | 15.0 |
| 2 5 −4 | 2.1079 | 42.87 | 2 | 334.2 | 4.9 | 76.1 | 10.8 |
| 3 −1 4 | 2.0843 | 43.38 | 2 | 353.1 | 5.4 | 80.8 | 12.0 |
| −3 1 1 | 2.0804 | 43.46 | 2 | 379.6 | 6.2 | 100.9 | 18.6 |
| 3 4 4 | 2.0763 | 43.55 | 2 | 415.9 | 7.4 | 87.7 | 14.0 |
| 3 4 −1 | 2.0697 | 43.70 | 2 | 368.9 | 5.8 | 96.1 | 16.7 |
| 1 −7 3 | 2.0620 | 43.87 | 2 | 363.6 | 5.5 | 82.0 | 12.1 |
| 1 8 3 | 2.0569 | 43.99 | 2 | 283.5 | 3.4 | 79.4 | 11.3 |
| 0 6 6 | 2.0271 | 44.67 | 2 | 518.9 | 10.8 | 104.8 | 19.1 |
| 0 6 −6 | 2.0199 | 44.84 | 2 | 501.7 | 10.1 | 117.7 | 24.0 |
| 0 5 7 | 2.0049 | 45.19 | 2 | 472.4 | 8.8 | 104.4 | 18.6 |
| 3 −1 5 | 2.0000 | 45.31 | 2 | 414.1 | 6.7 | 116.9 | 23.2 |
| 0 5 −7 | 1.9981 | 45.35 | 2 | 431.4 | 7.2 | 110.1 | 20.6 |
| 3 −2 4 | 1.9979 | 45.36 | 2 | 374.1 | 5.4 | 97.4 | 16.1 |
| −3 1 2 | 1.9951 | 45.42 | 2 | 388.1 | 5.8 | 81.7 | 11.3 |
| 3 4 5 | 1.9934 | 45.46 | 2 | 425.5 | 7.0 | 104.0 | 18.3 |
| −2 4 4 | 1.9900 | 45.55 | 2 | 325.9 | 4.1 | 101.3 | 17.3 |
| 3 5 4 | 1.9880 | 45.59 | 2 | 377.9 | 5.5 | 83.9 | 11.8 |
| 3 4 −2 | 1.9852 | 45.66 | 2 | 309.9 | 3.7 | 90.6 | 13.8 |
| 3 5 −1 | 1.9818 | 45.75 | 2 | 322.0 | 4.0 | 97.1 | 15.7 |
| 2 6 −4 | 1.9745 | 45.93 | 2 | 404.0 | 6.2 | 97.2 | 15.7 |
| 1 −8 1 | 1.9243 | 47.19 | 2 | 305.1 | 3.3 | 87.8 | 12.2 |
| −3 2 2 | 1.9194 | 47.32 | 2 | 341.7 | 4.1 | 88.8 | 12.4 |
| 3 5 −2 | 1.9071 | 47.65 | 2 | 346.6 | 4.2 | 99.8 | 15.5 |
| 3 −1 6 | 1.9018 | 47.79 | 2 | 381.2 | 5.0 | 94.5 | 13.9 |
| 3 4 6 | 1.8965 | 47.93 | 2 | 408.0 | 5.7 | 92.1 | 13.1 |
| 1 3 9 | 1.8810 | 48.35 | 2 | 306.6 | 3.2 | 98.6 | 14.8 |
| 1 −2 9 | 1.8799 | 48.38 | 2 | 366.3 | 4.5 | 98.7 | 14.8 |
| 1 −8 3 | 1.8559 | 49.04 | 2 | 356.6 | 4.1 | 85.1 | 10.7 |
| 1 9 3 | 1.8517 | 49.16 | 2 | 372.0 | 4.5 | 99.5 | 14.6 |
| −2 5 5 | 1.7494 | 52.25 | 2 | 288.8 | 2.4 | 119.7 | 19.1 |
| 2 7 −5 | 1.7360 | 52.68 | 2 | 285.8 | 2.3 | 104.0 | 14.3 |
| 0 7 −7 | 1.7313 | 52.84 | 2 | 338.4 | 3.2 | 95.5 | 12.0 |
| 2 −6 6 | 1.7286 | 52.93 | 2 | 146.1 | 0.6 | 91.0 | 10.8 |
| 2 8 −4 | 1.7147 | 53.39 | 2 | 424.2 | 4.8 | 98.5 | 12.5 |
| 1 3 10 | 1.7088 | 53.59 | 2 | 385.4 | 4.0 | 114.9 | 16.9 |
| 1 −2 10 | 1.7076 | 53.63 | 2 | 412.8 | 4.5 | 93.0 | 11.1 |
| 2 −3 9 | 1.6877 | 54.31 | 2 | 372.6 | 3.6 | 110.7 | 15.4 |
| 2 5 9 | 1.6861 | 54.37 | 2 | 397.5 | 4.1 | 105.4 | 13.9 |
| 4 3 0 | 1.6796 | 54.60 | 2 | 336.1 | 2.9 | 97.5 | 11.8 |
| −2 7 3 | 1.6762 | 54.72 | 2 | 400.4 | 4.1 | 97.9 | 11.9 |
| 2 9 −3 | 1.6622 | 55.22 | 2 | 349.0 | 3.0 | 103.5 | 13.1 |
| 0 7 8 | 1.6199 | 56.79 | 2 | 332.1 | 2.6 | 98.5 | 11.4 |
| 2 −2 10 | 1.6146 | 56.99 | 2 | 315.2 | 2.3 | 101.6 | 12.0 |
| 0 7 −8 | 1.6142 | 57.01 | 2 | 404.5 | 3.8 | 105.1 | 12.8 |
| −4 1 1 | 1.5879 | 58.04 | 2 | 308.9 | 2.1 | 98.0 | 10.9 |

### Ordering F1-1

DFT's static cell, in P1, has a = 6.824, b = 16.909 and c = 17.570 Å, with α = 87.8°, β = 79.4° and γ = 78.4°. The thermal strain comes from the learned potential's phonons in twelve strained cells. To first order it is the elastic compliance times Σ E·γ/V, where E is a mode's energy with its zero-point part, γ its Grüneisen tensor and V the volume. At 300 K that gives 0.74%, 1.86% and 0.67% along a, b and c. The cell then has a = 6.874, b = 17.223 and c = 17.687 Å, with α = 87.9°, β = 79.6° and γ = 78.5°, which is 3.4% larger in volume. The fractional coordinates are left as DFT's.

#### Thermal motion

An atom of mass m has U = Σ E·e·e*/(m·ω²), averaged over the mesh's wave vectors and summed over the branches, where E is a mode's energy with its zero-point part and e the atom's part of its eigenvector. These come from the learned potential's harmonic phonons, on a mesh of 12×4×4. A finite mesh misses a little of the longest waves' motion. At 300 K the distinct sites have the following, in Å², with B = 8π²U for the mean.

| Element and Wyckoff letter | x | y | z | Least U | Middle | Greatest | Mean U | B |
| --- | --- | --- | --- | --- | --- | --- | --- | --- |
| Cl a | 0.1373 | 0.4651 | 0.4486 | 0.0203 | 0.0287 | 0.0498 | 0.0330 | 2.60 |
| Cl a | 0.8495 | 0.0395 | 0.9490 | 0.0212 | 0.0287 | 0.0495 | 0.0331 | 2.62 |
| Cl a | 0.4970 | 0.9264 | 0.0653 | 0.0195 | 0.0268 | 0.0429 | 0.0297 | 2.35 |
| Cl a | 0.4427 | 0.9760 | 0.8768 | 0.0193 | 0.0257 | 0.0553 | 0.0334 | 2.64 |
| Cl a | 0.6659 | 0.5285 | 0.3769 | 0.0188 | 0.0252 | 0.0556 | 0.0332 | 2.62 |
| Cl a | 0.6713 | 0.5781 | 0.5653 | 0.0195 | 0.0261 | 0.0432 | 0.0296 | 2.34 |
| Cl a | 0.1667 | 0.6533 | 0.5045 | 0.0188 | 0.0253 | 0.0478 | 0.0306 | 2.42 |
| Cl a | 0.0681 | 0.8513 | 0.0045 | 0.0198 | 0.0247 | 0.0477 | 0.0308 | 2.43 |
| K a | 0.2557 | 0.5181 | 0.1419 | 0.0363 | 0.0612 | 0.0763 | 0.0579 | 4.57 |
| K a | 0.0213 | 0.9860 | 0.6413 | 0.0369 | 0.0609 | 0.0761 | 0.0580 | 4.58 |
| Br a | 0.1379 | 0.1101 | 0.7718 | 0.0241 | 0.0482 | 0.0585 | 0.0436 | 3.44 |
| Br a | 0.8077 | 0.7822 | 0.1867 | 0.0280 | 0.0423 | 0.0568 | 0.0424 | 3.35 |
| Br a | 0.8370 | 0.7227 | 0.6868 | 0.0286 | 0.0416 | 0.0577 | 0.0426 | 3.37 |
| Br a | 0.5011 | 0.3936 | 0.2717 | 0.0231 | 0.0484 | 0.0586 | 0.0434 | 3.42 |
| Br a | 0.0246 | 0.8811 | 0.7964 | 0.0203 | 0.0488 | 0.0657 | 0.0449 | 3.55 |
| Br a | 0.3291 | 0.0965 | 0.2378 | 0.0262 | 0.0327 | 0.0739 | 0.0443 | 3.50 |
| Br a | 0.6726 | 0.4079 | 0.7380 | 0.0261 | 0.0334 | 0.0741 | 0.0445 | 3.52 |
| Br a | 0.1530 | 0.6237 | 0.2963 | 0.0202 | 0.0480 | 0.0656 | 0.0446 | 3.52 |
| Br a | 0.9429 | 0.0110 | 0.1536 | 0.0228 | 0.0297 | 0.0656 | 0.0394 | 3.11 |
| Br a | 0.2001 | 0.4935 | 0.6537 | 0.0227 | 0.0309 | 0.0649 | 0.0395 | 3.12 |
| Br a | 0.3462 | 0.7802 | 0.6174 | 0.0190 | 0.0434 | 0.0713 | 0.0446 | 3.52 |
| Br a | 0.3756 | 0.7239 | 0.1170 | 0.0195 | 0.0429 | 0.0709 | 0.0444 | 3.51 |
| Br a | 0.7106 | 0.2481 | 0.8997 | 0.0265 | 0.0398 | 0.0919 | 0.0527 | 4.16 |
| Br a | 0.2096 | 0.2566 | 0.3999 | 0.0265 | 0.0395 | 0.0916 | 0.0525 | 4.15 |
| Br a | 0.7401 | 0.9540 | 0.3433 | 0.0265 | 0.0434 | 0.0841 | 0.0514 | 4.06 |
| Br a | 0.2636 | 0.0337 | 0.4732 | 0.0312 | 0.0509 | 0.1730 | 0.0851 | 6.72 |
| Br a | 0.5422 | 0.4722 | 0.9735 | 0.0315 | 0.0502 | 0.1714 | 0.0844 | 6.66 |
| Br a | 0.9434 | 0.5499 | 0.8435 | 0.0259 | 0.0442 | 0.0839 | 0.0514 | 4.06 |
| Br a | 0.7338 | 0.5579 | 0.1684 | 0.0257 | 0.0465 | 0.0479 | 0.0400 | 3.16 |
| Br a | 0.5382 | 0.9467 | 0.6680 | 0.0257 | 0.0463 | 0.0484 | 0.0401 | 3.17 |
| Br a | 0.7661 | 0.1797 | 0.3158 | 0.0259 | 0.0400 | 0.0494 | 0.0384 | 3.03 |
| Br a | 0.1949 | 0.3230 | 0.8162 | 0.0256 | 0.0398 | 0.0508 | 0.0387 | 3.06 |
| Br a | 0.7198 | 0.0774 | 0.5148 | 0.0315 | 0.0416 | 0.0508 | 0.0413 | 3.26 |
| Br a | 0.0435 | 0.4268 | 0.0152 | 0.0321 | 0.0409 | 0.0514 | 0.0414 | 3.27 |
| Br a | 0.0989 | 0.6427 | 0.0029 | 0.0293 | 0.0465 | 0.0855 | 0.0538 | 4.25 |
| Br a | 0.9887 | 0.8620 | 0.5027 | 0.0298 | 0.0460 | 0.0860 | 0.0540 | 4.26 |
| Br a | 0.6350 | 0.7448 | 0.4087 | 0.0260 | 0.0434 | 0.0510 | 0.0401 | 3.17 |
| Br a | 0.6281 | 0.7595 | 0.9087 | 0.0253 | 0.0437 | 0.0518 | 0.0403 | 3.18 |
| Br a | 0.6746 | 0.2387 | 0.1094 | 0.0253 | 0.0362 | 0.0783 | 0.0466 | 3.68 |
| Br a | 0.1597 | 0.2659 | 0.6096 | 0.0252 | 0.0361 | 0.0796 | 0.0470 | 3.71 |
| Br a | 0.6560 | 0.1879 | 0.6924 | 0.0267 | 0.0377 | 0.0629 | 0.0424 | 3.35 |
| Br a | 0.0928 | 0.3166 | 0.1929 | 0.0271 | 0.0363 | 0.0633 | 0.0422 | 3.33 |
| Br a | 0.3655 | 0.6555 | 0.7871 | 0.0285 | 0.0580 | 0.1004 | 0.0623 | 4.92 |
| Br a | 0.2689 | 0.8488 | 0.2866 | 0.0287 | 0.0581 | 0.0990 | 0.0619 | 4.89 |
| Br a | 0.2318 | 0.1485 | 0.0183 | 0.0251 | 0.0330 | 0.0664 | 0.0415 | 3.28 |
| Br a | 0.6274 | 0.3563 | 0.5189 | 0.0255 | 0.0330 | 0.0657 | 0.0414 | 3.27 |
| Te a | 0.4198 | 0.2528 | 0.2656 | 0.0215 | 0.0275 | 0.0352 | 0.0281 | 2.22 |
| Te a | 0.9185 | 0.2514 | 0.7657 | 0.0224 | 0.0271 | 0.0356 | 0.0284 | 2.24 |
| Te a | 0.5120 | 0.7196 | 0.2418 | 0.0200 | 0.0258 | 0.0366 | 0.0274 | 2.17 |
| Te a | 0.4786 | 0.7849 | 0.7420 | 0.0198 | 0.0259 | 0.0375 | 0.0277 | 2.19 |
| Te a | 0.6256 | 0.9458 | 0.4876 | 0.0242 | 0.0321 | 0.0507 | 0.0356 | 2.81 |
| Te a | 0.8196 | 0.5589 | 0.9877 | 0.0235 | 0.0329 | 0.0507 | 0.0357 | 2.82 |
| Er a | 0.0111 | 0.1633 | 0.1659 | 0.0245 | 0.0319 | 0.0405 | 0.0323 | 2.55 |
| Er a | 0.4205 | 0.3414 | 0.6662 | 0.0252 | 0.0319 | 0.0403 | 0.0325 | 2.57 |
| Er a | 0.9025 | 0.6080 | 0.4339 | 0.0187 | 0.0206 | 0.0292 | 0.0228 | 1.80 |
| Er a | 0.7583 | 0.8965 | 0.9341 | 0.0192 | 0.0201 | 0.0299 | 0.0231 | 1.82 |
| Er a | 0.1783 | 0.9898 | 0.0052 | 0.0206 | 0.0226 | 0.0293 | 0.0242 | 1.91 |
| Er a | 0.4155 | 0.5149 | 0.5053 | 0.0203 | 0.0232 | 0.0285 | 0.0240 | 1.89 |

| T (K) | Mean U of Cl | Mean U of K | Mean U of Br | Mean U of Te | Mean U of Er |
| --- | --- | --- | --- | --- | --- |
| 0 | 0.0041 | 0.0060 | 0.0036 | 0.0020 | 0.0018 |
| 100 | 0.0115 | 0.0202 | 0.0163 | 0.0104 | 0.0090 |
| 200 | 0.0214 | 0.0389 | 0.0318 | 0.0204 | 0.0177 |
| 300 | 0.0317 | 0.0579 | 0.0475 | 0.0305 | 0.0265 |
| 400 | 0.0420 | 0.0771 | 0.0632 | 0.0406 | 0.0352 |
| 600 | 0.0628 | 0.1154 | 0.0947 | 0.0608 | 0.0528 |
| 900 | 0.0940 | 0.1729 | 0.1420 | 0.0912 | 0.0792 |

#### The strongest X-ray line, worked through

For 0 2 2, d = 6.0593 Å, so 2θ = 14.61° and sin θ/λ = 0.0825 per Å. Each element's sum is over its atoms in the calculated cell of 58, and holds their phases and thermal factors.

| Element | f (electrons) | Sum, real part | Imaginary part |
| --- | --- | --- | --- |
| Cl | 15.74 | 1.648 | −2.060 |
| K | 17.25 | −0.443 | 1.846 |
| Br | 33.19 | 0.375 | 0.044 |
| Te | 49.25 | 5.202 | 0.126 |
| Er | 64.91 | 2.705 | −0.892 |

Adding f times each sum gives |F| = 465.3 electrons. The line's strength is |F|² times the number of equivalent reflections, 2, times the Lorentz and polarisation factor (1 + cos²2θ)/(sin²θ·cos θ) = 120.8. Neutrons have the same form without the factor 1 + cos²2θ.

#### Lines

From 2θ = 3.1° to 70°, 999 distinct reflections reach 1% of the strongest for X-rays or for neutrons. These are the 150 strongest. Reflections that overlap are listed apart.

| h k l | d (Å) | 2θ (°) | Equivalents | X-ray F (electrons) | X-ray strength (strongest = 100) | Neutron F (fm) | Neutron strength (strongest = 100) |
| --- | --- | --- | --- | --- | --- | --- | --- |
| 0 1 0 | 16.8788 | 5.23 | 2 | 14.7 | 0.8 | 16.8 | 31.0 |
| 0 1 1 | 12.1186 | 7.29 | 2 | 92.0 | 15.9 | 42.1 | 100.0 |
| 0 1 −1 | 12.1099 | 7.29 | 2 | 91.6 | 15.8 | 42.0 | 99.4 |
| 0 0 2 | 8.6986 | 10.16 | 2 | 54.7 | 2.9 | 23.7 | 16.4 |
| 0 1 2 | 7.7345 | 11.43 | 2 | 196.5 | 29.3 | 31.3 | 22.5 |
| 0 1 −2 | 7.7299 | 11.44 | 2 | 195.7 | 29.1 | 31.1 | 22.4 |
| 0 2 1 | 7.5953 | 11.64 | 2 | 206.6 | 31.3 | 25.5 | 14.5 |
| 0 2 −1 | 7.5910 | 11.65 | 2 | 205.6 | 30.9 | 25.5 | 14.4 |
| 1 0 1 | 6.5958 | 13.41 | 2 | 176.6 | 17.1 | 21.7 | 7.9 |
| 1 1 1 | 6.5946 | 13.42 | 2 | 175.2 | 16.9 | 21.5 | 7.8 |
| 0 2 2 | 6.0593 | 14.61 | 2 | 465.3 | 100.0 | 70.5 | 70.7 |
| 0 2 −2 | 6.0549 | 14.62 | 2 | 464.2 | 99.4 | 70.4 | 70.3 |
| 1 0 −1 | 5.8611 | 15.10 | 2 | 223.0 | 21.5 | 26.6 | 9.4 |
| 1 1 −1 | 5.8593 | 15.11 | 2 | 225.4 | 21.9 | 27.0 | 9.7 |
| 1 −1 0 | 5.7976 | 15.27 | 2 | 200.6 | 17.0 | 18.5 | 4.4 |
| 1 2 0 | 5.7938 | 15.28 | 2 | 200.9 | 17.0 | 18.5 | 4.4 |
| 0 3 0 | 5.6263 | 15.74 | 2 | 212.9 | 18.0 | 37.5 | 17.3 |
| 1 2 2 | 5.2084 | 17.01 | 2 | 181.0 | 11.1 | 17.7 | 3.3 |
| 1 0 −2 | 4.8746 | 18.18 | 2 | 239.7 | 17.0 | 39.7 | 14.5 |
| 1 1 −2 | 4.8733 | 18.19 | 2 | 239.4 | 16.9 | 39.8 | 14.6 |
| 1 1 3 | 4.8061 | 18.45 | 2 | 245.7 | 17.3 | 30.4 | 8.3 |
| 1 0 3 | 4.8060 | 18.45 | 2 | 245.0 | 17.2 | 30.4 | 8.3 |
| 1 −2 0 | 4.7794 | 18.55 | 2 | 220.1 | 13.7 | 33.5 | 10.0 |
| 1 3 0 | 4.7758 | 18.56 | 2 | 218.7 | 13.5 | 33.3 | 9.9 |
| 1 −2 1 | 4.7657 | 18.60 | 2 | 253.9 | 18.2 | 31.9 | 9.0 |
| 1 3 1 | 4.7635 | 18.61 | 2 | 253.0 | 18.0 | 31.8 | 8.9 |
| 0 3 2 | 4.7258 | 18.76 | 2 | 220.1 | 13.4 | 24.8 | 5.3 |
| 0 3 −2 | 4.7226 | 18.77 | 2 | 219.8 | 13.3 | 24.8 | 5.3 |
| 0 0 4 | 4.3493 | 20.40 | 2 | 427.6 | 42.5 | 57.6 | 24.5 |
| 1 1 4 | 3.9730 | 22.36 | 2 | 326.0 | 20.4 | 31.0 | 5.9 |
| 1 0 4 | 3.9728 | 22.36 | 2 | 322.0 | 19.9 | 30.2 | 5.6 |
| 1 −3 0 | 3.9276 | 22.62 | 2 | 313.8 | 18.5 | 38.8 | 9.1 |
| 1 4 0 | 3.9248 | 22.64 | 2 | 316.9 | 18.8 | 39.4 | 9.4 |
| −1 1 3 | 3.8164 | 23.29 | 2 | 259.9 | 11.9 | 35.2 | 7.1 |
| 1 2 −3 | 3.8141 | 23.30 | 2 | 260.9 | 12.0 | 35.5 | 7.2 |
| 1 −3 2 | 3.7281 | 23.85 | 2 | 368.0 | 22.8 | 55.2 | 16.6 |
| 1 4 2 | 3.7275 | 23.85 | 2 | 369.2 | 22.9 | 55.3 | 16.7 |
| 0 3 4 | 3.4422 | 25.86 | 2 | 122.5 | 2.1 | 55.8 | 14.5 |
| 0 3 −4 | 3.4398 | 25.88 | 2 | 121.6 | 2.1 | 55.4 | 14.3 |
| 0 4 3 | 3.4132 | 26.09 | 2 | 214.4 | 6.4 | 57.8 | 15.3 |
| 0 4 −3 | 3.4108 | 26.10 | 2 | 215.1 | 6.4 | 58.0 | 15.4 |
| 2 1 0 | 3.3808 | 26.34 | 2 | 228.4 | 7.1 | 51.0 | 11.7 |
| 1 0 −4 | 3.3738 | 26.40 | 2 | 198.4 | 5.3 | 72.5 | 23.6 |
| 1 1 −4 | 3.3731 | 26.40 | 2 | 204.6 | 5.7 | 73.7 | 24.3 |
| 2 2 1 | 3.3672 | 26.45 | 2 | 9.1 | 0.0 | 49.6 | 11.0 |
| 2 1 2 | 3.3624 | 26.49 | 2 | 288.5 | 11.2 | 31.4 | 4.4 |
| 2 0 0 | 3.3154 | 26.87 | 2 | 95.3 | 1.2 | 56.1 | 13.7 |
| 2 2 0 | 3.3144 | 26.88 | 2 | 96.6 | 1.2 | 56.3 | 13.7 |
| 2 0 2 | 3.2979 | 27.02 | 2 | 314.7 | 12.8 | 64.7 | 18.0 |
| 2 2 2 | 3.2973 | 27.02 | 2 | 319.6 | 13.2 | 65.8 | 18.6 |
| 1 −4 0 | 3.2810 | 27.16 | 2 | 127.0 | 2.1 | 59.9 | 15.3 |
| 1 5 0 | 3.2789 | 27.17 | 2 | 127.7 | 2.1 | 60.3 | 15.5 |
| 1 −4 1 | 3.2764 | 27.20 | 2 | 349.0 | 15.5 | 88.3 | 33.1 |
| 1 5 1 | 3.2751 | 27.21 | 2 | 349.3 | 15.5 | 88.4 | 33.1 |
| −1 1 4 | 3.2471 | 27.45 | 2 | 375.5 | 17.6 | 80.2 | 26.8 |
| 1 2 −4 | 3.2454 | 27.46 | 2 | 374.1 | 17.5 | 80.1 | 26.7 |
| 1 2 5 | 3.2103 | 27.77 | 2 | 18.0 | 0.0 | 56.0 | 12.8 |
| 1 −1 5 | 3.2097 | 27.77 | 2 | 20.9 | 0.1 | 56.5 | 13.0 |
| 2 −1 1 | 3.1836 | 28.00 | 2 | 317.1 | 12.0 | 51.1 | 10.5 |
| 2 3 1 | 3.1822 | 28.02 | 2 | 320.3 | 12.3 | 51.7 | 10.7 |
| −1 4 1 | 3.1744 | 28.09 | 2 | 170.7 | 3.5 | 63.1 | 15.9 |
| 1 5 −1 | 3.1718 | 28.11 | 2 | 172.0 | 3.5 | 63.7 | 16.2 |
| 1 −4 2 | 3.1619 | 28.20 | 2 | 513.5 | 31.1 | 124.1 | 60.9 |
| 1 5 2 | 3.1614 | 28.20 | 2 | 517.6 | 31.6 | 125.1 | 61.9 |
| 2 −1 2 | 3.1241 | 28.55 | 2 | 485.0 | 27.0 | 87.1 | 29.3 |
| 2 3 2 | 3.1231 | 28.56 | 2 | 481.0 | 26.6 | 86.1 | 28.6 |
| 0 4 4 | 3.0297 | 29.46 | 2 | 225.1 | 5.4 | 108.7 | 43.1 |
| 0 4 −4 | 3.0275 | 29.48 | 2 | 227.9 | 5.6 | 109.3 | 43.5 |
| −2 1 1 | 3.0028 | 29.73 | 2 | 198.3 | 4.1 | 61.6 | 13.6 |
| 2 3 −1 | 3.0011 | 29.75 | 2 | 198.2 | 4.1 | 61.2 | 13.4 |
| 2 −1 3 | 2.9767 | 30.00 | 2 | 476.7 | 23.5 | 110.3 | 42.8 |
| 2 3 3 | 2.9761 | 30.00 | 2 | 472.5 | 23.1 | 109.8 | 42.4 |
| 0 0 6 | 2.8995 | 30.81 | 2 | 335.5 | 11.0 | 60.0 | 12.0 |
| 1 0 −5 | 2.8789 | 31.04 | 2 | 742.4 | 53.0 | 162.9 | 87.6 |
| 1 1 −5 | 2.8785 | 31.04 | 2 | 743.4 | 53.1 | 162.9 | 87.6 |
| 1 1 6 | 2.8479 | 31.39 | 2 | 354.7 | 11.8 | 112.2 | 40.7 |
| 1 0 6 | 2.8477 | 31.39 | 2 | 352.1 | 11.6 | 111.5 | 40.2 |
| −2 1 2 | 2.8068 | 31.86 | 2 | 277.1 | 7.0 | 69.1 | 15.0 |
| 2 3 −2 | 2.8052 | 31.88 | 2 | 275.6 | 6.9 | 69.0 | 14.9 |
| −1 1 5 | 2.7991 | 31.95 | 2 | 459.9 | 19.1 | 116.7 | 42.6 |
| 1 2 −5 | 2.7978 | 31.96 | 2 | 457.4 | 18.9 | 116.0 | 42.1 |
| 1 −5 0 | 2.7953 | 31.99 | 2 | 441.7 | 17.6 | 127.6 | 50.8 |
| 1 6 0 | 2.7937 | 32.01 | 2 | 440.5 | 17.5 | 127.2 | 50.4 |
| 1 −5 1 | 2.7924 | 32.03 | 2 | 651.6 | 38.1 | 121.6 | 46.0 |
| 1 6 1 | 2.7914 | 32.04 | 2 | 650.0 | 37.9 | 121.2 | 45.7 |
| 2 −1 4 | 2.7749 | 32.23 | 2 | 368.5 | 12.0 | 98.5 | 29.8 |
| 2 3 4 | 2.7746 | 32.24 | 2 | 372.2 | 12.3 | 99.1 | 30.2 |
| 0 2 6 | 2.7428 | 32.62 | 2 | 403.0 | 14.0 | 58.7 | 10.4 |
| 0 2 −6 | 2.7416 | 32.64 | 2 | 399.7 | 13.8 | 57.9 | 10.1 |
| 1 −5 2 | 2.7204 | 32.90 | 2 | 258.6 | 5.7 | 63.8 | 12.1 |
| 1 6 2 | 2.7201 | 32.90 | 2 | 257.6 | 5.6 | 63.5 | 11.9 |
| 0 5 4 | 2.6677 | 33.57 | 2 | 229.4 | 4.3 | 67.0 | 12.8 |
| 0 5 −4 | 2.6658 | 33.59 | 2 | 230.2 | 4.3 | 67.2 | 12.9 |
| 2 0 5 | 2.6448 | 33.87 | 2 | 204.0 | 3.3 | 63.7 | 11.4 |
| 2 2 5 | 2.6448 | 33.87 | 2 | 207.7 | 3.4 | 64.5 | 11.7 |
| 2 −2 4 | 2.6045 | 34.41 | 2 | 525.4 | 21.2 | 116.4 | 36.9 |
| 2 4 4 | 2.6042 | 34.41 | 2 | 526.8 | 21.3 | 116.8 | 37.2 |
| −2 2 3 | 2.4464 | 36.71 | 2 | 360.2 | 8.7 | 71.7 | 12.4 |
| 2 4 −3 | 2.4446 | 36.73 | 2 | 363.3 | 8.8 | 72.4 | 12.7 |
| 1 −6 0 | 2.4247 | 37.05 | 2 | 400.5 | 10.5 | 81.6 | 15.9 |
| 1 7 0 | 2.4235 | 37.07 | 2 | 397.7 | 10.3 | 81.0 | 15.6 |
| −1 6 1 | 2.3808 | 37.76 | 2 | 275.1 | 4.7 | 81.0 | 15.1 |
| 1 7 −1 | 2.3792 | 37.78 | 2 | 274.1 | 4.7 | 80.8 | 15.0 |
| 0 5 −6 | 2.1988 | 41.02 | 2 | 352.4 | 6.5 | 74.4 | 11.0 |
| 1 1 8 | 2.1839 | 41.31 | 2 | 372.2 | 7.1 | 75.4 | 11.1 |
| −1 1 7 | 2.1665 | 41.65 | 2 | 454.1 | 10.4 | 95.9 | 17.7 |
| 1 2 −7 | 2.1658 | 41.67 | 2 | 451.8 | 10.3 | 95.5 | 17.6 |
| −3 1 1 | 2.0798 | 43.48 | 2 | 378.4 | 6.6 | 94.1 | 15.8 |
| 3 4 −1 | 2.0788 | 43.50 | 2 | 382.1 | 6.7 | 95.0 | 16.1 |
| 3 −1 4 | 2.0635 | 43.84 | 2 | 421.5 | 8.0 | 97.4 | 16.7 |
| 3 4 4 | 2.0631 | 43.85 | 2 | 426.6 | 8.2 | 98.5 | 17.1 |
| 1 8 3 | 2.0419 | 44.33 | 2 | 315.9 | 4.4 | 86.9 | 13.0 |
| 1 −7 3 | 2.0418 | 44.33 | 2 | 310.4 | 4.2 | 85.4 | 12.6 |
| 0 6 6 | 2.0198 | 44.84 | 2 | 504.2 | 10.9 | 117.4 | 23.4 |
| 0 6 −6 | 2.0183 | 44.87 | 2 | 504.8 | 10.9 | 117.5 | 23.4 |
| 0 5 7 | 2.0021 | 45.26 | 2 | 464.8 | 9.0 | 102.0 | 17.3 |
| 0 5 −7 | 2.0007 | 45.29 | 2 | 463.8 | 9.0 | 101.5 | 17.2 |
| −3 1 2 | 1.9989 | 45.33 | 2 | 330.7 | 4.6 | 84.5 | 11.9 |
| 3 4 −2 | 1.9979 | 45.36 | 2 | 331.3 | 4.6 | 84.6 | 11.9 |
| −3 2 1 | 1.9913 | 45.52 | 2 | 324.6 | 4.4 | 93.1 | 14.3 |
| −2 4 4 | 1.9905 | 45.53 | 2 | 332.8 | 4.6 | 100.0 | 16.5 |
| 3 5 −1 | 1.9900 | 45.55 | 2 | 320.5 | 4.2 | 92.3 | 14.0 |
| 2 6 −4 | 1.9887 | 45.58 | 2 | 329.2 | 4.5 | 99.1 | 16.2 |
| 3 −1 5 | 1.9788 | 45.82 | 2 | 407.9 | 6.8 | 108.6 | 19.2 |
| 3 4 5 | 1.9785 | 45.83 | 2 | 415.4 | 7.0 | 110.5 | 19.9 |
| 3 −2 4 | 1.9769 | 45.87 | 2 | 381.8 | 5.9 | 91.9 | 13.7 |
| 3 5 4 | 1.9764 | 45.88 | 2 | 378.6 | 5.8 | 90.9 | 13.4 |
| −3 2 2 | 1.9199 | 47.31 | 2 | 382.6 | 5.5 | 100.3 | 15.5 |
| 3 5 −2 | 1.9187 | 47.34 | 2 | 375.7 | 5.3 | 98.6 | 15.0 |
| 1 −8 1 | 1.9047 | 47.71 | 2 | 344.3 | 4.4 | 89.2 | 12.1 |
| 1 9 1 | 1.9042 | 47.72 | 2 | 342.6 | 4.4 | 88.6 | 12.0 |
| 3 −1 6 | 1.8813 | 48.34 | 2 | 379.8 | 5.2 | 90.2 | 12.1 |
| 3 4 6 | 1.8811 | 48.35 | 2 | 376.8 | 5.1 | 89.5 | 11.9 |
| 1 3 9 | 1.8772 | 48.45 | 2 | 330.7 | 3.9 | 100.5 | 15.0 |
| 1 −2 9 | 1.8767 | 48.47 | 2 | 329.5 | 3.9 | 100.3 | 14.9 |
| 1 9 3 | 1.8380 | 49.55 | 2 | 361.3 | 4.4 | 88.3 | 11.1 |
| 1 −8 3 | 1.8379 | 49.56 | 2 | 364.2 | 4.5 | 89.1 | 11.3 |
| −2 5 5 | 1.7493 | 52.25 | 2 | 284.1 | 2.4 | 112.5 | 16.6 |
| 2 7 −5 | 1.7477 | 52.30 | 2 | 281.7 | 2.4 | 111.9 | 16.4 |
| −2 6 4 | 1.7238 | 53.09 | 2 | 425.4 | 5.3 | 96.1 | 11.8 |
| 2 8 −4 | 1.7221 | 53.14 | 2 | 422.0 | 5.2 | 95.1 | 11.5 |
| 1 3 10 | 1.7063 | 53.67 | 2 | 416.8 | 4.9 | 111.2 | 15.5 |
| 1 −2 10 | 1.7058 | 53.69 | 2 | 413.3 | 4.8 | 110.5 | 15.3 |
| 4 3 0 | 1.6818 | 54.52 | 2 | 349.1 | 3.3 | 94.8 | 11.0 |
| 2 5 9 | 1.6759 | 54.73 | 2 | 353.2 | 3.4 | 107.7 | 14.1 |
| 2 −3 9 | 1.6756 | 54.74 | 2 | 349.8 | 3.3 | 106.7 | 13.8 |
| −2 7 3 | 1.6668 | 55.05 | 2 | 359.8 | 3.5 | 99.2 | 11.8 |
| 2 9 −3 | 1.6653 | 55.10 | 2 | 360.2 | 3.5 | 99.4 | 11.9 |
| 0 7 8 | 1.6155 | 56.96 | 2 | 374.8 | 3.5 | 105.8 | 12.8 |
| 0 7 −8 | 1.6143 | 57.00 | 2 | 370.7 | 3.4 | 104.8 | 12.5 |

### Ordering F1-771

DFT's static cell, in P1, has a = 6.869, b = 17.048 and c = 17.539 Å, with α = 87.2°, β = 79.0° and γ = 78.8°. The thermal strain comes from the learned potential's phonons in twelve strained cells. To first order it is the elastic compliance times Σ E·γ/V, where E is a mode's energy with its zero-point part, γ its Grüneisen tensor and V the volume. At 300 K that gives 0.99%, 1.33% and 0.99% along a, b and c. The cell then has a = 6.937, b = 17.274 and c = 17.713 Å, with α = 87.1°, β = 79.3° and γ = 78.7°, which is 3.4% larger in volume. The fractional coordinates are left as DFT's.

#### Thermal motion

An atom of mass m has U = Σ E·e·e*/(m·ω²), averaged over the mesh's wave vectors and summed over the branches, where E is a mode's energy with its zero-point part and e the atom's part of its eigenvector. These come from the learned potential's harmonic phonons, on a mesh of 12×4×4. A finite mesh misses a little of the longest waves' motion. At 300 K the distinct sites have the following, in Å², with B = 8π²U for the mean.

| Element and Wyckoff letter | x | y | z | Least U | Middle | Greatest | Mean U | B |
| --- | --- | --- | --- | --- | --- | --- | --- | --- |
| Cl a | 0.4171 | 0.5353 | 0.4525 | 0.0222 | 0.0308 | 0.0524 | 0.0351 | 2.77 |
| Cl a | 0.9567 | 0.4724 | 0.3786 | 0.0205 | 0.0282 | 0.0572 | 0.0353 | 2.79 |
| Cl a | 0.7712 | 0.4215 | 0.5677 | 0.0208 | 0.0288 | 0.0456 | 0.0318 | 2.51 |
| Cl a | 0.3315 | 0.3482 | 0.5076 | 0.0206 | 0.0276 | 0.0500 | 0.0327 | 2.59 |
| Cl a | 0.4496 | 0.8929 | 0.2395 | 0.0297 | 0.0405 | 0.0885 | 0.0529 | 4.18 |
| Cl a | 0.8855 | 0.9819 | 0.1564 | 0.0235 | 0.0345 | 0.0669 | 0.0417 | 3.29 |
| Cl a | 0.1380 | 0.5093 | 0.6488 | 0.0263 | 0.0372 | 0.0689 | 0.0441 | 3.48 |
| Cl a | 0.7328 | 0.8573 | 0.0339 | 0.0268 | 0.0362 | 0.0705 | 0.0445 | 3.51 |
| K a | 0.5958 | 0.4868 | 0.1423 | 0.0395 | 0.0695 | 0.0790 | 0.0626 | 4.95 |
| K a | 0.3381 | 0.0150 | 0.6364 | 0.0383 | 0.0683 | 0.0941 | 0.0669 | 5.28 |
| Br a | 0.1988 | 0.9484 | 0.9547 | 0.0214 | 0.0316 | 0.0497 | 0.0342 | 2.70 |
| Br a | 0.4143 | 0.0740 | 0.0786 | 0.0204 | 0.0275 | 0.0447 | 0.0308 | 2.43 |
| Br a | 0.6847 | 0.0142 | 0.8733 | 0.0199 | 0.0265 | 0.0627 | 0.0364 | 2.87 |
| Br a | 0.9093 | 0.1530 | 0.0074 | 0.0204 | 0.0269 | 0.0515 | 0.0329 | 2.60 |
| Br a | 0.1202 | 0.8836 | 0.7640 | 0.0287 | 0.0492 | 0.0766 | 0.0515 | 4.07 |
| Br a | 0.9900 | 0.2287 | 0.1880 | 0.0303 | 0.0423 | 0.0530 | 0.0419 | 3.31 |
| Br a | 0.4834 | 0.2737 | 0.6850 | 0.0308 | 0.0451 | 0.0667 | 0.0475 | 3.75 |
| Br a | 0.2263 | 0.6086 | 0.2739 | 0.0271 | 0.0518 | 0.0643 | 0.0477 | 3.77 |
| Br a | 0.1778 | 0.1123 | 0.7937 | 0.0206 | 0.0496 | 0.0683 | 0.0462 | 3.65 |
| Br a | 0.6097 | 0.5885 | 0.7363 | 0.0280 | 0.0403 | 0.0960 | 0.0547 | 4.32 |
| Br a | 0.5420 | 0.3826 | 0.2985 | 0.0217 | 0.0503 | 0.0669 | 0.0463 | 3.65 |
| Br a | 0.0350 | 0.2183 | 0.6170 | 0.0210 | 0.0463 | 0.0755 | 0.0476 | 3.76 |
| Br a | 0.4870 | 0.2864 | 0.1173 | 0.0209 | 0.0489 | 0.0725 | 0.0474 | 3.75 |
| Br a | 0.4308 | 0.7486 | 0.8931 | 0.0310 | 0.0394 | 0.1347 | 0.0683 | 5.40 |
| Br a | 0.4078 | 0.7416 | 0.3987 | 0.0288 | 0.0434 | 0.1009 | 0.0577 | 4.56 |
| Br a | 0.9064 | 0.0503 | 0.3384 | 0.0282 | 0.0491 | 0.1163 | 0.0645 | 5.10 |
| Br a | 0.2495 | 0.9681 | 0.4698 | 0.0353 | 0.0569 | 0.2444 | 0.1122 | 8.86 |
| Br a | 0.4634 | 0.5345 | 0.9753 | 0.0358 | 0.0550 | 0.2559 | 0.1156 | 9.13 |
| Br a | 0.2107 | 0.4489 | 0.8433 | 0.0303 | 0.0476 | 0.1178 | 0.0652 | 5.15 |
| Br a | 0.0856 | 0.4508 | 0.1689 | 0.0278 | 0.0491 | 0.0552 | 0.0440 | 3.48 |
| Br a | 0.7971 | 0.0507 | 0.6632 | 0.0255 | 0.0520 | 0.0566 | 0.0447 | 3.53 |
| Br a | 0.9288 | 0.8199 | 0.3198 | 0.0290 | 0.0451 | 0.0662 | 0.0468 | 3.69 |
| Br a | 0.0221 | 0.6721 | 0.8129 | 0.0276 | 0.0500 | 0.0701 | 0.0492 | 3.89 |
| Br a | 0.7528 | 0.9260 | 0.5095 | 0.0343 | 0.0435 | 0.0605 | 0.0461 | 3.64 |
| Br a | 0.9272 | 0.5769 | 0.0104 | 0.0355 | 0.0439 | 0.0592 | 0.0462 | 3.65 |
| Br a | 0.8831 | 0.3643 | 0.0037 | 0.0325 | 0.0477 | 0.1104 | 0.0635 | 5.02 |
| Br a | 0.5046 | 0.1396 | 0.4992 | 0.0350 | 0.0482 | 0.1071 | 0.0634 | 5.01 |
| Br a | 0.9498 | 0.2589 | 0.4092 | 0.0273 | 0.0439 | 0.0621 | 0.0444 | 3.51 |
| Br a | 0.4526 | 0.2364 | 0.9057 | 0.0279 | 0.0469 | 0.0758 | 0.0502 | 3.96 |
| Br a | 0.2010 | 0.7647 | 0.1115 | 0.0282 | 0.0429 | 0.0875 | 0.0529 | 4.17 |
| Br a | 0.2515 | 0.7264 | 0.6057 | 0.0267 | 0.0460 | 0.1019 | 0.0582 | 4.59 |
| Br a | 0.6779 | 0.8059 | 0.6856 | 0.0299 | 0.0554 | 0.0708 | 0.0521 | 4.11 |
| Br a | 0.7094 | 0.6840 | 0.1927 | 0.0307 | 0.0446 | 0.0698 | 0.0483 | 3.82 |
| Br a | 0.8554 | 0.3354 | 0.7901 | 0.0322 | 0.0625 | 0.1151 | 0.0699 | 5.52 |
| Br a | 0.4322 | 0.1605 | 0.2873 | 0.0301 | 0.0533 | 0.1000 | 0.0612 | 4.83 |
| Br a | 0.8658 | 0.6420 | 0.5167 | 0.0285 | 0.0409 | 0.0687 | 0.0460 | 3.63 |
| Te a | 0.3179 | 0.7467 | 0.2656 | 0.0235 | 0.0311 | 0.0428 | 0.0324 | 2.56 |
| Te a | 0.3454 | 0.7441 | 0.7599 | 0.0239 | 0.0315 | 0.0553 | 0.0369 | 2.92 |
| Te a | 0.2336 | 0.2887 | 0.2434 | 0.0200 | 0.0285 | 0.0396 | 0.0294 | 2.32 |
| Te a | 0.7830 | 0.2097 | 0.7414 | 0.0212 | 0.0285 | 0.0420 | 0.0306 | 2.41 |
| Te a | 0.8789 | 0.0560 | 0.4837 | 0.0258 | 0.0362 | 0.0654 | 0.0425 | 3.35 |
| Te a | 0.1771 | 0.4469 | 0.9893 | 0.0259 | 0.0377 | 0.0759 | 0.0465 | 3.67 |
| Er a | 0.8138 | 0.8385 | 0.1723 | 0.0261 | 0.0395 | 0.0480 | 0.0379 | 2.99 |
| Er a | 0.9337 | 0.6534 | 0.6646 | 0.0281 | 0.0402 | 0.0553 | 0.0412 | 3.25 |
| Er a | 0.6627 | 0.3943 | 0.4365 | 0.0208 | 0.0221 | 0.0309 | 0.0246 | 1.94 |
| Er a | 0.3015 | 0.1010 | 0.9331 | 0.0195 | 0.0224 | 0.0343 | 0.0254 | 2.01 |
| Er a | 0.8037 | 0.0043 | 0.0155 | 0.0216 | 0.0251 | 0.0288 | 0.0252 | 1.99 |
| Er a | 0.0842 | 0.4849 | 0.5076 | 0.0228 | 0.0255 | 0.0307 | 0.0263 | 2.08 |

| T (K) | Mean U of Cl | Mean U of K | Mean U of Br | Mean U of Te | Mean U of Er |
| --- | --- | --- | --- | --- | --- |
| 0 | 0.0044 | 0.0061 | 0.0036 | 0.0021 | 0.0018 |
| 100 | 0.0142 | 0.0225 | 0.0184 | 0.0124 | 0.0102 |
| 200 | 0.0268 | 0.0435 | 0.0360 | 0.0243 | 0.0201 |
| 300 | 0.0398 | 0.0648 | 0.0538 | 0.0364 | 0.0301 |
| 400 | 0.0528 | 0.0861 | 0.0716 | 0.0484 | 0.0401 |
| 600 | 0.0790 | 0.1290 | 0.1073 | 0.0726 | 0.0601 |
| 900 | 0.1183 | 0.1934 | 0.1609 | 0.1089 | 0.0901 |

#### The strongest X-ray line, worked through

For 0 2 −2, d = 6.0222 Å, so 2θ = 14.70° and sin θ/λ = 0.0830 per Å. Each element's sum is over its atoms in the calculated cell of 58, and holds their phases and thermal factors.

| Element | f (electrons) | Sum, real part | Imaginary part |
| --- | --- | --- | --- |
| Cl | 15.73 | −1.482 | −1.714 |
| K | 17.24 | −0.320 | −1.859 |
| Br | 33.17 | 3.579 | 3.447 |
| Te | 49.22 | 5.105 | −0.013 |
| Er | 64.88 | 2.742 | 0.656 |

Adding f times each sum gives |F| = 528.1 electrons. The line's strength is |F|² times the number of equivalent reflections, 2, times the Lorentz and polarisation factor (1 + cos²2θ)/(sin²θ·cos θ) = 119.3. Neutrons have the same form without the factor 1 + cos²2θ.

#### Lines

From 2θ = 3.1° to 70°, 957 distinct reflections reach 1% of the strongest for X-rays or for neutrons. These are the 150 strongest. Reflections that overlap are listed apart.

| h k l | d (Å) | 2θ (°) | Equivalents | X-ray F (electrons) | X-ray strength (strongest = 100) | Neutron F (fm) | Neutron strength (strongest = 100) |
| --- | --- | --- | --- | --- | --- | --- | --- |
| 0 0 1 | 17.4044 | 5.07 | 2 | 31.8 | 3.1 | 12.7 | 18.9 |
| 0 1 0 | 16.9378 | 5.21 | 2 | 52.1 | 7.9 | 10.5 | 12.0 |
| 0 1 1 | 12.2347 | 7.22 | 2 | 95.5 | 13.8 | 41.7 | 100.0 |
| 0 1 −1 | 12.0444 | 7.33 | 2 | 130.6 | 24.9 | 37.1 | 76.4 |
| 0 0 2 | 8.7022 | 10.16 | 2 | 36.0 | 1.0 | 19.0 | 10.5 |
| 0 2 0 | 8.4689 | 10.44 | 2 | 78.6 | 4.4 | 19.3 | 10.3 |
| 0 1 2 | 7.7902 | 11.35 | 2 | 208.6 | 26.4 | 31.2 | 22.7 |
| 0 1 −2 | 7.6915 | 11.50 | 2 | 201.5 | 24.0 | 30.6 | 21.3 |
| 0 2 1 | 7.6626 | 11.54 | 2 | 239.0 | 33.5 | 26.4 | 15.8 |
| 0 2 −1 | 7.5686 | 11.68 | 2 | 160.0 | 14.6 | 35.7 | 28.1 |
| 1 0 0 | 6.6935 | 13.22 | 2 | 158.3 | 11.1 | 21.3 | 7.8 |
| 1 1 0 | 6.6728 | 13.26 | 2 | 141.7 | 8.9 | 24.5 | 10.3 |
| 0 2 2 | 6.1173 | 14.47 | 2 | 492.7 | 89.9 | 69.9 | 70.6 |
| 0 2 −2 | 6.0222 | 14.70 | 2 | 528.1 | 100.0 | 60.1 | 50.6 |
| 1 1 2 | 5.8411 | 15.16 | 2 | 200.7 | 13.6 | 32.8 | 14.2 |
| 1 0 2 | 5.8337 | 15.18 | 2 | 211.1 | 15.0 | 28.1 | 10.4 |
| 1 2 1 | 5.8138 | 15.23 | 2 | 202.8 | 13.7 | 21.4 | 6.0 |
| 0 3 0 | 5.6459 | 15.68 | 2 | 232.8 | 17.0 | 23.6 | 6.8 |
| 1 0 −2 | 4.8990 | 18.09 | 2 | 197.0 | 9.1 | 40.0 | 14.9 |
| 1 1 −2 | 4.8785 | 18.17 | 2 | 231.0 | 12.4 | 34.1 | 10.8 |
| 1 1 3 | 4.8428 | 18.30 | 2 | 258.7 | 15.3 | 39.4 | 14.1 |
| 1 0 3 | 4.8326 | 18.34 | 2 | 255.1 | 14.8 | 45.2 | 18.5 |
| 1 −2 0 | 4.8248 | 18.37 | 2 | 219.6 | 10.9 | 48.0 | 20.8 |
| 1 −2 1 | 4.8001 | 18.47 | 2 | 212.1 | 10.1 | 30.2 | 8.1 |
| 1 3 1 | 4.7913 | 18.50 | 2 | 201.9 | 9.1 | 34.6 | 10.7 |
| 1 3 0 | 4.7864 | 18.52 | 2 | 278.5 | 17.3 | 31.9 | 9.1 |
| 0 0 4 | 4.3511 | 20.39 | 2 | 391.7 | 28.1 | 52.4 | 20.2 |
| 1 1 −3 | 4.0258 | 22.06 | 2 | 309.8 | 14.9 | 33.8 | 7.2 |
| 1 −3 1 | 3.9441 | 22.52 | 2 | 298.3 | 13.3 | 40.8 | 10.1 |
| 1 4 1 | 3.9373 | 22.56 | 2 | 374.6 | 20.8 | 37.3 | 8.4 |
| 1 2 4 | 3.7999 | 23.39 | 2 | 311.6 | 13.4 | 29.6 | 5.0 |
| −1 3 1 | 3.7854 | 23.48 | 2 | 300.0 | 12.3 | 53.7 | 16.1 |
| 1 4 −1 | 3.7398 | 23.77 | 2 | 381.9 | 19.4 | 58.0 | 18.4 |
| 0 3 4 | 3.4728 | 25.63 | 2 | 147.9 | 2.5 | 55.1 | 14.4 |
| 0 4 3 | 3.4461 | 25.83 | 2 | 149.1 | 2.5 | 59.5 | 16.5 |
| 0 3 −4 | 3.4206 | 26.03 | 2 | 149.6 | 2.5 | 60.9 | 17.1 |
| 0 4 −3 | 3.3950 | 26.23 | 2 | 159.6 | 2.8 | 50.3 | 11.5 |
| 2 2 1 | 3.3946 | 26.23 | 2 | 55.9 | 0.3 | 47.1 | 10.0 |
| 2 1 2 | 3.3946 | 26.23 | 2 | 212.9 | 4.9 | 50.9 | 11.7 |
| 1 1 5 | 3.3500 | 26.59 | 2 | 294.2 | 9.1 | 66.9 | 19.8 |
| 2 0 0 | 3.3467 | 26.61 | 2 | 296.4 | 9.2 | 64.2 | 18.1 |
| 1 0 5 | 3.3427 | 26.65 | 2 | 308.2 | 9.9 | 76.8 | 25.9 |
| 2 2 0 | 3.3364 | 26.70 | 2 | 352.9 | 13.0 | 58.6 | 15.0 |
| 2 0 2 | 3.3296 | 26.75 | 2 | 80.1 | 0.7 | 63.7 | 17.7 |
| 2 2 2 | 3.3272 | 26.77 | 2 | 136.6 | 1.9 | 50.8 | 11.2 |
| 1 −4 0 | 3.3062 | 26.95 | 2 | 323.7 | 10.7 | 69.6 | 20.8 |
| 1 −4 1 | 3.2944 | 27.04 | 2 | 221.4 | 5.0 | 63.1 | 17.0 |
| 1 5 1 | 3.2893 | 27.09 | 2 | 210.4 | 4.5 | 56.3 | 13.5 |
| 1 5 0 | 3.2840 | 27.13 | 2 | 258.3 | 6.7 | 72.8 | 22.5 |
| 1 2 −4 | 3.2356 | 27.55 | 2 | 22.7 | 0.1 | 51.1 | 10.8 |
| 1 2 5 | 3.2328 | 27.57 | 2 | 253.3 | 6.2 | 86.0 | 30.4 |
| 1 −1 5 | 3.2131 | 27.74 | 2 | 344.8 | 11.4 | 76.3 | 23.7 |
| 2 3 1 | 3.2041 | 27.82 | 2 | 276.4 | 7.3 | 54.2 | 11.9 |
| −1 4 1 | 3.2038 | 27.82 | 2 | 434.9 | 18.1 | 113.0 | 51.7 |
| 2 0 −1 | 3.1827 | 28.01 | 2 | 188.3 | 3.3 | 50.9 | 10.3 |
| 1 5 2 | 3.1826 | 28.01 | 2 | 114.5 | 1.2 | 76.3 | 23.3 |
| 1 −4 2 | 3.1719 | 28.11 | 2 | 183.6 | 3.2 | 77.5 | 23.8 |
| 2 −1 0 | 3.1708 | 28.12 | 2 | 445.5 | 18.5 | 89.4 | 31.7 |
| 2 2 −1 | 3.1704 | 28.12 | 2 | 226.9 | 4.8 | 56.4 | 12.6 |
| 1 5 −1 | 3.1682 | 28.14 | 2 | 518.9 | 25.1 | 121.5 | 58.5 |
| 2 3 0 | 3.1533 | 28.28 | 2 | 358.9 | 11.9 | 87.8 | 30.2 |
| 0 4 4 | 3.0587 | 29.17 | 2 | 234.0 | 4.7 | 110.5 | 45.1 |
| −1 2 4 | 3.0541 | 29.22 | 2 | 134.1 | 1.5 | 55.1 | 11.2 |
| −2 1 1 | 3.0317 | 29.44 | 2 | 513.1 | 22.3 | 103.4 | 38.9 |
| −1 4 2 | 3.0154 | 29.60 | 2 | 306.8 | 7.9 | 58.6 | 12.4 |
| 0 4 −4 | 3.0111 | 29.64 | 2 | 167.2 | 2.3 | 111.7 | 44.8 |
| 2 3 −1 | 3.0106 | 29.65 | 2 | 397.7 | 13.2 | 99.5 | 35.5 |
| 2 3 3 | 3.0029 | 29.73 | 2 | 183.1 | 2.8 | 54.6 | 10.6 |
| 2 −1 3 | 3.0006 | 29.75 | 2 | 115.2 | 1.1 | 59.7 | 12.7 |
| 1 −4 3 | 2.9714 | 30.05 | 2 | 183.9 | 2.7 | 57.2 | 11.5 |
| 2 4 0 | 2.9078 | 30.72 | 2 | 231.5 | 4.1 | 57.1 | 10.9 |
| 0 0 6 | 2.9007 | 30.80 | 2 | 289.0 | 6.4 | 61.8 | 12.7 |
| 1 0 −5 | 2.8843 | 30.98 | 2 | 293.3 | 6.5 | 99.9 | 33.0 |
| 1 1 −5 | 2.8763 | 31.07 | 2 | 354.1 | 9.5 | 111.2 | 40.6 |
| 1 1 6 | 2.8602 | 31.25 | 2 | 680.4 | 34.5 | 168.8 | 92.6 |
| 1 0 6 | 2.8543 | 31.31 | 2 | 750.0 | 41.7 | 161.9 | 84.8 |
| −2 1 2 | 2.8314 | 31.57 | 2 | 371.0 | 10.0 | 104.2 | 34.6 |
| 1 −5 0 | 2.8150 | 31.76 | 2 | 688.2 | 34.1 | 137.0 | 59.2 |
| −1 1 5 | 2.8115 | 31.80 | 2 | 160.2 | 1.8 | 62.4 | 12.2 |
| 2 3 −2 | 2.8095 | 31.83 | 2 | 451.2 | 14.6 | 108.5 | 37.0 |
| 1 −5 1 | 2.8065 | 31.86 | 2 | 316.5 | 7.2 | 101.7 | 32.4 |
| 1 6 1 | 2.8026 | 31.91 | 2 | 417.4 | 12.4 | 120.7 | 45.5 |
| 2 3 4 | 2.8001 | 31.94 | 2 | 222.0 | 3.5 | 70.2 | 15.4 |
| 1 6 0 | 2.7981 | 31.96 | 2 | 632.8 | 28.4 | 112.0 | 39.1 |
| 2 −1 4 | 2.7935 | 32.01 | 2 | 202.0 | 2.9 | 67.8 | 14.3 |
| 1 2 6 | 2.7873 | 32.09 | 2 | 484.2 | 16.5 | 106.2 | 34.9 |
| 1 −1 6 | 2.7712 | 32.28 | 2 | 448.5 | 14.0 | 105.5 | 34.1 |
| 0 2 6 | 2.7575 | 32.44 | 2 | 363.1 | 9.1 | 81.1 | 19.9 |
| −1 5 1 | 2.7520 | 32.51 | 2 | 335.9 | 7.7 | 79.1 | 18.9 |
| 1 6 −1 | 2.7244 | 32.85 | 2 | 282.1 | 5.3 | 65.6 | 12.8 |
| −1 2 5 | 2.6747 | 33.48 | 2 | 395.8 | 10.1 | 46.6 | 6.2 |
| −2 2 2 | 2.6568 | 33.71 | 2 | 576.3 | 21.0 | 117.0 | 38.6 |
| 0 5 −4 | 2.6529 | 33.76 | 2 | 253.0 | 4.0 | 64.3 | 11.6 |
| 2 4 −2 | 2.6297 | 34.07 | 2 | 508.9 | 16.0 | 121.1 | 40.6 |
| 1 1 7 | 2.4847 | 36.12 | 2 | 237.2 | 3.1 | 68.0 | 11.5 |
| 2 4 −3 | 2.4421 | 36.77 | 2 | 257.2 | 3.5 | 65.2 | 10.2 |
| 1 −6 1 | 2.4343 | 36.90 | 2 | 470.2 | 11.5 | 109.8 | 28.8 |
| 1 7 1 | 2.4313 | 36.94 | 2 | 450.5 | 10.5 | 86.4 | 17.8 |
| 2 −2 5 | 2.4289 | 36.98 | 2 | 386.9 | 7.7 | 71.2 | 12.1 |
| 1 7 2 | 2.3887 | 37.63 | 2 | 241.8 | 2.9 | 75.4 | 13.1 |
| 1 0 −7 | 2.2055 | 40.88 | 2 | 371.5 | 5.7 | 79.7 | 12.6 |
| 1 1 −7 | 2.2008 | 40.98 | 2 | 365.2 | 5.5 | 77.4 | 11.9 |
| 0 0 8 | 2.1756 | 41.47 | 2 | 297.9 | 3.6 | 73.7 | 10.5 |
| 1 2 8 | 2.1588 | 41.81 | 2 | 454.9 | 8.1 | 90.1 | 15.5 |
| 1 −1 8 | 2.1481 | 42.03 | 2 | 441.4 | 7.6 | 73.7 | 10.3 |
| −1 7 1 | 2.1215 | 42.58 | 2 | 384.0 | 5.6 | 79.2 | 11.6 |
| 1 8 −1 | 2.1042 | 42.95 | 2 | 253.7 | 2.4 | 85.3 | 13.3 |
| −3 1 1 | 2.0997 | 43.04 | 2 | 268.1 | 2.6 | 77.5 | 10.9 |
| 3 4 −1 | 2.0878 | 43.30 | 2 | 365.4 | 4.9 | 83.9 | 12.6 |
| 3 4 4 | 2.0817 | 43.43 | 2 | 384.6 | 5.3 | 99.4 | 17.6 |
| 3 −1 4 | 2.0815 | 43.44 | 2 | 396.4 | 5.7 | 101.5 | 18.4 |
| −1 7 2 | 2.0654 | 43.79 | 2 | 323.5 | 3.7 | 84.4 | 12.5 |
| 1 8 −2 | 2.0426 | 44.31 | 2 | 351.9 | 4.3 | 78.6 | 10.7 |
| 0 6 6 | 2.0391 | 44.39 | 2 | 430.9 | 6.4 | 108.4 | 20.2 |
| 0 5 7 | 2.0196 | 44.84 | 2 | 396.9 | 5.3 | 100.5 | 17.0 |
| −3 1 2 | 2.0169 | 44.91 | 2 | 368.5 | 4.5 | 92.1 | 14.3 |
| −3 2 1 | 2.0113 | 45.04 | 2 | 340.2 | 3.8 | 80.8 | 10.9 |
| 0 6 −6 | 2.0074 | 45.13 | 2 | 470.8 | 7.3 | 106.5 | 18.9 |
| 3 4 −2 | 2.0042 | 45.21 | 2 | 461.4 | 7.0 | 111.7 | 20.8 |
| 3 4 5 | 1.9967 | 45.39 | 2 | 319.8 | 3.3 | 88.3 | 12.9 |
| 3 5 −1 | 1.9966 | 45.39 | 2 | 390.6 | 5.0 | 92.8 | 14.3 |
| 3 −1 5 | 1.9944 | 45.44 | 2 | 380.2 | 4.7 | 87.1 | 12.5 |
| 3 5 4 | 1.9934 | 45.46 | 2 | 263.5 | 2.3 | 83.8 | 11.6 |
| 3 −2 4 | 1.9931 | 45.47 | 2 | 345.0 | 3.9 | 80.5 | 10.7 |
| 0 5 −7 | 1.9896 | 45.56 | 2 | 506.8 | 8.3 | 115.5 | 21.9 |
| 2 6 6 | 1.9890 | 45.57 | 2 | 370.6 | 4.4 | 95.5 | 15.0 |
| 2 −4 6 | 1.9749 | 45.91 | 2 | 406.6 | 5.3 | 105.6 | 18.1 |
| 1 2 −8 | 1.9349 | 46.92 | 2 | 339.3 | 3.5 | 81.1 | 10.3 |
| −3 1 3 | 1.9194 | 47.32 | 2 | 430.3 | 5.5 | 109.8 | 18.5 |
| 3 5 5 | 1.9187 | 47.34 | 2 | 322.7 | 3.1 | 90.2 | 12.5 |
| 3 −2 5 | 1.9158 | 47.42 | 2 | 347.6 | 3.6 | 90.1 | 12.5 |
| 3 4 −3 | 1.9066 | 47.66 | 2 | 384.3 | 4.3 | 85.2 | 11.0 |
| −1 2 8 | 1.8997 | 47.84 | 2 | 375.2 | 4.1 | 105.1 | 16.7 |
| 1 3 −8 | 1.8829 | 48.30 | 2 | 322.3 | 3.0 | 91.4 | 12.4 |
| 0 6 7 | 1.8805 | 48.36 | 2 | 332.0 | 3.1 | 86.2 | 11.0 |
| −1 8 2 | 1.8575 | 49.00 | 2 | 396.6 | 4.3 | 95.6 | 13.3 |
| 1 9 −2 | 1.8387 | 49.54 | 2 | 329.8 | 2.9 | 97.8 | 13.6 |
| 2 7 7 | 1.7493 | 52.25 | 2 | 274.6 | 1.8 | 108.1 | 15.2 |
| 0 7 7 | 1.7478 | 52.30 | 2 | 302.5 | 2.2 | 99.1 | 12.8 |
| 2 −5 7 | 1.7345 | 52.73 | 2 | 219.6 | 1.1 | 94.0 | 11.3 |
| −1 2 9 | 1.7250 | 53.05 | 2 | 424.7 | 4.1 | 100.0 | 12.7 |
| 1 3 −9 | 1.7111 | 53.51 | 2 | 401.4 | 3.6 | 116.9 | 17.2 |
| 4 1 4 | 1.6891 | 54.26 | 2 | 330.5 | 2.4 | 90.6 | 10.1 |
| 2 5 −7 | 1.6869 | 54.34 | 2 | 387.0 | 3.3 | 113.6 | 15.8 |
| 2 9 5 | 1.6704 | 54.92 | 2 | 346.2 | 2.5 | 96.4 | 11.2 |
| 2 −7 5 | 1.6609 | 55.26 | 2 | 396.5 | 3.3 | 103.6 | 12.8 |
| 0 7 8 | 1.6306 | 56.38 | 2 | 416.4 | 3.5 | 104.9 | 12.7 |
| 2 4 −8 | 1.6178 | 56.87 | 2 | 383.5 | 2.9 | 97.3 | 10.8 |
| 0 7 −8 | 1.6053 | 57.35 | 2 | 377.6 | 2.7 | 96.4 | 10.4 |
| −2 3 8 | 1.5839 | 58.20 | 2 | 323.2 | 1.9 | 102.7 | 11.6 |

### Limits

As a test, six supercells were drawn from the harmonic phonons' own distribution of displacements, with zero-point motion. This is the rms force that the harmonic constants miss in them, as a share of the whole, at the first of 100, 300 and 600 K where it passes 40%. The test's supercell is smaller than the phonons', and has harmonic constants of its own. A large share need not shift an element's mean frequency much.

| T (K) | All atoms of ordering F1-117 | Cl | K | Br | Te | Er |
| --- | --- | --- | --- | --- | --- | --- |
| 300 | 36% | 33% | 53% | 38% | 35% | 30% |
| 600 | 50% | 44% | 74% | 53% | 43% | 43% |

| T (K) | All atoms of ordering F1-1 | Cl | K | Br | Te | Er |
| --- | --- | --- | --- | --- | --- | --- |
| 300 | 34% | 32% | 56% | 37% | 32% | 29% |
| 600 | 49% | 40% | 81% | 53% | 42% | 40% |

| T (K) | All atoms of ordering F1-771 | Cl | K | Br | Te | Er |
| --- | --- | --- | --- | --- | --- | --- |
| 300 | 38% | 31% | 74% | 40% | 35% | 29% |
| 600 | 49% | 45% | 73% | 51% | 50% | 37% |

Texture, absorption, anomalous scattering and diffuse scattering are left out. Each ordering is periodic, so lines that come only from its order would be weaker, broader or absent in a disordered sample. With the force constants interpolated between the supercell's own wave vectors, ordering F1-117 has imaginary modes down to 0.08i THz, which are left out of any sum that meets them. At q = (0, 0, 1/4) in the conventional cell's reciprocal axes, interpolation gives 0.08i THz, and a supercell that holds that wave vector gives 0.13 THz. So that mode is an artefact of the interpolation. With the force constants interpolated between the supercell's own wave vectors, ordering F1-771 has imaginary modes down to 0.16i THz, which are left out of any sum that meets them. At q = (1/2, 1/2, 0) in the conventional cell's reciprocal axes, interpolation gives 0.16i THz, and a supercell that holds that wave vector gives 0.12i THz. So the potential has a weak instability there, and values that hang on the lowest modes are unsure. In ordering F1-117 50% of the rms force at 600 K isn't harmonic, so its values at that temperature and above are rough. For K in ordering F1-117 53% of the rms force isn't harmonic at 300 K, so that element's motion is rough from there. In ordering F1-1 49% of the rms force at 600 K isn't harmonic, so its values at that temperature and above are rough. For K in ordering F1-1 56% of the rms force isn't harmonic at 300 K, so that element's motion is rough from there. In ordering F1-771 49% of the rms force at 600 K isn't harmonic, so its values at that temperature and above are rough. For K in ordering F1-771 74% of the rms force isn't harmonic at 300 K, so that element's motion is rough from there. No separate long-range electric term is added to the phonons, so the splitting of longitudinal from transverse optical modes is missing at Γ and rough near it.

## Local structure and the atoms' vibrations of polymorph F1

The phonons here are calculated in the learned interatomic potential that was used for the structure search.

Total scattering and X-ray absorption fine structure see distances between atoms, blurred by vibration. Neighbours tend to move together, so the blur is less than their separate motions would give. For two atoms joined by the unit vector d, the mean square relative displacement is σ² = d·U₁·d + d·U₂·d − 2⟨(d·u₁)(d·u₂)⟩, where U is an atom's own mean square displacement and the last term is summed over all the phonons with their phases.

Polymorph F1 is an ensemble of orderings. This covers ordering F1-117 (P1, 58 atoms), ordering F1-1 (P1, 58 atoms) and ordering F1-771 (P1, 58 atoms), which stand for 59%, 34% and 6% of its weight at 300 K, each for itself and for any uncalculated orderings that are assigned to it.

### Ordering F1-117

The phonons are the learned potential's, from a supercell of 1218 atoms and a mesh of 12×4×4 wave vectors. Distances are those of its static structure, with no thermal expansion.

#### Near contacts

Each row is a set of contacts that symmetry makes equal, in the first shell of its two elements. Two elements are listed if their shortest distance is within 1.25 times the larger of their nearest-neighbour distances. A shell ends at the widest gap in their distances that begins within 1.35 times the shortest. σ² is in Å². The last column is the share of the two atoms' separate motion at 300 K that their moving together removes.

| Pair | Length (Å) | In the primitive cell | σ² at 20 K | σ² at 100 K | σ² at 200 K | σ² at 300 K | σ² at 450 K | σ² at 600 K | Correlation |
| --- | --- | --- | --- | --- | --- | --- | --- | --- | --- |
| K–Cl | 3.084 | 1 | 0.0063 | 0.0091 | 0.0153 | 0.0221 | 0.0325 | 0.0431 | 75% |
| Te–Cl | 3.167 | 1 | 0.0053 | 0.0097 | 0.0174 | 0.0255 | 0.0378 | 0.0502 | 61% |
| Er–Cl | 2.559 | 1 | 0.0023 | 0.0025 | 0.0034 | 0.0045 | 0.0064 | 0.0084 | 89% |
| Er–Cl | 2.587 | 1 | 0.0024 | 0.0026 | 0.0036 | 0.0048 | 0.0069 | 0.0090 | 91% |
| Er–Cl | 2.596 | 1 | 0.0025 | 0.0027 | 0.0038 | 0.0051 | 0.0073 | 0.0096 | 92% |
| Er–Cl | 2.599 | 1 | 0.0024 | 0.0027 | 0.0037 | 0.0050 | 0.0071 | 0.0093 | 90% |
| Er–Cl | 2.606 | 1 | 0.0025 | 0.0027 | 0.0037 | 0.0051 | 0.0072 | 0.0095 | 90% |
| Er–Cl | 2.611 | 1 | 0.0025 | 0.0028 | 0.0039 | 0.0052 | 0.0075 | 0.0098 | 89% |
| Er–Cl | 2.616 | 1 | 0.0025 | 0.0028 | 0.0039 | 0.0053 | 0.0076 | 0.0099 | 89% |
| Er–Cl | 2.618 | 1 | 0.0025 | 0.0028 | 0.0039 | 0.0053 | 0.0076 | 0.0100 | 89% |
| Er–Cl | 2.634 | 1 | 0.0026 | 0.0029 | 0.0041 | 0.0055 | 0.0079 | 0.0104 | 88% |
| Er–Cl | 2.640 | 1 | 0.0026 | 0.0030 | 0.0042 | 0.0058 | 0.0083 | 0.0109 | 88% |
| Er–Cl | 2.646 | 1 | 0.0026 | 0.0030 | 0.0042 | 0.0058 | 0.0083 | 0.0110 | 88% |
| Er–Cl | 2.658 | 1 | 0.0027 | 0.0031 | 0.0044 | 0.0061 | 0.0088 | 0.0115 | 87% |
| Er–Cl | 2.661 | 1 | 0.0027 | 0.0031 | 0.0045 | 0.0062 | 0.0089 | 0.0117 | 89% |
| Er–Cl | 2.669 | 1 | 0.0027 | 0.0032 | 0.0047 | 0.0064 | 0.0093 | 0.0122 | 88% |
| Er–Cl | 2.670 | 1 | 0.0028 | 0.0032 | 0.0046 | 0.0063 | 0.0091 | 0.0120 | 85% |
| K–Br | 3.166 | 1 | 0.0050 | 0.0075 | 0.0128 | 0.0186 | 0.0275 | 0.0365 | 80% |
| K–Br | 3.267 | 1 | 0.0061 | 0.0108 | 0.0195 | 0.0286 | 0.0424 | 0.0564 | 77% |
| K–Br | 3.314 | 1 | 0.0067 | 0.0126 | 0.0231 | 0.0340 | 0.0506 | 0.0673 | 70% |
| K–Br | 3.321 | 1 | 0.0069 | 0.0127 | 0.0232 | 0.0342 | 0.0508 | 0.0676 | 76% |
| K–Br | 3.324 | 1 | 0.0067 | 0.0123 | 0.0225 | 0.0331 | 0.0492 | 0.0654 | 66% |
| K–Br | 3.380 | 1 | 0.0064 | 0.0120 | 0.0218 | 0.0321 | 0.0478 | 0.0635 | 68% |
| K–Br | 3.401 | 1 | 0.0080 | 0.0167 | 0.0311 | 0.0461 | 0.0687 | 0.0914 | 58% |
| K–Br | 3.470 | 1 | 0.0079 | 0.0166 | 0.0311 | 0.0460 | 0.0685 | 0.0911 | 57% |
| K–Br | 3.479 | 1 | 0.0072 | 0.0148 | 0.0273 | 0.0403 | 0.0601 | 0.0799 | 53% |
| K–Br | 3.479 | 1 | 0.0095 | 0.0230 | 0.0437 | 0.0650 | 0.0970 | 0.1292 | 45% |
| K–Br | 3.481 | 1 | 0.0084 | 0.0188 | 0.0355 | 0.0526 | 0.0784 | 0.1044 | 59% |
| K–Br | 3.562 | 1 | 0.0115 | 0.0322 | 0.0621 | 0.0925 | 0.1383 | 0.1841 | 25% |
| K–Br | 3.574 | 1 | 0.0112 | 0.0313 | 0.0604 | 0.0900 | 0.1345 | 0.1791 | 17% |
| K–Br | 3.602 | 1 | 0.0101 | 0.0253 | 0.0483 | 0.0718 | 0.1073 | 0.1429 | 45% |
| K–Br | 3.765 | 1 | 0.0112 | 0.0316 | 0.0609 | 0.0907 | 0.1356 | 0.1806 | 13% |
| K–Br | 3.795 | 1 | 0.0146 | 0.0465 | 0.0907 | 0.1354 | 0.2027 | 0.2701 | 18% |
| K–Br | 3.799 | 1 | 0.0141 | 0.0457 | 0.0892 | 0.1332 | 0.1994 | 0.2657 | 9% |
| Te–Br | 2.452 | 1 | 0.0013 | 0.0014 | 0.0018 | 0.0024 | 0.0034 | 0.0045 | 96% |
| Te–Br | 2.459 | 1 | 0.0014 | 0.0014 | 0.0019 | 0.0026 | 0.0036 | 0.0047 | 96% |
| Te–Br | 2.480 | 1 | 0.0014 | 0.0016 | 0.0022 | 0.0030 | 0.0043 | 0.0057 | 94% |
| Te–Br | 2.484 | 1 | 0.0014 | 0.0015 | 0.0021 | 0.0028 | 0.0039 | 0.0051 | 96% |
| Te–Br | 2.486 | 1 | 0.0014 | 0.0017 | 0.0023 | 0.0032 | 0.0045 | 0.0059 | 93% |
| Te–Br | 2.486 | 1 | 0.0014 | 0.0016 | 0.0021 | 0.0029 | 0.0041 | 0.0053 | 94% |
| Te–Br | 2.487 | 1 | 0.0014 | 0.0015 | 0.0021 | 0.0028 | 0.0040 | 0.0052 | 97% |
| Te–Br | 2.488 | 1 | 0.0014 | 0.0016 | 0.0021 | 0.0029 | 0.0041 | 0.0054 | 95% |
| Te–Br | 2.489 | 1 | 0.0015 | 0.0016 | 0.0023 | 0.0031 | 0.0045 | 0.0059 | 96% |
| Te–Br | 2.489 | 1 | 0.0015 | 0.0016 | 0.0023 | 0.0031 | 0.0044 | 0.0057 | 96% |
| Te–Br | 2.493 | 1 | 0.0015 | 0.0017 | 0.0023 | 0.0032 | 0.0046 | 0.0060 | 96% |
| Te–Br | 2.493 | 1 | 0.0015 | 0.0017 | 0.0023 | 0.0032 | 0.0045 | 0.0059 | 96% |
| Te–Br | 2.522 | 1 | 0.0015 | 0.0017 | 0.0024 | 0.0033 | 0.0047 | 0.0062 | 93% |
| Te–Br | 2.526 | 1 | 0.0015 | 0.0017 | 0.0024 | 0.0033 | 0.0048 | 0.0063 | 94% |
| Te–Br | 2.635 | 1 | 0.0018 | 0.0022 | 0.0033 | 0.0047 | 0.0068 | 0.0089 | 96% |
| Te–Br | 2.636 | 1 | 0.0018 | 0.0022 | 0.0033 | 0.0046 | 0.0067 | 0.0089 | 97% |
| Te–Br | 2.644 | 1 | 0.0018 | 0.0022 | 0.0033 | 0.0047 | 0.0068 | 0.0089 | 96% |
| Te–Br | 2.652 | 1 | 0.0019 | 0.0022 | 0.0034 | 0.0048 | 0.0070 | 0.0092 | 97% |
| Te–Br | 2.677 | 1 | 0.0020 | 0.0027 | 0.0043 | 0.0061 | 0.0089 | 0.0117 | 92% |
| Te–Br | 2.680 | 1 | 0.0021 | 0.0027 | 0.0044 | 0.0063 | 0.0092 | 0.0121 | 92% |
| Te–Br | 2.766 | 1 | 0.0023 | 0.0033 | 0.0054 | 0.0078 | 0.0115 | 0.0153 | 89% |
| Te–Br | 2.767 | 1 | 0.0023 | 0.0034 | 0.0057 | 0.0082 | 0.0121 | 0.0160 | 89% |
| Er–Br | 2.700 | 1 | 0.0018 | 0.0023 | 0.0035 | 0.0050 | 0.0073 | 0.0096 | 91% |
| Er–Br | 2.714 | 1 | 0.0018 | 0.0023 | 0.0037 | 0.0052 | 0.0076 | 0.0101 | 91% |
| Er–Br | 2.715 | 1 | 0.0018 | 0.0023 | 0.0036 | 0.0050 | 0.0073 | 0.0097 | 88% |
| Er–Br | 2.723 | 1 | 0.0019 | 0.0023 | 0.0037 | 0.0052 | 0.0076 | 0.0101 | 93% |
| Er–Br | 2.724 | 1 | 0.0019 | 0.0023 | 0.0037 | 0.0052 | 0.0076 | 0.0101 | 92% |
| Er–Br | 2.730 | 1 | 0.0019 | 0.0024 | 0.0038 | 0.0054 | 0.0079 | 0.0104 | 92% |
| Er–Br | 2.731 | 1 | 0.0019 | 0.0024 | 0.0038 | 0.0054 | 0.0079 | 0.0104 | 92% |
| Er–Br | 2.738 | 1 | 0.0019 | 0.0024 | 0.0038 | 0.0053 | 0.0078 | 0.0103 | 92% |
| Er–Br | 2.743 | 1 | 0.0019 | 0.0024 | 0.0038 | 0.0054 | 0.0080 | 0.0105 | 92% |
| Er–Br | 2.752 | 1 | 0.0020 | 0.0025 | 0.0039 | 0.0056 | 0.0082 | 0.0108 | 92% |
| Er–Br | 2.758 | 1 | 0.0019 | 0.0024 | 0.0039 | 0.0055 | 0.0080 | 0.0106 | 89% |
| Er–Br | 2.758 | 1 | 0.0019 | 0.0024 | 0.0039 | 0.0055 | 0.0081 | 0.0107 | 88% |
| Er–Br | 2.764 | 1 | 0.0019 | 0.0024 | 0.0039 | 0.0055 | 0.0081 | 0.0107 | 88% |
| Er–Br | 2.786 | 1 | 0.0020 | 0.0026 | 0.0043 | 0.0061 | 0.0089 | 0.0118 | 87% |
| Er–Br | 2.801 | 1 | 0.0021 | 0.0028 | 0.0046 | 0.0065 | 0.0096 | 0.0127 | 87% |
| Er–Br | 2.805 | 1 | 0.0021 | 0.0028 | 0.0045 | 0.0065 | 0.0095 | 0.0126 | 85% |
| Er–Br | 2.808 | 1 | 0.0021 | 0.0028 | 0.0047 | 0.0067 | 0.0098 | 0.0130 | 87% |
| Er–Br | 2.833 | 1 | 0.0023 | 0.0033 | 0.0056 | 0.0081 | 0.0119 | 0.0158 | 87% |
| Er–Br | 2.841 | 1 | 0.0024 | 0.0034 | 0.0057 | 0.0083 | 0.0122 | 0.0162 | 88% |
| Er–Br | 2.851 | 1 | 0.0024 | 0.0034 | 0.0058 | 0.0084 | 0.0123 | 0.0164 | 88% |
| Er–Br | 2.855 | 1 | 0.0024 | 0.0035 | 0.0059 | 0.0085 | 0.0126 | 0.0167 | 88% |

Where a shell is narrow, a measurement sees its thermal σ² and the static variance of its lengths added together. By kind, and split at any gap of over 0.2 Å, these are:

| Pair | Contacts in the primitive cell | Mean length (Å) | Static variance (Å²) | Thermal σ² at 20 K (Å²) | At 300 K | Range of lengths (Å) | Range of σ² at 300 K |
| --- | --- | --- | --- | --- | --- | --- | --- |
| K–Cl | 1 | 3.084 | 0.0000 | 0.0063 | 0.0221 | 3.084 to 3.084 | 0.0221 to 0.0221 |
| Te–Cl | 1 | 3.167 | 0.0000 | 0.0053 | 0.0255 | 3.167 to 3.167 | 0.0255 to 0.0255 |
| Er–Cl | 15 | 2.625 | 0.0010 | 0.0025 | 0.0055 | 2.559 to 2.670 | 0.0045 to 0.0064 |
| K–Br | 17 | 3.481 | 0.0324 | 0.0089 | 0.0614 | 3.166 to 3.799 | 0.0186 to 0.1354 |
| Te–Br | 22 | 2.559 | 0.0099 | 0.0016 | 0.0040 | 2.452 to 2.767 | 0.0024 to 0.0082 |
| Er–Br | 21 | 2.768 | 0.0023 | 0.0020 | 0.0061 | 2.700 to 2.855 | 0.0050 to 0.0085 |

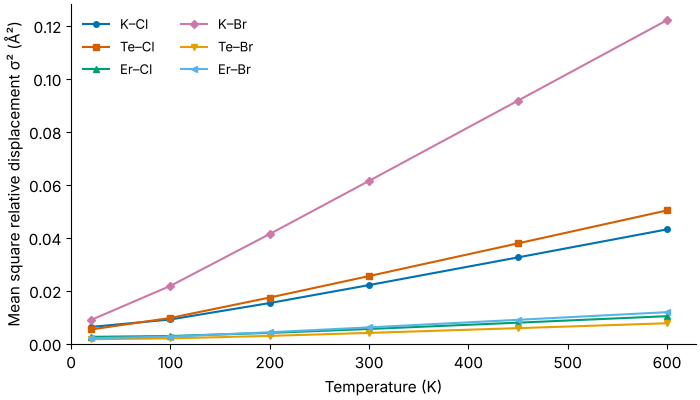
The mean σ² of each kind of near contact in ordering F1-117. A stiff bond has a small value that rises slowly.

#### Pair distribution

Every pair within 13.5 Å adds a Gaussian of variance σ² at its distance. With ρᵢⱼ(r) the pairs of two elements per Å and per atom, each counted from both of its atoms, ρ the atoms per Å³ and w an element's weight, G(r) = Σ wᵢ·wⱼ·ρᵢⱼ(r)/(⟨w⟩²·r) − 4πr·ρ. Here ρ = 1/33.446. For X-rays w is taken as the atomic number, and for neutrons it is the natural element's scattering length in pymatgen's table. At 300 K, in 1/Å²:

| r (Å) | X-rays | neutrons |
| --- | --- | --- |
| 1.20 | −0.45 | −0.45 |
| 1.30 | −0.49 | −0.49 |
| 1.40 | −0.53 | −0.53 |
| 1.50 | −0.56 | −0.56 |
| 1.60 | −0.60 | −0.60 |
| 1.70 | −0.64 | −0.64 |
| 1.80 | −0.68 | −0.68 |
| 1.90 | −0.71 | −0.71 |
| 2.00 | −0.75 | −0.75 |
| 2.10 | −0.79 | −0.79 |
| 2.20 | −0.83 | −0.83 |
| 2.30 | −0.86 | −0.86 |
| 2.40 | −0.31 | −0.53 |
| 2.50 | 1.12 | 0.60 |
| 2.60 | 0.92 | 1.10 |
| 2.70 | 1.75 | 1.26 |
| 2.80 | 1.13 | 0.38 |
| 2.90 | −0.06 | −0.44 |
| 3.00 | −0.57 | −0.73 |
| 3.10 | −0.73 | −0.80 |
| 3.20 | −0.75 | −0.72 |
| 3.30 | −0.66 | −0.46 |
| 3.40 | −0.39 | 0.06 |
| 3.50 | 0.04 | 0.74 |
| 3.60 | 0.47 | 1.37 |
| 3.70 | 0.70 | 1.68 |
| 3.80 | 0.76 | 1.62 |
| 3.90 | 0.91 | 1.37 |
| 4.00 | 0.98 | 0.99 |
| 4.10 | 0.45 | 0.42 |
| 4.20 | −0.25 | −0.13 |
| 4.30 | −0.64 | −0.48 |
| 4.40 | −0.76 | −0.66 |
| 4.50 | −0.73 | −0.72 |
| 4.60 | −0.58 | −0.66 |
| 4.70 | −0.37 | −0.55 |
| 4.80 | −0.19 | −0.44 |
| 4.90 | −0.11 | −0.39 |
| 5.00 | −0.13 | −0.41 |
| 5.10 | −0.21 | −0.42 |
| 5.20 | −0.28 | −0.35 |
| 5.30 | −0.29 | −0.27 |
| 5.40 | −0.26 | −0.25 |
| 5.50 | −0.31 | −0.34 |
| 5.60 | −0.41 | −0.48 |
| 5.70 | −0.43 | −0.50 |
| 5.80 | −0.32 | −0.38 |
| 5.90 | −0.08 | −0.15 |
| 6.00 | 0.25 | 0.13 |
| 6.10 | 0.56 | 0.36 |
| 6.20 | 0.71 | 0.46 |
| 6.30 | 0.68 | 0.45 |
| 6.40 | 0.54 | 0.43 |
| 6.50 | 0.42 | 0.47 |
| 6.60 | 0.39 | 0.59 |
| 6.70 | 0.49 | 0.74 |
| 6.80 | 0.60 | 0.84 |
| 6.90 | 0.59 | 0.80 |
| 7.00 | 0.41 | 0.59 |
| 7.10 | 0.12 | 0.30 |
| 7.20 | −0.18 | 0.00 |
| 7.30 | −0.41 | −0.24 |
| 7.40 | −0.54 | −0.40 |
| 7.50 | −0.57 | −0.48 |
| 7.60 | −0.55 | −0.51 |
| 7.70 | −0.48 | −0.53 |
| 7.80 | −0.40 | −0.52 |
| 7.90 | −0.32 | −0.50 |
| 8.00 | −0.22 | −0.46 |

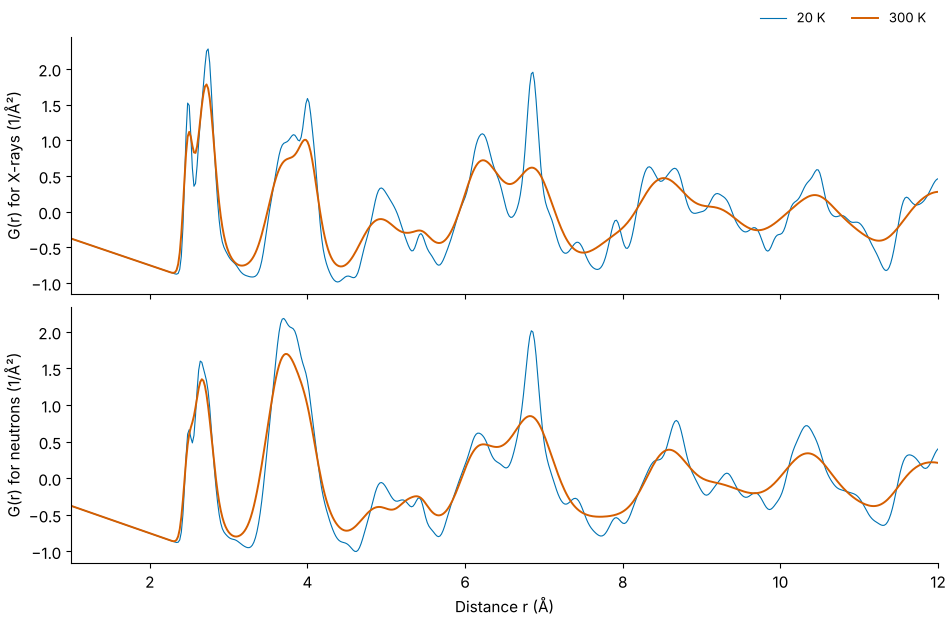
The reduced pair distribution function of ordering F1-117 at 20 and 300 K, weighted for X-rays and for neutrons. The peaks' widths come from harmonic vibration alone, with no instrument's blur.

#### Kinetic energies and isotopes

An atom's kinetic energy K is half of its share of every mode's energy, and its mean force constant is its mass times its mean square angular frequency. K exceeds the classical 3kT/2 by an amount that, when hot, goes as the force constant over the mass, so among one element's sites the stiffest draws the heavy isotopes most. Modes too soft to count elsewhere are given their classical energy here. For a nominal isotope one unit heavier than the element's mean mass m, whether or not it has one, ln β = (K/kT − 3/2)/(m + 1), to first order in the mass. For the first site below at 300 K that is (41.474/25.852 − 1.5)/(35.45 + 1) = 2.86×10⁻³. Between two phases at equilibrium the difference of their 1000 ln β is the vibrational part of the fractionation, per thousand. In the heaviest elements the nucleus's size matters more.

| Element | Atoms | Nearest neighbour (Å) | K at 20 K (meV) | K at 300 K | K at 600 K | Force constant (N/m) | 1000 ln β at 300 K | At 600 K |
| --- | --- | --- | --- | --- | --- | --- | --- | --- |
| Cl | 1 | 2.599 | 16.414 | 41.474 | 78.924 | 77 | 2.86 | 0.73 |
| Cl | 1 | 2.587 | 16.412 | 41.445 | 78.910 | 76 | 2.83 | 0.72 |
| Cl | 1 | 2.611 | 15.949 | 41.336 | 78.853 | 73 | 2.71 | 0.69 |
| Cl | 1 | 2.618 | 15.953 | 41.338 | 78.854 | 73 | 2.72 | 0.69 |
| Cl | 1 | 2.606 | 15.974 | 41.328 | 78.849 | 73 | 2.71 | 0.69 |
| Cl | 1 | 2.616 | 16.143 | 41.436 | 78.906 | 76 | 2.82 | 0.72 |
| Cl | 1 | 2.559 | 13.045 | 40.686 | 78.525 | 55 | 2.02 | 0.51 |
| Cl | 1 | 2.596 | 15.882 | 41.347 | 78.860 | 74 | 2.73 | 0.69 |
| K | 1 | 3.084 | 8.761 | 39.504 | 77.920 | 23 | 0.70 | 0.18 |
| K | 1 | 3.166 | 8.831 | 39.536 | 77.937 | 24 | 0.73 | 0.18 |
| Br | 1 | 2.758 | 10.232 | 39.850 | 78.096 | 69 | 0.51 | 0.13 |
| Br | 1 | 2.758 | 10.636 | 39.952 | 78.147 | 75 | 0.56 | 0.14 |
| Br | 1 | 2.526 | 9.509 | 39.868 | 78.107 | 70 | 0.52 | 0.13 |
| Br | 1 | 2.452 | 9.905 | 40.071 | 78.213 | 84 | 0.62 | 0.16 |
| Br | 1 | 2.459 | 9.810 | 40.032 | 78.192 | 81 | 0.60 | 0.15 |
| Br | 1 | 2.522 | 9.634 | 39.895 | 78.121 | 72 | 0.53 | 0.14 |
| Br | 1 | 2.715 | 8.602 | 39.599 | 77.969 | 52 | 0.39 | 0.10 |
| Br | 1 | 2.730 | 9.192 | 39.678 | 78.009 | 57 | 0.43 | 0.11 |
| Br | 1 | 2.731 | 9.170 | 39.682 | 78.011 | 58 | 0.43 | 0.11 |
| Br | 1 | 2.738 | 10.225 | 39.876 | 78.109 | 70 | 0.52 | 0.13 |
| Br | 1 | 2.480 | 10.345 | 40.094 | 78.223 | 85 | 0.63 | 0.16 |
| Br | 1 | 2.486 | 10.339 | 40.081 | 78.216 | 84 | 0.62 | 0.16 |
| Br | 1 | 2.488 | 9.424 | 39.909 | 78.129 | 73 | 0.54 | 0.14 |
| Br | 1 | 2.486 | 9.446 | 39.918 | 78.133 | 73 | 0.55 | 0.14 |
| Br | 1 | 2.493 | 9.693 | 39.948 | 78.149 | 75 | 0.56 | 0.14 |
| Br | 1 | 2.652 | 8.644 | 39.635 | 77.988 | 55 | 0.41 | 0.10 |
| Br | 1 | 2.644 | 8.665 | 39.644 | 77.992 | 55 | 0.41 | 0.10 |
| Br | 1 | 2.493 | 9.629 | 39.930 | 78.139 | 74 | 0.55 | 0.14 |
| Br | 1 | 3.039 | 7.833 | 39.363 | 77.850 | 37 | 0.28 | 0.07 |
| Br | 1 | 3.050 | 7.681 | 39.341 | 77.839 | 36 | 0.27 | 0.07 |
| Br | 1 | 2.677 | 9.950 | 39.816 | 78.079 | 66 | 0.50 | 0.12 |
| Br | 1 | 2.680 | 9.943 | 39.816 | 78.079 | 66 | 0.50 | 0.12 |
| Br | 1 | 2.487 | 10.351 | 40.057 | 78.204 | 82 | 0.61 | 0.15 |
| Br | 1 | 2.484 | 10.338 | 40.059 | 78.205 | 83 | 0.61 | 0.16 |
| Br | 1 | 2.635 | 9.061 | 39.684 | 78.013 | 58 | 0.43 | 0.11 |
| Br | 1 | 2.636 | 9.005 | 39.674 | 78.007 | 57 | 0.43 | 0.11 |
| Br | 1 | 2.714 | 8.403 | 39.557 | 77.948 | 50 | 0.37 | 0.09 |
| Br | 1 | 2.700 | 8.286 | 39.546 | 77.943 | 49 | 0.37 | 0.09 |
| Br | 1 | 2.723 | 9.098 | 39.662 | 78.001 | 56 | 0.42 | 0.11 |
| Br | 1 | 2.724 | 9.123 | 39.672 | 78.006 | 57 | 0.43 | 0.11 |
| Br | 1 | 2.767 | 9.330 | 39.682 | 78.011 | 58 | 0.43 | 0.11 |
| Br | 1 | 2.766 | 9.410 | 39.695 | 78.017 | 59 | 0.44 | 0.11 |
| Br | 1 | 2.489 | 9.289 | 39.913 | 78.131 | 73 | 0.54 | 0.14 |
| Br | 1 | 2.489 | 9.348 | 39.925 | 78.137 | 74 | 0.55 | 0.14 |
| Br | 1 | 2.752 | 9.631 | 39.758 | 78.049 | 63 | 0.47 | 0.12 |
| Br | 1 | 2.743 | 9.723 | 39.788 | 78.064 | 65 | 0.48 | 0.12 |
| Te | 1 | 2.486 | 13.299 | 40.719 | 78.539 | 200 | 0.58 | 0.15 |
| Te | 1 | 2.488 | 13.301 | 40.717 | 78.538 | 200 | 0.58 | 0.15 |
| Te | 1 | 2.452 | 12.756 | 40.733 | 78.549 | 202 | 0.59 | 0.15 |
| Te | 1 | 2.459 | 12.679 | 40.708 | 78.536 | 199 | 0.58 | 0.15 |
| Te | 1 | 2.487 | 12.812 | 40.667 | 78.513 | 195 | 0.57 | 0.14 |
| Te | 1 | 2.484 | 12.825 | 40.677 | 78.519 | 196 | 0.57 | 0.14 |
| Er | 1 | 2.723 | 9.912 | 39.894 | 78.119 | 150 | 0.26 | 0.06 |
| Er | 1 | 2.596 | 9.888 | 39.922 | 78.133 | 154 | 0.26 | 0.07 |
| Er | 1 | 2.559 | 10.185 | 40.026 | 78.187 | 168 | 0.29 | 0.07 |
| Er | 1 | 2.646 | 10.265 | 39.966 | 78.156 | 160 | 0.27 | 0.07 |
| Er | 1 | 2.587 | 10.242 | 39.993 | 78.170 | 163 | 0.28 | 0.07 |
| Er | 1 | 2.599 | 10.142 | 40.051 | 78.201 | 172 | 0.29 | 0.07 |

### Ordering F1-1

The phonons are the learned potential's, from a supercell of 1218 atoms and a mesh of 12×4×4 wave vectors. Distances are those of its static structure, with no thermal expansion.

#### Near contacts

Each row is a set of contacts that symmetry makes equal, in the first shell of its two elements. Two elements are listed if their shortest distance is within 1.25 times the larger of their nearest-neighbour distances. A shell ends at the widest gap in their distances that begins within 1.35 times the shortest. σ² is in Å². The last column is the share of the two atoms' separate motion at 300 K that their moving together removes.

| Pair | Length (Å) | In the primitive cell | σ² at 20 K | σ² at 100 K | σ² at 200 K | σ² at 300 K | σ² at 450 K | σ² at 600 K | Correlation |
| --- | --- | --- | --- | --- | --- | --- | --- | --- | --- |
| Er–Cl | 2.595 | 2 | 0.0024 | 0.0027 | 0.0037 | 0.0049 | 0.0070 | 0.0092 | 90% |
| Er–Cl | 2.612 | 2 | 0.0025 | 0.0028 | 0.0039 | 0.0053 | 0.0075 | 0.0098 | 89% |
| Er–Cl | 2.613 | 2 | 0.0025 | 0.0028 | 0.0038 | 0.0052 | 0.0075 | 0.0098 | 90% |
| Er–Cl | 2.614 | 2 | 0.0025 | 0.0028 | 0.0039 | 0.0052 | 0.0075 | 0.0098 | 89% |
| Er–Cl | 2.626 | 2 | 0.0025 | 0.0028 | 0.0039 | 0.0054 | 0.0077 | 0.0101 | 88% |
| Er–Cl | 2.652 | 2 | 0.0027 | 0.0030 | 0.0044 | 0.0060 | 0.0086 | 0.0113 | 86% |
| Er–Cl | 2.654 | 2 | 0.0027 | 0.0030 | 0.0044 | 0.0060 | 0.0086 | 0.0113 | 87% |
| Er–Cl | 2.666 | 2 | 0.0027 | 0.0032 | 0.0046 | 0.0063 | 0.0091 | 0.0120 | 88% |
| K–Br | 3.193 | 2 | 0.0052 | 0.0081 | 0.0140 | 0.0203 | 0.0301 | 0.0399 | 77% |
| K–Br | 3.286 | 2 | 0.0063 | 0.0115 | 0.0208 | 0.0306 | 0.0455 | 0.0604 | 71% |
| K–Br | 3.320 | 2 | 0.0068 | 0.0124 | 0.0226 | 0.0332 | 0.0494 | 0.0657 | 68% |
| K–Br | 3.402 | 2 | 0.0066 | 0.0124 | 0.0226 | 0.0333 | 0.0495 | 0.0658 | 62% |
| K–Br | 3.464 | 2 | 0.0091 | 0.0210 | 0.0398 | 0.0590 | 0.0881 | 0.1173 | 45% |
| K–Br | 3.497 | 2 | 0.0083 | 0.0184 | 0.0345 | 0.0511 | 0.0762 | 0.1015 | 53% |
| K–Br | 3.548 | 2 | 0.0106 | 0.0278 | 0.0533 | 0.0793 | 0.1186 | 0.1579 | 26% |
| K–Br | 3.714 | 2 | 0.0116 | 0.0322 | 0.0621 | 0.0926 | 0.1385 | 0.1844 | 29% |
| K–Br | 3.766 | 2 | 0.0114 | 0.0322 | 0.0622 | 0.0927 | 0.1386 | 0.1847 | 14% |
| Te–Br | 2.460 | 2 | 0.0014 | 0.0014 | 0.0019 | 0.0025 | 0.0036 | 0.0047 | 96% |
| Te–Br | 2.479 | 2 | 0.0014 | 0.0016 | 0.0021 | 0.0029 | 0.0041 | 0.0054 | 93% |
| Te–Br | 2.487 | 2 | 0.0014 | 0.0016 | 0.0021 | 0.0029 | 0.0041 | 0.0053 | 95% |
| Te–Br | 2.488 | 2 | 0.0014 | 0.0015 | 0.0021 | 0.0028 | 0.0040 | 0.0052 | 96% |
| Te–Br | 2.489 | 2 | 0.0015 | 0.0016 | 0.0022 | 0.0030 | 0.0043 | 0.0057 | 95% |
| Te–Br | 2.492 | 2 | 0.0015 | 0.0016 | 0.0023 | 0.0031 | 0.0044 | 0.0058 | 95% |
| Te–Br | 2.522 | 2 | 0.0015 | 0.0017 | 0.0024 | 0.0033 | 0.0047 | 0.0062 | 93% |
| Te–Br | 2.636 | 2 | 0.0018 | 0.0022 | 0.0033 | 0.0046 | 0.0066 | 0.0087 | 95% |
| Te–Br | 2.651 | 2 | 0.0019 | 0.0022 | 0.0034 | 0.0047 | 0.0068 | 0.0090 | 95% |
| Te–Br | 2.677 | 2 | 0.0020 | 0.0027 | 0.0043 | 0.0061 | 0.0089 | 0.0118 | 91% |
| Te–Br | 2.768 | 2 | 0.0023 | 0.0033 | 0.0055 | 0.0079 | 0.0117 | 0.0155 | 89% |
| Er–Br | 2.710 | 2 | 0.0018 | 0.0023 | 0.0036 | 0.0051 | 0.0075 | 0.0099 | 91% |
| Er–Br | 2.718 | 2 | 0.0018 | 0.0023 | 0.0036 | 0.0050 | 0.0074 | 0.0097 | 88% |
| Er–Br | 2.723 | 2 | 0.0019 | 0.0023 | 0.0037 | 0.0052 | 0.0076 | 0.0101 | 92% |
| Er–Br | 2.729 | 2 | 0.0019 | 0.0024 | 0.0038 | 0.0054 | 0.0079 | 0.0104 | 92% |
| Er–Br | 2.741 | 2 | 0.0019 | 0.0024 | 0.0038 | 0.0054 | 0.0079 | 0.0105 | 91% |
| Er–Br | 2.748 | 2 | 0.0019 | 0.0024 | 0.0039 | 0.0055 | 0.0081 | 0.0107 | 92% |
| Er–Br | 2.790 | 2 | 0.0020 | 0.0027 | 0.0043 | 0.0062 | 0.0090 | 0.0120 | 87% |
| Er–Br | 2.803 | 2 | 0.0021 | 0.0028 | 0.0046 | 0.0065 | 0.0096 | 0.0127 | 87% |
| Er–Br | 2.834 | 2 | 0.0023 | 0.0033 | 0.0056 | 0.0081 | 0.0120 | 0.0159 | 87% |
| Er–Br | 2.856 | 2 | 0.0024 | 0.0035 | 0.0059 | 0.0085 | 0.0126 | 0.0167 | 87% |

Where a shell is narrow, a measurement sees its thermal σ² and the static variance of its lengths added together. By kind, and split at any gap of over 0.2 Å, these are:

| Pair | Contacts in the primitive cell | Mean length (Å) | Static variance (Å²) | Thermal σ² at 20 K (Å²) | At 300 K | Range of lengths (Å) | Range of σ² at 300 K |
| --- | --- | --- | --- | --- | --- | --- | --- |
| Er–Cl | 16 | 2.629 | 0.0006 | 0.0026 | 0.0055 | 2.595 to 2.666 | 0.0049 to 0.0063 |
| K–Br | 18 | 3.466 | 0.0324 | 0.0084 | 0.0547 | 3.193 to 3.766 | 0.0203 to 0.0927 |
| Te–Br | 22 | 2.559 | 0.0099 | 0.0016 | 0.0040 | 2.460 to 2.768 | 0.0025 to 0.0079 |
| Er–Br | 20 | 2.765 | 0.0024 | 0.0020 | 0.0061 | 2.710 to 2.856 | 0.0050 to 0.0085 |

#### Pair distribution

Every pair within 13.5 Å adds a Gaussian of variance σ² at its distance. With ρᵢⱼ(r) the pairs of two elements per Å and per atom, each counted from both of its atoms, ρ the atoms per Å³ and w an element's weight, G(r) = Σ wᵢ·wⱼ·ρᵢⱼ(r)/(⟨w⟩²·r) − 4πr·ρ. Here ρ = 1/33.324. For X-rays w is taken as the atomic number, and for neutrons it is the natural element's scattering length in pymatgen's table. At 300 K, in 1/Å²:

| r (Å) | X-rays | neutrons |
| --- | --- | --- |
| 1.20 | −0.45 | −0.45 |
| 1.30 | −0.49 | −0.49 |
| 1.40 | −0.53 | −0.53 |
| 1.50 | −0.57 | −0.57 |
| 1.60 | −0.60 | −0.60 |
| 1.70 | −0.64 | −0.64 |
| 1.80 | −0.68 | −0.68 |
| 1.90 | −0.72 | −0.72 |
| 2.00 | −0.75 | −0.75 |
| 2.10 | −0.79 | −0.79 |
| 2.20 | −0.83 | −0.83 |
| 2.30 | −0.86 | −0.86 |
| 2.40 | −0.33 | −0.55 |
| 2.50 | 1.12 | 0.57 |
| 2.60 | 0.97 | 1.21 |
| 2.70 | 1.78 | 1.35 |
| 2.80 | 0.98 | 0.28 |
| 2.90 | −0.14 | −0.50 |
| 3.00 | −0.58 | −0.77 |
| 3.10 | −0.72 | −0.82 |
| 3.20 | −0.72 | −0.71 |
| 3.30 | −0.63 | −0.38 |
| 3.40 | −0.38 | 0.18 |
| 3.50 | 0.02 | 0.76 |
| 3.60 | 0.44 | 1.28 |
| 3.70 | 0.69 | 1.62 |
| 3.80 | 0.77 | 1.65 |
| 3.90 | 0.97 | 1.43 |
| 4.00 | 1.02 | 1.03 |
| 4.10 | 0.42 | 0.41 |
| 4.20 | −0.25 | −0.15 |
| 4.30 | −0.61 | −0.50 |
| 4.40 | −0.73 | −0.69 |
| 4.50 | −0.72 | −0.76 |
| 4.60 | −0.59 | −0.71 |
| 4.70 | −0.40 | −0.59 |
| 4.80 | −0.23 | −0.47 |
| 4.90 | −0.16 | −0.42 |
| 5.00 | −0.19 | −0.45 |
| 5.10 | −0.26 | −0.45 |
| 5.20 | −0.31 | −0.35 |
| 5.30 | −0.28 | −0.25 |
| 5.40 | −0.24 | −0.20 |
| 5.50 | −0.29 | −0.32 |
| 5.60 | −0.40 | −0.46 |
| 5.70 | −0.42 | −0.47 |
| 5.80 | −0.30 | −0.36 |
| 5.90 | −0.05 | −0.14 |
| 6.00 | 0.28 | 0.13 |
| 6.10 | 0.56 | 0.34 |
| 6.20 | 0.69 | 0.42 |
| 6.30 | 0.66 | 0.41 |
| 6.40 | 0.54 | 0.40 |
| 6.50 | 0.45 | 0.45 |
| 6.60 | 0.45 | 0.60 |
| 6.70 | 0.55 | 0.78 |
| 6.80 | 0.63 | 0.88 |
| 6.90 | 0.56 | 0.81 |
| 7.00 | 0.33 | 0.57 |
| 7.10 | 0.04 | 0.27 |
| 7.20 | −0.23 | −0.02 |
| 7.30 | −0.42 | −0.24 |
| 7.40 | −0.51 | −0.38 |
| 7.50 | −0.53 | −0.45 |
| 7.60 | −0.50 | −0.49 |
| 7.70 | −0.45 | −0.52 |
| 7.80 | −0.38 | −0.52 |
| 7.90 | −0.30 | −0.49 |
| 8.00 | −0.19 | −0.44 |

#### Kinetic energies and isotopes

An atom's kinetic energy K is half of its share of every mode's energy, and its mean force constant is its mass times its mean square angular frequency. K exceeds the classical 3kT/2 by an amount that, when hot, goes as the force constant over the mass, so among one element's sites the stiffest draws the heavy isotopes most. Modes too soft to count elsewhere are given their classical energy here. For a nominal isotope one unit heavier than the element's mean mass m, whether or not it has one, ln β = (K/kT − 3/2)/(m + 1), to first order in the mass. For the first site below at 300 K that is (41.459/25.852 − 1.5)/(35.45 + 1) = 2.85×10⁻³. Between two phases at equilibrium the difference of their 1000 ln β is the vibrational part of the fractionation, per thousand. In the heaviest elements the nucleus's size matters more.

| Element | Atoms | Nearest neighbour (Å) | K at 20 K (meV) | K at 300 K | K at 600 K | Force constant (N/m) | 1000 ln β at 300 K | At 600 K |
| --- | --- | --- | --- | --- | --- | --- | --- | --- |
| Cl | 2 | 2.595 | 16.390 | 41.459 | 78.917 | 77 | 2.85 | 0.72 |
| Cl | 2 | 2.613 | 16.075 | 41.348 | 78.860 | 74 | 2.73 | 0.69 |
| Cl | 2 | 2.612 | 16.024 | 41.362 | 78.867 | 74 | 2.74 | 0.70 |
| Cl | 2 | 2.614 | 16.457 | 41.511 | 78.944 | 78 | 2.90 | 0.74 |
| K | 2 | 3.193 | 8.743 | 39.510 | 77.923 | 23 | 0.71 | 0.18 |
| Br | 2 | 2.522 | 9.560 | 39.885 | 78.116 | 71 | 0.53 | 0.13 |
| Br | 2 | 2.460 | 9.810 | 40.032 | 78.192 | 81 | 0.60 | 0.15 |
| Br | 2 | 2.718 | 8.513 | 39.586 | 77.963 | 52 | 0.39 | 0.10 |
| Br | 2 | 2.729 | 9.196 | 39.681 | 78.011 | 58 | 0.43 | 0.11 |
| Br | 2 | 2.741 | 10.109 | 39.856 | 78.099 | 69 | 0.52 | 0.13 |
| Br | 2 | 2.479 | 10.418 | 40.107 | 78.229 | 86 | 0.64 | 0.16 |
| Br | 2 | 2.487 | 9.427 | 39.910 | 78.130 | 73 | 0.54 | 0.14 |
| Br | 2 | 2.489 | 9.808 | 39.970 | 78.159 | 77 | 0.57 | 0.14 |
| Br | 2 | 2.651 | 8.661 | 39.636 | 77.988 | 55 | 0.41 | 0.10 |
| Br | 2 | 3.035 | 7.649 | 39.335 | 77.836 | 35 | 0.27 | 0.07 |
| Br | 2 | 2.677 | 9.959 | 39.814 | 78.078 | 66 | 0.50 | 0.12 |
| Br | 2 | 2.488 | 10.319 | 40.048 | 78.199 | 82 | 0.61 | 0.15 |
| Br | 2 | 2.636 | 9.030 | 39.679 | 78.010 | 58 | 0.43 | 0.11 |
| Br | 2 | 2.710 | 8.385 | 39.552 | 77.946 | 50 | 0.37 | 0.09 |
| Br | 2 | 2.723 | 9.064 | 39.657 | 77.998 | 56 | 0.42 | 0.11 |
| Br | 2 | 2.768 | 9.386 | 39.690 | 78.015 | 58 | 0.44 | 0.11 |
| Br | 2 | 2.492 | 9.341 | 39.916 | 78.132 | 73 | 0.54 | 0.14 |
| Br | 2 | 2.748 | 9.651 | 39.768 | 78.054 | 63 | 0.47 | 0.12 |
| Te | 2 | 2.487 | 13.285 | 40.716 | 78.538 | 199 | 0.58 | 0.15 |
| Te | 2 | 2.460 | 12.717 | 40.712 | 78.538 | 200 | 0.58 | 0.15 |
| Te | 2 | 2.488 | 12.824 | 40.670 | 78.515 | 195 | 0.57 | 0.14 |
| Er | 2 | 2.723 | 9.913 | 39.894 | 78.119 | 150 | 0.26 | 0.06 |
| Er | 2 | 2.626 | 10.186 | 39.993 | 78.170 | 163 | 0.28 | 0.07 |
| Er | 2 | 2.595 | 10.161 | 40.029 | 78.189 | 169 | 0.29 | 0.07 |

### Ordering F1-771

The phonons are the learned potential's, from a supercell of 1218 atoms and a mesh of 12×4×4 wave vectors. Distances are those of its static structure, with no thermal expansion.

#### Near contacts

Each row is a set of contacts that symmetry makes equal, in the first shell of its two elements. Two elements are listed if their shortest distance is within 1.25 times the larger of their nearest-neighbour distances. A shell ends at the widest gap in their distances that begins within 1.35 times the shortest. σ² is in Å². The last column is the share of the two atoms' separate motion at 300 K that their moving together removes.

| Pair | Length (Å) | In the primitive cell | σ² at 20 K | σ² at 100 K | σ² at 200 K | σ² at 300 K | σ² at 450 K | σ² at 600 K | Correlation |
| --- | --- | --- | --- | --- | --- | --- | --- | --- | --- |
| Te–Cl | 2.824 | 1 | 0.0037 | 0.0050 | 0.0080 | 0.0114 | 0.0167 | 0.0221 | 82% |
| Er–Cl | 2.560 | 1 | 0.0024 | 0.0026 | 0.0035 | 0.0048 | 0.0068 | 0.0088 | 94% |
| Er–Cl | 2.594 | 1 | 0.0024 | 0.0027 | 0.0037 | 0.0051 | 0.0073 | 0.0095 | 93% |
| Er–Cl | 2.595 | 1 | 0.0024 | 0.0027 | 0.0038 | 0.0051 | 0.0073 | 0.0096 | 93% |
| Er–Cl | 2.595 | 1 | 0.0024 | 0.0027 | 0.0037 | 0.0051 | 0.0073 | 0.0095 | 93% |
| Er–Cl | 2.599 | 1 | 0.0024 | 0.0027 | 0.0037 | 0.0050 | 0.0072 | 0.0094 | 91% |
| Er–Cl | 2.614 | 1 | 0.0025 | 0.0028 | 0.0039 | 0.0052 | 0.0075 | 0.0098 | 90% |
| Er–Cl | 2.616 | 1 | 0.0025 | 0.0028 | 0.0039 | 0.0053 | 0.0075 | 0.0099 | 90% |
| Er–Cl | 2.619 | 1 | 0.0025 | 0.0028 | 0.0039 | 0.0054 | 0.0077 | 0.0101 | 89% |
| Er–Cl | 2.632 | 1 | 0.0026 | 0.0029 | 0.0041 | 0.0056 | 0.0080 | 0.0104 | 88% |
| Er–Cl | 2.634 | 1 | 0.0026 | 0.0029 | 0.0041 | 0.0057 | 0.0081 | 0.0107 | 88% |
| Er–Cl | 2.639 | 1 | 0.0026 | 0.0030 | 0.0042 | 0.0058 | 0.0083 | 0.0109 | 89% |
| Er–Cl | 2.646 | 1 | 0.0027 | 0.0031 | 0.0044 | 0.0060 | 0.0087 | 0.0114 | 89% |
| Er–Cl | 2.653 | 1 | 0.0027 | 0.0031 | 0.0044 | 0.0060 | 0.0087 | 0.0114 | 86% |
| Er–Cl | 2.657 | 1 | 0.0027 | 0.0031 | 0.0044 | 0.0061 | 0.0088 | 0.0116 | 87% |
| Er–Cl | 2.663 | 1 | 0.0027 | 0.0031 | 0.0045 | 0.0063 | 0.0090 | 0.0119 | 89% |
| K–Br | 3.184 | 1 | 0.0051 | 0.0078 | 0.0135 | 0.0197 | 0.0291 | 0.0386 | 78% |
| K–Br | 3.192 | 1 | 0.0052 | 0.0081 | 0.0140 | 0.0204 | 0.0301 | 0.0400 | 78% |
| K–Br | 3.271 | 1 | 0.0062 | 0.0110 | 0.0199 | 0.0292 | 0.0434 | 0.0576 | 76% |
| K–Br | 3.287 | 1 | 0.0064 | 0.0116 | 0.0210 | 0.0309 | 0.0460 | 0.0611 | 74% |
| K–Br | 3.297 | 1 | 0.0065 | 0.0116 | 0.0210 | 0.0309 | 0.0459 | 0.0610 | 74% |
| K–Br | 3.327 | 1 | 0.0069 | 0.0128 | 0.0234 | 0.0344 | 0.0512 | 0.0681 | 68% |
| K–Br | 3.383 | 1 | 0.0064 | 0.0119 | 0.0216 | 0.0318 | 0.0472 | 0.0628 | 67% |
| K–Br | 3.425 | 1 | 0.0068 | 0.0132 | 0.0242 | 0.0356 | 0.0530 | 0.0704 | 60% |
| K–Br | 3.435 | 1 | 0.0088 | 0.0202 | 0.0381 | 0.0565 | 0.0844 | 0.1123 | 53% |
| K–Br | 3.455 | 1 | 0.0079 | 0.0171 | 0.0321 | 0.0475 | 0.0708 | 0.0941 | 61% |
| K–Br | 3.476 | 1 | 0.0095 | 0.0228 | 0.0433 | 0.0643 | 0.0961 | 0.1279 | 46% |
| K–Br | 3.524 | 1 | 0.0086 | 0.0197 | 0.0372 | 0.0551 | 0.0822 | 0.1094 | 52% |
| K–Br | 3.566 | 1 | 0.0116 | 0.0324 | 0.0625 | 0.0931 | 0.1392 | 0.1854 | 24% |
| K–Br | 3.600 | 1 | 0.0121 | 0.0348 | 0.0674 | 0.1005 | 0.1503 | 0.2002 | 16% |
| K–Br | 3.685 | 1 | 0.0113 | 0.0306 | 0.0589 | 0.0878 | 0.1312 | 0.1748 | 34% |
| K–Br | 3.703 | 1 | 0.0122 | 0.0353 | 0.0683 | 0.1018 | 0.1523 | 0.2029 | 31% |
| K–Br | 3.716 | 1 | 0.0115 | 0.0329 | 0.0636 | 0.0948 | 0.1417 | 0.1888 | 18% |
| K–Br | 3.957 | 1 | 0.0138 | 0.0441 | 0.0860 | 0.1284 | 0.1922 | 0.2561 | 3% |
| Te–Br | 2.457 | 1 | 0.0013 | 0.0014 | 0.0019 | 0.0025 | 0.0036 | 0.0047 | 96% |
| Te–Br | 2.462 | 1 | 0.0014 | 0.0015 | 0.0019 | 0.0026 | 0.0036 | 0.0048 | 96% |
| Te–Br | 2.480 | 1 | 0.0014 | 0.0016 | 0.0022 | 0.0030 | 0.0042 | 0.0055 | 94% |
| Te–Br | 2.484 | 1 | 0.0014 | 0.0016 | 0.0022 | 0.0030 | 0.0043 | 0.0056 | 93% |
| Te–Br | 2.486 | 1 | 0.0014 | 0.0016 | 0.0021 | 0.0029 | 0.0041 | 0.0053 | 95% |
| Te–Br | 2.486 | 1 | 0.0014 | 0.0015 | 0.0021 | 0.0028 | 0.0040 | 0.0052 | 97% |
| Te–Br | 2.488 | 1 | 0.0014 | 0.0015 | 0.0021 | 0.0028 | 0.0040 | 0.0052 | 96% |
| Te–Br | 2.488 | 1 | 0.0015 | 0.0016 | 0.0022 | 0.0030 | 0.0043 | 0.0057 | 96% |
| Te–Br | 2.489 | 1 | 0.0014 | 0.0016 | 0.0022 | 0.0029 | 0.0042 | 0.0054 | 95% |
| Te–Br | 2.491 | 1 | 0.0015 | 0.0016 | 0.0023 | 0.0031 | 0.0045 | 0.0058 | 95% |
| Te–Br | 2.491 | 1 | 0.0015 | 0.0016 | 0.0023 | 0.0031 | 0.0044 | 0.0058 | 96% |
| Te–Br | 2.493 | 1 | 0.0015 | 0.0017 | 0.0023 | 0.0032 | 0.0045 | 0.0059 | 96% |
| Te–Br | 2.505 | 1 | 0.0015 | 0.0016 | 0.0022 | 0.0030 | 0.0043 | 0.0057 | 94% |
| Te–Br | 2.528 | 1 | 0.0015 | 0.0017 | 0.0025 | 0.0034 | 0.0048 | 0.0063 | 94% |
| Te–Br | 2.632 | 1 | 0.0018 | 0.0022 | 0.0033 | 0.0046 | 0.0067 | 0.0088 | 96% |
| Te–Br | 2.642 | 1 | 0.0018 | 0.0022 | 0.0033 | 0.0047 | 0.0068 | 0.0090 | 96% |
| Te–Br | 2.647 | 1 | 0.0018 | 0.0022 | 0.0033 | 0.0046 | 0.0068 | 0.0089 | 96% |
| Te–Br | 2.649 | 1 | 0.0019 | 0.0022 | 0.0034 | 0.0047 | 0.0069 | 0.0090 | 96% |
| Te–Br | 2.682 | 1 | 0.0021 | 0.0027 | 0.0043 | 0.0062 | 0.0091 | 0.0120 | 93% |
| Te–Br | 2.685 | 1 | 0.0021 | 0.0028 | 0.0044 | 0.0063 | 0.0092 | 0.0122 | 94% |
| Te–Br | 2.759 | 1 | 0.0023 | 0.0033 | 0.0055 | 0.0079 | 0.0116 | 0.0153 | 92% |
| Te–Br | 2.762 | 1 | 0.0023 | 0.0033 | 0.0054 | 0.0078 | 0.0115 | 0.0152 | 90% |
| Er–Br | 2.689 | 1 | 0.0018 | 0.0022 | 0.0034 | 0.0049 | 0.0071 | 0.0093 | 92% |
| Er–Br | 2.712 | 1 | 0.0018 | 0.0023 | 0.0037 | 0.0052 | 0.0076 | 0.0101 | 91% |
| Er–Br | 2.717 | 1 | 0.0018 | 0.0023 | 0.0036 | 0.0051 | 0.0074 | 0.0098 | 88% |
| Er–Br | 2.721 | 1 | 0.0019 | 0.0023 | 0.0036 | 0.0051 | 0.0075 | 0.0099 | 88% |
| Er–Br | 2.722 | 1 | 0.0018 | 0.0022 | 0.0034 | 0.0049 | 0.0071 | 0.0093 | 91% |
| Er–Br | 2.725 | 1 | 0.0019 | 0.0023 | 0.0037 | 0.0053 | 0.0077 | 0.0101 | 94% |
| Er–Br | 2.734 | 1 | 0.0019 | 0.0024 | 0.0039 | 0.0055 | 0.0080 | 0.0106 | 93% |
| Er–Br | 2.736 | 1 | 0.0019 | 0.0024 | 0.0038 | 0.0054 | 0.0079 | 0.0104 | 93% |
| Er–Br | 2.747 | 1 | 0.0019 | 0.0024 | 0.0037 | 0.0053 | 0.0077 | 0.0101 | 90% |
| Er–Br | 2.749 | 1 | 0.0019 | 0.0025 | 0.0039 | 0.0056 | 0.0082 | 0.0108 | 93% |
| Er–Br | 2.762 | 1 | 0.0020 | 0.0025 | 0.0039 | 0.0056 | 0.0082 | 0.0108 | 88% |
| Er–Br | 2.762 | 1 | 0.0019 | 0.0024 | 0.0039 | 0.0055 | 0.0081 | 0.0107 | 88% |
| Er–Br | 2.762 | 1 | 0.0019 | 0.0025 | 0.0039 | 0.0056 | 0.0081 | 0.0107 | 89% |
| Er–Br | 2.796 | 1 | 0.0021 | 0.0027 | 0.0044 | 0.0062 | 0.0091 | 0.0121 | 87% |
| Er–Br | 2.802 | 1 | 0.0021 | 0.0028 | 0.0046 | 0.0065 | 0.0096 | 0.0127 | 88% |
| Er–Br | 2.805 | 1 | 0.0021 | 0.0028 | 0.0046 | 0.0065 | 0.0096 | 0.0127 | 85% |
| Er–Br | 2.821 | 1 | 0.0022 | 0.0029 | 0.0048 | 0.0070 | 0.0102 | 0.0136 | 88% |
| Er–Br | 2.836 | 1 | 0.0023 | 0.0033 | 0.0056 | 0.0081 | 0.0119 | 0.0158 | 89% |
| Er–Br | 2.848 | 1 | 0.0023 | 0.0034 | 0.0057 | 0.0083 | 0.0123 | 0.0162 | 90% |
| Er–Br | 2.849 | 1 | 0.0024 | 0.0034 | 0.0058 | 0.0084 | 0.0124 | 0.0164 | 88% |
| Er–Br | 2.852 | 1 | 0.0023 | 0.0034 | 0.0057 | 0.0082 | 0.0121 | 0.0161 | 89% |

Where a shell is narrow, a measurement sees its thermal σ² and the static variance of its lengths added together. By kind, and split at any gap of over 0.2 Å, these are:

| Pair | Contacts in the primitive cell | Mean length (Å) | Static variance (Å²) | Thermal σ² at 20 K (Å²) | At 300 K | Range of lengths (Å) | Range of σ² at 300 K |
| --- | --- | --- | --- | --- | --- | --- | --- |
| Te–Cl | 1 | 2.824 | 0.0000 | 0.0037 | 0.0114 | 2.824 to 2.824 | 0.0114 to 0.0114 |
| Er–Cl | 15 | 2.621 | 0.0008 | 0.0025 | 0.0055 | 2.560 to 2.663 | 0.0048 to 0.0063 |
| K–Br from 3.18 Å | 17 | 3.443 | 0.0277 | 0.0084 | 0.0550 | 3.184 to 3.716 | 0.0197 to 0.1018 |
| K–Br from 3.96 Å | 1 | 3.957 | 0.0000 | 0.0138 | 0.1284 | 3.957 to 3.957 | 0.1284 to 0.1284 |
| Te–Br | 22 | 2.558 | 0.0098 | 0.0016 | 0.0040 | 2.457 to 2.762 | 0.0025 to 0.0079 |
| Er–Br | 21 | 2.769 | 0.0025 | 0.0020 | 0.0061 | 2.689 to 2.852 | 0.0049 to 0.0084 |

#### Pair distribution

Every pair within 13.5 Å adds a Gaussian of variance σ² at its distance. With ρᵢⱼ(r) the pairs of two elements per Å and per atom, each counted from both of its atoms, ρ the atoms per Å³ and w an element's weight, G(r) = Σ wᵢ·wⱼ·ρᵢⱼ(r)/(⟨w⟩²·r) − 4πr·ρ. Here ρ = 1/33.750. For X-rays w is taken as the atomic number, and for neutrons it is the natural element's scattering length in pymatgen's table. At 300 K, in 1/Å²:

| r (Å) | X-rays | neutrons |
| --- | --- | --- |
| 1.20 | −0.45 | −0.45 |
| 1.30 | −0.48 | −0.48 |
| 1.40 | −0.52 | −0.52 |
| 1.50 | −0.56 | −0.56 |
| 1.60 | −0.60 | −0.60 |
| 1.70 | −0.63 | −0.63 |
| 1.80 | −0.67 | −0.67 |
| 1.90 | −0.71 | −0.71 |
| 2.00 | −0.74 | −0.74 |
| 2.10 | −0.78 | −0.78 |
| 2.20 | −0.82 | −0.82 |
| 2.30 | −0.85 | −0.85 |
| 2.40 | −0.31 | −0.52 |
| 2.50 | 1.16 | 0.65 |
| 2.60 | 0.93 | 1.14 |
| 2.70 | 1.75 | 1.26 |
| 2.80 | 1.11 | 0.38 |
| 2.90 | −0.09 | −0.44 |
| 3.00 | −0.59 | −0.76 |
| 3.10 | −0.72 | −0.82 |
| 3.20 | −0.72 | −0.74 |
| 3.30 | −0.64 | −0.49 |
| 3.40 | −0.39 | 0.01 |
| 3.50 | 0.05 | 0.68 |
| 3.60 | 0.51 | 1.31 |
| 3.70 | 0.79 | 1.67 |
| 3.80 | 0.87 | 1.65 |
| 3.90 | 0.93 | 1.37 |
| 4.00 | 0.85 | 0.95 |
| 4.10 | 0.39 | 0.42 |
| 4.20 | −0.25 | −0.11 |
| 4.30 | −0.66 | −0.48 |
| 4.40 | −0.80 | −0.66 |
| 4.50 | −0.76 | −0.71 |
| 4.60 | −0.59 | −0.65 |
| 4.70 | −0.35 | −0.53 |
| 4.80 | −0.17 | −0.41 |
| 4.90 | −0.12 | −0.38 |
| 5.00 | −0.18 | −0.42 |
| 5.10 | −0.29 | −0.46 |
| 5.20 | −0.35 | −0.39 |
| 5.30 | −0.31 | −0.26 |
| 5.40 | −0.24 | −0.19 |
| 5.50 | −0.26 | −0.30 |
| 5.60 | −0.39 | −0.49 |
| 5.70 | −0.42 | −0.53 |
| 5.80 | −0.31 | −0.43 |
| 5.90 | −0.08 | −0.22 |
| 6.00 | 0.25 | 0.06 |
| 6.10 | 0.56 | 0.32 |
| 6.20 | 0.71 | 0.46 |
| 6.30 | 0.67 | 0.48 |
| 6.40 | 0.52 | 0.47 |
| 6.50 | 0.40 | 0.52 |
| 6.60 | 0.37 | 0.63 |
| 6.70 | 0.47 | 0.77 |
| 6.80 | 0.59 | 0.86 |
| 6.90 | 0.61 | 0.80 |
| 7.00 | 0.43 | 0.59 |
| 7.10 | 0.13 | 0.28 |
| 7.20 | −0.17 | −0.01 |
| 7.30 | −0.39 | −0.24 |
| 7.40 | −0.51 | −0.39 |
| 7.50 | −0.54 | −0.47 |
| 7.60 | −0.51 | −0.51 |
| 7.70 | −0.45 | −0.52 |
| 7.80 | −0.38 | −0.52 |
| 7.90 | −0.29 | −0.49 |
| 8.00 | −0.18 | −0.43 |

#### Kinetic energies and isotopes

An atom's kinetic energy K is half of its share of every mode's energy, and its mean force constant is its mass times its mean square angular frequency. K exceeds the classical 3kT/2 by an amount that, when hot, goes as the force constant over the mass, so among one element's sites the stiffest draws the heavy isotopes most. Modes too soft to count elsewhere are given their classical energy here. For a nominal isotope one unit heavier than the element's mean mass m, whether or not it has one, ln β = (K/kT − 3/2)/(m + 1), to first order in the mass. For the first site below at 300 K that is (41.450/25.852 − 1.5)/(35.45 + 1) = 2.84×10⁻³. Between two phases at equilibrium the difference of their 1000 ln β is the vibrational part of the fractionation, per thousand. In the heaviest elements the nucleus's size matters more.

| Element | Atoms | Nearest neighbour (Å) | K at 20 K (meV) | K at 300 K | K at 600 K | Force constant (N/m) | 1000 ln β at 300 K | At 600 K |
| --- | --- | --- | --- | --- | --- | --- | --- | --- |
| Cl | 1 | 2.599 | 16.337 | 41.450 | 78.912 | 77 | 2.84 | 0.72 |
| Cl | 1 | 2.619 | 15.939 | 41.327 | 78.849 | 73 | 2.71 | 0.69 |
| Cl | 1 | 2.616 | 15.972 | 41.324 | 78.848 | 73 | 2.70 | 0.69 |
| Cl | 1 | 2.614 | 16.289 | 41.462 | 78.919 | 77 | 2.85 | 0.72 |
| Cl | 1 | 2.560 | 14.196 | 40.924 | 78.644 | 61 | 2.28 | 0.58 |
| Cl | 1 | 2.594 | 16.079 | 41.415 | 78.895 | 76 | 2.80 | 0.71 |
| Cl | 1 | 2.595 | 15.949 | 41.370 | 78.871 | 74 | 2.75 | 0.70 |
| Cl | 1 | 2.595 | 15.625 | 41.289 | 78.830 | 72 | 2.66 | 0.68 |
| K | 1 | 3.192 | 8.717 | 39.506 | 77.921 | 23 | 0.70 | 0.18 |
| K | 1 | 3.184 | 8.816 | 39.528 | 77.933 | 23 | 0.72 | 0.18 |
| Br | 1 | 2.722 | 10.575 | 39.928 | 78.135 | 74 | 0.55 | 0.14 |
| Br | 1 | 2.747 | 10.282 | 39.856 | 78.099 | 69 | 0.52 | 0.13 |
| Br | 1 | 2.762 | 10.180 | 39.844 | 78.093 | 68 | 0.51 | 0.13 |
| Br | 1 | 2.762 | 10.486 | 39.920 | 78.131 | 73 | 0.55 | 0.14 |
| Br | 1 | 2.528 | 9.461 | 39.853 | 78.100 | 69 | 0.51 | 0.13 |
| Br | 1 | 2.457 | 9.904 | 40.048 | 78.200 | 82 | 0.61 | 0.15 |
| Br | 1 | 2.462 | 9.737 | 40.021 | 78.187 | 80 | 0.59 | 0.15 |
| Br | 1 | 2.505 | 9.679 | 39.941 | 78.145 | 75 | 0.56 | 0.14 |
| Br | 1 | 2.717 | 8.626 | 39.594 | 77.967 | 52 | 0.39 | 0.10 |
| Br | 1 | 2.734 | 9.162 | 39.678 | 78.009 | 57 | 0.43 | 0.11 |
| Br | 1 | 2.721 | 8.498 | 39.579 | 77.959 | 51 | 0.38 | 0.10 |
| Br | 1 | 2.480 | 10.418 | 40.104 | 78.228 | 86 | 0.63 | 0.16 |
| Br | 1 | 2.484 | 10.330 | 40.081 | 78.216 | 84 | 0.62 | 0.16 |
| Br | 1 | 2.489 | 9.454 | 39.907 | 78.128 | 73 | 0.54 | 0.14 |
| Br | 1 | 2.486 | 9.479 | 39.925 | 78.137 | 74 | 0.55 | 0.14 |
| Br | 1 | 2.491 | 9.642 | 39.946 | 78.148 | 75 | 0.56 | 0.14 |
| Br | 1 | 2.649 | 8.559 | 39.624 | 77.982 | 54 | 0.40 | 0.10 |
| Br | 1 | 2.647 | 8.693 | 39.647 | 77.994 | 56 | 0.42 | 0.10 |
| Br | 1 | 2.493 | 9.633 | 39.932 | 78.140 | 74 | 0.55 | 0.14 |
| Br | 1 | 3.050 | 7.688 | 39.342 | 77.839 | 36 | 0.27 | 0.07 |
| Br | 1 | 3.044 | 7.652 | 39.339 | 77.837 | 36 | 0.27 | 0.07 |
| Br | 1 | 2.682 | 9.809 | 39.804 | 78.073 | 66 | 0.49 | 0.12 |
| Br | 1 | 2.685 | 9.913 | 39.810 | 78.076 | 66 | 0.49 | 0.12 |
| Br | 1 | 2.488 | 10.352 | 40.053 | 78.202 | 82 | 0.61 | 0.15 |
| Br | 1 | 2.486 | 10.307 | 40.049 | 78.200 | 82 | 0.61 | 0.15 |
| Br | 1 | 2.632 | 9.034 | 39.683 | 78.012 | 58 | 0.43 | 0.11 |
| Br | 1 | 2.642 | 8.978 | 39.664 | 78.003 | 57 | 0.42 | 0.11 |
| Br | 1 | 2.712 | 8.347 | 39.546 | 77.943 | 49 | 0.37 | 0.09 |
| Br | 1 | 2.689 | 8.289 | 39.555 | 77.947 | 50 | 0.37 | 0.09 |
| Br | 1 | 2.736 | 8.879 | 39.631 | 77.985 | 55 | 0.41 | 0.10 |
| Br | 1 | 2.725 | 9.096 | 39.668 | 78.004 | 57 | 0.43 | 0.11 |
| Br | 1 | 2.759 | 9.381 | 39.695 | 78.018 | 59 | 0.44 | 0.11 |
| Br | 1 | 2.762 | 9.309 | 39.684 | 78.012 | 58 | 0.43 | 0.11 |
| Br | 1 | 2.491 | 9.274 | 39.911 | 78.130 | 73 | 0.54 | 0.14 |
| Br | 1 | 2.488 | 9.444 | 39.935 | 78.142 | 75 | 0.55 | 0.14 |
| Br | 1 | 2.749 | 9.729 | 39.786 | 78.063 | 64 | 0.48 | 0.12 |
| Te | 1 | 2.486 | 13.341 | 40.755 | 78.558 | 204 | 0.59 | 0.15 |
| Te | 1 | 2.489 | 13.284 | 40.712 | 78.536 | 199 | 0.58 | 0.15 |
| Te | 1 | 2.457 | 12.711 | 40.714 | 78.539 | 200 | 0.58 | 0.15 |
| Te | 1 | 2.462 | 12.676 | 40.704 | 78.534 | 199 | 0.58 | 0.15 |
| Te | 1 | 2.488 | 12.815 | 40.668 | 78.514 | 195 | 0.57 | 0.14 |
| Te | 1 | 2.486 | 12.800 | 40.672 | 78.516 | 195 | 0.57 | 0.14 |
| Er | 1 | 2.560 | 9.850 | 39.990 | 78.170 | 163 | 0.28 | 0.07 |
| Er | 1 | 2.595 | 9.877 | 39.919 | 78.132 | 153 | 0.26 | 0.07 |
| Er | 1 | 2.632 | 10.144 | 39.983 | 78.165 | 162 | 0.28 | 0.07 |
| Er | 1 | 2.689 | 10.277 | 39.932 | 78.138 | 155 | 0.27 | 0.07 |
| Er | 1 | 2.634 | 10.348 | 40.008 | 78.177 | 165 | 0.28 | 0.07 |
| Er | 1 | 2.599 | 10.126 | 40.046 | 78.198 | 171 | 0.29 | 0.07 |

### Limits

As a test, six supercells were drawn from the harmonic phonons' own distribution of displacements, with zero-point motion. This is the rms force that the harmonic constants miss in them, as a share of the whole, at the first of 100, 300 and 600 K where it passes 40%. The test's supercell is smaller than the phonons', and has harmonic constants of its own. A large share need not shift an element's mean frequency much.

| T (K) | All atoms of ordering F1-117 | Cl | K | Br | Te | Er |
| --- | --- | --- | --- | --- | --- | --- |
| 300 | 36% | 33% | 53% | 38% | 35% | 30% |
| 600 | 50% | 44% | 74% | 53% | 43% | 43% |

| T (K) | All atoms of ordering F1-1 | Cl | K | Br | Te | Er |
| --- | --- | --- | --- | --- | --- | --- |
| 300 | 34% | 32% | 56% | 37% | 32% | 29% |
| 600 | 49% | 40% | 81% | 53% | 42% | 40% |

| T (K) | All atoms of ordering F1-771 | Cl | K | Br | Te | Er |
| --- | --- | --- | --- | --- | --- | --- |
| 300 | 38% | 31% | 74% | 40% | 35% | 29% |
| 600 | 49% | 45% | 73% | 51% | 50% | 37% |

The motion is harmonic, so the peaks are symmetric. These values have no error bar of their own. With the force constants interpolated between the supercell's own wave vectors, ordering F1-117 has imaginary modes down to 0.08i THz, which are left out of any sum that meets them. At q = (0, 0, 1/4) in the conventional cell's reciprocal axes, interpolation gives 0.08i THz, and a supercell that holds that wave vector gives 0.13 THz. So that mode is an artefact of the interpolation. With the force constants interpolated between the supercell's own wave vectors, ordering F1-771 has imaginary modes down to 0.16i THz, which are left out of any sum that meets them. At q = (1/2, 1/2, 0) in the conventional cell's reciprocal axes, interpolation gives 0.16i THz, and a supercell that holds that wave vector gives 0.12i THz. So the potential has a weak instability there, and values that hang on the lowest modes are unsure. In ordering F1-117 50% of the rms force at 600 K isn't harmonic, so its values at that temperature and above are rough. For K in ordering F1-117 53% of the rms force isn't harmonic at 300 K, so that element's motion is rough from there. In ordering F1-1 49% of the rms force at 600 K isn't harmonic, so its values at that temperature and above are rough. For K in ordering F1-1 56% of the rms force isn't harmonic at 300 K, so that element's motion is rough from there. In ordering F1-771 49% of the rms force at 600 K isn't harmonic, so its values at that temperature and above are rough. For K in ordering F1-771 74% of the rms force isn't harmonic at 300 K, so that element's motion is rough from there. No separate long-range electric term is added to the phonons, so the splitting of longitudinal from transverse optical modes is missing at Γ and rough near it. A shell ends at the widest gap in its distances that begins within 1.35 times the shortest. For loose contacts a small change of structure can move that end far, so their counts and means can't be compared between polymorphs. The Te–Cl contacts stop at 3.167 Å, and the next is at 3.871 Å.

## Optical properties of KEr3Te3Br18Cl4 in polymorph F1

Values are weighted means over 2 orderings of this polymorph, ordering F1-117 (P1) (59%) and ordering F2-1 (Cc) (34%), which together stand for 94% of its weight at 300 K. Each one's share includes the orderings that it stands for, which have no DFT of their own or relax to nearly the same structure.

### Ordering F1-117 (P1)

#### Set-up

The cell has 58 atoms, and these vectors in Å, which fix the axes x, y and z and all fractional coordinates: a₁ = (6.8455, 0.0002, 0.0001); a₂ = (3.3731, 16.7080, 0.0004); a₃ = (3.4109, 0.0246, 17.1548). The 4f electrons of Er are kept in the core, so their levels, moments and transitions are left out. The ground state is that of r²SCAN+rVV10 in VASP, at 600 eV on a 3×1×1 mesh, with 416 valence electrons.

```
       N       E                     dE             d eps       ncg     rms          rms(c)
DAV:   1    -0.961052837797E+03   -0.96105E+03   -0.92640E+00  1755   0.103E+01    0.427E+00
DAV:   2    -0.961014286894E+03    0.38551E-01   -0.88070E-01  2100   0.412E+00    0.683E+00
DAV:   3    -0.961032137082E+03   -0.17850E-01   -0.73084E-02  2025   0.948E-01    0.751E+00
DAV:   4    -0.961001275177E+03    0.30862E-01   -0.40337E-02  1995   0.766E-01    0.472E+00
DAV:   5    -0.961003320235E+03   -0.20451E-02   -0.90199E-02  1920   0.638E-01    0.195E+00
DAV:   6    -0.960997339633E+03    0.59806E-02   -0.15290E-02  1995   0.401E-01    0.146E+00
DAV:   7    -0.960995003317E+03    0.23363E-02   -0.72418E-03  1755   0.170E-01    0.103E+00
DAV:   8    -0.960993949887E+03    0.10534E-02   -0.26428E-03  2130   0.123E-01    0.608E-01
DAV:   9    -0.960993589540E+03    0.36035E-03   -0.10268E-03  2100   0.835E-02    0.363E-01
DAV:  10    -0.960993606008E+03   -0.16469E-04   -0.32028E-04  1950   0.489E-02    0.290E-01
DAV:  11    -0.960993513789E+03    0.92219E-04   -0.10096E-04  1395   0.387E-02    0.123E-01
DAV:  12    -0.960993498849E+03    0.14939E-04   -0.14950E-04  1545   0.317E-02
   1 F= -.96099350E+03 E0= -.96099350E+03  d E =-.149054E-12
```

Its density was then held while many empty bands were found on other meshes. ε₂ is the sum of the squared dipoles of all the vertical transitions at each energy, broadened by Gaussians of 0.1 eV, since tetrahedra need too much memory in so large a cell. This treats electrons and holes as independent, so it has no excitons, no local fields and no transitions that need a phonon. These are the optical run's main settings.

```
ENCUT = 600
NBANDS = 738
ISMEAR = 0
SIGMA = 0.1
METAGGA = R2SCAN
LUSE_VDW = True
BPARAM = 11.95
CPARAM = 0.0093
ICHARG = 11
LOPTICS = True
OMEGAMAX = 120
NEDOS = 12001
CSHIFT = 1e-06
```

#### Convergence

On the 3×1×1 mesh VASP's real part begins with the static tensor:

```
  frequency dependent      REAL DIELECTRIC FUNCTION (independent particle, no local field effects) density-density
     E(ev)        X           Y           Z
    0.000000    4.833036    4.501316    4.730445
```

On the 4×2×2 mesh VASP's real part begins with the static tensor:

```
  frequency dependent      REAL DIELECTRIC FUNCTION (independent particle, no local field effects) density-density
     E(ev)        X           Y           Z
    0.000000    4.835075    4.496574    4.728932
```

| Mesh | Distinct points | Bands | Complete to (eV) | Least direct gap (eV) | ε₁(0) along x | Along y | Along z | Mean |
| --- | --- | --- | --- | --- | --- | --- | --- | --- |
| 3×1×1 | 2 | 780 | 24.84 | 2.347 | 4.832 | 4.500 | 4.729 | 4.687 |
| 4×2×2 | 12 | 780 | 24.7 | 2.325 | 4.834 | 4.496 | 4.728 | 4.686 |

A run is complete up to its top band's lowest level, measured from the valence top. VASP rounds the number of bands up to suit its processors, so two meshes can have unlike numbers. The finer mesh is the one used from here on. As a check, the static limit was also summed directly from the dipoles at the mesh's points, as ε = 1 + (8π e²/V) Σ w r²/ΔE, where r² is the squared dipole as a mean over x, y and z, with e² = 14.400 eV Å, V = 1962.05 Å³ and w each point's weight with its spins. That gives 4.686, against 4.687 from VASP. Up to 22 eV, where both runs are complete, this sum is 4.632 on the coarser mesh and 4.631 on the finer. The table shows how this sum and the oscillator strengths build up with the transitions' energy.

| Up to (eV) | ε₁(0) so far | Electrons' worth of strength |
| --- | --- | --- |
| 3 | 1.203 | 2.23 |
| 4 | 2.079 | 17.58 |
| 5 | 2.657 | 33.88 |
| 6 | 2.906 | 44.43 |
| 7 | 3.082 | 55.10 |
| 8 | 3.313 | 73.68 |
| 9 | 3.569 | 100.19 |
| 10 | 3.826 | 133.08 |
| 12 | 4.164 | 190.68 |
| 14 | 4.391 | 244.50 |
| 16 | 4.498 | 278.13 |
| 18 | 4.562 | 304.18 |
| 20 | 4.604 | 325.96 |
| 22 | 4.631 | 342.45 |
| 24 | 4.647 | 354.70 |
| 26 | 4.655 | 362.05 |
| 28 | 4.658 | 364.86 |
| 30 | 4.671 | 380.21 |
| all | 4.686 | 405.10 |

A complete set of bands would give about the cell's 416 electrons, so 11 are missing, all in transitions above 24.7 eV. One electron's strength at the energy ΔE adds (4π e² ħ²/mV)/ΔE² = 0.70 eV²/ΔE² to the static permittivity. So the permittivity here is too low, by at most 11 × 0.70/24.7² = 0.01, and by less as far as those transitions lie higher.

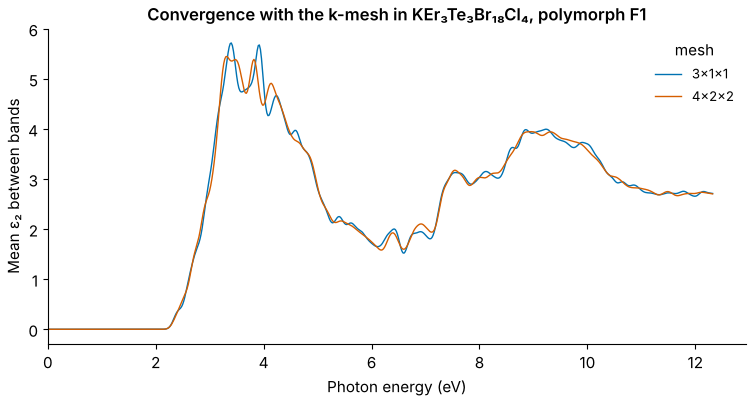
Ordering F1-117 (P1). The mean ε₂ of transitions between bands on each k-mesh, as calculated, with no shift and no further smoothing.

#### The gap

The band edges were sought on the finer mesh and in a further run at the held density, at Γ and at the band edges' own points. These are VASP's levels in eV round the gap, where the edges and the least direct gap lie.

```
 k-point     2 :       0.2500    0.5000    0.5000
  band No.  band energies     occupation
    207      -0.1736      2.00000
    208      -0.1339      2.00000
    209       2.1916      0.00000
    210       2.2378      0.00000
 k-point     3 :       0.5000    0.5000    0.0000
  band No.  band energies     occupation
    207      -0.3365      2.00000
    208      -0.2994      2.00000
    209       2.1296      0.00000
    210       2.2294      0.00000
 k-point     1 :       0.2500    0.5000    0.0000
  band No.  band energies     occupation
    207      -0.1690      2.00000
    208      -0.1381      2.00000
    209       2.1867      0.00000
    210       2.2264      0.00000
```

So r²SCAN+rVV10 has the valence top at (0.25, 0.5, 0.5) and the conduction bottom at (0.5, 0.5, 0), and its gap is 2.1296 − (-0.1339) = 2.264 eV. The least direct gap is 2.325 eV, at (0.25, 0.5, 0).

A semilocal functional tends to make gaps too narrow, so the levels were calculated again in the hybrid HSE06. A gap needs fewer k-points than a spectrum does. It was run at 500 eV on a 3×1×1 mesh, with the band edges' own points added at no weight where the mesh lacks them. r²SCAN was run first with the same settings and no rVV10, to give the starting orbitals and a gap to compare with.

```
 k-point     3 :       0.2500    0.5000    0.5000
  band No.  band energies     occupation
    207      -0.1683      2.00000
    208      -0.1290      2.00000
    209       2.2018      0.00000
    210       2.2480      0.00000
 k-point     4 :       0.5000    0.5000    0.0000
  band No.  band energies     occupation
    207      -0.3295      2.00000
    208      -0.2932      2.00000
    209       2.1425      0.00000
    210       2.2406      0.00000
```

Its gap is 2.1425 − (-0.1290) = 2.272 eV, and its least direct gap among these few points 2.331 eV. The hybrid then took these settings and cycles.

```
ENCUT = 500
NBANDS = 240
GGA = PE
LHFCALC = True
HFSCREEN = 0.20787
PRECFOCK = Fast
```

```
       N       E                     dE             d eps       ncg     rms          rms(c)
DAV:   1    -0.234175643497E+03   -0.23418E+03   -0.60807E+00  2512   0.783E+00    0.281E+00
DAV:   2    -0.234263440352E+03   -0.87797E-01   -0.67419E-01  3712   0.377E+00    0.256E+00
DAV:   3    -0.234255616039E+03    0.78243E-02   -0.43890E-02  3840   0.925E-01    0.204E+00
DAV:   4    -0.234248629447E+03    0.69866E-02   -0.94282E-03  2624   0.389E-01    0.158E+00
DAV:   5    -0.234246185338E+03    0.24441E-02   -0.92157E-03  2016   0.317E-01    0.119E+00
DAV:   6    -0.234245290110E+03    0.89523E-03   -0.40001E-03  1440   0.323E-01    0.887E-01
DAV:   7    -0.234244816887E+03    0.47322E-03   -0.14587E-03  1184   0.309E-01
   1 F= -.23424482E+03 E0= -.23424482E+03  d E =-.316249E-18
```

These are its levels at every point that was run.

```
 k-point     1 :       0.0000    0.0000    0.0000
  band No.  band energies     occupation
    207      -0.5413      2.00000
    208      -0.5270      2.00000
    209       2.3976      0.00000
    210       2.4691      0.00000
 k-point     2 :       0.3333    0.0000    0.0000
  band No.  band energies     occupation
    207      -0.5675      2.00000
    208      -0.5497      2.00000
    209       2.4343      0.00000
    210       2.4935      0.00000
 k-point     3 :       0.2500    0.5000    0.5000
  band No.  band energies     occupation
    207      -0.5340      2.00000
    208      -0.4984      2.00000
    209       2.4468      0.00000
    210       2.4937      0.00000
 k-point     4 :       0.5000    0.5000    0.0000
  band No.  band energies     occupation
    207      -0.6595      2.00000
    208      -0.6363      2.00000
    209       2.3975      0.00000
    210       2.5033      0.00000
```

The valence top lies at (0.25, 0.5, 0.5) and the conduction bottom at (0.5, 0.5, 0), so the gap is 2.3975 − (-0.4984) = 2.896 eV. Among these points the least direct gap is 2.925 eV, at Γ. At the same settings the hybrid thus changes the gap by +0.624 eV. Those settings, with no rVV10, a lower cutoff and fewer points, take the gap from r²SCAN+rVV10's 2.264 to 2.272 eV, which no error bar here covers. Against the gap of the spectrum's own bands, HSE06's lies 2.8959 − 2.2635 = 0.6324 eV higher. Moving all their empty levels up by that puts their least direct gap at 2.325 + 0.632 = 2.96 eV.

For an error bar both were run again on a 2×1×1 mesh. First r²SCAN, then HSE06:

```
 k-point     3 :       0.2500    0.5000    0.5000
  band No.  band energies     occupation
    207      -0.1694      2.00000
    208      -0.1303      2.00000
    209       2.2028      0.00000
    210       2.2492      0.00000
 k-point     4 :       0.5000    0.5000    0.0000
  band No.  band energies     occupation
    207      -0.3304      2.00000
    208      -0.2940      2.00000
    209       2.1435      0.00000
    210       2.2420      0.00000
```

```
 k-point     3 :       0.2500    0.5000    0.5000
  band No.  band energies     occupation
    207      -0.5333      2.00000
    208      -0.4977      2.00000
    209       2.4469      0.00000
    210       2.4939      0.00000
 k-point     4 :       0.5000    0.5000    0.0000
  band No.  band energies     occupation
    207      -0.6602      2.00000
    208      -0.6372      2.00000
    209       2.3987      0.00000
    210       2.5044      0.00000
```

Here the gaps are 2.1435 − (-0.1303) = 2.274 eV and 2.3987 − (-0.4977) = 2.896 eV, so the hybrid's change is +0.623 eV. HSE06's gaps on the two meshes differ by |2.8959 − 2.8964| = 0.0005 eV.

Heavy atoms' orbitals make up part of the band edges, so r²SCAN was also run with spinors and spin–orbit coupling, self-consistently on a 2×1×1 mesh with the band edges' own points added. Without the coupling it gave edges that are already printed above. These are the edges with it, where each level holds one electron.

```
 k-point     3 :       0.2500    0.5000    0.5000
  band No.  band energies     occupation
    413      -0.1703      1.00000
    414      -0.1438      1.00000
    415      -0.0526      1.00000
    416      -0.0217      1.00000
    417       2.1189      0.00000
    418       2.1456      0.00000
    419       2.1613      0.00000
    420       2.1934      0.00000
 k-point     4 :       0.5000    0.5000    0.0000
  band No.  band energies     occupation
    413      -0.2269      1.00000
    414      -0.2269      1.00000
    415      -0.2049      1.00000
    416      -0.2049      1.00000
    417       2.0939      0.00000
    418       2.0939      0.00000
    419       2.1892      0.00000
    420       2.1892      0.00000
```

The gap goes from 2.1435 − (-0.1303) = 2.274 eV to 2.0939 − (-0.0217) = 2.116 eV, a change of -0.158 eV. Added to HSE06's gap, that gives 2.74 eV. The spectrum below leaves the coupling out.

#### Which transitions are allowed

A transition's oscillator strength along an axis is f = ΔE |r|² / (ħ²/2m), with r the dipole between its two states, read from VASP's file WAVEDER. It is added up over degenerate levels, for one spin. ħ²/2m is 3.810 eV Å². Here and below, physical constants are CODATA's. V1 is the highest filled band and C1 the lowest empty one. Here a transition counts as allowed if f reaches 0.05 along some axis, as forbidden if it stays under 0.001, and as weak in between. These are the lowest at the points of the further run, among those from at most the 11 highest filled bands to at most the 7 lowest empty ones, with r²SCAN+rVV10's own energies.

At (0.25, 0.5, 0):

| ΔE (eV) | From | To | r² along x, y, z (Å²) | f along x | f along y | f along z | Kind |
| --- | --- | --- | --- | --- | --- | --- | --- |
| 2.325 | V1 (Br p 93%) | C1 (Te p 45% and Br p 44%) | 0.0121, 0.0078, 0.0158 | 0.0074 | 0.0047 | 0.0097 | weak |
| 2.356 | V2 (Br p 93%) | C1 (Te p 45% and Br p 44%) | 0.0481, 0.0101, 0.0055 | 0.0297 | 0.0062 | 0.0034 | weak |
| 2.365 | V1 (Br p 93%) | C2 (Br p 44% and Te p 44%) | 0.0590, 0.0154, 0.0047 | 0.0366 | 0.0095 | 0.0029 | weak |
| 2.395 | V2 (Br p 93%) | C2 (Br p 44% and Te p 44%) | 0.0242, 0.0055, 0.0085 | 0.0152 | 0.0035 | 0.0053 | weak |
| 2.500 | V1 (Br p 93%) | C3 (Te p 46% and Br p 45%) | 0.0057, 0.0019, 0.0007 | 0.0037 | 0.0013 | 0.0004 | weak |
| 2.525 | V1 (Br p 93%) | C4 (Te p 46% and Br p 45%) | 0.0347, 0.0002, 0.0048 | 0.0230 | 0.0001 | 0.0032 | weak |
| 2.531 | V2 (Br p 93%) | C3 (Te p 46% and Br p 45%) | 0.0122, 0.0042, 0.0026 | 0.0081 | 0.0028 | 0.0017 | weak |
| 2.550 | V3 (Br p 94%) | C1 (Te p 45% and Br p 44%) | 0.0239, 0.0124, 0.0242 | 0.0160 | 0.0083 | 0.0162 | weak |
| 2.556 | V2 (Br p 93%) | C4 (Te p 46% and Br p 45%) | 0.0345, 0.0069, 0.0117 | 0.0232 | 0.0047 | 0.0078 | weak |
| 2.590 | V3 (Br p 94%) | C2 (Br p 44% and Te p 44%) | 0.0046, 0.0192, 0.0092 | 0.0031 | 0.0130 | 0.0063 | weak |
| 2.595 | V4 (Br p 93%) | C1 (Te p 45% and Br p 44%) | 0.0308, 0.0086, 0.0105 | 0.0210 | 0.0059 | 0.0071 | weak |
| 2.635 | V4 (Br p 93%) | C2 (Br p 44% and Te p 44%) | 0.0811, 0.0097, 0.0498 | 0.0561 | 0.0067 | 0.0344 | allowed |

At (0.25, 0.5, 0.5):

| ΔE (eV) | From | To | r² along x, y, z (Å²) | f along x | f along y | f along z | Kind |
| --- | --- | --- | --- | --- | --- | --- | --- |
| 2.326 | V1 (Br p 93%) | C1 (Te p 45% and Br p 44%) | 0.0038, 0.0074, 0.0004 | 0.0023 | 0.0045 | 0.0003 | weak |
| 2.365 | V2 (Br p 93%) | C1 (Te p 45% and Br p 44%) | 0.0698, 0.0070, 0.0130 | 0.0433 | 0.0043 | 0.0081 | weak |
| 2.372 | V1 (Br p 93%) | C2 (Br p 44% and Te p 44%) | 0.0663, 0.0093, 0.0092 | 0.0413 | 0.0058 | 0.0057 | weak |
| 2.411 | V2 (Br p 93%) | C2 (Br p 44% and Te p 44%) | 0.0060, 0.0226, 0.0020 | 0.0038 | 0.0143 | 0.0013 | weak |
| 2.489 | V1 (Br p 93%) | C3 (Te p 46% and Br p 45%) | 0.0145, 0.0069, 0.0049 | 0.0095 | 0.0045 | 0.0032 | weak |
| 2.508 | V1 (Br p 93%) | C4 (Te p 46% and Br p 45%) | 0.0251, 0.0017, 0.0136 | 0.0165 | 0.0011 | 0.0089 | weak |
| 2.529 | V2 (Br p 93%) | C3 (Te p 46% and Br p 45%) | 0.0141, 0.0032, 0.0051 | 0.0094 | 0.0021 | 0.0034 | weak |
| 2.548 | V2 (Br p 93%) | C4 (Te p 46% and Br p 45%) | 0.0087, 0.0041, 0.0002 | 0.0058 | 0.0027 | 0.0001 | weak |
| 2.559 | V3 (Br p 94%) | C1 (Te p 45% and Br p 44%) | 0.0547, 0.0019, 0.0844 | 0.0367 | 0.0013 | 0.0567 | allowed |
| 2.593 | V4 (Br p 94%) | C1 (Te p 45% and Br p 44%) | 0.0261, 0.0019, 0.0010 | 0.0177 | 0.0013 | 0.0006 | weak |
| 2.605 | V3 (Br p 94%) | C2 (Br p 44% and Te p 44%) | 0.0340, 0.0192, 0.0140 | 0.0233 | 0.0131 | 0.0096 | weak |
| 2.639 | V4 (Br p 94%) | C2 (Br p 44% and Te p 44%) | 0.0470, 0.0028, 0.0212 | 0.0326 | 0.0019 | 0.0147 | weak |

At (0.5, 0.5, 0):

| ΔE (eV) | From | To | r² along x, y, z (Å²) | f along x | f along y | f along z | Kind |
| --- | --- | --- | --- | --- | --- | --- | --- |
| 2.429 | V1 (Br p 92%) | C1 (Te p 45% and Br p 43%) | 0.2940, 0.0203, 0.0587 | 0.1875 | 0.0129 | 0.0374 | allowed |
| 2.466 | V2 (Br p 95%) | C1 (Te p 45% and Br p 43%) | 0.1355, 0.0369, 0.0144 | 0.0877 | 0.0239 | 0.0093 | allowed |
| 2.469 | V3 (Br p 89%) | C1 (Te p 45% and Br p 43%) | 0.1087, 0.0022, 0.0811 | 0.0704 | 0.0014 | 0.0525 | allowed |
| 2.491 | V4 (Br p 90%) | C1 (Te p 45% and Br p 43%) | 0.0041, 0.0012, 0.0013 | 0.0027 | 0.0008 | 0.0008 | weak |
| 2.529 | V1 (Br p 92%) | C2 (Br p 44% and Te p 44%) | 0.1899, 0.0153, 0.0246 | 0.1260 | 0.0102 | 0.0163 | allowed |
| 2.566 | V2 (Br p 95%) | C2 (Br p 44% and Te p 44%) | 0.0598, 0.0123, 0.0050 | 0.0403 | 0.0083 | 0.0034 | weak |
| 2.569 | V3 (Br p 89%) | C2 (Br p 44% and Te p 44%) | 0.0173, 0.0120, 0.0000 | 0.0117 | 0.0081 | 0.0000 | weak |
| 2.579 | V5 (Br p 96%) | C1 (Te p 45% and Br p 43%) | 0.0688, 0.0032, 0.0095 | 0.0466 | 0.0022 | 0.0064 | weak |
| 2.591 | V4 (Br p 90%) | C2 (Br p 44% and Te p 44%) | 0.0087, 0.0022, 0.0075 | 0.0060 | 0.0015 | 0.0051 | weak |
| 2.643 | V6 (Br p 94%) | C1 (Te p 45% and Br p 43%) | 0.0707, 0.0081, 0.0033 | 0.0491 | 0.0056 | 0.0023 | weak |
| 2.657 | V7 (Br p 97%) | C1 (Te p 45% and Br p 43%) | 0.0073, 0.0024, 0.0045 | 0.0051 | 0.0016 | 0.0031 | weak |
| 2.679 | V5 (Br p 96%) | C2 (Br p 44% and Te p 44%) | 0.0774, 0.0028, 0.0000 | 0.0544 | 0.0020 | 0.0000 | allowed |

At Γ:

| ΔE (eV) | From | To | r² along x, y, z (Å²) | f along x | f along y | f along z | Kind |
| --- | --- | --- | --- | --- | --- | --- | --- |
| 2.347 | V1 (Br p 92%) | C1 (Te p 46% and Br p 42%) | 0.0201, 0.0004, 0.0089 | 0.0124 | 0.0003 | 0.0055 | weak |
| 2.375 | V2 (Br p 92%) | C1 (Te p 46% and Br p 42%) | 0.0001, 0.0353, 0.0029 | 0.0001 | 0.0220 | 0.0018 | weak |
| 2.416 | V1 (Br p 92%) | C2 (Te p 46% and Br p 43%) | 0.0000, 0.0297, 0.0012 | 0.0000 | 0.0188 | 0.0007 | weak |
| 2.444 | V2 (Br p 92%) | C2 (Te p 46% and Br p 43%) | 0.0129, 0.0000, 0.0055 | 0.0083 | 0.0000 | 0.0036 | weak |
| 2.471 | V3 (Br p 91%) | C1 (Te p 46% and Br p 42%) | 0.0000, 0.0561, 0.0008 | 0.0000 | 0.0364 | 0.0005 | weak |
| 2.493 | V4 (Br p 93%) | C1 (Te p 46% and Br p 42%) | 0.0352, 0.0073, 0.0222 | 0.0230 | 0.0048 | 0.0145 | weak |
| 2.503 | V1 (Br p 92%) | C3 (Br p 45% and Te p 45%) | 0.0454, 0.0001, 0.0110 | 0.0298 | 0.0001 | 0.0073 | weak |
| 2.522 | V1 (Br p 92%) | C4 (Br p 45% and Te p 45%) | 0.0342, 0.0055, 0.0016 | 0.0226 | 0.0037 | 0.0010 | weak |
| 2.531 | V2 (Br p 92%) | C3 (Br p 45% and Te p 45%) | 0.0237, 0.0134, 0.0010 | 0.0158 | 0.0089 | 0.0007 | weak |
| 2.541 | V3 (Br p 91%) | C2 (Te p 46% and Br p 43%) | 0.0116, 0.0110, 0.0755 | 0.0077 | 0.0073 | 0.0503 | allowed |
| 2.541 | V5 (Br p 95%) | C1 (Te p 46% and Br p 42%) | 0.0622, 0.0002, 0.0009 | 0.0415 | 0.0001 | 0.0006 | weak |
| 2.550 | V2 (Br p 92%) | C4 (Br p 45% and Te p 45%) | 0.0002, 0.0079, 0.0214 | 0.0002 | 0.0053 | 0.0143 | weak |

The lowest transition, at (0.25, 0.5, 0), goes from Br p 93% to Te p 45% and Br p 44%. It is weak, with f = 0.010 along z. The lowest allowed one at the points listed lies 0.104 eV higher, at (0.5, 0.5, 0).

#### The spectrum

These are rows of VASP's imaginary part, every 0.1 eV and then every 0.5, on the 4×2×2 mesh, from just under the gap, before any shift.

```
  frequency dependent IMAGINARY DIELECTRIC FUNCTION (independent particle, no local field effects) density-density
     E(ev)      X         Y         Z
    2.100000    0.000254    0.000109    0.000121
    2.200000    0.016796    0.006553    0.006221
    2.300000    0.194178    0.073568    0.059677
    2.400000    0.615438    0.197097    0.181695
    2.500000    1.172717    0.260997    0.376824
    2.600000    1.839912    0.325069    0.508058
    2.700000    2.810527    0.649517    0.847936
    2.800000    3.244006    1.023248    1.276468
    2.900000    3.751049    1.510829    1.981376
    3.000000    3.372978    1.886859    3.099467
    3.100000    2.902786    2.878241    4.698626
    3.200000    2.986787    4.336299    6.725527
    3.300000    3.697331    5.511645    7.098935
    3.400000    4.151003    5.738473    6.270911
    3.500000    4.413492    5.421267    6.308484
    3.600000    4.237226    4.778433    5.836272
    3.700000    4.366753    4.475262    5.380567
    3.800000    6.360400    4.847759    4.878315
    3.900000    6.104400    4.343989    4.332315
    4.000000    5.202760    4.071869    4.153577
    4.100000    5.749791    4.501841    4.293280
    4.200000    5.672720    4.094146    4.558638
    4.300000    5.226193    3.668050    4.607172
    4.400000    4.661438    3.539058    4.399792
    4.500000    4.230334    3.483851    3.995154
    4.600000    4.099474    3.298339    3.845242
    4.700000    4.151954    3.120547    3.726538
    4.800000    4.156728    2.943609    3.494498
    4.900000    4.157513    2.679793    3.116464
    5.000000    3.565676    2.379547    2.611432
    5.100000    3.005842    2.302471    2.203890
    5.200000    2.693156    2.231508    2.025214
    5.300000    2.374576    2.105943    1.955057
    5.400000    2.286090    2.133771    2.045276
    5.500000    2.161876    2.091909    2.158470
    5.600000    2.048283    2.005093    2.186166
    5.700000    1.911350    1.909929    2.195148
    5.800000    1.828340    1.926577    2.013141
    5.900000    1.748820    1.954940    1.814320
    6.000000    1.716770    1.896059    1.624567
    6.100000    1.732647    1.694546    1.497886
    6.200000    1.720954    1.658614    1.383657
    6.300000    1.853591    2.159141    1.345315
    6.400000    1.878079    2.593316    1.298221
    6.500000    1.666615    2.302574    1.248619
    6.600000    1.434970    1.918363    1.437840
    6.700000    1.482589    2.117837    1.685351
    6.800000    1.637009    2.571643    1.796144
    6.900000    1.732459    2.760305    1.818896
    7.000000    1.792893    2.478804    1.852840
    7.100000    1.791785    2.095781    1.933459
    7.200000    2.066103    1.953164    2.306460
    7.300000    2.896092    2.102554    2.909124
    7.400000    3.149562    2.492800    3.127102
    7.500000    3.249796    3.018519    3.172010
    7.600000    3.124073    3.247958    3.065367
    7.700000    2.760757    3.159808    3.163124
    7.800000    2.645130    2.914988    3.080468
    7.900000    2.795001    3.016247    3.026794
    8.000000    3.047491    3.027120    3.011851
    8.100000    3.200023    2.988933    2.883203
    8.200000    3.248384    3.061019    2.943885
    8.300000    3.235760    3.108015    3.010114
    8.400000    3.341504    3.110098    3.074976
    8.500000    3.610958    3.340129    3.121262
    8.600000    3.792674    3.502701    3.256760
    8.700000    3.951491    3.674912    3.482605
    8.800000    4.049010    3.898459    3.731218
    8.900000    3.974317    3.924485    3.925425
    9.000000    4.007936    3.856466    3.961628
    9.100000    4.012243    3.903735    3.762221
    9.200000    4.053631    3.921522    3.648182
    9.300000    4.097398    3.938088    3.787083
    9.400000    3.902407    4.044474    3.778223
    9.500000    3.832664    3.984713    3.665237
    9.600000    3.818814    3.830962    3.727287
    9.700000    3.810820    3.671633    3.787053
    9.800000    3.799074    3.593248    3.804282
    9.900000    3.703458    3.600838    3.758656
   10.000000    3.509377    3.605300    3.623273
   10.100000    3.385579    3.502900    3.512080
   10.200000    3.329948    3.306637    3.443928
   10.300000    3.156092    3.138248    3.332226
   10.400000    3.048660    3.041446    3.176771
   10.500000    3.029172    2.996962    3.113925
   10.600000    2.904720    2.993107    3.058885
   10.700000    2.717501    2.947674    3.010024
   10.800000    2.632781    2.858789    3.011750
   10.900000    2.650502    2.814585    3.003395
   11.000000    2.662911    2.834242    2.928366
   11.100000    2.668333    2.863477    2.838640
   11.200000    2.647297    2.780930    2.808673
   11.300000    2.637002    2.687861    2.732215
   11.400000    2.633490    2.745350    2.759185
   11.500000    2.673084    2.765992    2.799711
   11.600000    2.634061    2.713341    2.737246
   11.700000    2.609810    2.692040    2.708929
   11.800000    2.619682    2.766398    2.721137
   11.900000    2.551743    2.849411    2.732945
   12.000000    2.540687    2.798996    2.791686
   12.100000    2.615271    2.806634    2.783871
   12.200000    2.653005    2.769891    2.752921
   12.300000    2.686995    2.698706    2.742335
   12.500000    2.563151    2.630693    2.627542
   13.000000    2.369061    2.429898    2.349652
   13.500000    1.938826    1.972636    1.943793
   14.000000    1.584917    1.710661    1.632579
   14.500000    1.303280    1.451255    1.434328
   15.000000    1.179200    1.229634    1.247899
   15.500000    1.062329    1.062133    1.063446
   16.000000    0.959289    0.969410    0.985240
   16.500000    0.885266    0.903318    0.897895
   17.000000    0.865606    0.877120    0.854768
   17.500000    0.829936    0.782550    0.774999
   18.000000    0.750488    0.737904    0.694386
   18.500000    0.723704    0.734436    0.684676
   19.000000    0.618226    0.643306    0.589486
   19.500000    0.581566    0.574402    0.544708
   20.000000    0.556933    0.539976    0.511219
   20.500000    0.464912    0.466006    0.458689
   21.000000    0.411229    0.414451    0.412916
   21.500000    0.415661    0.396160    0.414408
   22.000000    0.379131    0.386894    0.396975
   22.500000    0.328344    0.352619    0.348499
   23.000000    0.278392    0.286215    0.297510
   23.500000    0.249650    0.255983    0.259099
   24.000000    0.228882    0.229659    0.232950
```

Every transition under 30 eV was moved up by the 0.632 eV that brings the gap to HSE06's, with its dipole kept, and ε₁ was found again. That takes the mean static permittivity from 4.69 to 4.31, with principal values from 4.15 to 4.47.

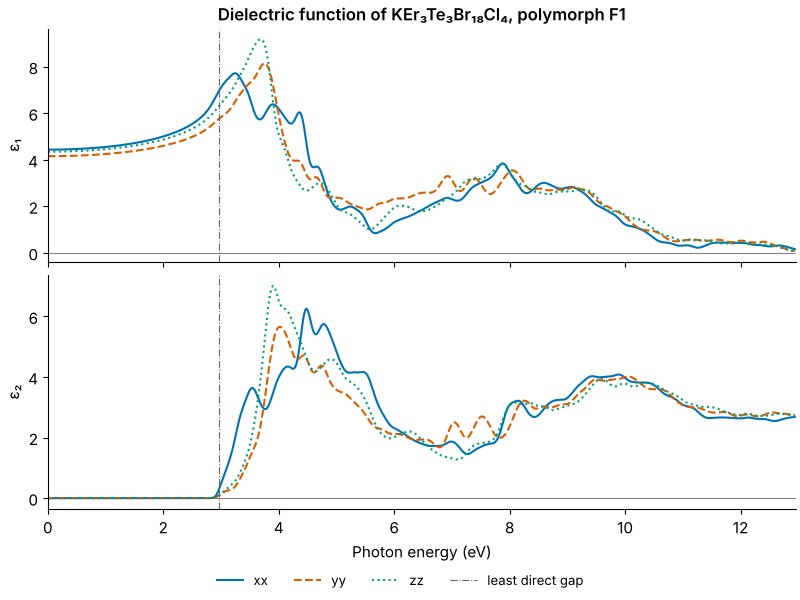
Ordering F1-117 (P1). The real (top) and imaginary (bottom) diagonal parts of the dielectric tensor from independent transitions in r²SCAN+rVV10, moved up by 0.63 eV to HSE06's gap, smoothed by 0.05 eV.

The table gives the tensor that results, in the axes above, each value as a mean over 0.02 eV. The complex index is n + ik = √ε, the absorption coefficient is α = 4πk/λ, and the reflectance face on is |(√ε − 1)/(√ε + 1)|². In the table n, k and α are those of the mean of the tensor's diagonal, and R is the mean over its three principal polarisations.

| Energy (eV) | ε₁ xx | ε₁ yy | ε₁ zz | ε₁ xy | ε₁ xz | ε₁ yz | ε₂ xx | ε₂ yy | ε₂ zz | ε₂ xy | ε₂ xz | ε₂ yz | n | k | α (1/µm) | R (%) |
| --- | --- | --- | --- | --- | --- | --- | --- | --- | --- | --- | --- | --- | --- | --- | --- | --- |
| 0.0 | 4.43 | 4.15 | 4.34 | -0.01 | 0.07 | 0.00 | 0.00 | 0.00 | 0.00 | 0.00 | 0.00 | 0.00 | 2.076 | 0.000 | 0.00 | 12.2 |
| 0.5 | 4.46 | 4.17 | 4.37 | -0.01 | 0.07 | 0.00 | 0.00 | 0.00 | 0.00 | 0.00 | 0.00 | 0.00 | 2.082 | 0.000 | 0.00 | 12.3 |
| 1.0 | 4.55 | 4.25 | 4.45 | -0.01 | 0.08 | 0.00 | 0.00 | 0.00 | 0.00 | 0.00 | 0.00 | 0.00 | 2.101 | 0.000 | 0.00 | 12.6 |
| 1.5 | 4.71 | 4.38 | 4.61 | -0.01 | 0.09 | 0.00 | 0.00 | 0.00 | 0.00 | 0.00 | 0.00 | 0.00 | 2.137 | 0.000 | 0.00 | 13.1 |
| 2.0 | 5.00 | 4.60 | 4.87 | -0.01 | 0.11 | 0.00 | 0.00 | 0.00 | 0.00 | 0.00 | 0.00 | 0.00 | 2.196 | 0.000 | 0.00 | 14.0 |
| 2.1 | 5.08 | 4.66 | 4.94 | -0.01 | 0.12 | 0.01 | 0.00 | 0.00 | 0.00 | 0.00 | 0.00 | 0.00 | 2.212 | 0.000 | 0.00 | 14.2 |
| 2.2 | 5.17 | 4.72 | 5.02 | -0.01 | 0.13 | 0.01 | 0.00 | 0.00 | 0.00 | 0.00 | 0.00 | 0.00 | 2.229 | 0.000 | 0.00 | 14.5 |
| 2.3 | 5.27 | 4.80 | 5.11 | -0.01 | 0.14 | 0.01 | 0.00 | 0.00 | 0.00 | 0.00 | 0.00 | 0.00 | 2.249 | 0.000 | 0.00 | 14.8 |
| 2.4 | 5.39 | 4.88 | 5.21 | -0.01 | 0.16 | 0.01 | 0.00 | 0.00 | 0.00 | 0.00 | 0.00 | 0.00 | 2.272 | 0.000 | 0.00 | 15.1 |
| 2.5 | 5.53 | 4.98 | 5.33 | -0.01 | 0.17 | 0.01 | 0.00 | 0.00 | 0.00 | 0.00 | 0.00 | 0.00 | 2.298 | 0.000 | 0.00 | 15.5 |
| 2.6 | 5.70 | 5.09 | 5.46 | -0.01 | 0.19 | 0.01 | 0.00 | 0.00 | 0.00 | 0.00 | 0.00 | 0.00 | 2.328 | 0.000 | 0.00 | 15.9 |
| 2.7 | 5.92 | 5.23 | 5.63 | -0.01 | 0.23 | 0.01 | 0.00 | 0.00 | 0.00 | 0.00 | 0.00 | 0.00 | 2.364 | 0.000 | 0.00 | 16.4 |
| 2.8 | 6.22 | 5.39 | 5.83 | -0.01 | 0.27 | 0.01 | 0.00 | 0.00 | 0.00 | 0.00 | 0.00 | 0.00 | 2.411 | 0.000 | 0.00 | 17.1 |
| 2.9 | 6.66 | 5.62 | 6.10 | 0.00 | 0.36 | 0.01 | 0.00 | 0.00 | 0.00 | 0.00 | 0.00 | 0.00 | 2.476 | 0.000 | 0.00 | 18.0 |
| 3.0 | 7.12 | 5.83 | 6.41 | -0.01 | 0.48 | 0.01 | 0.48 | 0.16 | 0.14 | 0.03 | 0.14 | 0.01 | 2.541 | 0.051 | 1.56 | 18.9 |
| 3.1 | 7.43 | 6.01 | 6.72 | -0.01 | 0.44 | 0.01 | 0.99 | 0.25 | 0.31 | 0.04 | 0.35 | 0.01 | 2.594 | 0.099 | 3.12 | 19.7 |
| 3.2 | 7.70 | 6.29 | 7.02 | -0.03 | 0.35 | 0.01 | 1.56 | 0.28 | 0.47 | 0.07 | 0.35 | 0.00 | 2.650 | 0.145 | 4.71 | 20.6 |
| 3.3 | 7.70 | 6.73 | 7.50 | -0.11 | 0.48 | 0.02 | 2.52 | 0.52 | 0.71 | 0.07 | 0.52 | 0.00 | 2.714 | 0.231 | 7.71 | 21.7 |
| 3.4 | 7.20 | 7.03 | 7.93 | -0.10 | 0.27 | 0.01 | 3.09 | 0.89 | 1.13 | -0.03 | 0.76 | 0.02 | 2.736 | 0.311 | 10.72 | 22.4 |
| 3.5 | 6.71 | 7.31 | 8.51 | -0.09 | 0.13 | -0.01 | 3.66 | 1.37 | 1.70 | -0.01 | 0.89 | -0.01 | 2.770 | 0.405 | 14.36 | 23.3 |
| 3.6 | 5.79 | 7.55 | 9.02 | -0.09 | -0.35 | 0.02 | 3.56 | 1.73 | 2.68 | -0.03 | 1.07 | 0.00 | 2.772 | 0.479 | 17.48 | 23.6 |
| 3.7 | 5.69 | 8.10 | 9.26 | -0.10 | -0.86 | -0.03 | 3.02 | 2.48 | 4.11 | -0.09 | 0.68 | -0.02 | 2.830 | 0.566 | 21.23 | 24.4 |
| 3.8 | 6.15 | 8.18 | 8.71 | -0.01 | -0.81 | 0.07 | 2.87 | 3.87 | 6.12 | -0.11 | 0.09 | -0.14 | 2.870 | 0.747 | 28.76 | 25.9 |
| 3.9 | 6.46 | 7.29 | 6.42 | 0.04 | -0.49 | 0.23 | 3.49 | 5.24 | 7.29 | -0.07 | -0.12 | 0.00 | 2.767 | 0.965 | 38.14 | 26.9 |
| 4.0 | 6.19 | 5.87 | 4.94 | 0.08 | -0.25 | 0.23 | 4.02 | 5.73 | 6.41 | 0.04 | -0.03 | 0.15 | 2.597 | 1.037 | 42.03 | 26.1 |
| 4.1 | 5.85 | 4.76 | 4.55 | -0.07 | -0.40 | 0.08 | 4.32 | 5.55 | 6.28 | 0.19 | 0.04 | 0.39 | 2.494 | 1.079 | 44.85 | 25.6 |
| 4.2 | 5.46 | 4.01 | 3.61 | -0.30 | -0.27 | -0.23 | 4.36 | 5.01 | 6.05 | 0.04 | -0.20 | 0.27 | 2.356 | 1.091 | 46.45 | 24.7 |
| 4.3 | 5.81 | 3.96 | 3.15 | -0.22 | -0.17 | -0.22 | 4.17 | 4.49 | 5.50 | -0.18 | -0.12 | 0.05 | 2.312 | 1.020 | 44.46 | 23.5 |
| 4.4 | 6.22 | 3.90 | 2.77 | -0.15 | -0.04 | -0.14 | 5.69 | 4.76 | 5.08 | -0.16 | -0.16 | 0.03 | 2.348 | 1.102 | 49.14 | 24.7 |
| 4.5 | 4.16 | 3.14 | 2.63 | -0.15 | 0.02 | -0.18 | 6.48 | 4.58 | 4.49 | -0.26 | 0.05 | 0.02 | 2.175 | 1.192 | 54.36 | 24.2 |
| 4.6 | 3.58 | 3.22 | 2.85 | -0.05 | -0.08 | -0.20 | 5.32 | 4.03 | 4.17 | -0.37 | 0.05 | -0.07 | 2.092 | 1.077 | 50.19 | 21.8 |
| 4.7 | 3.80 | 3.25 | 3.02 | 0.19 | -0.08 | -0.11 | 5.54 | 4.39 | 4.23 | -0.37 | 0.12 | -0.15 | 2.139 | 1.103 | 52.57 | 22.6 |
| 4.8 | 2.90 | 2.50 | 2.94 | 0.30 | -0.21 | -0.04 | 5.84 | 4.31 | 4.48 | -0.19 | 0.12 | -0.13 | 2.049 | 1.189 | 57.87 | 23.4 |
| 4.9 | 2.25 | 2.34 | 2.54 | 0.33 | -0.32 | -0.01 | 5.36 | 3.77 | 4.63 | -0.01 | 0.00 | -0.13 | 1.942 | 1.180 | 58.63 | 22.6 |
| 5.0 | 1.87 | 2.38 | 2.06 | 0.17 | -0.22 | 0.06 | 4.84 | 3.56 | 4.50 | 0.16 | -0.26 | -0.11 | 1.856 | 1.159 | 58.71 | 21.8 |
| 5.1 | 1.85 | 2.34 | 1.75 | -0.03 | 0.09 | 0.08 | 4.33 | 3.50 | 4.11 | 0.11 | -0.20 | -0.05 | 1.792 | 1.110 | 57.39 | 20.6 |
| 5.2 | 2.00 | 2.15 | 1.74 | -0.07 | 0.10 | 0.08 | 4.10 | 3.39 | 3.88 | -0.07 | 0.06 | 0.00 | 1.765 | 1.074 | 56.58 | 19.8 |
| 5.3 | 1.95 | 2.05 | 1.55 | 0.08 | -0.06 | 0.03 | 4.18 | 3.18 | 3.78 | -0.18 | 0.16 | 0.03 | 1.732 | 1.072 | 57.59 | 19.6 |
| 5.4 | 1.79 | 1.95 | 1.33 | 0.22 | -0.23 | 0.01 | 4.13 | 3.01 | 3.57 | -0.03 | 0.08 | 0.02 | 1.679 | 1.062 | 58.13 | 19.2 |
| 5.5 | 1.44 | 1.86 | 1.09 | 0.12 | -0.22 | -0.02 | 4.21 | 2.77 | 3.27 | 0.08 | -0.07 | 0.01 | 1.609 | 1.062 | 59.20 | 18.9 |
| 5.6 | 0.88 | 1.89 | 0.98 | 0.05 | -0.11 | -0.01 | 3.79 | 2.45 | 2.77 | 0.07 | -0.17 | -0.03 | 1.501 | 1.001 | 56.81 | 17.5 |
| 5.7 | 0.83 | 2.09 | 1.16 | -0.02 | 0.04 | 0.02 | 3.15 | 2.30 | 2.31 | 0.03 | -0.08 | -0.03 | 1.463 | 0.883 | 51.03 | 15.0 |
| 5.8 | 0.97 | 2.13 | 1.45 | 0.00 | -0.07 | 0.05 | 2.79 | 2.28 | 2.07 | -0.07 | 0.06 | 0.00 | 1.473 | 0.809 | 47.54 | 13.4 |
| 5.9 | 1.10 | 2.21 | 1.71 | 0.10 | -0.16 | 0.01 | 2.46 | 2.12 | 1.96 | -0.10 | -0.06 | 0.03 | 1.487 | 0.734 | 43.87 | 12.0 |
| 6.0 | 1.34 | 2.33 | 1.97 | 0.20 | -0.06 | -0.01 | 2.30 | 2.13 | 1.99 | -0.01 | -0.12 | -0.02 | 1.538 | 0.696 | 42.34 | 11.5 |
| 6.1 | 1.42 | 2.33 | 2.04 | 0.16 | -0.03 | 0.07 | 2.21 | 2.11 | 2.14 | 0.13 | -0.06 | -0.04 | 1.552 | 0.694 | 42.91 | 11.5 |
| 6.2 | 1.52 | 2.35 | 2.01 | 0.06 | -0.08 | 0.13 | 2.09 | 2.04 | 2.18 | 0.15 | -0.06 | 0.06 | 1.554 | 0.676 | 42.48 | 11.1 |
| 6.3 | 1.60 | 2.42 | 1.92 | 0.01 | -0.07 | 0.04 | 1.96 | 1.94 | 2.22 | 0.12 | -0.13 | 0.20 | 1.552 | 0.656 | 41.90 | 10.7 |
| 6.4 | 1.74 | 2.54 | 1.78 | 0.00 | -0.02 | -0.15 | 1.85 | 1.92 | 2.08 | 0.12 | -0.15 | 0.16 | 1.554 | 0.627 | 40.67 | 10.3 |
| 6.5 | 1.86 | 2.59 | 1.78 | -0.08 | 0.04 | -0.16 | 1.78 | 1.95 | 1.88 | 0.12 | -0.17 | -0.03 | 1.560 | 0.598 | 39.40 | 9.9 |
| 6.6 | 2.01 | 2.58 | 1.85 | -0.13 | 0.13 | -0.05 | 1.72 | 1.93 | 1.68 | 0.01 | -0.13 | -0.03 | 1.570 | 0.566 | 37.88 | 9.4 |
| 6.7 | 2.15 | 2.61 | 1.98 | -0.06 | 0.17 | -0.08 | 1.72 | 1.76 | 1.54 | -0.07 | -0.03 | 0.00 | 1.588 | 0.527 | 35.80 | 9.0 |
| 6.8 | 2.25 | 2.94 | 2.13 | 0.02 | 0.13 | -0.08 | 1.72 | 1.62 | 1.41 | -0.07 | 0.06 | -0.06 | 1.635 | 0.484 | 33.38 | 8.9 |
| 6.9 | 2.38 | 3.36 | 2.32 | 0.07 | 0.03 | -0.04 | 1.80 | 1.94 | 1.35 | -0.03 | 0.08 | -0.06 | 1.713 | 0.496 | 34.69 | 9.9 |
| 7.0 | 2.31 | 3.18 | 2.48 | 0.05 | 0.04 | -0.04 | 1.90 | 2.52 | 1.32 | 0.06 | -0.01 | -0.09 | 1.722 | 0.555 | 39.39 | 10.7 |
| 7.1 | 2.21 | 2.64 | 2.70 | -0.02 | 0.11 | 0.02 | 1.75 | 2.46 | 1.25 | -0.01 | 0.05 | -0.10 | 1.677 | 0.544 | 39.15 | 10.2 |
| 7.2 | 2.34 | 2.68 | 3.03 | 0.07 | 0.10 | 0.07 | 1.49 | 2.00 | 1.35 | 0.00 | 0.10 | -0.06 | 1.705 | 0.473 | 34.50 | 9.7 |
| 7.3 | 2.69 | 3.14 | 3.16 | 0.05 | 0.10 | 0.06 | 1.44 | 2.00 | 1.62 | 0.08 | 0.18 | -0.01 | 1.794 | 0.469 | 34.73 | 10.6 |
| 7.4 | 2.90 | 3.26 | 3.16 | -0.02 | -0.02 | 0.05 | 1.60 | 2.43 | 1.78 | 0.09 | 0.29 | -0.02 | 1.840 | 0.526 | 39.48 | 11.8 |
| 7.5 | 3.01 | 2.97 | 3.17 | -0.07 | -0.17 | 0.06 | 1.69 | 2.74 | 1.82 | 0.06 | 0.24 | 0.01 | 1.836 | 0.567 | 43.10 | 12.4 |
| 7.6 | 3.11 | 2.55 | 3.27 | -0.07 | -0.24 | 0.06 | 1.78 | 2.62 | 1.84 | -0.01 | 0.17 | 0.01 | 1.818 | 0.572 | 44.02 | 12.3 |
| 7.7 | 3.26 | 2.51 | 3.46 | -0.04 | -0.28 | 0.06 | 1.79 | 2.21 | 1.89 | 0.00 | 0.06 | 0.07 | 1.834 | 0.535 | 41.78 | 12.0 |
| 7.8 | 3.67 | 2.82 | 3.77 | -0.05 | -0.22 | 0.02 | 1.91 | 1.96 | 2.14 | -0.04 | -0.01 | 0.06 | 1.922 | 0.520 | 41.15 | 12.8 |
| 7.9 | 3.94 | 3.22 | 3.84 | 0.01 | -0.23 | 0.04 | 2.63 | 2.03 | 2.73 | -0.08 | 0.10 | 0.08 | 2.010 | 0.613 | 49.08 | 14.8 |
| 8.0 | 3.43 | 3.53 | 3.45 | 0.09 | -0.62 | -0.01 | 3.15 | 2.34 | 3.10 | -0.01 | 0.03 | 0.14 | 1.995 | 0.717 | 58.13 | 16.0 |
| 8.1 | 3.11 | 3.54 | 3.12 | 0.07 | -0.58 | -0.12 | 3.20 | 2.87 | 3.18 | 0.07 | -0.70 | 0.13 | 1.967 | 0.783 | 64.29 | 16.3 |
| 8.2 | 2.69 | 3.21 | 2.90 | 0.00 | 0.16 | -0.15 | 3.22 | 3.20 | 3.09 | 0.14 | -0.82 | 0.01 | 1.905 | 0.832 | 69.12 | 16.6 |
| 8.3 | 2.52 | 2.81 | 2.86 | -0.11 | 0.47 | -0.07 | 2.86 | 3.24 | 3.13 | 0.12 | -0.41 | -0.02 | 1.849 | 0.831 | 69.91 | 16.2 |
| 8.4 | 2.70 | 2.66 | 2.64 | -0.19 | 0.45 | -0.11 | 2.66 | 2.96 | 3.13 | 0.04 | -0.06 | 0.02 | 1.819 | 0.802 | 68.24 | 15.4 |
| 8.5 | 2.95 | 2.80 | 2.60 | -0.21 | 0.27 | -0.15 | 2.72 | 2.97 | 3.02 | -0.08 | 0.08 | -0.07 | 1.844 | 0.787 | 67.79 | 15.3 |
| 8.6 | 3.03 | 2.70 | 2.55 | -0.13 | 0.17 | -0.07 | 2.97 | 3.05 | 3.04 | -0.21 | 0.08 | -0.14 | 1.851 | 0.815 | 71.07 | 15.8 |
| 8.7 | 2.93 | 2.67 | 2.50 | 0.01 | 0.14 | 0.01 | 3.17 | 2.99 | 2.91 | -0.22 | 0.06 | -0.12 | 1.837 | 0.823 | 72.58 | 15.8 |
| 8.8 | 2.80 | 2.73 | 2.62 | 0.08 | 0.14 | 0.04 | 3.24 | 3.03 | 2.91 | -0.18 | 0.12 | -0.08 | 1.845 | 0.829 | 73.95 | 16.0 |
| 8.9 | 2.73 | 2.69 | 2.63 | 0.15 | 0.04 | 0.05 | 3.24 | 3.11 | 3.00 | -0.11 | 0.16 | -0.03 | 1.844 | 0.845 | 76.23 | 16.2 |
| 9.0 | 2.82 | 2.72 | 2.64 | 0.13 | -0.01 | 0.02 | 3.28 | 3.09 | 3.05 | -0.03 | 0.09 | 0.02 | 1.855 | 0.846 | 77.19 | 16.3 |
| 9.1 | 2.84 | 2.84 | 2.64 | 0.11 | 0.03 | -0.04 | 3.52 | 3.25 | 3.10 | 0.00 | 0.07 | 0.01 | 1.882 | 0.875 | 80.68 | 17.0 |
| 9.2 | 2.70 | 2.76 | 2.71 | 0.08 | 0.02 | -0.03 | 3.74 | 3.46 | 3.19 | 0.02 | 0.12 | -0.06 | 1.888 | 0.917 | 85.55 | 17.7 |
| 9.3 | 2.55 | 2.70 | 2.73 | 0.08 | -0.05 | 0.01 | 3.89 | 3.61 | 3.41 | 0.00 | 0.14 | -0.04 | 1.892 | 0.960 | 90.50 | 18.5 |
| 9.4 | 2.29 | 2.56 | 2.65 | 0.09 | -0.11 | -0.01 | 4.05 | 3.84 | 3.65 | 0.04 | 0.09 | -0.02 | 1.882 | 1.021 | 97.29 | 19.5 |
| 9.5 | 2.04 | 2.26 | 2.43 | 0.07 | -0.13 | -0.01 | 4.00 | 3.94 | 3.87 | 0.05 | 0.03 | -0.05 | 1.841 | 1.070 | 103.01 | 20.1 |
| 9.6 | 1.94 | 2.07 | 2.10 | 0.08 | -0.10 | 0.02 | 3.99 | 3.87 | 3.98 | 0.06 | -0.03 | -0.05 | 1.799 | 1.096 | 106.67 | 20.4 |
| 9.7 | 1.78 | 1.99 | 1.80 | 0.04 | -0.05 | 0.04 | 4.02 | 3.88 | 3.84 | 0.11 | -0.04 | -0.03 | 1.759 | 1.112 | 109.34 | 20.5 |
| 9.8 | 1.67 | 1.85 | 1.78 | -0.02 | -0.04 | 0.01 | 4.03 | 3.93 | 3.66 | 0.07 | -0.01 | 0.02 | 1.735 | 1.116 | 110.82 | 20.5 |
| 9.9 | 1.45 | 1.72 | 1.80 | -0.01 | -0.04 | -0.05 | 4.12 | 3.92 | 3.74 | 0.05 | 0.00 | -0.03 | 1.720 | 1.142 | 114.56 | 21.0 |
| 10.0 | 1.19 | 1.59 | 1.59 | -0.01 | -0.08 | 0.00 | 3.96 | 4.01 | 3.81 | 0.04 | 0.02 | -0.08 | 1.680 | 1.168 | 118.40 | 21.4 |
| 10.1 | 1.15 | 1.32 | 1.47 | 0.00 | -0.11 | 0.03 | 3.84 | 4.02 | 3.69 | 0.05 | -0.03 | -0.05 | 1.639 | 1.174 | 120.14 | 21.4 |
| 10.2 | 1.08 | 1.10 | 1.48 | -0.05 | -0.11 | 0.05 | 3.82 | 3.89 | 3.69 | 0.06 | -0.09 | -0.03 | 1.615 | 1.177 | 121.68 | 21.5 |
| 10.3 | 0.98 | 0.98 | 1.37 | -0.06 | -0.06 | 0.04 | 3.81 | 3.72 | 3.78 | -0.01 | -0.14 | 0.00 | 1.588 | 1.188 | 124.01 | 21.7 |
| 10.4 | 0.83 | 0.97 | 1.20 | -0.03 | 0.03 | 0.03 | 3.82 | 3.60 | 3.81 | -0.02 | -0.16 | 0.00 | 1.561 | 1.199 | 126.41 | 21.9 |
| 10.5 | 0.63 | 0.94 | 1.01 | 0.01 | 0.08 | 0.04 | 3.74 | 3.59 | 3.78 | -0.04 | -0.09 | 0.04 | 1.527 | 1.214 | 129.16 | 22.3 |
| 10.6 | 0.47 | 0.83 | 0.83 | 0.07 | 0.07 | -0.05 | 3.57 | 3.61 | 3.67 | 0.01 | -0.06 | 0.06 | 1.483 | 1.220 | 131.02 | 22.5 |
| 10.7 | 0.45 | 0.64 | 0.75 | 0.03 | 0.08 | -0.09 | 3.40 | 3.56 | 3.54 | 0.09 | -0.01 | -0.04 | 1.443 | 1.212 | 131.48 | 22.4 |
| 10.8 | 0.41 | 0.51 | 0.68 | -0.05 | 0.04 | -0.04 | 3.36 | 3.37 | 3.47 | 0.08 | 0.00 | -0.12 | 1.409 | 1.206 | 131.97 | 22.4 |
| 10.9 | 0.30 | 0.49 | 0.58 | -0.07 | 0.04 | 0.07 | 3.23 | 3.19 | 3.38 | 0.03 | -0.02 | -0.12 | 1.369 | 1.192 | 131.74 | 22.2 |
| 11.0 | 0.31 | 0.52 | 0.51 | -0.06 | 0.07 | 0.11 | 3.07 | 3.07 | 3.22 | -0.02 | 0.01 | -0.03 | 1.341 | 1.162 | 129.55 | 21.5 |
| 11.1 | 0.33 | 0.57 | 0.55 | -0.03 | 0.04 | 0.06 | 3.03 | 3.00 | 3.12 | -0.02 | 0.06 | 0.01 | 1.337 | 1.141 | 128.41 | 21.0 |
| 11.2 | 0.23 | 0.58 | 0.54 | -0.04 | -0.02 | 0.04 | 2.97 | 3.00 | 3.08 | -0.01 | 0.06 | -0.01 | 1.323 | 1.139 | 129.35 | 21.0 |
| 11.3 | 0.21 | 0.53 | 0.54 | -0.04 | -0.04 | 0.06 | 2.77 | 2.98 | 3.02 | -0.04 | 0.01 | 0.01 | 1.300 | 1.124 | 128.79 | 20.7 |
| 11.4 | 0.32 | 0.50 | 0.55 | 0.00 | -0.03 | 0.03 | 2.64 | 2.88 | 3.01 | -0.05 | -0.03 | 0.03 | 1.292 | 1.101 | 127.23 | 20.1 |
| 11.5 | 0.42 | 0.54 | 0.50 | 0.01 | 0.00 | 0.02 | 2.64 | 2.82 | 3.01 | -0.03 | -0.04 | 0.01 | 1.295 | 1.091 | 127.17 | 19.8 |
| 11.6 | 0.44 | 0.57 | 0.42 | 0.01 | 0.02 | 0.02 | 2.66 | 2.83 | 2.96 | -0.02 | -0.03 | -0.01 | 1.291 | 1.091 | 128.29 | 19.8 |
| 11.7 | 0.44 | 0.54 | 0.39 | 0.01 | 0.03 | 0.06 | 2.67 | 2.86 | 2.86 | -0.03 | -0.01 | 0.00 | 1.282 | 1.090 | 129.29 | 19.8 |
| 11.8 | 0.43 | 0.45 | 0.40 | 0.02 | 0.00 | 0.05 | 2.65 | 2.81 | 2.82 | -0.01 | -0.01 | 0.05 | 1.269 | 1.088 | 130.12 | 19.8 |
| 11.9 | 0.42 | 0.46 | 0.40 | 0.00 | 0.02 | -0.01 | 2.64 | 2.70 | 2.76 | -0.01 | -0.05 | 0.03 | 1.257 | 1.074 | 129.58 | 19.5 |
| 12.0 | 0.42 | 0.54 | 0.46 | 0.01 | 0.07 | 0.03 | 2.63 | 2.72 | 2.74 | -0.03 | -0.01 | -0.01 | 1.267 | 1.064 | 129.38 | 19.2 |
| 12.1 | 0.42 | 0.49 | 0.43 | 0.05 | 0.04 | 0.03 | 2.66 | 2.78 | 2.80 | -0.03 | 0.03 | 0.03 | 1.270 | 1.081 | 132.60 | 19.6 |
| 12.2 | 0.34 | 0.43 | 0.34 | 0.06 | 0.02 | 0.01 | 2.65 | 2.73 | 2.76 | 0.00 | 0.02 | 0.01 | 1.247 | 1.088 | 134.51 | 20.0 |
| 12.3 | 0.34 | 0.46 | 0.36 | 0.04 | 0.03 | 0.03 | 2.61 | 2.69 | 2.70 | 0.02 | 0.02 | 0.02 | 1.241 | 1.075 | 134.03 | 19.7 |
| 12.4 | 0.31 | 0.49 | 0.36 | 0.04 | 0.02 | 0.02 | 2.62 | 2.73 | 2.72 | 0.04 | 0.03 | 0.05 | 1.246 | 1.080 | 135.77 | 19.8 |
| 12.5 | 0.26 | 0.43 | 0.35 | 0.00 | 0.00 | -0.02 | 2.57 | 2.84 | 2.72 | 0.05 | 0.03 | 0.03 | 1.241 | 1.093 | 138.44 | 20.2 |
| 12.6 | 0.30 | 0.30 | 0.31 | -0.02 | -0.01 | 0.01 | 2.53 | 2.82 | 2.78 | 0.03 | 0.02 | 0.01 | 1.231 | 1.101 | 140.60 | 20.4 |
| 12.7 | 0.32 | 0.25 | 0.21 | -0.03 | -0.01 | 0.01 | 2.59 | 2.80 | 2.79 | 0.02 | 0.00 | 0.04 | 1.225 | 1.114 | 143.37 | 20.8 |
| 12.8 | 0.26 | 0.15 | 0.14 | -0.02 | 0.01 | -0.02 | 2.64 | 2.79 | 2.76 | -0.02 | -0.01 | 0.04 | 1.208 | 1.130 | 146.60 | 21.5 |
| 12.9 | 0.18 | 0.08 | 0.07 | 0.02 | 0.04 | -0.03 | 2.68 | 2.72 | 2.74 | -0.01 | 0.00 | 0.01 | 1.189 | 1.141 | 149.18 | 22.0 |
| 13.0 | 0.06 | 0.05 | -0.02 | 0.01 | 0.05 | -0.02 | 2.67 | 2.67 | 2.72 | 0.01 | 0.05 | 0.00 | 1.166 | 1.152 | 151.82 | 22.5 |
| 13.5 | -0.31 | -0.30 | -0.27 | 0.00 | -0.06 | -0.03 | 2.50 | 2.56 | 2.41 | 0.03 | 0.05 | -0.02 | 1.052 | 1.183 | 161.86 | 25.0 |
| 14.0 | -0.51 | -0.46 | -0.50 | 0.03 | -0.05 | -0.01 | 2.09 | 2.06 | 2.15 | 0.02 | 0.02 | 0.03 | 0.913 | 1.151 | 163.25 | 26.7 |
| 14.5 | -0.51 | -0.42 | -0.50 | -0.02 | 0.02 | 0.00 | 1.65 | 1.81 | 1.72 | 0.01 | -0.03 | 0.01 | 0.811 | 1.065 | 156.47 | 26.5 |
| 15.0 | -0.44 | -0.42 | -0.39 | 0.01 | -0.02 | 0.00 | 1.40 | 1.50 | 1.46 | 0.00 | -0.02 | 0.02 | 0.739 | 0.983 | 149.50 | 25.9 |
| 15.5 | -0.30 | -0.39 | -0.33 | 0.00 | 0.02 | 0.00 | 1.23 | 1.32 | 1.29 | 0.03 | -0.01 | 0.00 | 0.701 | 0.912 | 143.29 | 24.7 |
| 16.0 | -0.21 | -0.29 | -0.26 | 0.01 | 0.02 | 0.02 | 1.09 | 1.11 | 1.10 | 0.01 | -0.02 | 0.00 | 0.661 | 0.831 | 134.77 | 23.3 |
| 16.5 | -0.15 | -0.17 | -0.17 | 0.00 | 0.01 | 0.00 | 1.00 | 0.98 | 1.02 | 0.01 | 0.00 | 0.01 | 0.652 | 0.766 | 128.09 | 21.3 |
| 17.0 | -0.07 | -0.07 | -0.12 | -0.01 | 0.02 | 0.01 | 0.91 | 0.91 | 0.93 | 0.00 | 0.00 | 0.00 | 0.645 | 0.711 | 122.47 | 19.7 |
| 17.5 | 0.00 | -0.04 | -0.08 | 0.01 | 0.03 | 0.00 | 0.87 | 0.89 | 0.88 | 0.00 | 0.02 | 0.00 | 0.648 | 0.680 | 120.67 | 18.5 |
| 18.0 | 0.04 | -0.01 | -0.04 | 0.00 | -0.01 | 0.00 | 0.81 | 0.81 | 0.82 | 0.00 | -0.01 | 0.00 | 0.637 | 0.640 | 116.72 | 17.5 |
| 18.5 | 0.05 | 0.04 | 0.02 | 0.00 | 0.01 | -0.01 | 0.74 | 0.73 | 0.69 | 0.00 | 0.03 | -0.01 | 0.614 | 0.587 | 109.99 | 16.8 |
| 19.0 | 0.08 | 0.07 | 0.04 | 0.00 | -0.03 | 0.01 | 0.72 | 0.74 | 0.72 | 0.01 | -0.02 | 0.01 | 0.629 | 0.577 | 111.04 | 15.8 |
| 19.5 | 0.06 | 0.07 | 0.02 | 0.01 | 0.01 | 0.00 | 0.66 | 0.65 | 0.63 | -0.02 | -0.01 | 0.00 | 0.592 | 0.547 | 108.19 | 16.5 |
| 20.0 | 0.10 | 0.09 | 0.10 | 0.00 | -0.01 | 0.00 | 0.58 | 0.58 | 0.54 | 0.00 | 0.00 | 0.00 | 0.580 | 0.490 | 99.31 | 15.2 |
| 20.5 | 0.12 | 0.10 | 0.13 | 0.01 | 0.01 | 0.00 | 0.58 | 0.58 | 0.53 | 0.00 | -0.01 | 0.00 | 0.587 | 0.479 | 99.56 | 14.6 |
| 21.0 | 0.11 | 0.13 | 0.16 | 0.00 | 0.01 | 0.00 | 0.49 | 0.46 | 0.46 | 0.00 | 0.01 | 0.00 | 0.559 | 0.421 | 89.63 | 14.3 |
| 21.5 | 0.17 | 0.19 | 0.20 | 0.00 | 0.01 | 0.00 | 0.42 | 0.41 | 0.41 | 0.00 | 0.00 | 0.00 | 0.567 | 0.366 | 79.83 | 12.4 |
| 22.0 | 0.23 | 0.21 | 0.25 | 0.00 | 0.00 | 0.00 | 0.41 | 0.42 | 0.42 | 0.00 | 0.01 | 0.00 | 0.595 | 0.350 | 78.01 | 10.8 |
| 22.5 | 0.21 | 0.24 | 0.24 | 0.01 | 0.00 | 0.00 | 0.40 | 0.39 | 0.41 | -0.01 | -0.01 | 0.00 | 0.588 | 0.339 | 77.21 | 10.8 |
| 23.0 | 0.24 | 0.26 | 0.23 | 0.00 | 0.01 | 0.00 | 0.34 | 0.35 | 0.36 | 0.00 | 0.00 | 0.01 | 0.577 | 0.303 | 70.57 | 10.5 |
| 23.5 | 0.26 | 0.26 | 0.26 | 0.00 | 0.00 | 0.00 | 0.29 | 0.30 | 0.30 | 0.00 | 0.01 | 0.00 | 0.571 | 0.261 | 62.06 | 9.9 |
| 24.0 | 0.29 | 0.30 | 0.29 | 0.00 | -0.01 | 0.00 | 0.26 | 0.26 | 0.26 | 0.00 | 0.00 | 0.00 | 0.586 | 0.223 | 54.35 | 8.6 |
| 24.5 | 0.32 | 0.32 | 0.32 | 0.00 | -0.01 | 0.00 | 0.23 | 0.23 | 0.24 | 0.00 | -0.01 | 0.00 | 0.600 | 0.194 | 48.06 | 7.6 |
| 25.0 | 0.35 | 0.34 | 0.34 | 0.00 | 0.00 | 0.00 | 0.20 | 0.20 | 0.21 | 0.00 | -0.01 | 0.00 | 0.609 | 0.165 | 41.68 | 6.9 |

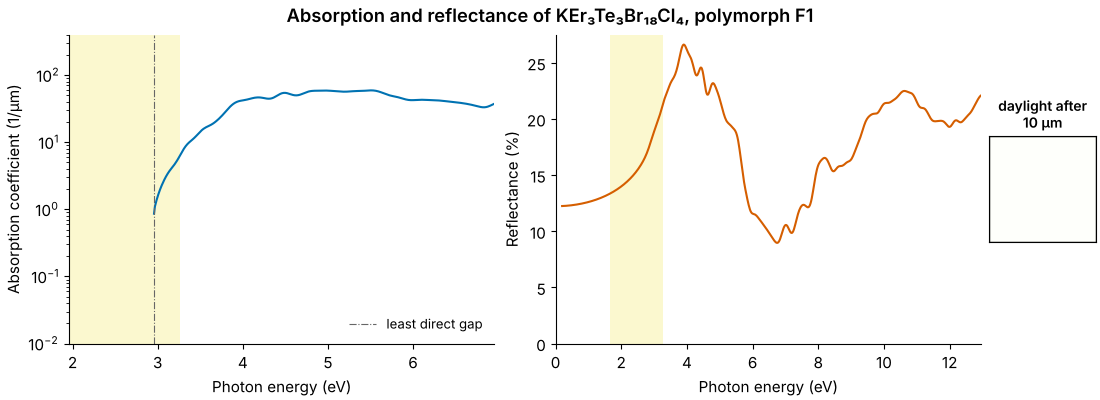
Ordering F1-117 (P1). The absorption coefficient of the mean permittivity (left), and the reflectance face on as a mean over polarisations, smoothed by 0.05 eV (middle), moved up by 0.63 eV to HSE06's gap. Yellow marks the visible range. The square is the colour of daylight after 10 µm of the crystal, with no loss to reflection.

Daylight that has passed 10 µm of the crystal has the CIELAB coordinates L* 100, a* -1, b* 2, which is colourless. With no shift it has L* 88, a* 14, b* 145, which is yellow. Daylight and the eye are the CIE's standards, D65 and the observer of 1931. Excitons, which are left out, absorb below the gap, and so could colour it.

These are the most prominent peaks of the mean ε₂ between bands below 13 eV, after smoothing by 0.1 eV. The shares are those of the transitions within 0.25 eV of each, by the shells on which they start and end.

| Energy (eV) | ε₂ | Largest shares |
| --- | --- | --- |
| 4.04 | 5.31 | Br p → Br p 41% and Br p → Te p 40% |
| 9.60 | 3.92 | Br p → Er d 24%, Br p → Br d 13% and Br p → Br p 12% |

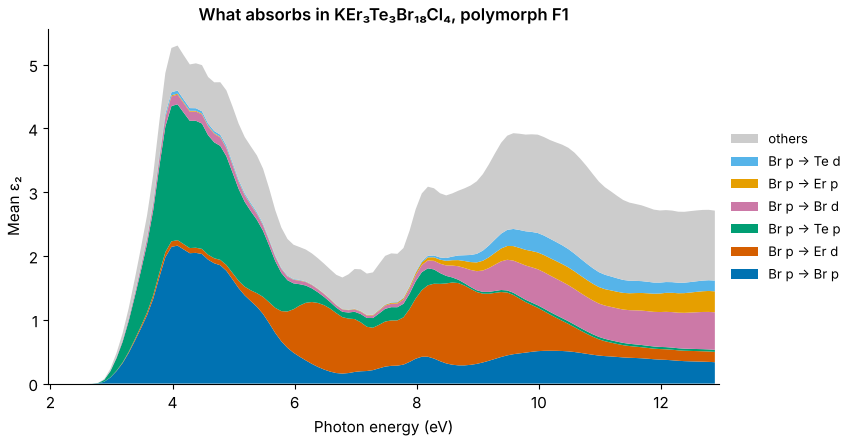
Ordering F1-117 (P1). The mean ε₂, moved up by 0.63 eV to HSE06's gap, smoothed by 0.1 eV and split by the shells on which its transitions start and end. The shares are those at the coarser mesh's points, by the states' weights in the atoms' spheres.

#### Energy loss and films

A fast electron loses energy in proportion to −Im(1/ε), which peaks at a plasmon, where ε₁ passes through zero. A peak at which ε₁ stays far from zero comes from transitions between bands, and the main plasmon can lie above the range shown. Local fields, which are left out, move such peaks, and transitions above 30 eV count here only by their static part.

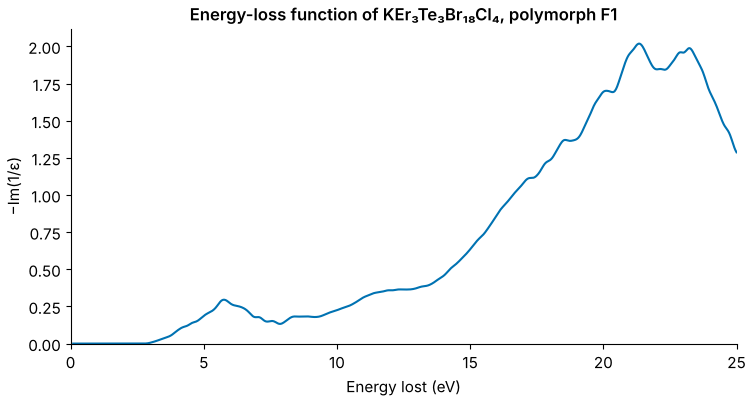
Ordering F1-117 (P1). The loss function of the mean permittivity, as fast electrons would see it at small angles, moved up by 0.63 eV to HSE06's gap, smoothed by 0.1 eV.

| Peak (eV) | −Im(1/ε) | ε₁ there | ε₂ there |
| --- | --- | --- | --- |
| 21.34 | 2.02 | 0.16 | 0.43 |

A free-standing film of thickness d passes the share |(1 − r²) e^(iδ) / (1 − r² e^(2iδ))|² of the light, with r = (√ε − 1)/(√ε + 1) and δ = 2π √ε d/λ. The table gives it in %, for the mean permittivity.

| Wavelength (nm) | 50 nm | 200 nm | 1000 nm |
| --- | --- | --- | --- |
| 193 | 12.8 | 0.0 | 0.0 |
| 248 | 4.6 | 0.0 | 0.0 |
| 355 | 32.7 | 3.7 | 0.0 |
| 405 | 46.2 | 31.9 | 5.3 |
| 486 | 53.2 | 92.7 | 53.2 |
| 589 | 60.2 | 56.3 | 56.4 |
| 656 | 64.4 | 64.6 | 62.7 |
| 1064 | 81.4 | 80.4 | 99.3 |
| 1550 | 90.1 | 60.9 | 70.0 |
| 2500 | 95.9 | 67.5 | 67.4 |

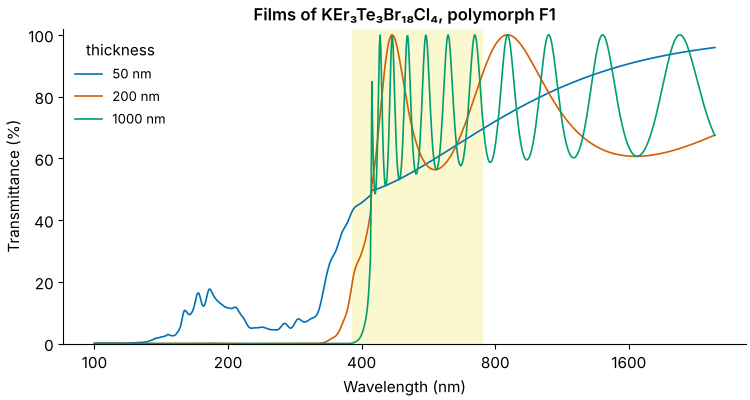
Ordering F1-117 (P1). The transmittance of free-standing films of fine grains, with their interference fringes, moved up by 0.63 eV to HSE06's gap. Yellow marks the visible range.

#### Refractive index

Under the gap the principal indices are the roots of the tensor's eigenvalues, and the birefringence is the greatest less the least. The lattice's part, which lowers the index in the infrared, is left out.

| Wavelength (nm) | Least | Middle | Greatest | Mean | Birefringence |
| --- | --- | --- | --- | --- | --- |
| 486 | 2.244 | 2.301 | 2.392 | 2.312 | 0.148 |
| 589 | 2.158 | 2.207 | 2.270 | 2.212 | 0.112 |
| 656 | 2.130 | 2.176 | 2.233 | 2.180 | 0.102 |
| 1064 | 2.069 | 2.109 | 2.154 | 2.111 | 0.085 |
| 1550 | 2.052 | 2.090 | 2.132 | 2.092 | 0.081 |
| 2500 | 2.043 | 2.081 | 2.121 | 2.082 | 0.078 |
| 5000 | 2.039 | 2.076 | 2.116 | 2.077 | 0.078 |

The Abbe number is (n₅₈₉ − 1)/(n₄₈₆ − n₆₅₆) = 1.2119/0.13231 = 9. Infrared phonons and excitons, which are missing, would both lower it.

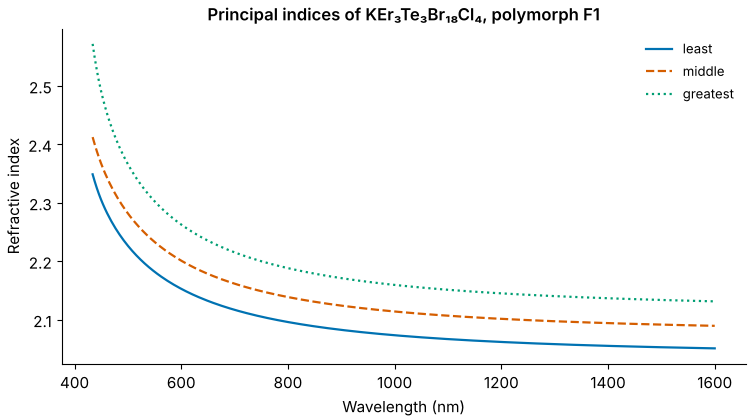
Ordering F1-117 (P1). The three principal refractive indices where the crystal doesn't absorb by direct transitions, moved up by 0.63 eV to HSE06's gap. The lattice's part is left out.

Up to 2.22 eV the mean permittivity fits Sellmeier's form n² = 2.5466 + 1.7634 λ²/(λ² − 0.08639), with λ in µm, and misses by 3.7e-04 as a root mean square. From it come the group index, n − λ dn/dλ, and the dispersion of the group velocity, λ³/(2πc²) d²n/dλ². The lattice's part, which turns the dispersion negative in the infrared, is left out.

| Wavelength (nm) | Index | Group index | Dispersion (fs²/mm) |
| --- | --- | --- | --- |
| 589 | 2.212 | 2.564 | 1530 |
| 656 | 2.180 | 2.434 | 1148 |
| 1064 | 2.111 | 2.186 | 464 |
| 1550 | 2.092 | 2.124 | 281 |
| 2500 | 2.082 | 2.094 | 163 |

#### Excitons

The gap is indirect, so this is the exciton between the two band edges, and not the one that light makes directly. The band structure's run gave the edges' curvatures along x, y and z, as inverse masses in units of the free electron's: 0.835, 0.068, 0.073 for holes and 0.567, 0.063, 0.483 for electrons. Their means are 0.325 and 0.371, so the reduced mass is μ = 1/(0.325 + 0.371) = 1.436. With the electronic permittivity ε = 4.31, the hydrogen model binds an exciton by 13.606 eV × μ/ε² = 1052 meV, at a radius of 0.529 Å × ε/μ = 1.6 Å. That radius is under 8 Å, the least at which the model is trusted here, so the number only says that the exciton is tightly bound.

#### As a solar absorber

A film of thickness d with a mirror behind it absorbs the share 1 − exp(−2αd) of each energy in the standard spectrum AM1.5G (ASTM G173, 1000 W/m²), which gives its short-circuit current J. Its dark current is taken as the emission of a perfect absorber with its gap of 2.8959 eV, without spin–orbit coupling, at 300 K: J₀ = 2πq (kT)³ (x² + 2x + 2) exp(−x)/(h³c²) = 7.84e-43 mA/cm², with q the electron's charge and x the gap over kT. So a weak edge lowers the current, and isn't allowed to raise the open-circuit voltage, V = kT ln(J/J₀ + 1)/q. The efficiency is the greatest power on the diode's curve, J × V × the fill factor, over the sunlight's. All the sunlight above the gap would give 2.5 mA/cm² and 5.9%, which is Shockley and Queisser's limit. Defects, reflection and transport are left out.

| Thickness (nm) | J (mA/cm²) | Share of the light above the gap (%) | V (V) | Fill factor | Efficiency (%) |
| --- | --- | --- | --- | --- | --- |
| 50 | 0.96 | 39 | 2.505 | 0.943 | 2.3 |
| 100 | 1.33 | 54 | 2.514 | 0.943 | 3.1 |
| 200 | 1.66 | 67 | 2.519 | 0.943 | 3.9 |
| 500 | 1.97 | 80 | 2.524 | 0.943 | 4.7 |
| 1000 | 2.07 | 84 | 2.525 | 0.943 | 4.9 |
| 2000 | 2.10 | 85 | 2.526 | 0.943 | 5.0 |
| 5000 | 2.10 | 85 | 2.526 | 0.943 | 5.0 |

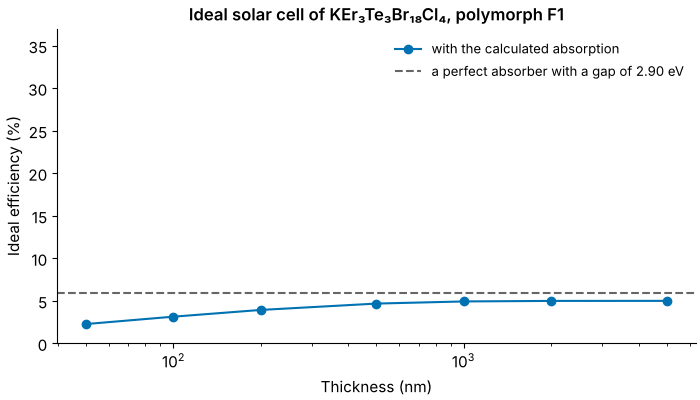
Ordering F1-117 (P1). An ideal solar cell's efficiency against the film's thickness, with two passes of the light and a perfect absorber's dark current.

#### Error bars

Each value was found again from the coarser mesh's spectrum, and with the gap raised by its own error bar. Its error bar is the root of the sum of the two changes' squares. That covers the sampling of the Brillouin zone alone. The last column has each value with r²SCAN+rVV10's own gap, and so shows how much it hangs on the functional. Neither covers excitons, local fields or the lattice's motion.

|  | Finer mesh | Coarser mesh | Gap raised by its error bar | ± | With no shift |
| --- | --- | --- | --- | --- | --- |
| Mean electronic permittivity after the shift | 4.310 | 4.311 | 4.309 | 0.001 | 4.686 |
| Least principal permittivity | 4.151 | 4.155 | 4.151 | 0.004 | 4.495 |
| Greatest principal permittivity | 4.472 | 4.471 | 4.472 | 0.001 | 4.885 |
| Mean index at 589 nm | 2.2119 | 2.2122 | 2.2118 | 0.0003 | 2.4156 |
| Birefringence at 589 nm without local fields | 0.1119 | 0.1101 | 0.1118 | 0.0018 | 0.1828 |
| Abbe number | 9.2 | 9.2 | 9.2 | 0.0 | – |
| Energy at which absorption first reaches 1 per µm (eV) | 2.960 | 2.957 | 2.960 | 0.003 | 2.349 |
| Absorption 0.5 eV above the least direct gap (1/µm) | 12.57 | 11.57 | 12.57 | 0.99 | 10.17 |
| Absorption 1 eV above the least direct gap (1/µm) | 41.00 | 39.94 | 41.01 | 1.06 | 34.19 |
| Ideal solar efficiency of a 500 nm film (%) | 4.68 | 4.69 | 4.68 | 0.02 | 14.43 |
| Ideal solar efficiency of a 2 µm film (%) | 4.99 | 5.00 | 4.99 | 0.00 | 15.41 |
| Solar limit of a perfect absorber with the same gap (%) | 5.89 | 5.89 | 5.88 | 0.01 | 17.25 |
| Reflectance at 589 nm (%) | 14.23 | 14.24 | 14.23 | 0.00 | 17.17 |

The error bar of HSE06's gaps is the 0.0005 eV between its two meshes, and covers the mesh alone.

### Ordering F2-1 (Cc)

#### Set-up

The cell has 58 atoms, and these vectors in Å, which fix the axes x, y and z and all fractional coordinates: a₁ = (-6.8242, 0.0000, -0.0004); a₂ = (-3.4121, 16.5613, -0.0002); a₃ = (3.2709, 0.0000, -17.2676). The 4f electrons of Er are kept in the core, so their levels, moments and transitions are left out. The ground state is that of r²SCAN+rVV10 in VASP, at 600 eV on a 3×1×1 mesh, with 416 valence electrons.

```
       N       E                     dE             d eps       ncg     rms          rms(c)
DAV:   1    -0.961137574223E+03   -0.96114E+03   -0.92943E+00  1740   0.103E+01    0.426E+00
DAV:   2    -0.961104017054E+03    0.33557E-01   -0.82863E-01  2130   0.414E+00    0.679E+00
DAV:   3    -0.961119398838E+03   -0.15382E-01   -0.65417E-02  2025   0.904E-01    0.731E+00
DAV:   4    -0.961096376938E+03    0.23022E-01   -0.24471E-02  2010   0.589E-01    0.514E+00
DAV:   5    -0.961095405099E+03    0.97184E-03   -0.86653E-02  1890   0.663E-01    0.215E+00
DAV:   6    -0.961089058328E+03    0.63468E-02   -0.20018E-02  1995   0.450E-01    0.152E+00
DAV:   7    -0.961086979321E+03    0.20790E-02   -0.77470E-03  1755   0.178E-01    0.106E+00
DAV:   8    -0.961086122728E+03    0.85659E-03   -0.20181E-03  2160   0.116E-01    0.638E-01
DAV:   9    -0.961085568481E+03    0.55425E-03   -0.13301E-03  2085   0.896E-02    0.295E-01
DAV:  10    -0.961085598491E+03   -0.30010E-04   -0.43137E-04  1950   0.549E-02    0.252E-01
DAV:  11    -0.961085579367E+03    0.19124E-04   -0.18165E-05   900   0.253E-02    0.204E-01
DAV:  12    -0.961085509054E+03    0.70313E-04   -0.19091E-04  1575   0.395E-02    0.643E-02
DAV:  13    -0.961085508607E+03    0.44673E-06   -0.35078E-05   825   0.277E-02
   1 F= -.96108551E+03 E0= -.96108551E+03  d E =-.129691E-13
```

Its density was then held while many empty bands were found on other meshes. ε₂ is the sum of the squared dipoles of all the vertical transitions at each energy, broadened by Gaussians of 0.1 eV, since tetrahedra need too much memory in so large a cell. This treats electrons and holes as independent, so it has no excitons, no local fields and no transitions that need a phonon. These are the optical run's main settings.

```
ENCUT = 600
NBANDS = 735
ISMEAR = 0
SIGMA = 0.1
METAGGA = R2SCAN
LUSE_VDW = True
BPARAM = 11.95
CPARAM = 0.0093
ICHARG = 11
LOPTICS = True
OMEGAMAX = 120
NEDOS = 12001
CSHIFT = 1e-06
```

#### Convergence

On the 3×1×1 mesh VASP's real part begins with the static tensor:

```
  frequency dependent      REAL DIELECTRIC FUNCTION (independent particle, no local field effects) density-density
     E(ev)        X           Y           Z
    0.000000    4.863710    4.551733    4.749009
```

On the 4×2×2 mesh VASP's real part begins with the static tensor:

```
  frequency dependent      REAL DIELECTRIC FUNCTION (independent particle, no local field effects) density-density
     E(ev)        X           Y           Z
    0.000000    4.866469    4.549499    4.746476
```

| Mesh | Distinct points | Bands | Complete to (eV) | Least direct gap (eV) | ε₁(0) along x | Along y | Along z | Mean |
| --- | --- | --- | --- | --- | --- | --- | --- | --- |
| 3×1×1 | 2 | 780 | 24.85 | 2.350 | 4.863 | 4.551 | 4.748 | 4.721 |
| 4×2×2 | 10 | 780 | 24.77 | 2.342 | 4.866 | 4.549 | 4.746 | 4.720 |

A run is complete up to its top band's lowest level, measured from the valence top. VASP rounds the number of bands up to suit its processors, so two meshes can have unlike numbers. The finer mesh is the one used from here on. As a check, the static limit was also summed directly from the dipoles at the mesh's points, as ε = 1 + (8π e²/V) Σ w r²/ΔE, where r² is the squared dipole as a mean over x, y and z, with e² = 14.400 eV Å, V = 1951.56 Å³ and w each point's weight with its spins. That gives 4.720, against 4.721 from VASP. Up to 22 eV, where both runs are complete, this sum is 4.665 on the coarser mesh and 4.664 on the finer. The table shows how this sum and the oscillator strengths build up with the transitions' energy.

| Up to (eV) | ε₁(0) so far | Electrons' worth of strength |
| --- | --- | --- |
| 3 | 1.211 | 2.29 |
| 4 | 2.099 | 17.79 |
| 5 | 2.690 | 34.32 |
| 6 | 2.935 | 44.70 |
| 7 | 3.107 | 55.07 |
| 8 | 3.337 | 73.50 |
| 9 | 3.599 | 100.45 |
| 10 | 3.852 | 132.73 |
| 12 | 4.195 | 190.82 |
| 14 | 4.424 | 244.52 |
| 16 | 4.531 | 278.17 |
| 18 | 4.595 | 304.14 |
| 20 | 4.638 | 325.92 |
| 22 | 4.664 | 342.43 |
| 24 | 4.681 | 354.68 |
| 26 | 4.689 | 362.07 |
| 28 | 4.692 | 364.99 |
| 30 | 4.705 | 380.35 |
| all | 4.720 | 405.26 |

A complete set of bands would give about the cell's 416 electrons, so 11 are missing, all in transitions above 24.77 eV. One electron's strength at the energy ΔE adds (4π e² ħ²/mV)/ΔE² = 0.71 eV²/ΔE² to the static permittivity. So the permittivity here is too low, by at most 11 × 0.71/24.77² = 0.01, and by less as far as those transitions lie higher.

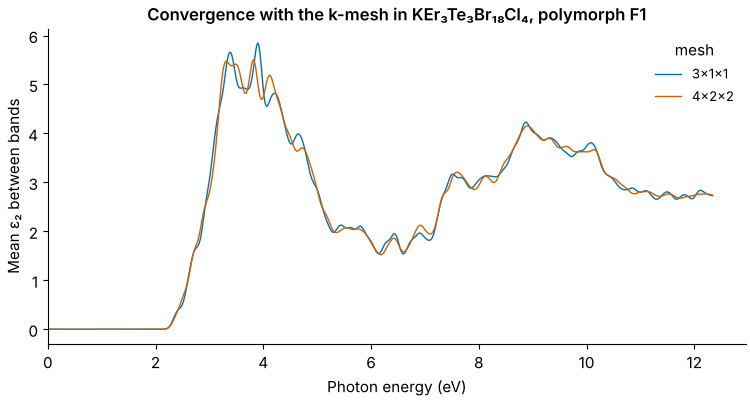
Ordering F2-1 (Cc). The mean ε₂ of transitions between bands on each k-mesh, as calculated, with no shift and no further smoothing.

#### The gap

The band edges were sought on the finer mesh and in a further run at the held density, at Γ and at the band edges' own points. These are VASP's levels in eV round the gap, where the edges and the least direct gap lie.

```
 k-point     2 :       0.2500    0.5000    0.5000
  band No.  band energies     occupation
    207      -0.1193      2.00000
    208      -0.0964      2.00000
    209       2.2466      0.00000
    210       2.2770      0.00000
 k-point     3 :       0.5000    0.0000    0.0000
  band No.  band energies     occupation
    207      -0.2743      2.00000
    208      -0.2572      2.00000
    209       2.1790      0.00000
    210       2.2776      0.00000
 k-point     1 :       0.2500    0.0000    0.0000
  band No.  band energies     occupation
    207      -0.1155      2.00000
    208      -0.0999      2.00000
    209       2.2419      0.00000
    210       2.2741      0.00000
```

So r²SCAN+rVV10 has the valence top at (0.25, 0.5, 0.5) and the conduction bottom at (0.5, 0, 0), and its gap is 2.1790 − (-0.0964) = 2.275 eV. The least direct gap is 2.342 eV, at (0.25, 0, 0).

A semilocal functional tends to make gaps too narrow, so the levels were calculated again in the hybrid HSE06. A gap needs fewer k-points than a spectrum does. It was run at 500 eV on a 3×1×1 mesh, with the band edges' own points added at no weight where the mesh lacks them. r²SCAN was run first with the same settings and no rVV10, to give the starting orbitals and a gap to compare with.

```
 k-point     3 :       0.2500    0.5000    0.5000
  band No.  band energies     occupation
    207      -0.1133      2.00000
    208      -0.0907      2.00000
    209       2.2567      0.00000
    210       2.2864      0.00000
 k-point     4 :       0.5000    0.0000    0.0000
  band No.  band energies     occupation
    207      -0.2664      2.00000
    208      -0.2502      2.00000
    209       2.1919      0.00000
    210       2.2884      0.00000
```

Its gap is 2.1919 − (-0.0907) = 2.283 eV, and its least direct gap among these few points 2.347 eV. The hybrid then took these settings and cycles.

```
ENCUT = 500
NBANDS = 240
GGA = PE
LHFCALC = True
HFSCREEN = 0.20787
PRECFOCK = Fast
```

```
       N       E                     dE             d eps       ncg     rms          rms(c)
DAV:   1    -0.234172310996E+03   -0.23417E+03   -0.60851E+00  2512   0.783E+00    0.282E+00
DAV:   2    -0.234259755905E+03   -0.87445E-01   -0.67160E-01  3728   0.379E+00    0.256E+00
DAV:   3    -0.234252109977E+03    0.76459E-02   -0.43453E-02  3840   0.902E-01    0.204E+00
DAV:   4    -0.234245145636E+03    0.69643E-02   -0.78627E-03  2432   0.388E-01    0.158E+00
DAV:   5    -0.234242782589E+03    0.23630E-02   -0.11339E-02  2080   0.320E-01    0.118E+00
DAV:   6    -0.234241957731E+03    0.82486E-03   -0.36426E-03  1472   0.324E-01    0.893E-01
DAV:   7    -0.234241504025E+03    0.45371E-03   -0.15232E-03  1216   0.283E-01
   1 F= -.23424150E+03 E0= -.23424150E+03  d E =-.287650E-12
```

These are its levels at every point that was run.

```
 k-point     1 :       0.0000    0.0000    0.0000
  band No.  band energies     occupation
    207      -0.4854      2.00000
    208      -0.4841      2.00000
    209       2.4439      0.00000
    210       2.5002      0.00000
 k-point     2 :       0.3333    0.0000    0.0000
  band No.  band energies     occupation
    207      -0.5220      2.00000
    208      -0.5157      2.00000
    209       2.4808      0.00000
    210       2.5340      0.00000
 k-point     3 :       0.2500    0.5000    0.5000
  band No.  band energies     occupation
    207      -0.4863      2.00000
    208      -0.4643      2.00000
    209       2.4988      0.00000
    210       2.5233      0.00000
 k-point     4 :       0.5000    0.0000    0.0000
  band No.  band energies     occupation
    207      -0.6283      2.00000
    208      -0.5986      2.00000
    209       2.4446      0.00000
    210       2.5447      0.00000
```

The valence top lies at (0.25, 0.5, 0.5) and the conduction bottom at Γ, so the gap is 2.4439 − (-0.4643) = 2.908 eV. Among these points the least direct gap is 2.928 eV, at Γ. At the same settings the hybrid thus changes the gap by +0.626 eV. Those settings, with no rVV10, a lower cutoff and fewer points, take the gap from r²SCAN+rVV10's 2.275 to 2.283 eV, which no error bar here covers. Against the gap of the spectrum's own bands, HSE06's lies 2.9082 − 2.2754 = 0.6328 eV higher. Moving all their empty levels up by that puts their least direct gap at 2.342 + 0.633 = 2.97 eV.

For an error bar both were run again on a 2×1×1 mesh. First r²SCAN, then HSE06:

```
 k-point     3 :       0.2500    0.5000    0.5000
  band No.  band energies     occupation
    207      -0.1145      2.00000
    208      -0.0919      2.00000
    209       2.2576      0.00000
    210       2.2874      0.00000
 k-point     2 :       0.5000    0.0000    0.0000
  band No.  band energies     occupation
    207      -0.2675      2.00000
    208      -0.2510      2.00000
    209       2.1928      0.00000
    210       2.2895      0.00000
```

```
 k-point     3 :       0.2500    0.5000    0.5000
  band No.  band energies     occupation
    207      -0.4857      2.00000
    208      -0.4638      2.00000
    209       2.4989      0.00000
    210       2.5233      0.00000
 k-point     2 :       0.5000    0.0000    0.0000
  band No.  band energies     occupation
    207      -0.6292      2.00000
    208      -0.5995      2.00000
    209       2.4458      0.00000
    210       2.5454      0.00000
```

Here the gaps are 2.1928 − (-0.0919) = 2.285 eV and 2.4458 − (-0.4638) = 2.910 eV, so the hybrid's change is +0.625 eV. HSE06's gaps on the two meshes differ by |2.9082 − 2.9096| = 0.0014 eV.

Heavy atoms' orbitals make up part of the band edges, so r²SCAN was also run with spinors and spin–orbit coupling, self-consistently on a 2×1×1 mesh with the band edges' own points added. Without the coupling it gave edges that are already printed above. These are the edges with it, where each level holds one electron.

```
 k-point     3 :       0.2500    0.5000    0.5000
  band No.  band energies     occupation
    413      -0.1220      1.00000
    414      -0.1007      1.00000
    415       0.0068      1.00000
    416       0.0105      1.00000
    417       2.1688      0.00000
    418       2.1915      0.00000
    419       2.2045      0.00000
    420       2.2255      0.00000
 k-point     1 :       0.0000    0.0000    0.0000
  band No.  band energies     occupation
    413      -0.0807      1.00000
    414      -0.0807      1.00000
    415      -0.0603      1.00000
    416      -0.0603      1.00000
    417       2.1416      0.00000
    418       2.1416      0.00000
    419       2.1988      0.00000
    420       2.1988      0.00000
```

The gap goes from 2.1928 − (-0.0919) = 2.285 eV to 2.1416 − 0.0105 = 2.131 eV, a change of -0.154 eV. Added to HSE06's gap, that gives 2.75 eV. The spectrum below leaves the coupling out.

#### Which transitions are allowed

A transition's oscillator strength along an axis is f = ΔE |r|² / (ħ²/2m), with r the dipole between its two states, read from VASP's file WAVEDER. It is added up over degenerate levels, for one spin. ħ²/2m is 3.810 eV Å². Here and below, physical constants are CODATA's. V1 is the highest filled band and C1 the lowest empty one. Here a transition counts as allowed if f reaches 0.05 along some axis, as forbidden if it stays under 0.001, and as weak in between. These are the lowest at the points of the further run, among those from at most the 11 highest filled bands to at most the 7 lowest empty ones, with r²SCAN+rVV10's own energies.

At (0.25, 0, 0):

| ΔE (eV) | From | To | r² along x, y, z (Å²) | f along x | f along y | f along z | Kind |
| --- | --- | --- | --- | --- | --- | --- | --- |
| 2.342 | V1 (Br p 94%) | C1 (Br p 44% and Te p 44%) | 0.0108, 0.0020, 0.0193 | 0.0066 | 0.0012 | 0.0119 | weak |
| 2.357 | V2 (Br p 93%) | C1 (Br p 44% and Te p 44%) | 0.0040, 0.0040, 0.0012 | 0.0025 | 0.0025 | 0.0007 | weak |
| 2.374 | V1 (Br p 94%) | C2 (Te p 45% and Br p 44%) | 0.0036, 0.0297, 0.0011 | 0.0022 | 0.0185 | 0.0007 | weak |
| 2.390 | V2 (Br p 93%) | C2 (Te p 45% and Br p 44%) | 0.1388, 0.0024, 0.0103 | 0.0870 | 0.0015 | 0.0065 | allowed |
| 2.491 | V1 (Br p 94%) | C3 (Te p 46% and Br p 45%) | 0.0032, 0.0013, 0.0019 | 0.0021 | 0.0009 | 0.0012 | weak |
| 2.507 | V2 (Br p 93%) | C3 (Te p 46% and Br p 45%) | 0.0022, 0.0223, 0.0006 | 0.0014 | 0.0146 | 0.0004 | weak |
| 2.525 | V1 (Br p 94%) | C4 (Te p 46% and Br p 45%) | 0.0017, 0.0022, 0.0003 | 0.0011 | 0.0015 | 0.0002 | weak |
| 2.541 | V2 (Br p 93%) | C4 (Te p 46% and Br p 45%) | 0.0990, 0.0003, 0.0222 | 0.0660 | 0.0002 | 0.0148 | allowed |
| 2.566 | V3 (Br p 94%) | C1 (Br p 44% and Te p 44%) | 0.0048, 0.0168, 0.0085 | 0.0032 | 0.0113 | 0.0057 | weak |
| 2.592 | V4 (Br p 93%) | C1 (Br p 44% and Te p 44%) | 0.1161, 0.0053, 0.0498 | 0.0790 | 0.0036 | 0.0339 | allowed |
| 2.599 | V3 (Br p 94%) | C2 (Te p 45% and Br p 44%) | 0.0178, 0.0024, 0.0602 | 0.0122 | 0.0017 | 0.0411 | weak |
| 2.625 | V4 (Br p 93%) | C2 (Te p 45% and Br p 44%) | 0.0077, 0.0138, 0.0136 | 0.0053 | 0.0095 | 0.0093 | weak |

At (0.25, 0.5, 0.5):

| ΔE (eV) | From | To | r² along x, y, z (Å²) | f along x | f along y | f along z | Kind |
| --- | --- | --- | --- | --- | --- | --- | --- |
| 2.343 | V1 (Br p 93%) | C1 (Te p 45% and Br p 43%) | 0.0003, 0.0153, 0.0006 | 0.0002 | 0.0094 | 0.0004 | weak |
| 2.366 | V2 (Br p 93%) | C1 (Te p 45% and Br p 43%) | 0.0893, 0.0011, 0.0169 | 0.0555 | 0.0007 | 0.0105 | allowed |
| 2.373 | V1 (Br p 93%) | C2 (Te p 45% and Br p 44%) | 0.0532, 0.0012, 0.0076 | 0.0332 | 0.0008 | 0.0047 | weak |
| 2.396 | V2 (Br p 93%) | C2 (Te p 45% and Br p 44%) | 0.0005, 0.0232, 0.0008 | 0.0003 | 0.0146 | 0.0005 | weak |
| 2.498 | V1 (Br p 93%) | C3 (Te p 46% and Br p 45%) | 0.0043, 0.0048, 0.0055 | 0.0028 | 0.0031 | 0.0036 | weak |
| 2.509 | V1 (Br p 93%) | C4 (Te p 46% and Br p 45%) | 0.0481, 0.0021, 0.0131 | 0.0317 | 0.0014 | 0.0086 | weak |
| 2.521 | V2 (Br p 93%) | C3 (Te p 46% and Br p 45%) | 0.0205, 0.0014, 0.0065 | 0.0135 | 0.0009 | 0.0043 | weak |
| 2.532 | V2 (Br p 93%) | C4 (Te p 46% and Br p 45%) | 0.0022, 0.0112, 0.0003 | 0.0015 | 0.0075 | 0.0002 | weak |
| 2.563 | V3 (Br p 94%) | C1 (Te p 45% and Br p 43%) | 0.1010, 0.0000, 0.1410 | 0.0680 | 0.0000 | 0.0949 | allowed |
| 2.594 | V3 (Br p 94%) | C2 (Te p 45% and Br p 44%) | 0.0019, 0.0352, 0.0022 | 0.0013 | 0.0240 | 0.0015 | weak |
| 2.606 | V4 (Br p 94%) | C1 (Te p 45% and Br p 43%) | 0.0022, 0.0054, 0.0007 | 0.0015 | 0.0037 | 0.0005 | weak |
| 2.637 | V4 (Br p 94%) | C2 (Te p 45% and Br p 44%) | 0.0618, 0.0015, 0.0241 | 0.0428 | 0.0010 | 0.0167 | weak |

At (0.5, 0, 0):

| ΔE (eV) | From | To | r² along x, y, z (Å²) | f along x | f along y | f along z | Kind |
| --- | --- | --- | --- | --- | --- | --- | --- |
| 2.436 | V1 (Br p 94%) | C1 (Te p 45% and Br p 42%) | 0.5311, 0.0034, 0.1197 | 0.3396 | 0.0022 | 0.0766 | allowed |
| 2.453 | V2 (Br p 96%) | C1 (Te p 45% and Br p 42%) | 0.0417, 0.0446, 0.0074 | 0.0268 | 0.0287 | 0.0047 | weak |
| 2.473 | V3 (Br p 90%) | C1 (Te p 45% and Br p 42%) | 0.0810, 0.0000, 0.0891 | 0.0526 | 0.0000 | 0.0578 | allowed |
| 2.507 | V4 (Br p 87%) | C1 (Te p 45% and Br p 42%) | 0.0005, 0.0014, 0.0001 | 0.0003 | 0.0009 | 0.0001 | forbidden |
| 2.535 | V1 (Br p 94%) | C2 (Br p 44% and Te p 44%) | 0.0302, 0.0052, 0.0064 | 0.0201 | 0.0035 | 0.0043 | weak |
| 2.552 | V2 (Br p 96%) | C2 (Br p 44% and Te p 44%) | 0.1750, 0.0048, 0.0092 | 0.1172 | 0.0032 | 0.0061 | allowed |
| 2.571 | V3 (Br p 90%) | C2 (Br p 44% and Te p 44%) | 0.0049, 0.0256, 0.0003 | 0.0033 | 0.0173 | 0.0002 | weak |
| 2.583 | V5 (Br p 96%) | C1 (Te p 45% and Br p 42%) | 0.0121, 0.0057, 0.0029 | 0.0082 | 0.0039 | 0.0020 | weak |
| 2.605 | V4 (Br p 87%) | C2 (Br p 44% and Te p 44%) | 0.0161, 0.0031, 0.0094 | 0.0110 | 0.0021 | 0.0064 | weak |
| 2.650 | V6 (Br p 95%) | C1 (Te p 45% and Br p 42%) | 0.0786, 0.0059, 0.0042 | 0.0547 | 0.0041 | 0.0029 | allowed |
| 2.678 | V7 (Br p 95%) | C1 (Te p 45% and Br p 42%) | 0.0004, 0.0071, 0.0056 | 0.0003 | 0.0050 | 0.0040 | weak |
| 2.682 | V5 (Br p 96%) | C2 (Br p 44% and Te p 44%) | 0.1058, 0.0039, 0.0021 | 0.0745 | 0.0028 | 0.0015 | allowed |

At Γ:

| ΔE (eV) | From | To | r² along x, y, z (Å²) | f along x | f along y | f along z | Kind |
| --- | --- | --- | --- | --- | --- | --- | --- |
| 2.350 | V1 (Br p 92%) | C1 (Te p 47% and Br p 42%) | 0.0188, 0.0000, 0.0104 | 0.0116 | 0.0000 | 0.0064 | weak |
| 2.365 | V2 (Br p 92%) | C1 (Te p 47% and Br p 42%) | 0.0000, 0.0375, 0.0000 | 0.0000 | 0.0233 | 0.0000 | weak |
| 2.405 | V1 (Br p 92%) | C2 (Te p 46% and Br p 43%) | 0.0000, 0.0170, 0.0000 | 0.0000 | 0.0107 | 0.0000 | weak |
| 2.421 | V2 (Br p 92%) | C2 (Te p 46% and Br p 43%) | 0.0237, 0.0000, 0.0082 | 0.0151 | 0.0000 | 0.0052 | weak |
| 2.468 | V3 (Br p 91%) | C1 (Te p 47% and Br p 42%) | 0.0000, 0.0726, 0.0000 | 0.0000 | 0.0470 | 0.0000 | weak |
| 2.503 | V4 (Br p 93%) | C1 (Te p 47% and Br p 42%) | 0.0341, 0.0000, 0.0248 | 0.0224 | 0.0000 | 0.0163 | weak |
| 2.506 | V1 (Br p 92%) | C3 (Br p 45% and Te p 44%) | 0.0788, 0.0000, 0.0134 | 0.0518 | 0.0000 | 0.0088 | allowed |
| 2.521 | V1 (Br p 92%) | C4 (Br p 45% and Te p 45%) | 0.0000, 0.0015, 0.0000 | 0.0000 | 0.0010 | 0.0000 | weak |
| 2.522 | V2 (Br p 92%) | C3 (Br p 45% and Te p 44%) | 0.0000, 0.0303, 0.0000 | 0.0000 | 0.0201 | 0.0000 | weak |
| 2.524 | V3 (Br p 91%) | C2 (Te p 46% and Br p 43%) | 0.0248, 0.0000, 0.1068 | 0.0164 | 0.0000 | 0.0707 | allowed |
| 2.537 | V2 (Br p 92%) | C4 (Br p 45% and Te p 45%) | 0.0060, 0.0000, 0.0211 | 0.0040 | 0.0000 | 0.0141 | weak |
| 2.545 | V5 (Br p 95%) | C1 (Te p 47% and Br p 42%) | 0.0447, 0.0000, 0.0005 | 0.0299 | 0.0000 | 0.0003 | weak |

The lowest transition, at (0.25, 0, 0), goes from Br p 94% to Br p 44% and Te p 44%. It is weak, with f = 0.012 along z. The lowest allowed one at the points listed lies 0.024 eV higher, at (0.25, 0.5, 0.5).

#### The spectrum

These are rows of VASP's imaginary part, every 0.1 eV and then every 0.5, on the 4×2×2 mesh, from just under the gap, before any shift.

```
  frequency dependent IMAGINARY DIELECTRIC FUNCTION (independent particle, no local field effects) density-density
     E(ev)      X         Y         Z
    2.100000    0.000205    0.000077    0.000105
    2.200000    0.015935    0.005772    0.006454
    2.300000    0.205864    0.069893    0.067835
    2.400000    0.671032    0.186524    0.216989
    2.500000    1.193899    0.279701    0.482997
    2.600000    1.874477    0.374057    0.671214
    2.700000    2.873962    0.691586    0.997756
    2.800000    3.240622    1.040120    1.375850
    2.900000    3.816103    1.508536    2.013272
    3.000000    3.460166    1.766844    3.119465
    3.100000    2.974117    2.782052    4.910478
    3.200000    3.116729    4.503162    6.629751
    3.300000    3.991206    5.787772    6.603164
    3.400000    4.325685    5.953616    5.853501
    3.500000    4.528049    5.685746    6.088614
    3.600000    4.131549    5.281171    5.744243
    3.700000    4.327932    4.872702    5.314514
    3.800000    6.399710    5.148604    4.874493
    3.900000    6.122639    4.542711    4.395855
    4.000000    5.514959    4.336326    4.405073
    4.100000    6.235491    4.540072    4.739464
    4.200000    5.985913    4.087020    4.775770
    4.300000    5.382354    3.771078    4.621169
    4.400000    4.750561    3.516063    4.318793
    4.500000    4.405490    3.405144    3.999789
    4.600000    4.030216    3.314141    3.652250
    4.700000    4.057421    3.213481    3.819481
    4.800000    4.149993    3.079023    3.571087
    4.900000    3.988003    2.807306    2.973098
    5.000000    3.382575    2.592292    2.535335
    5.100000    2.829599    2.462888    2.087778
    5.200000    2.486861    2.285160    2.024958
    5.300000    2.047257    1.997004    2.007987
    5.400000    1.883352    2.012487    2.079042
    5.500000    1.755170    2.203639    2.217823
    5.600000    1.803759    2.153384    2.208624
    5.700000    1.880284    2.014765    2.225800
    5.800000    1.845685    2.107124    2.186724
    5.900000    1.799887    2.129189    1.932470
    6.000000    1.956728    1.781698    1.569909
    6.100000    1.974744    1.457764    1.353913
    6.200000    1.850548    1.435279    1.282848
    6.300000    1.814478    1.912772    1.342421
    6.400000    1.834820    2.359784    1.374467
    6.500000    1.717103    2.166408    1.371903
    6.600000    1.478519    1.831881    1.441048
    6.700000    1.464625    1.990545    1.639000
    6.800000    1.582849    2.425744    1.809578
    6.900000    1.748967    2.701080    1.894600
    7.000000    1.780744    2.427422    1.900225
    7.100000    1.806027    2.104216    1.928742
    7.200000    2.154423    1.975197    2.264386
    7.300000    2.941906    2.024317    2.942505
    7.400000    2.902063    2.405542    3.150476
    7.500000    3.002422    3.054318    3.173880
    7.600000    2.953222    3.472106    3.199002
    7.700000    2.789976    3.386219    3.172044
    7.800000    2.716161    3.119814    3.027055
    7.900000    2.726722    3.108070    2.781852
    8.000000    2.923303    3.083191    2.790324
    8.100000    3.127927    3.149806    3.075509
    8.200000    3.093116    3.031290    3.088708
    8.300000    3.010051    2.955441    3.045130
    8.400000    3.296405    3.074271    3.298918
    8.500000    3.667590    3.198904    3.496966
    8.600000    3.914124    3.354687    3.499421
    8.700000    4.204259    3.705057    3.550287
    8.800000    4.240984    4.038685    3.836797
    8.900000    4.219448    4.106060    4.148967
    9.000000    4.190688    4.011537    4.008389
    9.100000    4.064937    3.998212    3.761645
    9.200000    4.026970    3.954156    3.591124
    9.300000    4.061626    3.996866    3.653886
    9.400000    3.845769    3.960045    3.654370
    9.500000    3.708780    3.835791    3.566693
    9.600000    3.771704    3.752892    3.655913
    9.700000    3.720305    3.614824    3.740547
    9.800000    3.574273    3.595703    3.717428
    9.900000    3.557455    3.618921    3.704043
   10.000000    3.632079    3.551257    3.696302
   10.100000    3.827596    3.498818    3.636262
   10.200000    3.848890    3.423346    3.555984
   10.300000    3.326943    3.223134    3.336212
   10.400000    3.024659    3.146635    3.232932
   10.500000    3.037421    3.045822    3.193651
   10.600000    2.951599    2.972124    3.095983
   10.700000    2.781719    2.950517    3.002644
   10.800000    2.661460    2.819653    2.966641
   10.900000    2.666674    2.763145    2.890927
   11.000000    2.719801    2.790317    2.889500
   11.100000    2.694403    2.818763    2.922377
   11.200000    2.703087    2.828346    2.838668
   11.300000    2.715353    2.706297    2.765025
   11.400000    2.751011    2.668128    2.739339
   11.500000    2.772594    2.695438    2.816049
   11.600000    2.687735    2.720483    2.809759
   11.700000    2.594763    2.726810    2.729855
   11.800000    2.642573    2.791774    2.645266
   11.900000    2.627414    2.860919    2.657967
   12.000000    2.602895    2.867586    2.740824
   12.100000    2.646375    2.895627    2.741956
   12.200000    2.698346    2.829818    2.766506
   12.300000    2.740105    2.740725    2.776265
   12.500000    2.562058    2.672810    2.704998
   13.000000    2.376640    2.448229    2.365826
   13.500000    1.963450    1.923324    1.935131
   14.000000    1.601842    1.716639    1.612761
   14.500000    1.337843    1.471159    1.432441
   15.000000    1.177839    1.275316    1.240101
   15.500000    1.053845    1.087610    1.047279
   16.000000    0.971701    0.970542    0.996586
   16.500000    0.891835    0.908414    0.933320
   17.000000    0.868422    0.860577    0.871160
   17.500000    0.817982    0.786636    0.769353
   18.000000    0.740096    0.731004    0.708743
   18.500000    0.710825    0.725932    0.686469
   19.000000    0.617750    0.636547    0.602160
   19.500000    0.571188    0.574846    0.545930
   20.000000    0.559554    0.551487    0.525485
   20.500000    0.480803    0.463150    0.460808
   21.000000    0.415073    0.413006    0.404453
   21.500000    0.420147    0.394727    0.420477
   22.000000    0.389690    0.389137    0.389355
   22.500000    0.331073    0.357686    0.351182
   23.000000    0.279105    0.294253    0.293994
   23.500000    0.250215    0.251816    0.258333
   24.000000    0.232977    0.231187    0.233113
```

Every transition under 30 eV was moved up by the 0.633 eV that brings the gap to HSE06's, with its dipole kept, and ε₁ was found again. That takes the mean static permittivity from 4.72 to 4.34, with principal values from 4.20 to 4.48.

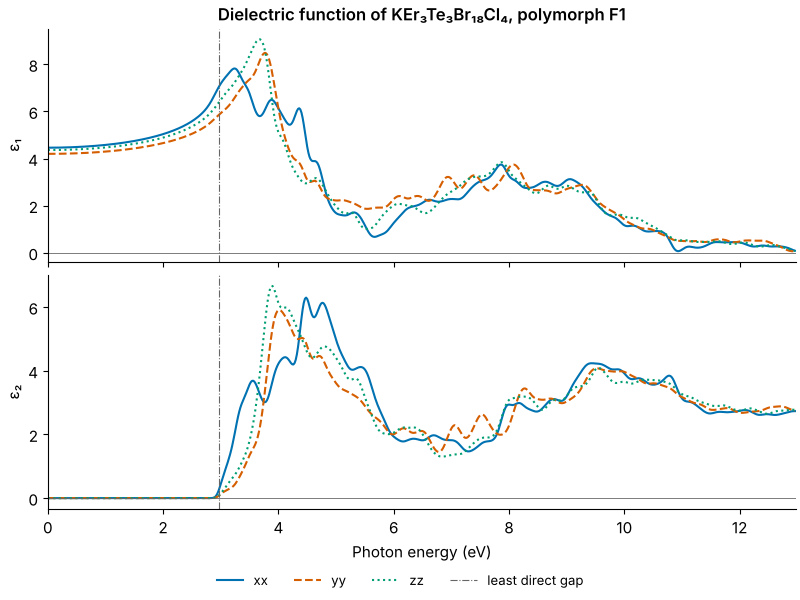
Ordering F2-1 (Cc). The real (top) and imaginary (bottom) diagonal parts of the dielectric tensor from independent transitions in r²SCAN+rVV10, moved up by 0.63 eV to HSE06's gap, smoothed by 0.05 eV.

The table gives the tensor that results, in the axes above, each value as a mean over 0.02 eV. The complex index is n + ik = √ε, the absorption coefficient is α = 4πk/λ, and the reflectance face on is |(√ε − 1)/(√ε + 1)|². In the table n, k and α are those of the mean of the tensor's diagonal, and R is the mean over its three principal polarisations.

| Energy (eV) | ε₁ xx | ε₁ yy | ε₁ zz | ε₁ xz | ε₂ xx | ε₂ yy | ε₂ zz | ε₂ xz | n | k | α (1/µm) | R (%) |
| --- | --- | --- | --- | --- | --- | --- | --- | --- | --- | --- | --- | --- |
| 0.0 | 4.46 | 4.20 | 4.36 | -0.05 | 0.00 | 0.00 | 0.00 | 0.00 | 2.083 | 0.000 | 0.00 | 12.3 |
| 0.5 | 4.49 | 4.22 | 4.39 | -0.05 | 0.00 | 0.00 | 0.00 | 0.00 | 2.089 | 0.000 | 0.00 | 12.4 |
| 1.0 | 4.58 | 4.29 | 4.47 | -0.05 | 0.00 | 0.00 | 0.00 | 0.00 | 2.109 | 0.000 | 0.00 | 12.7 |
| 1.5 | 4.74 | 4.43 | 4.62 | -0.07 | 0.00 | 0.00 | 0.00 | 0.00 | 2.144 | 0.000 | 0.00 | 13.2 |
| 2.0 | 5.03 | 4.65 | 4.89 | -0.09 | 0.00 | 0.00 | 0.00 | 0.00 | 2.204 | 0.000 | 0.00 | 14.1 |
| 2.1 | 5.12 | 4.71 | 4.96 | -0.09 | 0.00 | 0.00 | 0.00 | 0.00 | 2.220 | 0.000 | 0.00 | 14.4 |
| 2.2 | 5.21 | 4.78 | 5.04 | -0.10 | 0.00 | 0.00 | 0.00 | 0.00 | 2.238 | 0.000 | 0.00 | 14.6 |
| 2.3 | 5.31 | 4.86 | 5.13 | -0.11 | 0.00 | 0.00 | 0.00 | 0.00 | 2.259 | 0.000 | 0.00 | 14.9 |
| 2.4 | 5.43 | 4.95 | 5.23 | -0.13 | 0.00 | 0.00 | 0.00 | 0.00 | 2.282 | 0.000 | 0.00 | 15.2 |
| 2.5 | 5.58 | 5.05 | 5.35 | -0.14 | 0.00 | 0.00 | 0.00 | 0.00 | 2.308 | 0.000 | 0.00 | 15.6 |
| 2.6 | 5.75 | 5.16 | 5.49 | -0.17 | 0.00 | 0.00 | 0.00 | 0.00 | 2.339 | 0.000 | 0.00 | 16.1 |
| 2.7 | 5.97 | 5.30 | 5.66 | -0.20 | 0.00 | 0.00 | 0.00 | 0.00 | 2.376 | 0.000 | 0.00 | 16.6 |
| 2.8 | 6.27 | 5.47 | 5.88 | -0.25 | 0.00 | 0.00 | 0.00 | 0.00 | 2.424 | 0.000 | 0.00 | 17.3 |
| 2.9 | 6.74 | 5.70 | 6.16 | -0.35 | 0.00 | 0.00 | 0.00 | 0.00 | 2.490 | 0.000 | 0.00 | 18.2 |
| 3.0 | 7.20 | 5.92 | 6.49 | -0.47 | 0.50 | 0.15 | 0.15 | -0.17 | 2.557 | 0.052 | 1.59 | 19.1 |
| 3.1 | 7.51 | 6.13 | 6.83 | -0.43 | 1.00 | 0.25 | 0.38 | -0.41 | 2.614 | 0.104 | 3.28 | 20.0 |
| 3.2 | 7.82 | 6.41 | 7.07 | -0.27 | 1.59 | 0.33 | 0.63 | -0.45 | 2.669 | 0.159 | 5.15 | 20.9 |
| 3.3 | 7.78 | 6.82 | 7.46 | -0.33 | 2.66 | 0.57 | 0.88 | -0.55 | 2.723 | 0.251 | 8.40 | 21.9 |
| 3.4 | 7.18 | 7.11 | 7.82 | -0.16 | 3.10 | 0.92 | 1.24 | -0.75 | 2.734 | 0.320 | 11.04 | 22.4 |
| 3.5 | 6.84 | 7.37 | 8.38 | 0.00 | 3.64 | 1.38 | 1.76 | -0.93 | 2.774 | 0.407 | 14.45 | 23.3 |
| 3.6 | 5.94 | 7.63 | 8.94 | 0.51 | 3.69 | 1.63 | 2.69 | -1.04 | 2.781 | 0.480 | 17.53 | 23.8 |
| 3.7 | 5.72 | 8.34 | 9.16 | 1.02 | 3.12 | 2.36 | 4.24 | -0.62 | 2.840 | 0.570 | 21.39 | 24.7 |
| 3.8 | 6.29 | 8.59 | 8.30 | 0.92 | 2.93 | 3.91 | 6.16 | 0.03 | 2.880 | 0.752 | 28.98 | 26.1 |
| 3.9 | 6.58 | 7.59 | 6.11 | 0.59 | 3.74 | 5.50 | 6.87 | 0.19 | 2.775 | 0.968 | 38.26 | 27.0 |
| 4.0 | 6.11 | 6.06 | 5.01 | 0.40 | 4.26 | 5.99 | 6.00 | 0.17 | 2.608 | 1.038 | 42.10 | 26.1 |
| 4.1 | 5.70 | 4.96 | 4.75 | 0.38 | 4.47 | 5.76 | 6.00 | 0.18 | 2.510 | 1.078 | 44.78 | 25.6 |
| 4.2 | 5.30 | 4.23 | 3.85 | 0.22 | 4.31 | 5.44 | 5.90 | 0.20 | 2.379 | 1.096 | 46.67 | 24.8 |
| 4.3 | 5.90 | 3.91 | 3.38 | 0.28 | 4.08 | 4.95 | 5.42 | 0.12 | 2.337 | 1.031 | 44.95 | 23.9 |
| 4.4 | 6.30 | 3.76 | 3.02 | 0.21 | 5.78 | 5.08 | 5.05 | 0.25 | 2.369 | 1.119 | 49.92 | 25.1 |
| 4.5 | 4.24 | 2.96 | 2.91 | 0.09 | 6.49 | 4.81 | 4.53 | 0.15 | 2.194 | 1.202 | 54.84 | 24.5 |
| 4.6 | 3.85 | 3.08 | 3.15 | 0.14 | 5.49 | 4.26 | 4.35 | 0.11 | 2.138 | 1.099 | 51.24 | 22.6 |
| 4.7 | 3.85 | 2.94 | 3.17 | 0.18 | 6.01 | 4.55 | 4.64 | 0.12 | 2.165 | 1.170 | 55.74 | 23.8 |
| 4.8 | 2.68 | 2.36 | 2.72 | 0.15 | 6.18 | 4.27 | 4.80 | 0.22 | 2.036 | 1.248 | 60.72 | 24.2 |
| 4.9 | 1.99 | 2.27 | 2.29 | 0.10 | 5.56 | 3.86 | 4.67 | 0.15 | 1.918 | 1.224 | 60.78 | 23.3 |
| 5.0 | 1.63 | 2.20 | 1.95 | 0.17 | 4.95 | 3.60 | 4.40 | 0.30 | 1.824 | 1.184 | 59.99 | 22.1 |
| 5.1 | 1.60 | 2.25 | 1.71 | -0.13 | 4.50 | 3.41 | 4.13 | 0.39 | 1.771 | 1.133 | 58.55 | 21.0 |
| 5.2 | 1.56 | 2.19 | 1.65 | -0.29 | 4.12 | 3.35 | 3.72 | 0.08 | 1.723 | 1.082 | 57.02 | 19.8 |
| 5.3 | 1.76 | 2.11 | 1.75 | -0.07 | 4.01 | 3.24 | 3.75 | -0.11 | 1.731 | 1.059 | 56.87 | 19.3 |
| 5.4 | 1.60 | 1.97 | 1.25 | 0.07 | 4.13 | 3.13 | 3.74 | -0.01 | 1.675 | 1.094 | 59.87 | 19.8 |
| 5.5 | 1.17 | 1.85 | 0.98 | 0.08 | 4.10 | 2.90 | 3.14 | 0.08 | 1.576 | 1.071 | 59.73 | 19.1 |
| 5.6 | 0.69 | 1.87 | 1.02 | 0.01 | 3.63 | 2.65 | 2.71 | 0.17 | 1.486 | 1.007 | 57.16 | 17.7 |
| 5.7 | 0.67 | 1.92 | 1.20 | -0.16 | 2.98 | 2.51 | 2.21 | 0.07 | 1.436 | 0.894 | 51.63 | 15.2 |
| 5.8 | 0.78 | 1.90 | 1.58 | -0.02 | 2.61 | 2.36 | 2.04 | -0.15 | 1.442 | 0.811 | 47.65 | 13.3 |
| 5.9 | 0.93 | 1.98 | 1.81 | 0.18 | 2.16 | 2.07 | 2.00 | 0.00 | 1.445 | 0.718 | 42.93 | 11.5 |
| 6.0 | 1.28 | 2.30 | 2.03 | 0.11 | 1.92 | 1.97 | 2.04 | 0.13 | 1.515 | 0.653 | 39.71 | 10.5 |
| 6.1 | 1.53 | 2.44 | 2.10 | 0.04 | 1.80 | 2.15 | 2.19 | 0.15 | 1.565 | 0.654 | 40.42 | 10.7 |
| 6.2 | 1.82 | 2.30 | 2.01 | 0.02 | 1.77 | 2.21 | 2.22 | 0.13 | 1.574 | 0.658 | 41.33 | 10.8 |
| 6.3 | 1.95 | 2.31 | 2.00 | 0.01 | 1.87 | 2.04 | 2.21 | 0.17 | 1.582 | 0.644 | 41.11 | 10.7 |
| 6.4 | 2.00 | 2.43 | 1.86 | -0.08 | 1.86 | 2.07 | 2.23 | 0.20 | 1.586 | 0.647 | 41.96 | 10.8 |
| 6.5 | 2.11 | 2.35 | 1.69 | -0.14 | 1.79 | 2.14 | 2.03 | 0.15 | 1.566 | 0.635 | 41.81 | 10.5 |
| 6.6 | 2.28 | 2.15 | 1.68 | -0.18 | 1.90 | 1.92 | 1.68 | 0.12 | 1.546 | 0.594 | 39.71 | 9.6 |
| 6.7 | 2.20 | 2.33 | 1.91 | -0.24 | 2.00 | 1.54 | 1.41 | 0.03 | 1.558 | 0.530 | 35.97 | 8.7 |
| 6.8 | 2.15 | 2.79 | 2.19 | -0.19 | 1.89 | 1.39 | 1.29 | -0.08 | 1.613 | 0.473 | 32.63 | 8.6 |
| 6.9 | 2.24 | 3.25 | 2.44 | -0.11 | 1.82 | 1.73 | 1.32 | -0.09 | 1.695 | 0.478 | 33.45 | 9.6 |
| 7.0 | 2.29 | 3.19 | 2.60 | -0.09 | 1.83 | 2.24 | 1.36 | -0.07 | 1.723 | 0.525 | 37.22 | 10.4 |
| 7.1 | 2.25 | 2.73 | 2.74 | -0.08 | 1.78 | 2.31 | 1.38 | -0.07 | 1.692 | 0.539 | 38.79 | 10.3 |
| 7.2 | 2.32 | 2.74 | 2.96 | -0.15 | 1.54 | 1.90 | 1.39 | -0.07 | 1.702 | 0.473 | 34.49 | 9.6 |
| 7.3 | 2.63 | 3.15 | 3.15 | -0.15 | 1.44 | 1.89 | 1.58 | -0.24 | 1.786 | 0.459 | 33.95 | 10.4 |
| 7.4 | 2.88 | 3.34 | 3.23 | 0.03 | 1.53 | 2.28 | 1.75 | -0.30 | 1.845 | 0.503 | 37.71 | 11.6 |
| 7.5 | 3.05 | 3.09 | 3.23 | 0.13 | 1.69 | 2.67 | 1.89 | -0.19 | 1.855 | 0.562 | 42.69 | 12.4 |
| 7.6 | 3.10 | 2.64 | 3.25 | 0.11 | 1.79 | 2.55 | 1.91 | -0.15 | 1.823 | 0.571 | 44.00 | 12.3 |
| 7.7 | 3.28 | 2.64 | 3.44 | 0.16 | 1.79 | 2.18 | 1.90 | -0.16 | 1.844 | 0.531 | 41.41 | 12.0 |
| 7.8 | 3.67 | 2.89 | 3.77 | 0.18 | 1.98 | 1.99 | 2.12 | -0.12 | 1.929 | 0.526 | 41.58 | 12.9 |
| 7.9 | 3.79 | 3.23 | 3.90 | 0.18 | 2.72 | 1.99 | 2.72 | -0.24 | 2.005 | 0.618 | 49.45 | 14.8 |
| 8.0 | 3.18 | 3.65 | 3.44 | 0.67 | 2.98 | 2.23 | 3.14 | -0.24 | 1.979 | 0.703 | 57.02 | 15.8 |
| 8.1 | 3.11 | 3.79 | 3.18 | 0.73 | 2.92 | 2.84 | 3.13 | 0.54 | 1.980 | 0.749 | 61.46 | 16.1 |
| 8.2 | 2.83 | 3.46 | 2.96 | 0.00 | 3.02 | 3.38 | 3.20 | 0.72 | 1.940 | 0.824 | 68.51 | 16.8 |
| 8.3 | 2.73 | 2.87 | 2.78 | -0.20 | 2.82 | 3.48 | 3.19 | 0.32 | 1.873 | 0.844 | 71.02 | 16.5 |
| 8.4 | 2.76 | 2.64 | 2.56 | -0.14 | 2.76 | 3.18 | 3.11 | 0.21 | 1.826 | 0.826 | 70.31 | 15.8 |
| 8.5 | 2.88 | 2.66 | 2.49 | -0.12 | 2.69 | 3.11 | 2.85 | 0.15 | 1.819 | 0.793 | 68.32 | 15.2 |
| 8.6 | 3.03 | 2.65 | 2.76 | -0.09 | 2.85 | 3.07 | 2.73 | 0.12 | 1.850 | 0.780 | 67.98 | 15.3 |
| 8.7 | 2.99 | 2.62 | 2.88 | -0.07 | 3.07 | 3.14 | 3.00 | 0.18 | 1.872 | 0.821 | 72.36 | 16.1 |
| 8.8 | 2.83 | 2.49 | 2.71 | -0.23 | 3.13 | 3.09 | 3.11 | 0.16 | 1.841 | 0.845 | 75.32 | 16.2 |
| 8.9 | 2.86 | 2.57 | 2.73 | -0.21 | 3.02 | 2.96 | 3.03 | -0.01 | 1.840 | 0.816 | 73.63 | 15.7 |
| 9.0 | 3.11 | 2.72 | 2.88 | -0.12 | 3.16 | 3.03 | 3.19 | -0.04 | 1.894 | 0.826 | 75.34 | 16.4 |
| 9.1 | 3.12 | 2.78 | 2.75 | -0.09 | 3.56 | 3.14 | 3.46 | -0.02 | 1.914 | 0.885 | 81.60 | 17.4 |
| 9.2 | 2.97 | 2.85 | 2.59 | -0.05 | 3.82 | 3.29 | 3.50 | -0.01 | 1.913 | 0.925 | 86.26 | 18.1 |
| 9.3 | 2.75 | 2.91 | 2.55 | -0.11 | 4.11 | 3.59 | 3.53 | 0.04 | 1.920 | 0.975 | 91.90 | 19.0 |
| 9.4 | 2.37 | 2.69 | 2.61 | -0.11 | 4.25 | 3.95 | 3.71 | -0.10 | 1.908 | 1.040 | 99.12 | 20.0 |
| 9.5 | 2.10 | 2.33 | 2.34 | 0.03 | 4.22 | 4.10 | 4.10 | -0.03 | 1.867 | 1.109 | 106.77 | 21.0 |
| 9.6 | 1.86 | 2.04 | 1.86 | -0.06 | 4.22 | 4.04 | 4.08 | 0.06 | 1.797 | 1.145 | 111.39 | 21.3 |
| 9.7 | 1.63 | 1.89 | 1.61 | -0.12 | 4.11 | 4.00 | 3.85 | -0.04 | 1.738 | 1.147 | 112.72 | 21.1 |
| 9.8 | 1.54 | 1.74 | 1.58 | -0.05 | 4.02 | 3.97 | 3.63 | -0.08 | 1.706 | 1.136 | 112.79 | 20.8 |
| 9.9 | 1.39 | 1.62 | 1.65 | 0.01 | 4.07 | 3.98 | 3.61 | -0.08 | 1.695 | 1.147 | 115.13 | 21.0 |
| 10.0 | 1.13 | 1.40 | 1.54 | 0.04 | 3.93 | 3.98 | 3.67 | -0.02 | 1.651 | 1.170 | 118.55 | 21.4 |
| 10.1 | 1.14 | 1.24 | 1.47 | 0.04 | 3.71 | 3.87 | 3.59 | 0.02 | 1.615 | 1.152 | 117.94 | 20.9 |
| 10.2 | 1.15 | 1.13 | 1.50 | 0.00 | 3.76 | 3.79 | 3.62 | 0.09 | 1.611 | 1.156 | 119.46 | 21.0 |
| 10.3 | 0.97 | 1.02 | 1.38 | -0.08 | 3.76 | 3.67 | 3.73 | 0.07 | 1.583 | 1.175 | 122.68 | 21.4 |
| 10.4 | 0.88 | 1.03 | 1.23 | -0.10 | 3.61 | 3.58 | 3.72 | 0.02 | 1.554 | 1.169 | 123.27 | 21.3 |
| 10.5 | 0.92 | 0.97 | 1.11 | -0.05 | 3.55 | 3.62 | 3.71 | -0.01 | 1.543 | 1.175 | 125.02 | 21.4 |
| 10.6 | 0.92 | 0.83 | 0.97 | -0.05 | 3.60 | 3.58 | 3.70 | 0.05 | 1.524 | 1.190 | 127.80 | 21.7 |
| 10.7 | 0.86 | 0.74 | 0.83 | -0.17 | 3.75 | 3.51 | 3.65 | 0.04 | 1.505 | 1.208 | 131.00 | 22.2 |
| 10.8 | 0.45 | 0.61 | 0.66 | -0.16 | 3.91 | 3.46 | 3.60 | -0.11 | 1.462 | 1.251 | 136.90 | 23.3 |
| 10.9 | 0.02 | 0.49 | 0.51 | -0.07 | 3.51 | 3.29 | 3.40 | -0.14 | 1.370 | 1.241 | 137.06 | 23.5 |
| 11.0 | 0.13 | 0.51 | 0.53 | -0.01 | 3.08 | 3.17 | 3.25 | -0.11 | 1.338 | 1.184 | 131.97 | 22.1 |
| 11.1 | 0.28 | 0.47 | 0.53 | 0.00 | 3.03 | 3.08 | 3.20 | -0.08 | 1.334 | 1.163 | 130.88 | 21.6 |
| 11.2 | 0.22 | 0.49 | 0.46 | 0.00 | 2.99 | 2.99 | 3.14 | -0.08 | 1.315 | 1.156 | 131.19 | 21.5 |
| 11.3 | 0.21 | 0.49 | 0.46 | 0.05 | 2.84 | 2.96 | 3.02 | -0.09 | 1.295 | 1.136 | 130.10 | 21.0 |
| 11.4 | 0.27 | 0.43 | 0.46 | 0.08 | 2.70 | 2.87 | 2.99 | -0.01 | 1.278 | 1.115 | 128.84 | 20.6 |
| 11.5 | 0.41 | 0.51 | 0.45 | -0.01 | 2.64 | 2.76 | 2.91 | 0.03 | 1.278 | 1.084 | 126.36 | 19.7 |
| 11.6 | 0.46 | 0.57 | 0.49 | -0.04 | 2.71 | 2.78 | 2.88 | -0.01 | 1.294 | 1.079 | 126.85 | 19.5 |
| 11.7 | 0.43 | 0.57 | 0.48 | -0.02 | 2.71 | 2.81 | 2.92 | -0.06 | 1.294 | 1.087 | 128.88 | 19.7 |
| 11.8 | 0.45 | 0.51 | 0.37 | 0.03 | 2.69 | 2.84 | 2.88 | -0.04 | 1.282 | 1.095 | 130.94 | 20.0 |
| 11.9 | 0.45 | 0.42 | 0.37 | 0.01 | 2.71 | 2.75 | 2.78 | 0.01 | 1.264 | 1.087 | 131.12 | 19.8 |
| 12.0 | 0.44 | 0.48 | 0.41 | -0.03 | 2.74 | 2.67 | 2.74 | -0.01 | 1.264 | 1.074 | 130.59 | 19.5 |
| 12.1 | 0.36 | 0.52 | 0.45 | -0.03 | 2.78 | 2.69 | 2.79 | -0.02 | 1.271 | 1.082 | 132.70 | 19.7 |
| 12.2 | 0.26 | 0.52 | 0.35 | -0.04 | 2.72 | 2.71 | 2.83 | -0.03 | 1.257 | 1.096 | 135.57 | 20.2 |
| 12.3 | 0.26 | 0.50 | 0.27 | -0.04 | 2.61 | 2.72 | 2.76 | -0.04 | 1.238 | 1.090 | 135.83 | 20.1 |
| 12.4 | 0.32 | 0.52 | 0.26 | -0.03 | 2.62 | 2.76 | 2.67 | -0.07 | 1.240 | 1.082 | 135.99 | 19.9 |
| 12.5 | 0.27 | 0.46 | 0.32 | 0.01 | 2.64 | 2.85 | 2.64 | -0.08 | 1.242 | 1.091 | 138.28 | 20.1 |
| 12.6 | 0.26 | 0.36 | 0.33 | 0.03 | 2.60 | 2.87 | 2.72 | -0.05 | 1.238 | 1.102 | 140.69 | 20.4 |
| 12.7 | 0.27 | 0.27 | 0.25 | 0.01 | 2.63 | 2.89 | 2.75 | -0.03 | 1.232 | 1.119 | 144.10 | 21.0 |
| 12.8 | 0.24 | 0.13 | 0.21 | 0.00 | 2.68 | 2.86 | 2.75 | -0.03 | 1.217 | 1.135 | 147.31 | 21.5 |
| 12.9 | 0.14 | 0.06 | 0.11 | -0.01 | 2.73 | 2.76 | 2.78 | -0.03 | 1.197 | 1.153 | 150.71 | 22.2 |
| 13.0 | 0.00 | 0.03 | 0.01 | -0.05 | 2.71 | 2.73 | 2.76 | -0.06 | 1.172 | 1.166 | 153.60 | 22.9 |
| 13.5 | -0.36 | -0.31 | -0.24 | 0.09 | 2.51 | 2.52 | 2.42 | -0.06 | 1.047 | 1.184 | 162.03 | 25.1 |
| 14.0 | -0.55 | -0.51 | -0.51 | 0.09 | 2.10 | 2.05 | 2.18 | 0.01 | 0.909 | 1.161 | 164.73 | 27.2 |
| 14.5 | -0.49 | -0.41 | -0.48 | 0.01 | 1.63 | 1.81 | 1.71 | 0.02 | 0.812 | 1.058 | 155.51 | 26.3 |
| 15.0 | -0.43 | -0.41 | -0.42 | 0.00 | 1.40 | 1.52 | 1.52 | 0.02 | 0.748 | 0.989 | 150.36 | 25.9 |
| 15.5 | -0.34 | -0.37 | -0.33 | -0.01 | 1.23 | 1.34 | 1.28 | 0.01 | 0.702 | 0.915 | 143.80 | 24.8 |
| 16.0 | -0.23 | -0.29 | -0.28 | -0.01 | 1.06 | 1.12 | 1.09 | 0.02 | 0.653 | 0.833 | 135.14 | 23.8 |
| 16.5 | -0.16 | -0.17 | -0.17 | -0.03 | 0.98 | 0.98 | 1.04 | -0.01 | 0.651 | 0.769 | 128.63 | 21.5 |
| 17.0 | -0.06 | -0.08 | -0.10 | 0.00 | 0.89 | 0.91 | 0.94 | 0.01 | 0.646 | 0.707 | 121.90 | 19.5 |
| 17.5 | -0.01 | -0.06 | -0.08 | -0.03 | 0.86 | 0.90 | 0.89 | -0.01 | 0.645 | 0.684 | 121.29 | 18.7 |
| 18.0 | 0.04 | -0.02 | -0.06 | 0.02 | 0.81 | 0.81 | 0.81 | 0.01 | 0.631 | 0.643 | 117.28 | 17.9 |
| 18.5 | 0.04 | 0.03 | 0.03 | -0.01 | 0.75 | 0.74 | 0.70 | -0.02 | 0.617 | 0.591 | 110.82 | 16.8 |
| 19.0 | 0.05 | 0.07 | 0.03 | 0.03 | 0.72 | 0.72 | 0.72 | 0.01 | 0.621 | 0.579 | 111.55 | 16.2 |
| 19.5 | 0.04 | 0.06 | 0.03 | 0.00 | 0.67 | 0.65 | 0.64 | 0.00 | 0.590 | 0.554 | 109.45 | 16.8 |
| 20.0 | 0.09 | 0.09 | 0.09 | 0.02 | 0.58 | 0.58 | 0.55 | 0.00 | 0.578 | 0.494 | 100.05 | 15.4 |
| 20.5 | 0.12 | 0.10 | 0.12 | -0.01 | 0.58 | 0.58 | 0.53 | 0.02 | 0.588 | 0.480 | 99.79 | 14.5 |
| 21.0 | 0.12 | 0.13 | 0.15 | -0.02 | 0.49 | 0.46 | 0.46 | 0.00 | 0.557 | 0.423 | 90.02 | 14.4 |
| 21.5 | 0.17 | 0.18 | 0.19 | 0.00 | 0.42 | 0.42 | 0.42 | 0.00 | 0.565 | 0.372 | 80.99 | 12.7 |
| 22.0 | 0.24 | 0.21 | 0.25 | 0.00 | 0.41 | 0.43 | 0.42 | -0.02 | 0.597 | 0.354 | 78.88 | 10.8 |
| 22.5 | 0.22 | 0.23 | 0.23 | 0.00 | 0.40 | 0.39 | 0.42 | 0.01 | 0.588 | 0.343 | 78.20 | 10.9 |
| 23.0 | 0.23 | 0.25 | 0.23 | 0.00 | 0.35 | 0.35 | 0.36 | 0.00 | 0.575 | 0.306 | 71.43 | 10.7 |
| 23.5 | 0.25 | 0.26 | 0.26 | 0.00 | 0.29 | 0.31 | 0.31 | -0.01 | 0.572 | 0.263 | 62.73 | 10.0 |
| 24.0 | 0.28 | 0.28 | 0.29 | 0.01 | 0.26 | 0.27 | 0.27 | 0.00 | 0.582 | 0.230 | 55.83 | 8.9 |
| 24.5 | 0.32 | 0.32 | 0.32 | 0.01 | 0.23 | 0.23 | 0.23 | 0.01 | 0.598 | 0.193 | 47.83 | 7.7 |
| 25.0 | 0.34 | 0.34 | 0.34 | 0.00 | 0.20 | 0.20 | 0.20 | 0.01 | 0.604 | 0.164 | 41.64 | 7.1 |

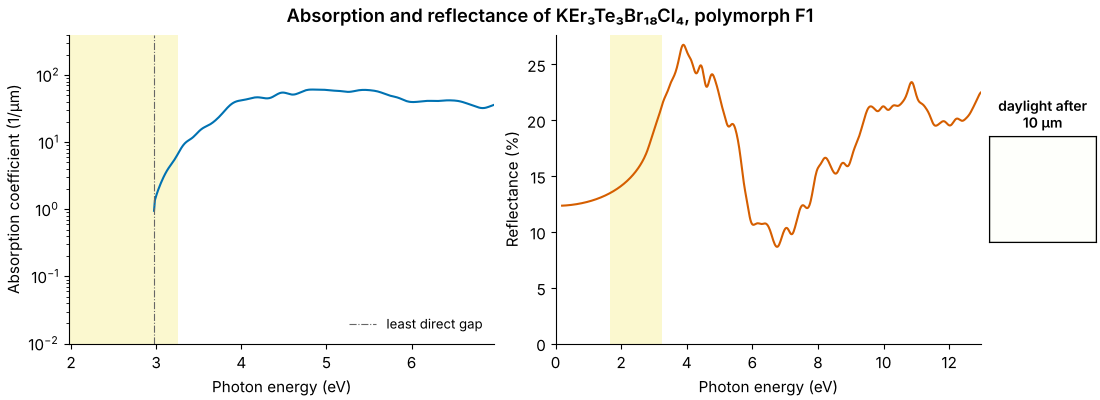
Ordering F2-1 (Cc). The absorption coefficient of the mean permittivity (left), and the reflectance face on as a mean over polarisations, smoothed by 0.05 eV (middle), moved up by 0.63 eV to HSE06's gap. Yellow marks the visible range. The square is the colour of daylight after 10 µm of the crystal, with no loss to reflection.

Daylight that has passed 10 µm of the crystal has the CIELAB coordinates L* 100, a* -1, b* 2, which is colourless. With no shift it has L* 90, a* 7, b* 145, which is yellow. Daylight and the eye are the CIE's standards, D65 and the observer of 1931. Excitons, which are left out, absorb below the gap, and so could colour it.

These are the most prominent peaks of the mean ε₂ between bands below 13 eV, after smoothing by 0.1 eV. The shares are those of the transitions within 0.25 eV of each, by the shells on which they start and end.

| Energy (eV) | ε₂ | Largest shares |
| --- | --- | --- |
| 4.04 | 5.35 | Br p → Br p 41% and Br p → Te p 40% |
| 9.56 | 4.08 | Br p → Er d 24%, Br p → Br d 13% and Br p → Br p 12% |

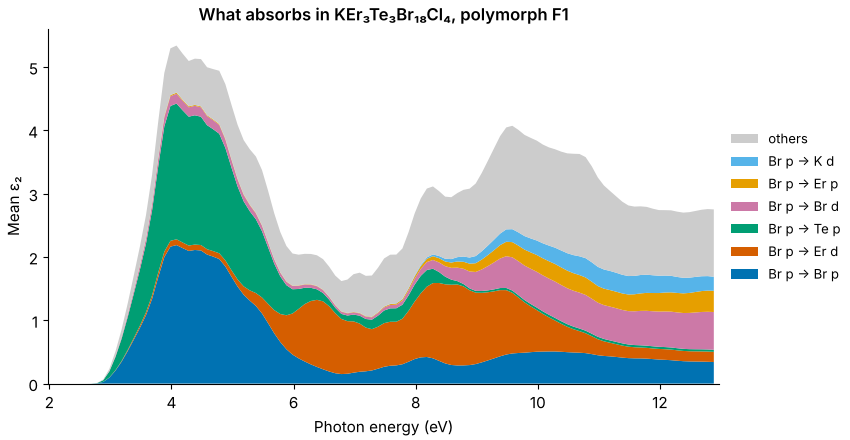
Ordering F2-1 (Cc). The mean ε₂, moved up by 0.63 eV to HSE06's gap, smoothed by 0.1 eV and split by the shells on which its transitions start and end. The shares are those at the coarser mesh's points, by the states' weights in the atoms' spheres.

#### Energy loss and films

A fast electron loses energy in proportion to −Im(1/ε), which peaks at a plasmon, where ε₁ passes through zero. A peak at which ε₁ stays far from zero comes from transitions between bands, and the main plasmon can lie above the range shown. Local fields, which are left out, move such peaks, and transitions above 30 eV count here only by their static part.

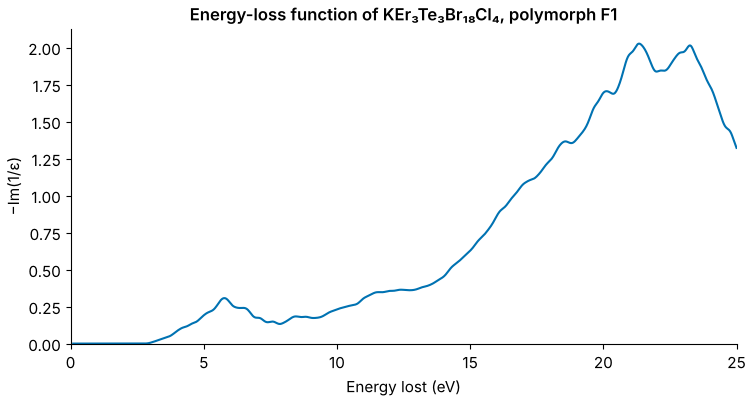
Ordering F2-1 (Cc). The loss function of the mean permittivity, as fast electrons would see it at small angles, moved up by 0.63 eV to HSE06's gap, smoothed by 0.1 eV.

| Peak (eV) | −Im(1/ε) | ε₁ there | ε₂ there |
| --- | --- | --- | --- |
| 21.34 | 2.03 | 0.16 | 0.43 |

A free-standing film of thickness d passes the share |(1 − r²) e^(iδ) / (1 − r² e^(2iδ))|² of the light, with r = (√ε − 1)/(√ε + 1) and δ = 2π √ε d/λ. The table gives it in %, for the mean permittivity.

| Wavelength (nm) | 50 nm | 200 nm | 1000 nm |
| --- | --- | --- | --- |
| 193 | 11.7 | 0.0 | 0.0 |
| 248 | 4.4 | 0.0 | 0.0 |
| 355 | 32.5 | 3.6 | 0.0 |
| 405 | 46.0 | 31.4 | 5.0 |
| 486 | 52.9 | 93.7 | 53.6 |
| 589 | 59.8 | 56.1 | 56.5 |
| 656 | 64.0 | 63.9 | 64.4 |
| 1064 | 81.2 | 80.5 | 99.8 |
| 1550 | 89.9 | 60.7 | 70.7 |
| 2500 | 95.8 | 67.2 | 67.7 |

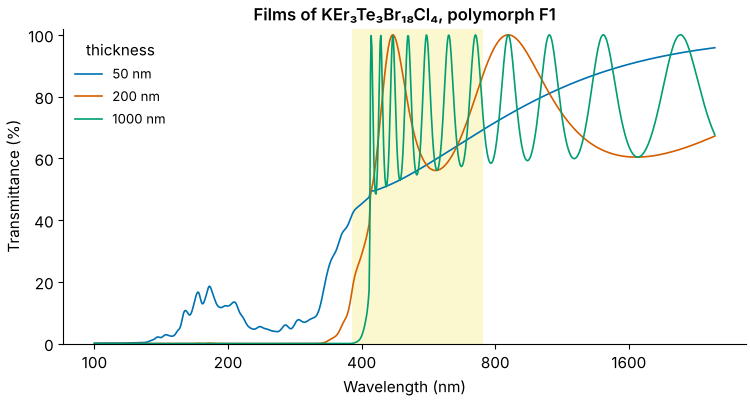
Ordering F2-1 (Cc). The transmittance of free-standing films of fine grains, with their interference fringes, moved up by 0.63 eV to HSE06's gap. Yellow marks the visible range.

#### Refractive index

Under the gap the principal indices are the roots of the tensor's eigenvalues, and the birefringence is the greatest less the least. The lattice's part, which lowers the index in the infrared, is left out.

| Wavelength (nm) | Least | Middle | Greatest | Mean | Birefringence |
| --- | --- | --- | --- | --- | --- |
| 486 | 2.259 | 2.312 | 2.396 | 2.322 | 0.136 |
| 589 | 2.172 | 2.217 | 2.273 | 2.221 | 0.100 |
| 656 | 2.143 | 2.186 | 2.235 | 2.188 | 0.091 |
| 1064 | 2.081 | 2.118 | 2.156 | 2.118 | 0.075 |
| 1550 | 2.063 | 2.099 | 2.134 | 2.099 | 0.071 |
| 2500 | 2.054 | 2.089 | 2.123 | 2.089 | 0.069 |
| 5000 | 2.050 | 2.085 | 2.118 | 2.084 | 0.068 |

The Abbe number is (n₅₈₉ − 1)/(n₄₈₆ − n₆₅₆) = 1.2207/0.13443 = 9. Infrared phonons and excitons, which are missing, would both lower it.

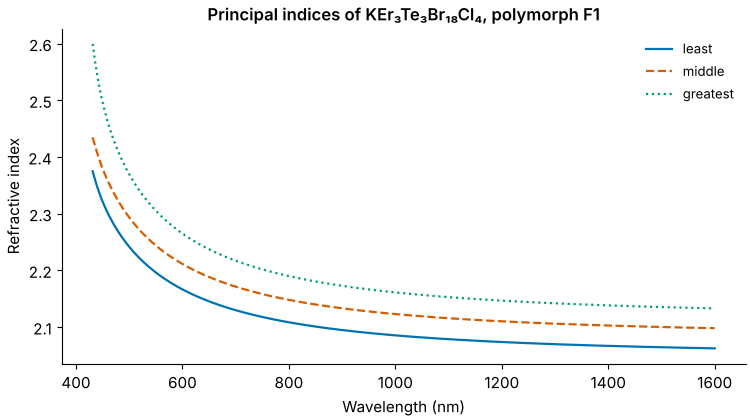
Ordering F2-1 (Cc). The three principal refractive indices where the crystal doesn't absorb by direct transitions, moved up by 0.63 eV to HSE06's gap. The lattice's part is left out.

Up to 2.23 eV the mean permittivity fits Sellmeier's form n² = 2.5626 + 1.7764 λ²/(λ² − 0.08700), with λ in µm, and misses by 4.0e-04 as a root mean square. From it come the group index, n − λ dn/dλ, and the dispersion of the group velocity, λ³/(2πc²) d²n/dλ². The lattice's part, which turns the dispersion negative in the infrared, is left out.

| Wavelength (nm) | Index | Group index | Dispersion (fs²/mm) |
| --- | --- | --- | --- |
| 589 | 2.221 | 2.578 | 1557 |
| 656 | 2.188 | 2.446 | 1167 |
| 1064 | 2.118 | 2.194 | 470 |
| 1550 | 2.099 | 2.132 | 284 |
| 2500 | 2.089 | 2.101 | 164 |

#### Excitons

The gap is indirect, so this is the exciton between the two band edges, and not the one that light makes directly. The band structure's run gave the edges' curvatures along x, y and z, as inverse masses in units of the free electron's: 0.777, 0.058, 0.105 for holes and 0.640, 0.010, 0.567 for electrons. Their means are 0.313 and 0.406, so the reduced mass is μ = 1/(0.313 + 0.406) = 1.391. With the electronic permittivity ε = 4.34, the hydrogen model binds an exciton by 13.606 eV × μ/ε² = 1005 meV, at a radius of 0.529 Å × ε/μ = 1.7 Å. That radius is under 8 Å, the least at which the model is trusted here, so the number only says that the exciton is tightly bound.

#### As a solar absorber

A film of thickness d with a mirror behind it absorbs the share 1 − exp(−2αd) of each energy in the standard spectrum AM1.5G (ASTM G173, 1000 W/m²), which gives its short-circuit current J. Its dark current is taken as the emission of a perfect absorber with its gap of 2.9082 eV, without spin–orbit coupling, at 300 K: J₀ = 2πq (kT)³ (x² + 2x + 2) exp(−x)/(h³c²) = 4.91e-43 mA/cm², with q the electron's charge and x the gap over kT. So a weak edge lowers the current, and isn't allowed to raise the open-circuit voltage, V = kT ln(J/J₀ + 1)/q. The efficiency is the greatest power on the diode's curve, J × V × the fill factor, over the sunlight's. All the sunlight above the gap would give 2.4 mA/cm² and 5.7%, which is Shockley and Queisser's limit. Defects, reflection and transport are left out.

| Thickness (nm) | J (mA/cm²) | Share of the light above the gap (%) | V (V) | Fill factor | Efficiency (%) |
| --- | --- | --- | --- | --- | --- |
| 50 | 0.98 | 41 | 2.518 | 0.943 | 2.3 |
| 100 | 1.33 | 56 | 2.526 | 0.943 | 3.2 |
| 200 | 1.64 | 68 | 2.531 | 0.943 | 3.9 |
| 500 | 1.91 | 80 | 2.535 | 0.944 | 4.6 |
| 1000 | 1.99 | 83 | 2.536 | 0.944 | 4.8 |
| 2000 | 2.01 | 84 | 2.536 | 0.944 | 4.8 |
| 5000 | 2.01 | 84 | 2.536 | 0.944 | 4.8 |

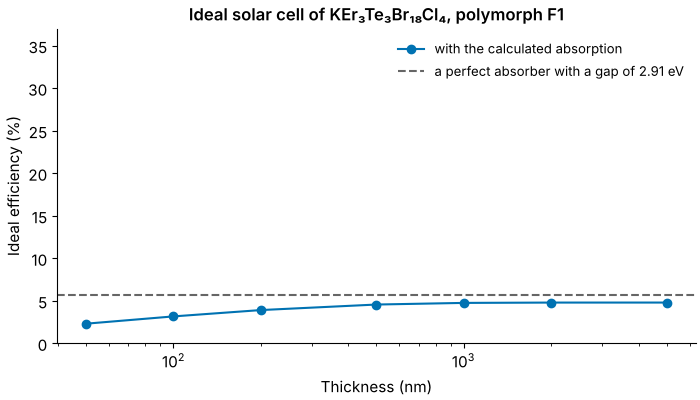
Ordering F2-1 (Cc). An ideal solar cell's efficiency against the film's thickness, with two passes of the light and a perfect absorber's dark current.

#### Error bars

Each value was found again from the coarser mesh's spectrum, and with the gap raised by its own error bar. Its error bar is the root of the sum of the two changes' squares. That covers the sampling of the Brillouin zone alone. The last column has each value with r²SCAN+rVV10's own gap, and so shows how much it hangs on the functional. Neither covers excitons, local fields or the lattice's motion.

|  | Finer mesh | Coarser mesh | Gap raised by its error bar | ± | With no shift |
| --- | --- | --- | --- | --- | --- |
| Mean electronic permittivity after the shift | 4.339 | 4.339 | 4.338 | 0.001 | 4.720 |
| Least principal permittivity | 4.197 | 4.199 | 4.197 | 0.002 | 4.549 |
| Greatest principal permittivity | 4.479 | 4.477 | 4.478 | 0.002 | 4.892 |
| Mean index at 589 nm | 2.2207 | 2.2208 | 2.2204 | 0.0003 | 2.4278 |
| Birefringence at 589 nm without local fields | 0.1004 | 0.0991 | 0.1003 | 0.0013 | 0.1720 |
| Abbe number | 9.1 | 9.1 | 9.1 | 0.0 | – |
| Energy at which absorption first reaches 1 per µm (eV) | 2.975 | 2.975 | 2.976 | 0.001 | 2.357 |
| Absorption 0.5 eV above the least direct gap (1/µm) | 13.39 | 12.10 | 13.39 | 1.29 | 10.84 |
| Absorption 1 eV above the least direct gap (1/µm) | 41.54 | 41.54 | 41.56 | 0.02 | 34.66 |
| Ideal solar efficiency of a 500 nm film (%) | 4.57 | 4.57 | 4.55 | 0.02 | 14.26 |
| Ideal solar efficiency of a 2 µm film (%) | 4.80 | 4.80 | 4.77 | 0.02 | 15.02 |
| Solar limit of a perfect absorber with the same gap (%) | 5.75 | 5.75 | 5.73 | 0.02 | 17.00 |
| Reflectance at 589 nm (%) | 14.36 | 14.37 | 14.36 | 0.00 | 17.34 |

The error bar of HSE06's gaps is the 0.0014 eV between its two meshes, and covers the mesh alone.

### Means over the orderings

The weights are scaled to add to one: 0.633 and 0.367. The spread is the weighted standard deviation, and the error bar is the weighted mean of the orderings' own.

|  | F1-117 (P1) | F2-1 (Cc) | Weighted mean | Spread |
| --- | --- | --- | --- | --- |
| Gap in r²SCAN+rVV10 (eV) | 2.26 | 2.28 | 2.27 | 0.01 |
| Least direct gap in r²SCAN+rVV10 (eV) | 2.32 | 2.34 | 2.33 | 0.01 |
| Gap in HSE06 (eV) | 2.90 | 2.91 | 2.90 ± 0.01 | 0.01 |
| Least direct gap after the shift (eV) | 2.96 | 2.97 | 2.96 ± 0.01 | 0.01 |
| Change of the gap by spin–orbit coupling (eV) | -0.16 | -0.15 | -0.16 | 0.00 |
| Gap in HSE06 with r²SCAN's spin–orbit change (eV) | 2.74 | 2.75 | 2.74 ± 0.01 | 0.01 |
| Mean electronic permittivity after the shift | 4.31 | 4.34 | 4.32 ± 0.01 | 0.01 |
| Most that the missing bands could add to it, by the sum rule | 0.01 | 0.01 | 0.01 | 0.00 |
| Least principal permittivity | 4.15 | 4.20 | 4.17 ± 0.01 | 0.02 |
| Greatest principal permittivity | 4.47 | 4.48 | 4.47 ± 0.01 | 0.00 |
| Mean permittivity with no shift | 4.69 | 4.72 | 4.70 | 0.02 |
| Mean index at 589 nm | 2.212 | 2.221 | 2.215 ± 0.001 | 0.004 |
| Birefringence at 589 nm without local fields | 0.112 | 0.100 | 0.108 ± 0.002 | 0.006 |
| Abbe number | 9 | 9 | 9 ± 1 | 0 |
| Energy at which absorption first reaches 1 per µm (eV) | 2.96 | 2.98 | 2.97 ± 0.01 | 0.01 |
| Absorption 0.5 eV above the least direct gap (1/µm) | 12.6 | 13.4 | 12.9 ± 1.1 | 0.4 |
| Absorption 1 eV above the least direct gap (1/µm) | 41.0 | 41.5 | 41.2 ± 0.7 | 0.3 |
| Exciton's radius in the hydrogen model (Å) | 1.6 | 1.7 | 1.6 | 0.0 |
| Ideal solar efficiency of a 500 nm film (%) | 4.7 | 4.6 | 4.6 ± 0.1 | 0.1 |
| Ideal solar efficiency of a 2 µm film (%) | 5.0 | 4.8 | 4.9 ± 0.1 | 0.1 |
| Solar limit of a perfect absorber with the same gap (%) | 5.9 | 5.7 | 5.8 ± 0.1 | 0.1 |
| Reflectance at 589 nm (%) | 14.2 | 14.4 | 14.3 ± 0.1 | 0.1 |

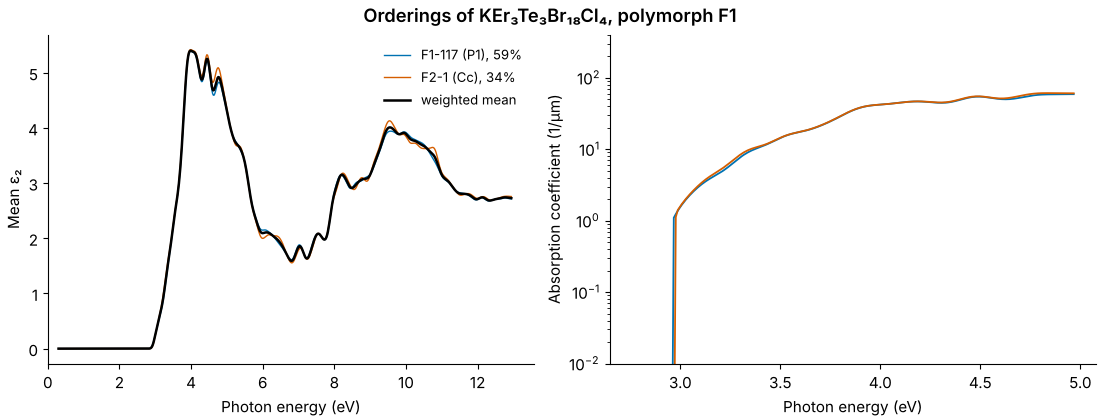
The mean ε₂ of each ordering, with the weight that it stands for at 300 K, and their weighted mean, smoothed by 0.05 eV (left), and each one's absorption near its edge (right). Any shift is each ordering's own.

### Limits

The least gap is 0.06 eV under the least direct one, and absorption between the two, which needs a phonon, is left out.

HSE06's own direct gap in ordering F1-117 (P1) is as low as 2.92 eV at its few points, so the single shift's 2.96 eV is too high.

HSE06's own direct gap in ordering F2-1 (Cc) is as low as 2.93 eV at its few points, so the single shift's 2.97 eV is too high.

The shift rests on HSE06. Another hybrid can give another gap, which the error bars don't cover.

The exciton's radius is too small for the hydrogen model, so its binding is only a rough size.

Local fields differ between the axes, so they can change the birefringence by far more than its error bar here. A self-consistent response to a field includes them, and this spectrum doesn't.

Gaussians at a few k-points give the absorption just above the edge as separate bumps, and what they spill under the least direct gap is cut from ε₂ but kept in ε₁. So the onset and any thin film's efficiency are rough.

```

that is more than the sum rule allowed for, which gave no true bound
local fields are still left out, and the other values, tables and pictures keep the first bands
```

Further known sources of error: the limited number of empty bands.

## Carrier masses and polarons

The bands are VASP's, in r²SCAN, with a Hubbard U where the polymorph has one.

### Carrier masses and polarons of KEr3Te3Br18Cl4 (F1)

The values are means over the orderings F2-1 (34%) and F1-117 (59%), by the shares that they stand for at 300 K. The other 6% of the polymorph is left out, and may differ. Each is treated as a perfect crystal, so the scattering by disorder among them is left out. The share of F2-1 includes that of F1-1, which relaxed to nearly the same energy, volume and gap.

### Ordering F2-1

#### The bands

The cell, in Å, is the one relaxed in r²SCAN+rVV10, with 58 atoms. Tensors below are in its Cartesian frame, directions in square brackets are the nearest short multiples of its vectors, within 8°, and k-points are fractions of its reciprocal vectors.

```
   -6.8242     0.0000    -0.0004
   -3.4121    16.5613    -0.0002
    3.2709     0.0000   -17.2676
```

The density was found in r²SCAN without spin–orbit coupling, in VASP, with plane waves to 500 eV on a 4×4×2 mesh. rVV10, which serves the forces, is left out. The last run stopped on the change in energy, with the density's residual still at 0.053.

VASP printed these iterations, with the energy, its change and the residuals:

```
       N       E                     dE             d eps       ncg     rms          rms(c)
DAV:   1    -0.973980518192E+03   -0.97398E+03   -0.85553E+00 12240   0.979E+00    0.462E+00
DAV:   2    -0.973886365212E+03    0.94153E-01   -0.91726E-01 13815   0.368E+00    0.741E+00
DAV:   3    -0.973914344834E+03   -0.27980E-01   -0.87845E-02 14520   0.102E+00    0.859E+00
DAV:   4    -0.973868350205E+03    0.45995E-01   -0.88330E-02 13530   0.117E+00    0.414E+00
DAV:   5    -0.973876631123E+03   -0.82809E-02   -0.10408E-01 13560   0.613E-01    0.177E+00
DAV:   6    -0.973869549095E+03    0.70820E-02   -0.76662E-03 13755   0.331E-01    0.137E+00
DAV:   7    -0.973867010409E+03    0.25387E-02   -0.11562E-02 12585   0.196E-01    0.756E-01
DAV:   8    -0.973866879727E+03    0.13068E-03   -0.21596E-03 13425   0.124E-01    0.526E-01
DAV:   9    -0.973866885356E+03   -0.56294E-05   -0.99392E-05  5400   0.606E-02
   1 F= -.97386689E+03 E0= -.97386689E+03  d E =-.142795E-22
```

Transport needs the bands' slopes within a few kT of each edge, which a uniform mesh smooths over where a valley is narrow. So the levels were found on a 6×6×4 mesh. No band bends sharply enough near an edge to need a finer spacing there. The mesh has 47 distinct k-points. 40 valence and 16 conduction bands come within 1.2 eV of the edges, and BoltzTraP2 fitted each by a Fourier series that reaches 183 Å in real space.

These are the levels in eV that VASP returned at those k-points, beginning with the nearest to either edge. V1 is the highest valence level and C1 the lowest conduction level.

| k | V3 | V2 | V1 | C1 | C2 | C3 |
| --- | --- | --- | --- | --- | --- | --- |
| (0.5, 0, 0) | −0.2851 | −0.2648 | −0.2483 | 2.1984 | 2.2945 | 2.4694 |
| (0.5, 0.167, 0) | −0.2846 | −0.2635 | −0.2497 | 2.1984 | 2.2944 | 2.4689 |
| (0.167, 0, 0.25) | −0.2860 | −0.1025 | −0.0749 | 2.2609 | 2.2823 | 2.4064 |
| (0.167, 0.333, 0.25) | −0.2819 | −0.1010 | −0.0775 | 2.2571 | 2.2870 | 2.4015 |
| (0.167, 0.5, 0.5) | −0.2901 | −0.1014 | −0.0784 | 2.2643 | 2.2824 | 2.4022 |
| (0.167, 0.333, 0.5) | −0.2871 | −0.0998 | −0.0790 | 2.2653 | 2.2791 | 2.3989 |
| (0.167, 0, 0) | −0.2907 | −0.1021 | −0.0795 | 2.2564 | 2.2892 | 2.3873 |
| (0.167, 0, 0.5) | −0.2845 | −0.0978 | −0.0801 | 2.2680 | 2.2742 | 2.3978 |
| (0.167, 0.5, 0.25) | −0.2786 | −0.0992 | −0.0804 | 2.2541 | 2.2909 | 2.3993 |
| (0.167, 0.333, 0) | −0.2834 | −0.0986 | −0.0823 | 2.2537 | 2.2859 | 2.3920 |
| (0.167, 0.5, −0.25) | −0.2934 | −0.0972 | −0.0832 | 2.2620 | 2.2742 | 2.3964 |
| (0.167, 0.333, −0.25) | −0.2910 | −0.0961 | −0.0851 | 2.2602 | 2.2800 | 2.3894 |
| (0.5, 0.167, −0.25) | −0.2922 | −0.2687 | −0.2448 | 2.2143 | 2.2853 | 2.4664 |
| (0.167, 0.5, 0) | −0.2793 | −0.0933 | −0.0870 | 2.2507 | 2.2833 | 2.3963 |
| (0.5, 0, 0.25) | −0.2929 | −0.2672 | −0.2469 | 2.2151 | 2.2843 | 2.4655 |
| (0.167, 0, −0.25) | −0.2881 | −0.0937 | −0.0882 | 2.2595 | 2.2849 | 2.3829 |
| (0.5, 0.167, 0.25) | −0.2929 | −0.2623 | −0.2527 | 2.2161 | 2.2830 | 2.4640 |
| (0, 0.5, 0) | −0.2329 | −0.1425 | −0.1193 | 2.2301 | 2.2881 | 2.3698 |
| (0, 0.333, 0) | −0.2347 | −0.1414 | −0.1201 | 2.2307 | 2.2875 | 2.3727 |
| (0, 0.167, 0) | −0.2392 | −0.1391 | −0.1218 | 2.2319 | 2.2863 | 2.3809 |
| (0.333, 0.167, −0.25) | −0.3237 | −0.1440 | −0.1399 | 2.2322 | 2.2993 | 2.4282 |
| (0, 0, 0) | −0.2425 | −0.1378 | −0.1227 | 2.2324 | 2.2857 | 2.3887 |
| (0.333, 0, −0.25) | −0.3269 | −0.1457 | −0.1381 | 2.2336 | 2.2979 | 2.4292 |
| (0.333, 0.167, 0) | −0.3374 | −0.1443 | −0.1344 | 2.2348 | 2.2939 | 2.4295 |
| (0.333, 0, 0) | −0.3362 | −0.1440 | −0.1351 | 2.2359 | 2.2908 | 2.4324 |
| (0.333, 0.5, −0.25) | −0.3344 | −0.1473 | −0.1362 | 2.2366 | 2.2943 | 2.4323 |
| (0.333, −0.333, −0.25) | −0.3396 | −0.1478 | −0.1357 | 2.2384 | 2.2923 | 2.4347 |
| (0.333, 0.5, 0) | −0.3345 | −0.1428 | −0.1371 | 2.2386 | 2.2843 | 2.4382 |
| (0, 0.5, 0.25) | −0.2414 | −0.1391 | −0.1219 | 2.2388 | 2.2778 | 2.3839 |
| (0, 0.333, 0.25) | −0.2433 | −0.1375 | −0.1218 | 2.2394 | 2.2780 | 2.3850 |
| (0.333, −0.333, 0) | −0.3339 | −0.1410 | −0.1393 | 2.2404 | 2.2807 | 2.4412 |
| (0, 0.167, 0.25) | −0.2478 | −0.1341 | −0.1217 | 2.2407 | 2.2783 | 2.3888 |
| (0, 0, 0.25) | −0.2506 | −0.1323 | −0.1218 | 2.2413 | 2.2785 | 2.3934 |
| (0.5, 0, 0.5) | −0.3042 | −0.2687 | −0.2468 | 2.2494 | 2.2569 | 2.4622 |
| (0.5, 0.167, 0.5) | −0.3053 | −0.2681 | −0.2476 | 2.2511 | 2.2552 | 2.4629 |
| (0.333, 0.167, 0.5) | −0.3147 | −0.1427 | −0.1384 | 2.2516 | 2.2877 | 2.4354 |
| (0, 0, 0.5) | −0.2681 | −0.1240 | −0.1239 | 2.2608 | 2.2608 | 2.4004 |
| (0.333, 0, 0.5) | −0.3176 | −0.1461 | −0.1351 | 2.2517 | 2.2879 | 2.4349 |
| (0.333, 0.5, 0.5) | −0.3243 | −0.1493 | −0.1321 | 2.2520 | 2.2881 | 2.4346 |
| (0.333, −0.333, 0.5) | −0.3283 | −0.1503 | −0.1312 | 2.2523 | 2.2881 | 2.4350 |
| (0, 0.167, 0.5) | −0.2664 | −0.1254 | −0.1254 | 2.2600 | 2.2600 | 2.4022 |
| (0, 0.333, 0.5) | −0.2629 | −0.1284 | −0.1284 | 2.2585 | 2.2585 | 2.4058 |
| (0, 0.5, 0.5) | −0.2612 | −0.1300 | −0.1299 | 2.2577 | 2.2577 | 2.4075 |
| (0.333, 0.5, 0.25) | −0.3252 | −0.1459 | −0.1318 | 2.2612 | 2.2704 | 2.4397 |
| (0.333, −0.333, 0.25) | −0.3265 | −0.1465 | −0.1318 | 2.2625 | 2.2676 | 2.4435 |
| (0.333, 0, 0.25) | −0.3229 | −0.1441 | −0.1324 | 2.2604 | 2.2741 | 2.4338 |
| (0.333, 0.167, 0.25) | −0.3219 | −0.1428 | −0.1332 | 2.2604 | 2.2756 | 2.4310 |

BoltzTraP2 returned −0.0704 eV for the valence band's top and 2.1982 eV for the conduction band's bottom. Their difference is a gap of 2.269 eV, against 2.273 eV in the run that relaxed the cell, which had rVV10 and other settings. The gap is left as it is, with no hybrid's correction.

A series can swing between its points, so 40 further k-points beside the edges were calculated and kept out of the fit:

| k | V1 calculated | V1 fitted | C1 calculated | C1 fitted |
| --- | --- | --- | --- | --- |
| (0.162, 0.007, 0.018) | −0.0792 | −0.0798 | 2.2558 | 2.2561 |
| (0.193, −0.019, 0.013) | −0.0793 | −0.0756 | 2.2596 | 2.2573 |
| (0.183, 0.047, −0.048) | −0.0805 | −0.0787 | 2.2585 | 2.2573 |
| (0.235, −0.038, −0.088) | −0.0902 | −0.0825 | 2.2575 | 2.2530 |
| (0.162, 0.007, 0.268) | −0.0753 | −0.0760 | 2.2607 | 2.2612 |
| (0.193, −0.019, 0.263) | −0.0752 | −0.0714 | 2.2654 | 2.2642 |
| (0.183, 0.047, 0.202) | −0.0744 | −0.0719 | 2.2632 | 2.2615 |
| (0.235, −0.038, 0.162) | −0.0837 | −0.0757 | 2.2662 | 2.2624 |
| (0.162, 0.341, 0.268) | −0.0781 | −0.0787 | 2.2567 | 2.2570 |
| (0.193, 0.315, 0.263) | −0.0764 | −0.0727 | 2.2622 | 2.2620 |
| (0.183, 0.381, 0.202) | −0.0781 | −0.0761 | 2.2574 | 2.2567 |
| (0.235, 0.295, 0.162) | −0.0840 | −0.0760 | 2.2658 | 2.2621 |
| (0.162, 0.341, −0.482) | −0.0798 | −0.0805 | 2.2654 | 2.2649 |
| (0.193, 0.315, −0.487) | −0.0791 | −0.0757 | 2.2661 | 2.2668 |
| (0.183, 0.381, 0.452) | −0.0774 | −0.0749 | 2.2645 | 2.2655 |
| (0.235, 0.295, 0.412) | −0.0841 | −0.0764 | 2.2669 | 2.2692 |
| (0.162, −0.493, −0.482) | −0.0790 | −0.0798 | 2.2647 | 2.2642 |
| (0.193, 0.481, −0.487) | −0.0778 | −0.0743 | 2.2655 | 2.2660 |
| (0.183, −0.453, 0.452) | −0.0772 | −0.0748 | 2.2632 | 2.2645 |
| (0.235, 0.462, 0.412) | −0.0834 | −0.0756 | 2.2639 | 2.2677 |
| (0.495, 0.007, 0.018) | −0.2478 | −0.2482 | 2.1986 | 2.1986 |
| (−0.474, −0.019, 0.013) | −0.2390 | −0.2442 | 2.1994 | 2.1996 |
| (−0.484, 0.047, −0.048) | −0.2432 | −0.2465 | 2.1999 | 2.2000 |
| (−0.432, −0.038, −0.088) | −0.2073 | −0.2224 | 2.2108 | 2.2131 |
| (0.495, 0.007, 0.268) | −0.2461 | −0.2469 | 2.2180 | 2.2183 |
| (−0.474, −0.019, 0.263) | −0.2410 | −0.2426 | 2.2145 | 2.2171 |
| (−0.484, 0.047, 0.202) | −0.2469 | −0.2470 | 2.2087 | 2.2084 |
| (−0.432, −0.038, 0.162) | −0.2105 | −0.2218 | 2.2073 | 2.2087 |
| (0.495, 0.174, 0.018) | −0.2498 | −0.2500 | 2.1986 | 2.1985 |
| (−0.474, 0.148, 0.013) | −0.2400 | −0.2459 | 2.1999 | 2.2003 |
| (−0.484, 0.214, −0.048) | −0.2436 | −0.2473 | 2.1999 | 2.2001 |
| (−0.432, 0.129, −0.088) | −0.2068 | −0.2218 | 2.2114 | 2.2144 |
| (0.495, 0.174, 0.268) | −0.2520 | −0.2526 | 2.2190 | 2.2193 |
| (−0.474, 0.148, 0.263) | −0.2450 | −0.2474 | 2.2158 | 2.2187 |
| (−0.484, 0.214, 0.202) | −0.2528 | −0.2520 | 2.2096 | 2.2094 |
| (−0.432, 0.129, 0.162) | −0.2136 | −0.2246 | 2.2091 | 2.2111 |
| (0.495, 0.174, −0.232) | −0.2453 | −0.2449 | 2.2116 | 2.2113 |
| (−0.474, 0.148, −0.237) | −0.2342 | −0.2406 | 2.2168 | 2.2159 |
| (−0.484, 0.214, −0.298) | −0.2394 | −0.2427 | 2.2231 | 2.2239 |
| (−0.432, 0.129, −0.338) | −0.2054 | −0.2184 | 2.2418 | 2.2375 |

Over all the bands, weighted by how near each level is to its edge, the root mean square miss is 4.1 meV. The series overshoots the calculated edges by 4 meV at most.

#### Valleys and band edges

A valley is a minimum of a band's distance from the gap. Minima with a barrier of under 15 meV between them count as one valley, which is placed at a point of symmetry if it holds one, and its depth is that of its lowest point. These lie within 0.3 eV of their edge. Copies are those that symmetry makes, less any that are joined in that way, and more copies or bands hold more carriers at the same energy.

| Carriers | k | Depth (eV) | Copies | Bands |
| --- | --- | --- | --- | --- |
| holes | (−0.2, −0.1, −0.208) | 0.000 | 2 | 1 |
| holes | (0.217, −0.4, −0.042) | 0.016 | 2 | 1 |
| holes | (0, 0.5, 0) | 0.162 | 1 | 1 |
| holes | (0, 0.5, 0.5) | 0.191 | 1 | 1 |
| holes | (0.5, 0, 0) | 0.214 | 1 | 1 |
| holes | (0.5, 0, 0.5) | 0.240 | 1 | 1 |
| holes | (0, 0, 0) | 0.249 | 1 | 1 |
| holes | (0, 0.5, 0) | 0.276 | 1 | 1 |
| electrons | (0.5, 0, 0) | 0.000 | 1 | 1 |
| electrons | (0, 0.5, 0) | 0.032 | 1 | 1 |
| electrons | (0.5, 0, 0.5) | 0.057 | 1 | 1 |
| electrons | (0, 0.5, 0.5) | 0.060 | 1 | 1 |
| electrons | (0, 0.5, 0) | 0.172 | 1 | 1 |
| electrons | (0, 0, 0.5) | 0.202 | 1 | 1 |

The highest valence band is 0.18 eV wide among the calculated points, and the lowest conduction band 0.07 eV.

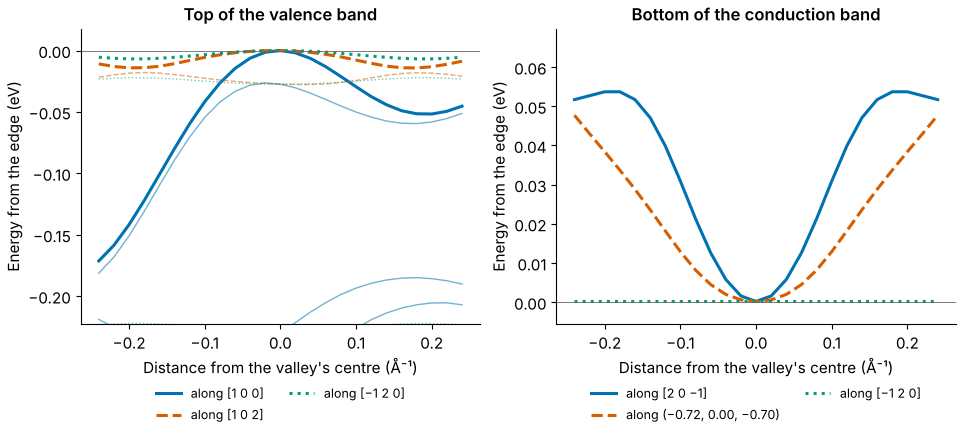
The interpolated bands of ordering F2-1 of KEr3Te3Br18Cl4 (F1) near each edge, in r²SCAN, along the three principal axes of that side's conductivity. Thick lines are the band at the edge, and thin ones any of the next three that come into view. The two panels have their own scales.

The band at the holes' edge, in eV from that edge, through k = (−0.2, −0.1, −0.208):

| Distance (Å⁻¹) | Along [1 0 0] | Along [1 0 2] | Along [−1 2 0] |
| --- | --- | --- | --- |
| −0.24 | −0.1714 | −0.0109 | −0.0055 |
| −0.22 | −0.1586 | −0.0130 | −0.0063 |
| −0.20 | −0.1418 | −0.0141 | −0.0068 |
| −0.18 | −0.1222 | −0.0140 | −0.0068 |
| −0.16 | −0.1011 | −0.0128 | −0.0063 |
| −0.14 | −0.0799 | −0.0107 | −0.0055 |
| −0.12 | −0.0597 | −0.0081 | −0.0045 |
| −0.10 | −0.0417 | −0.0056 | −0.0034 |
| −0.08 | −0.0265 | −0.0035 | −0.0023 |
| −0.06 | −0.0146 | −0.0018 | −0.0013 |
| −0.04 | −0.0062 | −0.0007 | −0.0006 |
| −0.02 | −0.0014 | −0.0001 | −0.0002 |
| 0.00 | 0.0000 | 0.0000 | 0.0000 |
| 0.02 | −0.0019 | −0.0005 | −0.0002 |
| 0.04 | −0.0065 | −0.0015 | −0.0006 |
| 0.06 | −0.0132 | −0.0031 | −0.0013 |
| 0.08 | −0.0212 | −0.0052 | −0.0023 |
| 0.10 | −0.0295 | −0.0078 | −0.0034 |
| 0.12 | −0.0375 | −0.0104 | −0.0045 |
| 0.14 | −0.0441 | −0.0127 | −0.0055 |
| 0.16 | −0.0490 | −0.0140 | −0.0063 |
| 0.18 | −0.0515 | −0.0142 | −0.0068 |
| 0.20 | −0.0517 | −0.0132 | −0.0068 |
| 0.22 | −0.0495 | −0.0112 | −0.0063 |
| 0.24 | −0.0453 | −0.0087 | −0.0055 |

Its rise is its mean move away from the gap at ±0.04 Å⁻¹, and a parabola has m/mₑ = 3.81 eV Å² × k² over that rise. These masses are the fitted series' at this one point, and the next section's average over all the warm carriers. A rise that is smaller than the fit's miss of 4.1 meV gives only a rough one.

| Along | Rise (meV) | Mass (mₑ) |
| --- | --- | --- |
| [1 0 0] | 6.35 | 0.96 |
| [1 0 2] | 1.10 | 5.5 |
| [−1 2 0] | 0.60 | 10 |

The band at the electrons' edge, in eV from that edge, through k = (0.5, 0, 0):

| Distance (Å⁻¹) | Along [2 0 −1] | Along (−0.72, 0.00, −0.70) | Along [−1 2 0] |
| --- | --- | --- | --- |
| −0.24 | 0.0517 | 0.0477 | 0.0002 |
| −0.22 | 0.0527 | 0.0430 | 0.0002 |
| −0.20 | 0.0537 | 0.0384 | 0.0002 |
| −0.18 | 0.0537 | 0.0337 | 0.0002 |
| −0.16 | 0.0517 | 0.0288 | 0.0002 |
| −0.14 | 0.0471 | 0.0236 | 0.0002 |
| −0.12 | 0.0399 | 0.0182 | 0.0002 |
| −0.10 | 0.0309 | 0.0129 | 0.0002 |
| −0.08 | 0.0213 | 0.0082 | 0.0002 |
| −0.06 | 0.0126 | 0.0045 | 0.0002 |
| −0.04 | 0.0058 | 0.0020 | 0.0002 |
| −0.02 | 0.0016 | 0.0006 | 0.0002 |
| 0.00 | 0.0002 | 0.0002 | 0.0002 |
| 0.02 | 0.0016 | 0.0006 | 0.0002 |
| 0.04 | 0.0058 | 0.0020 | 0.0002 |
| 0.06 | 0.0126 | 0.0045 | 0.0002 |
| 0.08 | 0.0213 | 0.0082 | 0.0002 |
| 0.10 | 0.0309 | 0.0129 | 0.0002 |
| 0.12 | 0.0399 | 0.0182 | 0.0002 |
| 0.14 | 0.0471 | 0.0236 | 0.0002 |
| 0.16 | 0.0517 | 0.0288 | 0.0002 |
| 0.18 | 0.0537 | 0.0337 | 0.0002 |
| 0.20 | 0.0537 | 0.0384 | 0.0002 |
| 0.22 | 0.0527 | 0.0430 | 0.0002 |
| 0.24 | 0.0517 | 0.0477 | 0.0002 |

Its rises and masses are found in the same way. A rise that is smaller than the fit's miss gives only a rough mass.

| Along | Rise (meV) | Mass (mₑ) |
| --- | --- | --- |
| [2 0 −1] | 5.60 | 1.1 |
| (−0.72, 0.00, −0.70) | 1.80 | 3.4 |
| [−1 2 0] | 0.00 | flat |

#### Effective masses

The mass that counts for conduction averages over every valley and band that the carriers occupy. With one time τ between collisions, σ = ne²τ/m, so the calculated σ/τ and n give the tensor 1/m without any knowledge of τ.

For holes at 300 K, BoltzTraP2 returned these densities and conductivities, with σ/τ in 10¹⁶ S/(m s):

| Fermi level into the band (eV) | Holes per cm³ | xx | xy | xz | yy | yz | zz |
| --- | --- | --- | --- | --- | --- | --- | --- |
| −0.270 | 1.29×10¹⁶ | 0.0232 | 0.0000 | −0.0001 | 0.0002 | 0.0000 | 0.0005 |
| −0.250 | 2.79×10¹⁶ | 0.0502 | 0.0000 | −0.0002 | 0.0004 | 0.0000 | 0.0012 |
| −0.230 | 6.04×10¹⁶ | 0.1088 | 0.0000 | −0.0005 | 0.0008 | 0.0000 | 0.0025 |
| −0.210 | 1.31×10¹⁷ | 0.2358 | 0.0000 | −0.0011 | 0.0018 | 0.0000 | 0.0055 |
| −0.190 | 2.84×10¹⁷ | 0.5111 | 0.0000 | −0.0024 | 0.0039 | 0.0000 | 0.0119 |
| −0.170 | 6.15×10¹⁷ | 1.1075 | 0.0000 | −0.0052 | 0.0085 | 0.0000 | 0.0258 |
| −0.150 | 1.33×10¹⁸ | 2.3984 | 0.0000 | −0.0112 | 0.0183 | 0.0000 | 0.0558 |
| −0.130 | 2.88×10¹⁸ | 5.1884 | 0.0000 | −0.0241 | 0.0396 | 0.0000 | 0.1205 |
| −0.110 | 6.23×10¹⁸ | 11.1981 | 0.0000 | −0.0519 | 0.0852 | 0.0000 | 0.2593 |
| −0.090 | 1.34×10¹⁹ | 24.0495 | 0.0001 | −0.1111 | 0.1817 | 0.0000 | 0.5529 |
| −0.070 | 2.86×10¹⁹ | 51.1119 | 0.0001 | −0.2340 | 0.3812 | 0.0000 | 1.1573 |
| −0.050 | 6.00×10¹⁹ | 106.3210 | 0.0002 | −0.4779 | 0.7716 | −0.0001 | 2.3332 |

Between those rows, the 1.0×10¹⁷ holes per cm³ of a net doping of 10¹⁷ have this σ/τ, in the same unit:

```
    0.180051     0.000001    -0.000838
    0.000001     0.001376     0.000000
   -0.000838     0.000000     0.004193
```

Dividing by ne²/mₑ = 0.2818, also in that unit, gives 1/m in 1/mₑ:

```
    0.63894     0.00000    -0.00297
    0.00000     0.00488     0.00000
   -0.00297     0.00000     0.01488
```

Its principal masses are 1.6 along [−1 0 0], over 30 along [−1 0 −2] and over 30 along [−1 2 0]. The conductivity mass of grains side by side is their harmonic mean, 4.55 mₑ. The Fermi level lies 0.217 eV from the edge, inside the gap, where one parabolic band of free electrons would hold 5.68×10¹⁵ per cm³. The density-of-states mass is therefore (1.00×10¹⁷/5.68×10¹⁵)^(2/3) = 6.77 mₑ.

With four different tenths of the k-points left out of the fit, though never the two at the edges, the conductivity mass is 4.558, 4.594, 4.556 and 4.555. Its largest change, 0.040 mₑ, is taken as the error from the sampling.

For electrons at 300 K, BoltzTraP2 returned these densities and conductivities, with σ/τ in 10¹⁶ S/(m s):

| Fermi level into the band (eV) | Electrons per cm³ | xx | xy | xz | yy | yz | zz |
| --- | --- | --- | --- | --- | --- | --- | --- |
| −0.259 | 1.14×10¹⁶ | 0.0060 | 0.0000 | −0.0025 | 0.0001 | 0.0000 | 0.0061 |
| −0.239 | 2.47×10¹⁶ | 0.0130 | 0.0000 | −0.0054 | 0.0002 | 0.0000 | 0.0133 |
| −0.219 | 5.35×10¹⁶ | 0.0282 | 0.0000 | −0.0116 | 0.0005 | 0.0000 | 0.0288 |
| −0.199 | 1.16×10¹⁷ | 0.0610 | 0.0000 | −0.0252 | 0.0011 | 0.0000 | 0.0623 |
| −0.179 | 2.51×10¹⁷ | 0.1322 | 0.0000 | −0.0546 | 0.0023 | 0.0000 | 0.1351 |
| −0.159 | 5.44×10¹⁷ | 0.2864 | 0.0000 | −0.1183 | 0.0051 | 0.0000 | 0.2926 |
| −0.139 | 1.18×10¹⁸ | 0.6197 | 0.0000 | −0.2560 | 0.0110 | 0.0000 | 0.6332 |
| −0.119 | 2.55×10¹⁸ | 1.3380 | 0.0000 | −0.5526 | 0.0238 | 0.0000 | 1.3676 |
| −0.099 | 5.51×10¹⁸ | 2.8759 | 0.0000 | −1.1876 | 0.0514 | 0.0000 | 2.9413 |
| −0.079 | 1.18×10¹⁹ | 6.1226 | 0.0001 | −2.5274 | 0.1104 | 0.0000 | 6.2697 |
| −0.059 | 2.53×10¹⁹ | 12.7782 | 0.0001 | −5.2701 | 0.2341 | 0.0000 | 13.1189 |
| −0.039 | 5.30×10¹⁹ | 25.6401 | 0.0002 | −10.5526 | 0.4859 | −0.0001 | 26.4561 |

Between those rows, the 1.0×10¹⁷ electrons per cm³ of a net doping of 10¹⁷ have this σ/τ, in the same unit:

```
    0.052666     0.000001    -0.021756
    0.000001     0.000936     0.000000
   -0.021756     0.000000     0.053805
```

Dividing by ne²/mₑ = 0.2818, also in that unit, gives 1/m in 1/mₑ:

```
    0.18690     0.00000    -0.07721
    0.00000     0.00332     0.00000
   -0.07721     0.00000     0.19094
```

Its principal masses are 3.8 along [2 0 −1], 9.0 along (0.72, 0.00, 0.70) and over 30 along [−1 2 0]. The conductivity mass of grains side by side is their harmonic mean, 7.87 mₑ. The Fermi level lies 0.202 eV from the edge, inside the gap, where one parabolic band of free electrons would hold 9.98×10¹⁵ per cm³. The density-of-states mass is therefore (1.00×10¹⁷/9.98×10¹⁵)^(2/3) = 4.65 mₑ.

With four different tenths of the k-points left out of the fit, though never the two at the edges, the conductivity mass is 7.942, 7.945, 7.767 and 7.892. Its largest change, 0.10 mₑ, is taken as the error from the sampling. BoltzTraP2's four fits and sums, for both carriers, took 22 s on 4 CPUs (Intel Xeon).

Hotter carriers reach further from the edge, where a band is no longer a parabola and other valleys begin:

| Carriers | T (K) | Lightest | Middle | Heaviest | Conductivity mass | Density-of-states mass |
| --- | --- | --- | --- | --- | --- | --- |
| holes | 300 | 1.57 | over 30 | over 30 | 4.55 | 6.77 |
| holes | 600 | 2.13 | over 30 | over 30 | 6.24 | 5.09 |
| holes | 900 | 2.82 | over 30 | over 30 | 8.22 | 4.29 |
| electrons | 300 | 3.76 | 8.95 | over 30 | 7.87 | 4.65 |
| electrons | 600 | 9.43 | 21.1 | over 30 | 19.3 | 4.45 |
| electrons | 900 | 15.9 | over 30 | over 30 | over 30 | 4.00 |

#### The undoped crystal

A band holds carriers as N = 2(m kT/2πħ²)^(3/2) levels at its edge would, with m the density-of-states mass above. Heat then excites nᵢ = √(N_c N_v) exp(−E_g/2kT) of each kind. The gap is 2.269 eV, as these bands have it, with no hybrid's correction, which may make nᵢ too high, and is kept at its value for atoms at rest.

| T (K) | N_c (per cm³) | N_v (per cm³) | E_g/2kT | nᵢ (per cm³) | Fermi level above the valence top (eV) |
| --- | --- | --- | --- | --- | --- |
| 300 | 2.51×10²⁰ | 4.42×10²⁰ | 43.88 | 29.3 | 1.142 |
| 600 | 6.66×10²⁰ | 8.16×10²⁰ | 21.94 | 2.19×10¹¹ | 1.140 |
| 900 | 1.04×10²¹ | 1.16×10²¹ | 14.63 | 4.89×10¹⁴ | 1.138 |

### Ordering F1-117

#### The bands

The cell, in Å, is the one relaxed in r²SCAN+rVV10, with 58 atoms. Tensors below are in its Cartesian frame, directions in square brackets are the nearest short multiples of its vectors, within 8°, and k-points are fractions of its reciprocal vectors.

```
    6.8455     0.0002     0.0001
    3.3731    16.7080     0.0004
    3.4109     0.0246    17.1548
```

The density was found in r²SCAN without spin–orbit coupling, in VASP, with plane waves to 500 eV on a 4×2×2 mesh. rVV10, which serves the forces, is left out.

VASP printed these iterations, with the energy, its change and the residuals:

```
       N       E                     dE             d eps       ncg     rms          rms(c)
DAV:   1    -0.973946060153E+03   -0.97395E+03   -0.84871E+00 10590   0.984E+00    0.466E+00
DAV:   2    -0.973847048901E+03    0.99011E-01   -0.10008E+00 11940   0.366E+00    0.744E+00
DAV:   3    -0.973876539900E+03   -0.29491E-01   -0.90676E-02 12525   0.103E+00    0.867E+00
DAV:   4    -0.973824971543E+03    0.51568E-01   -0.87359E-02 11730   0.121E+00    0.455E+00
DAV:   5    -0.973834058912E+03   -0.90874E-02   -0.11581E-01 11625   0.641E-01    0.206E+00
DAV:   6    -0.973827012672E+03    0.70462E-02   -0.83905E-03 11355   0.347E-01    0.164E+00
DAV:   7    -0.973823898076E+03    0.31146E-02   -0.12043E-02 10545   0.199E-01    0.963E-01
DAV:   8    -0.973823642535E+03    0.25554E-03   -0.25284E-03 12210   0.131E-01    0.666E-01
DAV:   9    -0.973823605934E+03    0.36601E-04   -0.12221E-04  5190   0.620E-02    0.501E-01
DAV:  10    -0.973823422141E+03    0.18379E-03   -0.59001E-04  7470   0.863E-02    0.186E-01
DAV:  11    -0.973823429637E+03   -0.74957E-05   -0.18064E-04  4710   0.812E-02    0.154E-01
DAV:  12    -0.973823437882E+03   -0.82456E-05   -0.98471E-05  4320   0.771E-02
   1 F= -.97382344E+03 E0= -.97382344E+03  d E =-.145988E-16
```

Transport needs the bands' slopes within a few kT of each edge, which a uniform mesh smooths over where a valley is narrow. So the levels were found on a 6×4×4 mesh. No band bends sharply enough near an edge to need a finer spacing there. The mesh has 52 distinct k-points. 40 valence and 16 conduction bands come within 1.2 eV of the edges, and BoltzTraP2 fitted each by a Fourier series that reaches 127 Å in real space.

These are the levels in eV that VASP returned at those k-points, beginning with the nearest to either edge. V1 is the highest valence level and C1 the lowest conduction level.

| k | V3 | V2 | V1 | C1 | C2 | C3 |
| --- | --- | --- | --- | --- | --- | --- |
| (0.5, 0.5, 0) | −0.3332 | −0.3295 | −0.2931 | 2.1479 | 2.2462 | 2.4301 |
| (0.5, 0.25, 0) | −0.3327 | −0.3254 | −0.2996 | 2.1497 | 2.2433 | 2.4275 |
| (0.5, 0, 0) | −0.3336 | −0.3215 | −0.3060 | 2.1515 | 2.2404 | 2.4263 |
| (0.167, 0, −0.25) | −0.3408 | −0.1596 | −0.1195 | 2.2040 | 2.2483 | 2.3564 |
| (0.167, 0.25, −0.25) | −0.3411 | −0.1591 | −0.1197 | 2.2049 | 2.2482 | 2.3526 |
| (0.167, 0.25, 0.5) | −0.3401 | −0.1572 | −0.1221 | 2.2083 | 2.2449 | 2.3532 |
| (0.167, 0.5, 0.5) | −0.3441 | −0.1588 | −0.1225 | 2.2084 | 2.2481 | 2.3554 |
| (0.167, 0.25, 0) | −0.3384 | −0.1595 | −0.1226 | 2.2014 | 2.2511 | 2.3457 |
| (0.167, 0, 0) | −0.3381 | −0.1603 | −0.1228 | 2.2018 | 2.2521 | 2.3446 |
| (0.167, −0.25, −0.25) | −0.3329 | −0.1581 | −0.1234 | 2.2011 | 2.2523 | 2.3532 |
| (0.167, 0, 0.5) | −0.3382 | −0.1554 | −0.1237 | 2.2093 | 2.2432 | 2.3491 |
| (0.167, 0.5, −0.25) | −0.3331 | −0.1576 | −0.1238 | 2.2019 | 2.2523 | 2.3502 |
| (0.167, −0.25, 0.5) | −0.3418 | −0.1572 | −0.1239 | 2.2092 | 2.2466 | 2.3496 |
| (0.167, 0.25, 0.25) | −0.3360 | −0.1572 | −0.1253 | 2.2044 | 2.2483 | 2.3453 |
| (0.167, 0.5, 0.25) | −0.3380 | −0.1565 | −0.1253 | 2.2053 | 2.2425 | 2.3538 |
| (0.5, 0.5, 0.25) | −0.3421 | −0.3297 | −0.2905 | 2.1622 | 2.2382 | 2.4239 |
| (0.167, 0.5, 0) | −0.3288 | −0.1553 | −0.1266 | 2.1988 | 2.2463 | 2.3507 |
| (0.167, −0.25, 0) | −0.3283 | −0.1561 | −0.1268 | 2.1993 | 2.2468 | 2.3500 |
| (0.5, 0.25, 0.25) | −0.3406 | −0.3286 | −0.2959 | 2.1634 | 2.2355 | 2.4230 |
| (0.167, −0.25, 0.25) | −0.3360 | −0.1546 | −0.1276 | 2.2078 | 2.2411 | 2.3462 |
| (0.167, 0, 0.25) | −0.3336 | −0.1552 | −0.1278 | 2.2066 | 2.2474 | 2.3384 |
| (0.5, 0.25, −0.25) | −0.3386 | −0.3257 | −0.2997 | 2.1646 | 2.2347 | 2.4208 |
| (0.5, 0, 0.25) | −0.3382 | −0.3253 | −0.3044 | 2.1657 | 2.2322 | 2.4207 |
| (0.333, 0.25, 0) | −0.3817 | −0.2015 | −0.1726 | 2.1819 | 2.2492 | 2.3914 |
| (0.333, 0.25, 0.25) | −0.3731 | −0.2043 | −0.1748 | 2.1819 | 2.2530 | 2.3896 |
| (0, 0.5, 0) | −0.2871 | −0.1990 | −0.1775 | 2.1826 | 2.2478 | 2.3226 |
| (0, 0, 0) | −0.2984 | −0.2003 | −0.1730 | 2.1827 | 2.2504 | 2.3370 |
| (0, 0.25, 0) | −0.2909 | −0.1995 | −0.1754 | 2.1827 | 2.2491 | 2.3275 |
| (0.5, 0.5, 0.5) | −0.3500 | −0.3306 | −0.2889 | 2.1831 | 2.2239 | 2.4162 |
| (0.333, 0.5, 0) | −0.3784 | −0.2017 | −0.1736 | 2.1838 | 2.2428 | 2.3998 |
| (0.333, 0.5, 0.25) | −0.3802 | −0.2054 | −0.1732 | 2.1840 | 2.2507 | 2.3951 |
| (0.333, 0, 0.25) | −0.3766 | −0.2033 | −0.1780 | 2.1849 | 2.2492 | 2.3854 |
| (0.333, 0, 0) | −0.3799 | −0.2003 | −0.1763 | 2.1853 | 2.2429 | 2.3905 |
| (0.5, 0.25, 0.5) | −0.3469 | −0.3295 | −0.2967 | 2.1860 | 2.2198 | 2.4153 |
| (0.333, −0.25, 0.25) | −0.3843 | −0.2045 | −0.1763 | 2.1874 | 2.2465 | 2.3898 |
| (0.333, −0.25, 0) | −0.3773 | −0.2004 | −0.1774 | 2.1879 | 2.2361 | 2.3980 |
| (0.5, 0, 0.5) | −0.3425 | −0.3284 | −0.3043 | 2.1888 | 2.2157 | 2.4144 |
| (0, 0.5, 0.25) | −0.2958 | −0.1964 | −0.1792 | 2.1899 | 2.2399 | 2.3342 |
| (0, 0.25, −0.25) | −0.3020 | −0.1947 | −0.1757 | 2.1900 | 2.2413 | 2.3366 |
| (0, 0.25, 0.25) | −0.2978 | −0.1957 | −0.1762 | 2.1905 | 2.2410 | 2.3357 |
| (0, 0, 0.25) | −0.3058 | −0.1940 | −0.1727 | 2.1906 | 2.2426 | 2.3402 |
| (0.333, 0.5, 0.5) | −0.3755 | −0.2060 | −0.1706 | 2.1962 | 2.2467 | 2.3885 |
| (0.333, 0.25, 0.5) | −0.3659 | −0.2033 | −0.1730 | 2.1969 | 2.2439 | 2.3899 |
| (0.333, 0.5, −0.25) | −0.3744 | −0.2024 | −0.1709 | 2.1971 | 2.2371 | 2.3941 |
| (0.333, −0.25, 0.5) | −0.3801 | −0.2054 | −0.1736 | 2.1972 | 2.2449 | 2.3876 |
| (0.333, 0, 0.5) | −0.3691 | −0.2025 | −0.1762 | 2.1979 | 2.2422 | 2.3889 |
| (0.333, 0.25, −0.25) | −0.3714 | −0.2004 | −0.1709 | 2.1980 | 2.2387 | 2.3900 |
| (0.333, −0.25, −0.25) | −0.3751 | −0.2016 | −0.1743 | 2.1991 | 2.2325 | 2.3963 |
| (0, 0.5, 0.5) | −0.3086 | −0.1919 | −0.1823 | 2.1992 | 2.2302 | 2.3496 |
| (0.333, 0, −0.25) | −0.3719 | −0.1995 | −0.1744 | 2.1998 | 2.2341 | 2.3925 |
| (0, 0.25, 0.5) | −0.3118 | −0.1897 | −0.1776 | 2.2003 | 2.2311 | 2.3463 |
| (0, 0, 0.5) | −0.3152 | −0.1873 | −0.1733 | 2.2013 | 2.2320 | 2.3430 |

BoltzTraP2 returned −0.1118 eV for the valence band's top and 2.1480 eV for the conduction band's bottom. Their difference is a gap of 2.260 eV, against 2.261 eV in the run that relaxed the cell, which had rVV10 and other settings. The gap is left as it is, with no hybrid's correction.

A series can swing between its points, so 40 further k-points beside the edges were calculated and kept out of the fit:

| k | V1 calculated | V1 fitted | C1 calculated | C1 fitted |
| --- | --- | --- | --- | --- |
| (0.171, −0.018, −0.011) | −0.1223 | −0.1215 | 2.2021 | 2.2019 |
| (0.14, −0.013, 0.028) | −0.1281 | −0.1325 | 2.1985 | 2.1997 |
| (0.15, 0.048, −0.071) | −0.1231 | −0.1259 | 2.1999 | 2.2006 |
| (0.099, 0.088, 0.057) | −0.1417 | −0.1493 | 2.1929 | 2.1939 |
| (0.171, −0.018, −0.261) | −0.1193 | −0.1184 | 2.2045 | 2.2045 |
| (0.14, −0.013, −0.222) | −0.1242 | −0.1286 | 2.1999 | 2.2009 |
| (0.15, 0.048, −0.321) | −0.1221 | −0.1248 | 2.2044 | 2.2050 |
| (0.099, 0.088, −0.193) | −0.1380 | −0.1460 | 2.1939 | 2.1962 |
| (0.171, 0.232, −0.011) | −0.1217 | −0.1208 | 2.2021 | 2.2019 |
| (0.14, 0.237, 0.028) | −0.1280 | −0.1321 | 2.1984 | 2.1991 |
| (0.15, 0.298, −0.071) | −0.1251 | −0.1277 | 2.1992 | 2.1997 |
| (0.099, 0.338, 0.057) | −0.1447 | −0.1512 | 2.1916 | 2.1927 |
| (0.171, 0.232, 0.489) | −0.1218 | −0.1210 | 2.2086 | 2.2086 |
| (0.14, 0.237, −0.472) | −0.1270 | −0.1308 | 2.2065 | 2.2067 |
| (0.15, 0.298, 0.429) | −0.1259 | −0.1284 | 2.2070 | 2.2069 |
| (0.099, 0.338, −0.443) | −0.1431 | −0.1505 | 2.2022 | 2.2028 |
| (0.171, 0.232, −0.261) | −0.1189 | −0.1181 | 2.2059 | 2.2057 |
| (0.14, 0.237, −0.222) | −0.1250 | −0.1291 | 2.2009 | 2.2017 |
| (0.15, 0.298, −0.321) | −0.1235 | −0.1260 | 2.2043 | 2.2048 |
| (0.099, 0.338, −0.193) | −0.1435 | −0.1499 | 2.1936 | 2.1946 |
| (−0.495, −0.018, −0.011) | −0.3054 | −0.3057 | 2.1515 | 2.1515 |
| (0.474, −0.013, 0.028) | −0.2936 | −0.3012 | 2.1525 | 2.1529 |
| (0.484, 0.048, −0.071) | −0.2990 | −0.3036 | 2.1535 | 2.1533 |
| (0.432, 0.088, 0.057) | −0.2563 | −0.2735 | 2.1567 | 2.1586 |
| (−0.495, 0.232, −0.011) | −0.3004 | −0.3004 | 2.1501 | 2.1501 |
| (0.474, 0.237, 0.028) | −0.2876 | −0.2944 | 2.1502 | 2.1506 |
| (0.484, 0.298, −0.071) | −0.2918 | −0.2959 | 2.1512 | 2.1511 |
| (0.432, 0.338, 0.057) | −0.2514 | −0.2660 | 2.1542 | 2.1558 |
| (−0.495, 0.232, 0.239) | −0.2957 | −0.2967 | 2.1630 | 2.1627 |
| (0.474, 0.237, 0.278) | −0.2883 | −0.2916 | 2.1649 | 2.1669 |
| (0.484, 0.298, 0.179) | −0.2919 | −0.2929 | 2.1555 | 2.1559 |
| (0.432, 0.338, 0.307) | −0.2529 | −0.2645 | 2.1679 | 2.1715 |
| (−0.495, 0.482, −0.011) | −0.2928 | −0.2930 | 2.1480 | 2.1480 |
| (0.474, 0.487, 0.028) | −0.2837 | −0.2887 | 2.1489 | 2.1493 |
| (0.484, −0.452, −0.071) | −0.2883 | −0.2913 | 2.1501 | 2.1500 |
| (0.432, −0.412, 0.057) | −0.2537 | −0.2674 | 2.1557 | 2.1577 |
| (−0.495, 0.482, 0.239) | −0.2897 | −0.2903 | 2.1614 | 2.1612 |
| (0.474, 0.487, 0.278) | −0.2838 | −0.2860 | 2.1638 | 2.1657 |
| (0.484, −0.452, 0.179) | −0.2902 | −0.2908 | 2.1553 | 2.1558 |
| (0.432, −0.412, 0.307) | −0.2536 | −0.2653 | 2.1691 | 2.1732 |

Over all the bands, weighted by how near each level is to its edge, the root mean square miss is 4.2 meV. The series overshoots the calculated edges by 8 meV at most.

#### Valleys and band edges

A valley is a minimum of a band's distance from the gap. Minima with a barrier of under 15 meV between them count as one valley, which is placed at a point of symmetry if it holds one, and its depth is that of its lowest point. These lie within 0.3 eV of their edge. Copies are those that symmetry makes, less any that are joined in that way, and more copies or bands hold more carriers at the same energy.

| Carriers | k | Depth (eV) | Copies | Bands |
| --- | --- | --- | --- | --- |
| holes | (0.217, 0.167, −0.25) | 0.000 | 2 | 1 |
| holes | (0.217, −0.375, 0.042) | 0.036 | 2 | 1 |
| holes | (0, 0.5, 0) | 0.175 | 1 | 1 |
| holes | (0, 0, 0) | 0.208 | 1 | 1 |
| holes | (0.5, 0.5, 0) | 0.221 | 1 | 1 |
| holes | (0.5, 0, 0) | 0.242 | 1 | 1 |
| holes | (0, 0, 0) | 0.257 | 1 | 1 |
| holes | (0, 0, 0) | 0.288 | 1 | 1 |
| electrons | (0.5, 0.5, 0) | 0.000 | 1 | 1 |
| electrons | (0, 0.5, 0) | 0.035 | 1 | 1 |
| electrons | (0.5, 0, 0.5) | 0.068 | 1 | 1 |
| electrons | (0, 0.5, 0) | 0.175 | 1 | 1 |
| electrons | (0, 0, 0) | 0.209 | 1 | 1 |

The highest valence band is 0.19 eV wide among the calculated points, and the lowest conduction band 0.06 eV.

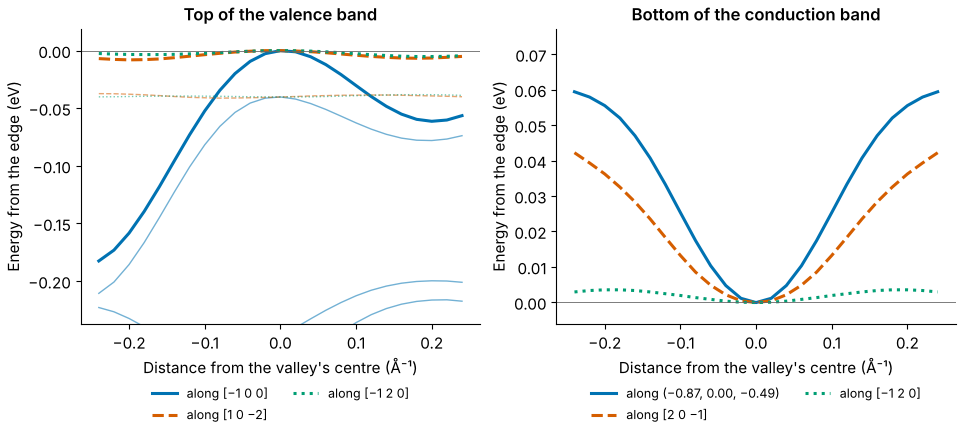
The interpolated bands of ordering F1-117 of KEr3Te3Br18Cl4 (F1) near each edge, in r²SCAN, along the three principal axes of that side's conductivity. Thick lines are the band at the edge, and thin ones any of the next three that come into view. The two panels have their own scales.

The band at the holes' edge, in eV from that edge, through k = (0.217, 0.167, −0.25):

| Distance (Å⁻¹) | Along [−1 0 0] | Along [1 0 −2] | Along [−1 2 0] |
| --- | --- | --- | --- |
| −0.24 | −0.1826 | −0.0070 | −0.0026 |
| −0.22 | −0.1732 | −0.0077 | −0.0031 |
| −0.20 | −0.1584 | −0.0081 | −0.0034 |
| −0.18 | −0.1396 | −0.0079 | −0.0035 |
| −0.16 | −0.1182 | −0.0073 | −0.0035 |
| −0.14 | −0.0955 | −0.0062 | −0.0033 |
| −0.12 | −0.0731 | −0.0049 | −0.0029 |
| −0.10 | −0.0524 | −0.0036 | −0.0024 |
| −0.08 | −0.0345 | −0.0024 | −0.0018 |
| −0.06 | −0.0200 | −0.0013 | −0.0011 |
| −0.04 | −0.0094 | −0.0006 | −0.0006 |
| −0.02 | −0.0027 | −0.0001 | −0.0002 |
| 0.00 | −0.0001 | −0.0001 | −0.0001 |
| 0.02 | −0.0011 | −0.0004 | −0.0002 |
| 0.04 | −0.0054 | −0.0010 | −0.0005 |
| 0.06 | −0.0122 | −0.0019 | −0.0011 |
| 0.08 | −0.0208 | −0.0030 | −0.0019 |
| 0.10 | −0.0304 | −0.0041 | −0.0027 |
| 0.12 | −0.0399 | −0.0051 | −0.0036 |
| 0.14 | −0.0484 | −0.0059 | −0.0043 |
| 0.16 | −0.0552 | −0.0065 | −0.0049 |
| 0.18 | −0.0597 | −0.0067 | −0.0052 |
| 0.20 | −0.0614 | −0.0065 | −0.0052 |
| 0.22 | −0.0603 | −0.0059 | −0.0050 |
| 0.24 | −0.0565 | −0.0051 | −0.0045 |

Its rise is its mean move away from the gap at ±0.04 Å⁻¹, and a parabola has m/mₑ = 3.81 eV Å² × k² over that rise. These masses are the fitted series' at this one point, and the next section's average over all the warm carriers. A rise that is smaller than the fit's miss of 4.2 meV gives only a rough one.

| Along | Rise (meV) | Mass (mₑ) |
| --- | --- | --- |
| [−1 0 0] | 7.30 | 0.84 |
| [1 0 −2] | 0.70 | 8.7 |
| [−1 2 0] | 0.45 | 14 |

The band at the electrons' edge, in eV from that edge, through k = (0.5, 0.5, 0):

| Distance (Å⁻¹) | Along (−0.87, 0.00, −0.49) | Along [2 0 −1] | Along [−1 2 0] |
| --- | --- | --- | --- |
| −0.24 | 0.0594 | 0.0422 | 0.0029 |
| −0.22 | 0.0579 | 0.0393 | 0.0033 |
| −0.20 | 0.0555 | 0.0362 | 0.0035 |
| −0.18 | 0.0520 | 0.0325 | 0.0035 |
| −0.16 | 0.0470 | 0.0283 | 0.0033 |
| −0.14 | 0.0407 | 0.0235 | 0.0029 |
| −0.12 | 0.0333 | 0.0183 | 0.0024 |
| −0.10 | 0.0253 | 0.0132 | 0.0019 |
| −0.08 | 0.0174 | 0.0085 | 0.0013 |
| −0.06 | 0.0103 | 0.0048 | 0.0008 |
| −0.04 | 0.0047 | 0.0021 | 0.0003 |
| −0.02 | 0.0011 | 0.0004 | 0.0000 |
| 0.00 | −0.0001 | −0.0001 | −0.0001 |
| 0.02 | 0.0011 | 0.0004 | 0.0000 |
| 0.04 | 0.0047 | 0.0021 | 0.0003 |
| 0.06 | 0.0103 | 0.0048 | 0.0008 |
| 0.08 | 0.0174 | 0.0085 | 0.0013 |
| 0.10 | 0.0253 | 0.0132 | 0.0019 |
| 0.12 | 0.0333 | 0.0183 | 0.0024 |
| 0.14 | 0.0407 | 0.0235 | 0.0029 |
| 0.16 | 0.0470 | 0.0283 | 0.0033 |
| 0.18 | 0.0520 | 0.0325 | 0.0035 |
| 0.20 | 0.0555 | 0.0362 | 0.0035 |
| 0.22 | 0.0579 | 0.0393 | 0.0033 |
| 0.24 | 0.0594 | 0.0422 | 0.0029 |

Its rises and masses are found in the same way. A rise that is smaller than the fit's miss gives only a rough mass.

| Along | Rise (meV) | Mass (mₑ) |
| --- | --- | --- |
| (−0.87, 0.00, −0.49) | 4.80 | 1.3 |
| [2 0 −1] | 2.20 | 2.8 |
| [−1 2 0] | 0.40 | 15 |

#### Effective masses

The mass that counts for conduction averages over every valley and band that the carriers occupy. With one time τ between collisions, σ = ne²τ/m, so the calculated σ/τ and n give the tensor 1/m without any knowledge of τ.

For holes at 300 K, BoltzTraP2 returned these densities and conductivities, with σ/τ in 10¹⁶ S/(m s):

| Fermi level into the band (eV) | Holes per cm³ | xx | xy | xz | yy | yz | zz |
| --- | --- | --- | --- | --- | --- | --- | --- |
| −0.270 | 1.04×10¹⁶ | 0.0229 | 0.0000 | 0.0000 | 0.0001 | 0.0000 | 0.0001 |
| −0.250 | 2.26×10¹⁶ | 0.0497 | 0.0000 | 0.0001 | 0.0002 | 0.0000 | 0.0003 |
| −0.230 | 4.89×10¹⁶ | 0.1078 | −0.0001 | 0.0002 | 0.0004 | 0.0000 | 0.0007 |
| −0.210 | 1.06×10¹⁷ | 0.2336 | −0.0002 | 0.0003 | 0.0009 | −0.0001 | 0.0015 |
| −0.190 | 2.30×10¹⁷ | 0.5062 | −0.0004 | 0.0008 | 0.0020 | −0.0002 | 0.0033 |
| −0.170 | 4.98×10¹⁷ | 1.0967 | −0.0008 | 0.0016 | 0.0043 | −0.0004 | 0.0071 |
| −0.150 | 1.08×10¹⁸ | 2.3750 | −0.0017 | 0.0035 | 0.0093 | −0.0008 | 0.0154 |
| −0.130 | 2.33×10¹⁸ | 5.1372 | −0.0037 | 0.0076 | 0.0202 | −0.0017 | 0.0333 |
| −0.110 | 5.04×10¹⁸ | 11.0849 | −0.0079 | 0.0165 | 0.0434 | −0.0037 | 0.0717 |
| −0.090 | 1.08×10¹⁹ | 23.7940 | −0.0168 | 0.0352 | 0.0928 | −0.0079 | 0.1527 |
| −0.070 | 2.31×10¹⁹ | 50.5156 | −0.0351 | 0.0740 | 0.1949 | −0.0169 | 0.3188 |
| −0.050 | 4.84×10¹⁹ | 104.8690 | −0.0705 | 0.1508 | 0.3963 | −0.0351 | 0.6396 |
| −0.030 | 9.81×10¹⁹ | 208.5730 | −0.1313 | 0.2901 | 0.7579 | −0.0700 | 1.1926 |

Between those rows, the 1.0×10¹⁷ holes per cm³ of a net doping of 10¹⁷ have this σ/τ, in the same unit:

```
    0.220282    -0.000158     0.000328
   -0.000158     0.000867    -0.000073
    0.000328    -0.000073     0.001433
```

Dividing by ne²/mₑ = 0.2818, also in that unit, gives 1/m in 1/mₑ:

```
    0.78171    -0.00056     0.00116
   -0.00056     0.00308    -0.00026
    0.00116    -0.00026     0.00509
```

Its principal masses are 1.3 along [1 0 0], over 30 along [−1 0 2] and over 30 along [−1 2 0]. The conductivity mass of grains side by side is their harmonic mean, 3.80 mₑ. The Fermi level lies 0.212 eV from the edge, inside the gap, where one parabolic band of free electrons would hold 7.02×10¹⁵ per cm³. The density-of-states mass is therefore (1.00×10¹⁷/7.02×10¹⁵)^(2/3) = 5.88 mₑ.

With four different tenths of the k-points left out of the fit, though never the two at the edges, the conductivity mass is 3.801, 3.800, 3.801 and 3.804. Its largest change, 0.0058 mₑ, is taken as the error from the sampling.

For electrons at 300 K, BoltzTraP2 returned these densities and conductivities, with σ/τ in 10¹⁶ S/(m s):

| Fermi level into the band (eV) | Electrons per cm³ | xx | xy | xz | yy | yz | zz |
| --- | --- | --- | --- | --- | --- | --- | --- |
| −0.260 | 1.11×10¹⁶ | 0.0042 | 0.0000 | 0.0011 | 0.0001 | 0.0000 | 0.0029 |
| −0.240 | 2.40×10¹⁶ | 0.0092 | 0.0000 | 0.0024 | 0.0002 | 0.0000 | 0.0062 |
| −0.220 | 5.21×10¹⁶ | 0.0199 | 0.0000 | 0.0052 | 0.0005 | 0.0000 | 0.0135 |
| −0.200 | 1.13×10¹⁷ | 0.0432 | −0.0001 | 0.0112 | 0.0010 | 0.0001 | 0.0293 |
| −0.180 | 2.45×10¹⁷ | 0.0936 | −0.0002 | 0.0243 | 0.0021 | 0.0002 | 0.0634 |
| −0.160 | 5.30×10¹⁷ | 0.2026 | −0.0005 | 0.0527 | 0.0046 | 0.0004 | 0.1373 |
| −0.140 | 1.15×10¹⁸ | 0.4385 | −0.0010 | 0.1140 | 0.0099 | 0.0009 | 0.2970 |
| −0.120 | 2.49×10¹⁸ | 0.9468 | −0.0022 | 0.2461 | 0.0214 | 0.0019 | 0.6411 |
| −0.100 | 5.37×10¹⁸ | 2.0355 | −0.0048 | 0.5285 | 0.0462 | 0.0041 | 1.3774 |
| −0.080 | 1.16×10¹⁹ | 4.3352 | −0.0101 | 1.1235 | 0.0986 | 0.0087 | 2.9296 |
| −0.060 | 2.46×10¹⁹ | 9.0538 | −0.0206 | 2.3370 | 0.2074 | 0.0178 | 6.1007 |
| −0.040 | 5.17×10¹⁹ | 18.1799 | −0.0397 | 4.6538 | 0.4226 | 0.0343 | 12.1780 |

Between those rows, the 1.0×10¹⁷ electrons per cm³ of a net doping of 10¹⁷ have this σ/τ, in the same unit:

```
    0.038230    -0.000091     0.009943
   -0.000091     0.000865     0.000078
    0.009943     0.000078     0.025901
```

Dividing by ne²/mₑ = 0.2818, also in that unit, gives 1/m in 1/mₑ:

```
    0.13567    -0.00032     0.03528
   -0.00032     0.00307     0.00028
    0.03528     0.00028     0.09191
```

Its principal masses are 6.4 along (0.87, 0.00, 0.49), 14 along [−2 0 1] and over 30 along [−1 2 0]. The conductivity mass of grains side by side is their harmonic mean, 13.0 mₑ. The Fermi level lies 0.203 eV from the edge, inside the gap, where one parabolic band of free electrons would hold 9.77×10¹⁵ per cm³. The density-of-states mass is therefore (1.00×10¹⁷/9.77×10¹⁵)^(2/3) = 4.71 mₑ.

With four different tenths of the k-points left out of the fit, though never the two at the edges, the conductivity mass is 13.03, 13.34, 13.09 and 13.10. Its largest change, 0.33 mₑ, is taken as the error from the sampling. BoltzTraP2's four fits and sums, for both carriers, took 11 s on 4 CPUs (AMD EPYC).

Hotter carriers reach further from the edge, where a band is no longer a parabola and other valleys begin:

| Carriers | T (K) | Lightest | Middle | Heaviest | Conductivity mass | Density-of-states mass |
| --- | --- | --- | --- | --- | --- | --- |
| holes | 300 | 1.28 | over 30 | over 30 | 3.80 | 5.88 |
| holes | 600 | 1.81 | over 30 | over 30 | 5.38 | 4.60 |
| holes | 900 | 2.46 | over 30 | over 30 | 7.26 | 3.98 |
| electrons | 300 | 6.44 | 13.8 | over 30 | 13.0 | 4.71 |
| electrons | 600 | 16.2 | over 30 | over 30 | over 30 | 4.38 |
| electrons | 900 | 26.0 | over 30 | over 30 | over 30 | 3.91 |

#### Polarons

A carrier in a polar crystal polarises the ions round it, and drags that cloud along. The coupling comes from the gap between the electronic permittivity ε∞ and the static one ε₀, which were calculated with the infrared response:

```
    4.015    -0.004     0.037
   -0.004     3.575     0.004
    0.037     0.004     3.894
```

```
    9.405    -0.004     0.295
   -0.004     5.988     0.058
    0.295     0.058     9.238
```

For long waves along x, y and z the longitudinal modes are the zeros of ε(ω), and each contributes a part of 1/ε∞ − 1/ε₀, here divided by three for the mean over the directions. The strongest are:

| Wave along | Energy (meV) | Frequency (THz) | Part of 1/ε∞ − 1/ε₀ |
| --- | --- | --- | --- |
| z | 30.7 | 7.42 | 0.0074 |
| x | 31.9 | 7.72 | 0.0046 |
| x | 27.9 | 6.75 | 0.0037 |
| x | 30.8 | 7.45 | 0.0036 |
| x | 15.8 | 3.83 | 0.0031 |
| y | 24.5 | 5.92 | 0.0030 |
| x | 29.9 | 7.23 | 0.0029 |
| y | 30.7 | 7.42 | 0.0028 |
| y | 29.8 | 7.21 | 0.0026 |
| x | 26.9 | 6.51 | 0.0025 |
| z | 3.6 | 0.86 | 0.0025 |
| z | 32.5 | 7.85 | 0.0023 |
| z | 19.1 | 4.62 | 0.0022 |
| y | 31.7 | 7.67 | 0.0021 |
| z | 27.2 | 6.57 | 0.0018 |
| z | 11.6 | 2.80 | 0.0017 |
| x | 29.1 | 7.04 | 0.0017 |
| z | 29.1 | 7.05 | 0.0015 |
| y | 28.5 | 6.88 | 0.0015 |
| y | 28.7 | 6.95 | 0.0015 |
| x | 21.5 | 5.20 | 0.0014 |
| x | 16.5 | 4.00 | 0.0014 |
| x | 31.2 | 7.54 | 0.0013 |
| y | 32.4 | 7.83 | 0.0013 |
| x | 15.3 | 3.69 | 0.0012 |
| z | 13.2 | 3.19 | 0.0011 |
| z | 33.3 | 8.04 | 0.0011 |
| x | 3.3 | 0.79 | 0.0011 |
| y | 33.3 | 8.05 | 0.0010 |
| z | 8.8 | 2.12 | 0.0010 |

All of them add up to 0.1347. They are replaced by the one phonon that a slow carrier would absorb as often, which is 16.6 meV at 300 K.

For holes, with their conductivity mass at 300 K, Fröhlich's coupling is α = (1/ε∞ − 1/ε₀) √(m Ry/ħω) = 0.1347 × √(3.80 × 13.606/0.0166) = 7.52. Feynman's model ties the carrier by a spring to a second particle that stands for the cloud, and chooses its two frequencies v and w, in units of ω, to make the energy least. At 0 K they are 6.67 and 1.49, which binds the polaron by 148 meV. At 300 K the free energy is least for 16.76 and 7.06. The length √(ħ/mω) is 11.0 Å, so the radius is 11.0 × √(3v/(2(v² − w²))) = 3.6 Å. That is under 5 Å, no more than a few bonds, so the continuum fails: its binding isn't to be believed, and its mass and mobility aren't given. Such a carrier is likely to trap itself on one site and move by hopping.

For electrons, with their conductivity mass at 300 K, Fröhlich's coupling is α = (1/ε∞ − 1/ε₀) √(m Ry/ħω) = 0.1347 × √(13.0 × 13.606/0.0166) = 13.92. Feynman's model ties the carrier by a spring to a second particle that stands for the cloud, and chooses its two frequencies v and w, in units of ω, to make the energy least. At 0 K they are 25.68 and 1.09, which binds the polaron by 388 meV. At 300 K the free energy is least for 32.96 and 4.09. The length √(ħ/mω) is 5.9 Å, so the radius is 5.9 × √(3v/(2(v² − w²))) = 1.3 Å. That is under 5 Å, no more than a few bonds, so the continuum fails: its binding isn't to be believed, and its mass and mobility aren't given. Such a carrier is likely to trap itself on one site and move by hopping.

| Carriers | T (K) | Phonon (meV) | α | v | w | Radius (Å) |
| --- | --- | --- | --- | --- | --- | --- |
| holes | 300 | 16.6 | 7.52 | 16.76 | 7.06 | 3.6 |
| holes | 600 | 16.5 | 7.53 | 27.93 | 16.07 | 3.1 |
| holes | 900 | 16.4 | 7.55 | 39.23 | 25.49 | 2.8 |
| electrons | 300 | 16.6 | 13.92 | 32.96 | 4.09 | 1.3 |
| electrons | 600 | 16.5 | 13.94 | 41.98 | 11.37 | 1.2 |
| electrons | 900 | 16.4 | 13.97 | 52.72 | 19.93 | 1.1 |

The model takes one round, parabolic band, with its mass at 300 K in every row, and one phonon, and leaves out the short-range pull of the lattice, which can trap a carrier even where the radius is large.

#### The undoped crystal, and its dopants

A band holds carriers as N = 2(m kT/2πħ²)^(3/2) levels at its edge would, with m the density-of-states mass above. Heat then excites nᵢ = √(N_c N_v) exp(−E_g/2kT) of each kind. The gap is 2.260 eV, as these bands have it, with no hybrid's correction, which may make nᵢ too high, and is kept at its value for atoms at rest.

| T (K) | N_c (per cm³) | N_v (per cm³) | E_g/2kT | nᵢ (per cm³) | Fermi level above the valence top (eV) |
| --- | --- | --- | --- | --- | --- |
| 300 | 2.57×10²⁰ | 3.58×10²⁰ | 43.71 | 31.6 | 1.134 |
| 600 | 6.50×10²⁰ | 7.00×10²⁰ | 21.85 | 2.18×10¹¹ | 1.132 |
| 900 | 1.01×10²¹ | 1.04×10²¹ | 14.57 | 4.82×10¹⁴ | 1.131 |

A singly charged acceptor that kept the band's shape would hold one of its holes as a hydrogen atom does. With the mean static permittivity of 8.211, it is bound by 13.606 eV × 3.80/8.211² = 767 meV, at a radius of 0.529 Å × 8.211/3.80 = 1.1 Å. That is under 5 Å, too small for this picture, so the real level depends on the dopant and is likely to be deep.

A singly charged donor that kept the band's shape would hold one of its electrons as a hydrogen atom does. With the mean static permittivity of 8.211, it is bound by 13.606 eV × 13.0/8.211² = 2630 meV, at a radius of 0.529 Å × 8.211/13.0 = 0.33 Å. That is under 5 Å, too small for this picture, so the real level depends on the dopant and is likely to be deep.

### The polymorph's means

Each ordering counts by the share that it stands for at 300 K, among those that have the value.

| Ordering | Share | Holes' mass | Electrons' mass |
| --- | --- | --- | --- |
| F2-1 | 0.344 | 4.55 | 7.87 |
| F1-117 | 0.593 | 3.80 | 13.0 |
| Mean | 0.937 | 4.08 | 11.1 |

#### Limits

A mass's error bar is its largest change when a tenth of the k-points is left out of the fit. That covers the sampling alone, and not the functional or the model. Two of the holes' bands meet within 0.1 eV of the edge. The series rounds such a crossing, which can move the mass by more than its error bar. Two of the electrons' bands meet within 0.1 eV of the edge. The series rounds such a crossing, which can move the mass by more than its error bar. Spin–orbit coupling is left out of F2-1 and F1-117, though heavy elements make up much of a band edge in the run that relaxed the cell, so that side's mass is uncertain. The 4f electrons are held in the core, so their levels and moments, which may trap or scatter carriers, are left out. No Boltzmann mobility of F2-1 is given for holes. The holes' conductivity mass is over 3 electron masses, so they would go only about an atomic spacing between collisions, and band transport doesn't describe them. No Boltzmann mobility of F2-1 is given for electrons. The electrons' conductivity mass is over 3 electron masses, so they would go only about an atomic spacing between collisions, and band transport doesn't describe them. Whether the crystal can be doped is a question for its defects.

## The gap against temperature of KEr3Te3Br18Cl4 in polymorph F1

Structure: F1-117 (P1), 58 atoms, which stands for 59% of the polymorph's weight at 300 K; these results are for that ordering alone

Atoms move even at 0 K, and that moves the band edges. The shift is found here by freezing the motion. In a supercell every phonon is given its root mean square amplitude at a temperature, with a random sign, and DFT gives the levels of that one arrangement. Each pattern of signs is calculated forward and reversed, which cancels every term that is odd in the displacements, and several patterns show how much is left of the cross terms between modes. The same signs serve at every temperature. Freezing the atoms is sound between levels that lie far more than a phonon's energy apart, and is rough for closer ones.

The levels are from VASP with r²SCAN+rVV10 at a cutoff of 500 eV. The density is summed at the one wave vector (¼, ¼, ¼) of the supercell, which can split degenerate levels a little, and the wave vectors of the band edges are added with no weight. The weighted point alone sets the Fermi level, so the occupations that VASP prints at the others mean nothing, and the edges are found by counting bands. Only differences from the same supercell at rest are used. A single edge's shift is measured from the cell's mean electrostatic potential, and only the gap's is free of that reference.

### The supercells and their phonons

A displaced supercell samples only the phonons whose waves fit it, so it should be wide in every direction. Among the multiples of the cell of its size, the roundest was taken. There is no smaller one to check it against.

| Supercell | Atoms | Rows, in the cell's vectors | Lengths (Å) | Volume (Å³) |
| --- | --- | --- | --- | --- |
| Main | 58 | 1 0 0; 0 1 0; 0 0 1 | 6.85, 17.05, 17.49 | 1962 |

The phonons come from PET-MAD, a potential learned from r²SCAN, which is the one meant here unless another is named, by displacements of 0.02 Å at DFT's lattice. Its atoms were first relaxed, and moved by at most 0.212 Å. The modes are then laid on DFT's own positions. The main supercell has 171 modes besides the translations, all real. Their frequencies in THz are:

```
0.28 0.31 0.48 0.48 0.52 0.55 0.56 0.59 0.60 0.67 0.70 0.72 0.74 0.82 0.85 0.90
0.93 0.94 0.98 1.02 1.07 1.09 1.10 1.12 1.14 1.18 1.20 1.24 1.26 1.27 1.28 1.30
1.33 1.35 1.36 1.38 1.42 1.45 1.48 1.50 1.51 1.55 1.58 1.58 1.60 1.63 1.66 1.67
1.71 1.74 1.78 1.81 1.85 1.86 1.88 1.90 1.91 1.97 2.00 2.02 2.04 2.05 2.09 2.11
2.15 2.19 2.21 2.22 2.25 2.25 2.30 2.33 2.37 2.41 2.46 2.47 2.49 2.51 2.53 2.55
2.59 2.60 2.61 2.62 2.63 2.69 2.71 2.73 2.80 2.80 2.86 2.88 2.91 2.95 2.98 3.01
3.04 3.09 3.16 3.18 3.20 3.22 3.23 3.29 3.32 3.34 3.38 3.42 3.45 3.50 3.53 3.54
3.57 3.58 3.65 3.74 3.92 3.97 4.00 4.04 4.08 4.11 4.13 4.16 4.22 4.27 4.28 4.36
4.47 4.51 4.56 4.62 4.65 4.68 4.71 4.86 4.94 5.00 5.37 5.40 5.46 5.55 5.63 5.67
5.70 5.84 5.88 6.04 6.17 6.21 6.24 6.29 6.39 6.44 6.46 6.51 6.60 6.63 6.65 6.69
6.75 6.77 6.81 6.87 6.94 6.98 7.01 7.06 7.17 7.18 7.31
```

A mode of angular frequency ω has the mean square amplitude σ² = (ħ/2ω) coth(ħω/2kT), in coordinates weighted by the square root of the mass. Summed over the modes, that gives each element's root mean square displacement along one axis, in pm:

| T (K) | Cl | K | Br | Te | Er |
| --- | --- | --- | --- | --- | --- |
| 0 | 6.7 | 7.8 | 6.0 | 4.4 | 4.2 |
| 75 | 10.1 | 12.5 | 11.0 | 8.7 | 8.4 |
| 150 | 13.6 | 17.2 | 15.2 | 12.1 | 11.7 |
| 300 | 18.9 | 24.1 | 21.4 | 17.0 | 16.5 |
| 600 | 26.6 | 34.0 | 30.2 | 24.0 | 23.3 |

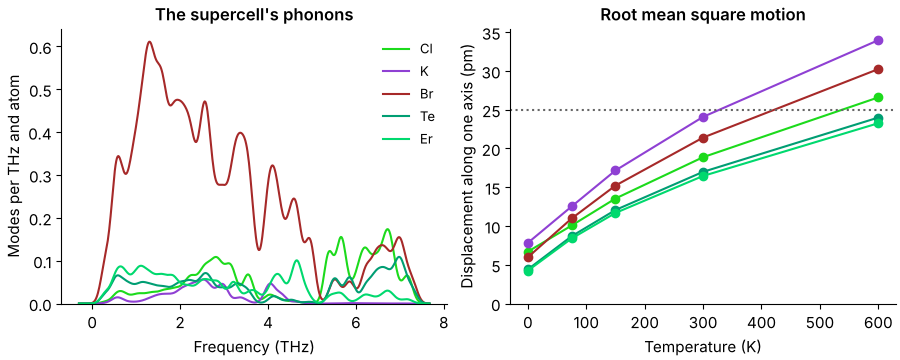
The phonons from which the supercell of 58 atoms is displaced, divided among the elements by their shares of each mode's kinetic energy (left), and each element's harmonic motion (right). Temperatures at which any element passes the dotted line aren't used.

Harmonic motion is taken as a guide only up to 25 pm, and the supercells are displaced as at 0, 150 and 300 K.

### The main supercell, of 58 atoms

At rest its 416 electrons fill 208 bands. VASP's settings, its cycles and its levels round the gap were:

```
ENCUT = 500
EDIFF = 1.74e-05
NBANDS = 261
ISMEAR = 0
SIGMA = 0.02
METAGGA = R2SCAN
LUSE_VDW = True
BPARAM = 11.95
CPARAM = 0.0093
ISYM = -1
```

```
       N       E                     dE             d eps       ncg     rms          rms(c)
DAV:   1    -0.961051960135E+03   -0.96105E+03   -0.93500E+00  2715   0.105E+01    0.527E+00
DAV:   2    -0.960975816910E+03    0.76143E-01   -0.73845E-01  3060   0.365E+00    0.758E+00
DAV:   3    -0.960997983234E+03   -0.22166E-01   -0.60428E-02  3075   0.865E-01    0.875E+00
DAV:   4    -0.960965255262E+03    0.32728E-01   -0.85849E-02  2700   0.973E-01    0.234E+00
DAV:   5    -0.960970617639E+03   -0.53624E-02   -0.65027E-02  2925   0.526E-01    0.125E+00
DAV:   6    -0.960968805626E+03    0.18120E-02   -0.32124E-03  3135   0.242E-01    0.105E+00
DAV:   7    -0.960967354119E+03    0.14515E-02   -0.34814E-03  2760   0.120E-01    0.543E-01
DAV:   8    -0.960966972171E+03    0.38195E-03   -0.40185E-03  3195   0.144E-01    0.316E-01
DAV:   9    -0.960966896502E+03    0.75669E-04   -0.11489E-03  2670   0.930E-02    0.202E-01
DAV:  10    -0.960966905577E+03   -0.90748E-05   -0.26299E-04  2715   0.455E-02    0.146E-01
DAV:  11    -0.960966897338E+03    0.82392E-05   -0.15002E-05  1185   0.240E-02    0.929E-02
DAV:  12    -0.960966882501E+03    0.14837E-04   -0.46168E-05  1425   0.337E-02
   1 F= -.96096688E+03 E0= -.96096688E+03  d E =-.299170E-42
```

```
 k-point     2 :       0.2500   -0.5000   -0.5000
  band No.  band energies     occupation
    203      -0.5064      2.00000
    204      -0.4780      2.00000
    205      -0.4004      2.00000
    206      -0.3660      2.00000
    207      -0.1714      2.00000
    208      -0.1322      2.00000
    209       2.1913      0.00000
    210       2.2370      0.00000
    211       2.3549      0.00000
    212       2.3734      0.00000
    213       2.5377      0.00000
    214       2.5684      0.00000
 k-point     3 :      -0.5000   -0.5000    0.0000
  band No.  band energies     occupation
    203      -0.5122      2.00000
    204      -0.4486      2.00000
    205      -0.3599      2.00000
    206      -0.3385      2.00000
    207      -0.3342      2.00000
    208      -0.2984      2.00000
    209       2.1294      0.00000
    210       2.2287      0.00000
    211       2.4187      0.00000
    212       2.4430      0.00000
    213       2.5461      0.00000
    214       2.5582      0.00000
```

In the supercell's zone the valence edge lies at (0.25, −0.5, −0.5), and the conduction edge at (−0.5, −0.5, 0). The gap at rest is 2.1294 − (−0.1322) = 2.2616 eV, the energy is −960.9669 eV, and the root mean square force 0.012 eV/Å.

Vibrations mix levels that are closer than a phonon's energy, which here reaches 30 meV. So each edge is followed as the mean of a group of levels, cut off at the widest spacing that starts within 35 meV of the edge and ends beyond 35 meV. That is one level for the valence edge, at −0.1322 eV, and one level for the conduction edge, at 2.1294 eV. Their separation at rest is 2.2616 eV, and its change is taken as the gap's shift.

#### Main supercell at 0 K

Pattern 1, forward: 13 cycles, energy −960.3456 eV, root mean square force 0.263 eV/Å.

```
 k-point     2 :       0.2500   -0.5000   -0.5000
  band No.  band energies     occupation
    203      -0.4403      2.00000
    204      -0.3889      2.00000
    205      -0.3672      2.00000
    206      -0.2682      2.00000
    207      -0.2173      2.00000
    208      -0.1359      2.00000
    209       2.2465      0.00000
    210       2.2789      0.00000
    211       2.3624      0.00000
    212       2.5090      0.00000
    213       2.5345      0.00000
    214       2.6052      0.00000
 k-point     3 :      -0.5000   -0.5000    0.0000
  band No.  band energies     occupation
    203      -0.4311      2.00000
    204      -0.3759      2.00000
    205      -0.3625      2.00000
    206      -0.3203      2.00000
    207      -0.2747      2.00000
    208      -0.2645      2.00000
    209       2.1853      0.00000
    210       2.2818      0.00000
    211       2.4083      0.00000
    212       2.5309      0.00000
    213       2.5741      0.00000
    214       2.6256      0.00000
```

Pattern 1, reversed: 14 cycles, energy −960.3199 eV, root mean square force 0.250 eV/Å.

```
 k-point     2 :       0.2500   -0.5000   -0.5000
  band No.  band energies     occupation
    203      -0.4953      2.00000
    204      -0.4508      2.00000
    205      -0.4136      2.00000
    206      -0.3074      2.00000
    207      -0.0934      2.00000
    208      -0.0734      2.00000
    209       2.0913      0.00000
    210       2.1261      0.00000
    211       2.2135      0.00000
    212       2.3261      0.00000
    213       2.4038      0.00000
    214       2.5063      0.00000
 k-point     3 :      -0.5000   -0.5000    0.0000
  band No.  band energies     occupation
    203      -0.5243      2.00000
    204      -0.4208      2.00000
    205      -0.3839      2.00000
    206      -0.2909      2.00000
    207      -0.2662      2.00000
    208      -0.2322      2.00000
    209       2.0351      0.00000
    210       2.1478      0.00000
    211       2.2491      0.00000
    212       2.3819      0.00000
    213       2.4026      0.00000
    214       2.4878      0.00000
```

Pattern 2, forward: 12 cycles, energy −960.3208 eV, root mean square force 0.258 eV/Å.

```
 k-point     2 :       0.2500   -0.5000   -0.5000
  band No.  band energies     occupation
    203      -0.4989      2.00000
    204      -0.4349      2.00000
    205      -0.3808      2.00000
    206      -0.3312      2.00000
    207      -0.1953      2.00000
    208      -0.0468      2.00000
    209       2.1634      0.00000
    210       2.2578      0.00000
    211       2.2958      0.00000
    212       2.3982      0.00000
    213       2.5307      0.00000
    214       2.5605      0.00000
 k-point     3 :      -0.5000   -0.5000    0.0000
  band No.  band energies     occupation
    203      -0.4762      2.00000
    204      -0.4037      2.00000
    205      -0.3917      2.00000
    206      -0.3237      2.00000
    207      -0.2693      2.00000
    208      -0.2335      2.00000
    209       2.1698      0.00000
    210       2.2740      0.00000
    211       2.3243      0.00000
    212       2.4293      0.00000
    213       2.5273      0.00000
    214       2.6111      0.00000
```

Pattern 2, reversed: 14 cycles, energy −960.3378 eV, root mean square force 0.245 eV/Å.

```
 k-point     2 :       0.2500   -0.5000   -0.5000
  band No.  band energies     occupation
    203      -0.4545      2.00000
    204      -0.4254      2.00000
    205      -0.3809      2.00000
    206      -0.3443      2.00000
    207      -0.2056      2.00000
    208      -0.1098      2.00000
    209       2.0537      0.00000
    210       2.1449      0.00000
    211       2.2965      0.00000
    212       2.3464      0.00000
    213       2.4594      0.00000
    214       2.5863      0.00000
 k-point     3 :      -0.5000   -0.5000    0.0000
  band No.  band energies     occupation
    203      -0.4742      2.00000
    204      -0.4365      2.00000
    205      -0.3864      2.00000
    206      -0.3496      2.00000
    207      -0.3161      2.00000
    208      -0.2461      2.00000
    209       1.9779      0.00000
    210       2.1346      0.00000
    211       2.3036      0.00000
    212       2.4296      0.00000
    213       2.5140      0.00000
    214       2.5520      0.00000
```

Pattern 3, forward: 12 cycles, energy −960.3354 eV, root mean square force 0.247 eV/Å.

```
 k-point     2 :       0.2500   -0.5000   -0.5000
  band No.  band energies     occupation
    203      -0.4932      2.00000
    204      -0.4750      2.00000
    205      -0.4172      2.00000
    206      -0.3528      2.00000
    207      -0.1876      2.00000
    208      -0.1272      2.00000
    209       2.1448      0.00000
    210       2.2018      0.00000
    211       2.3643      0.00000
    212       2.4080      0.00000
    213       2.4591      0.00000
    214       2.5027      0.00000
 k-point     3 :      -0.5000   -0.5000    0.0000
  band No.  band energies     occupation
    203      -0.5226      2.00000
    204      -0.4426      2.00000
    205      -0.4176      2.00000
    206      -0.3842      2.00000
    207      -0.3308      2.00000
    208      -0.2851      2.00000
    209       2.0921      0.00000
    210       2.1877      0.00000
    211       2.4072      0.00000
    212       2.4449      0.00000
    213       2.5140      0.00000
    214       2.5265      0.00000
```

Pattern 3, reversed: 14 cycles, energy −960.3066 eV, root mean square force 0.270 eV/Å.

```
 k-point     2 :       0.2500   -0.5000   -0.5000
  band No.  band energies     occupation
    203      -0.4251      2.00000
    204      -0.3827      2.00000
    205      -0.2888      2.00000
    206      -0.2618      2.00000
    207      -0.1235      2.00000
    208      -0.0917      2.00000
    209       2.1889      0.00000
    210       2.2301      0.00000
    211       2.3149      0.00000
    212       2.3608      0.00000
    213       2.5094      0.00000
    214       2.5533      0.00000
 k-point     3 :      -0.5000   -0.5000    0.0000
  band No.  band energies     occupation
    203      -0.3920      2.00000
    204      -0.3532      2.00000
    205      -0.3133      2.00000
    206      -0.3001      2.00000
    207      -0.2200      2.00000
    208      -0.2061      2.00000
    209       2.1438      0.00000
    210       2.2311      0.00000
    211       2.3838      0.00000
    212       2.4101      0.00000
    213       2.5231      0.00000
    214       2.5995      0.00000
```

| Pattern | Separation, forward (eV) | Reversed (eV) | Their mean (eV) | Less that at rest (meV) | Valence edge's shift (meV) | Conduction edge's shift (meV) |
| --- | --- | --- | --- | --- | --- | --- |
| 1 | 2.3212 | 2.1085 | 2.2148 | −46.8 | +27.6 | −19.2 |
| 2 | 2.2166 | 2.0877 | 2.1521 | −109.5 | +53.9 | −55.5 |
| 3 | 2.2193 | 2.2355 | 2.2274 | −34.2 | +22.8 | −11.4 |

The mean shift of the gap is −63.5 meV, with a standard error of 23.3 meV over the 3 patterns.

#### Main supercell at 150 K

Pattern 1, forward: 12 cycles, energy −959.5831 eV, root mean square force 0.325 eV/Å.

```
 k-point     2 :       0.2500   -0.5000   -0.5000
  band No.  band energies     occupation
    203      -0.4204      2.00000
    204      -0.3686      2.00000
    205      -0.3187      2.00000
    206      -0.2475      2.00000
    207      -0.2062      2.00000
    208      -0.1503      2.00000
    209       2.2157      0.00000
    210       2.2658      0.00000
    211       2.3406      0.00000
    212       2.4583      0.00000
    213       2.4876      0.00000
    214       2.5898      0.00000
 k-point     3 :      -0.5000   -0.5000    0.0000
  band No.  band energies     occupation
    203      -0.4161      2.00000
    204      -0.3700      2.00000
    205      -0.3385      2.00000
    206      -0.2871      2.00000
    207      -0.2585      2.00000
    208      -0.2522      2.00000
    209       2.1522      0.00000
    210       2.2596      0.00000
    211       2.3878      0.00000
    212       2.4617      0.00000
    213       2.5111      0.00000
    214       2.6279      0.00000
```

Pattern 1, reversed: 13 cycles, energy −959.5011 eV, root mean square force 0.315 eV/Å.

```
 k-point     2 :       0.2500   -0.5000   -0.5000
  band No.  band energies     occupation
    203      -0.4781      2.00000
    204      -0.4041      2.00000
    205      -0.3827      2.00000
    206      -0.2807      2.00000
    207      -0.0028      2.00000
    208       0.0363      2.00000
    209       2.0309      0.00000
    210       2.0641      0.00000
    211       2.1802      0.00000
    212       2.2932      0.00000
    213       2.4254      0.00000
    214       2.4864      0.00000
 k-point     3 :      -0.5000   -0.5000    0.0000
  band No.  band energies     occupation
    203      -0.4927      2.00000
    204      -0.3818      2.00000
    205      -0.3698      2.00000
    206      -0.2630      2.00000
    207      -0.1421      2.00000
    208      -0.0994      2.00000
    209       2.0221      0.00000
    210       2.0977      0.00000
    211       2.1818      0.00000
    212       2.3585      0.00000
    213       2.3947      0.00000
    214       2.4542      0.00000
```

Pattern 2, forward: 14 cycles, energy −959.4811 eV, root mean square force 0.321 eV/Å.

```
 k-point     2 :       0.2500   -0.5000   -0.5000
  band No.  band energies     occupation
    203      -0.4411      2.00000
    204      -0.3729      2.00000
    205      -0.3435      2.00000
    206      -0.2706      2.00000
    207      -0.1960      2.00000
    208       0.0389      2.00000
    209       2.1182      0.00000
    210       2.2107      0.00000
    211       2.2873      0.00000
    212       2.3830      0.00000
    213       2.4526      0.00000
    214       2.4927      0.00000
 k-point     3 :      -0.5000   -0.5000    0.0000
  band No.  band energies     occupation
    203      -0.4314      2.00000
    204      -0.4157      2.00000
    205      -0.3260      2.00000
    206      -0.2959      2.00000
    207      -0.2222      2.00000
    208      -0.1156      2.00000
    209       2.1652      0.00000
    210       2.2352      0.00000
    211       2.2754      0.00000
    212       2.4028      0.00000
    213       2.4696      0.00000
    214       2.5180      0.00000
```

Pattern 2, reversed: 14 cycles, energy −959.5157 eV, root mean square force 0.305 eV/Å.

```
 k-point     2 :       0.2500   -0.5000   -0.5000
  band No.  band energies     occupation
    203      -0.3987      2.00000
    204      -0.3894      2.00000
    205      -0.3633      2.00000
    206      -0.3208      2.00000
    207      -0.2351      2.00000
    208      -0.0584      2.00000
    209       1.9385      0.00000
    210       2.0813      0.00000
    211       2.2022      0.00000
    212       2.2994      0.00000
    213       2.4209      0.00000
    214       2.5065      0.00000
 k-point     3 :      -0.5000   -0.5000    0.0000
  band No.  band energies     occupation
    203      -0.4467      2.00000
    204      -0.3992      2.00000
    205      -0.3751      2.00000
    206      -0.3446      2.00000
    207      -0.3098      2.00000
    208      -0.1635      2.00000
    209       1.8718      0.00000
    210       2.0787      0.00000
    211       2.1958      0.00000
    212       2.3781      0.00000
    213       2.4559      0.00000
    214       2.4833      0.00000
```

Pattern 3, forward: 12 cycles, energy −959.4872 eV, root mean square force 0.318 eV/Å.

```
 k-point     2 :       0.2500   -0.5000   -0.5000
  band No.  band energies     occupation
    203      -0.4800      2.00000
    204      -0.4404      2.00000
    205      -0.3934      2.00000
    206      -0.2942      2.00000
    207      -0.2068      2.00000
    208      -0.1169      2.00000
    209       2.0397      0.00000
    210       2.1853      0.00000
    211       2.3607      0.00000
    212       2.3730      0.00000
    213       2.4529      0.00000
    214       2.4820      0.00000
 k-point     3 :      -0.5000   -0.5000    0.0000
  band No.  band energies     occupation
    203      -0.4951      2.00000
    204      -0.4654      2.00000
    205      -0.4265      2.00000
    206      -0.3431      2.00000
    207      -0.3084      2.00000
    208      -0.2494      2.00000
    209       2.0398      0.00000
    210       2.1570      0.00000
    211       2.3616      0.00000
    212       2.4258      0.00000
    213       2.5086      0.00000
    214       2.5452      0.00000
```

Pattern 3, reversed: 12 cycles, energy −959.5363 eV, root mean square force 0.328 eV/Å.

```
 k-point     2 :       0.2500   -0.5000   -0.5000
  band No.  band energies     occupation
    203      -0.3861      2.00000
    204      -0.3069      2.00000
    205      -0.2323      2.00000
    206      -0.1767      2.00000
    207      -0.1000      2.00000
    208      -0.0352      2.00000
    209       2.1444      0.00000
    210       2.2034      0.00000
    211       2.2981      0.00000
    212       2.3719      0.00000
    213       2.4492      0.00000
    214       2.5171      0.00000
 k-point     3 :      -0.5000   -0.5000    0.0000
  band No.  band energies     occupation
    203      -0.3553      2.00000
    204      -0.2973      2.00000
    205      -0.2749      2.00000
    206      -0.2634      2.00000
    207      -0.2012      2.00000
    208      -0.1036      2.00000
    209       2.0995      0.00000
    210       2.2130      0.00000
    211       2.3722      0.00000
    212       2.4251      0.00000
    213       2.4872      0.00000
    214       2.5675      0.00000
```

| Pattern | Separation, forward (eV) | Reversed (eV) | Their mean (eV) | Less that at rest (meV) | Valence edge's shift (meV) | Conduction edge's shift (meV) |
| --- | --- | --- | --- | --- | --- | --- |
| 1 | 2.3025 | 1.9858 | 2.1442 | −117.4 | +75.2 | −42.2 |
| 2 | 2.1263 | 1.9302 | 2.0282 | −233.4 | +122.5 | −110.9 |
| 3 | 2.1567 | 2.1347 | 2.1457 | −115.9 | +56.2 | −59.7 |

The mean shift of the gap is −155.6 meV, with a standard error of 38.9 meV over the 3 patterns.

#### Main supercell at 300 K

Pattern 1, forward: 12 cycles, energy −958.3478 eV, root mean square force 0.436 eV/Å.

```
 k-point     2 :       0.2500   -0.5000   -0.5000
  band No.  band energies     occupation
    203      -0.3742      2.00000
    204      -0.3132      2.00000
    205      -0.2545      2.00000
    206      -0.1959      2.00000
    207      -0.1566      2.00000
    208      -0.1040      2.00000
    209       2.1789      0.00000
    210       2.2496      0.00000
    211       2.3136      0.00000
    212       2.3928      0.00000
    213       2.4066      0.00000
    214       2.5612      0.00000
 k-point     3 :      -0.5000   -0.5000    0.0000
  band No.  band energies     occupation
    203      -0.3536      2.00000
    204      -0.3442      2.00000
    205      -0.2941      2.00000
    206      -0.2294      2.00000
    207      -0.1904      2.00000
    208      -0.1818      2.00000
    209       2.1285      0.00000
    210       2.2373      0.00000
    211       2.3415      0.00000
    212       2.3758      0.00000
    213       2.4502      0.00000
    214       2.5740      0.00000
```

Pattern 1, reversed: 13 cycles, energy −958.2032 eV, root mean square force 0.418 eV/Å.

```
 k-point     2 :       0.2500   -0.5000   -0.5000
  band No.  band energies     occupation
    203      -0.4271      2.00000
    204      -0.3602      2.00000
    205      -0.3309      2.00000
    206      -0.2332      2.00000
    207       0.0787      2.00000
    208       0.1523      2.00000
    209       1.9184      0.00000
    210       2.0066      0.00000
    211       2.1195      0.00000
    212       2.2459      0.00000
    213       2.4165      0.00000
    214       2.4566      0.00000
 k-point     3 :      -0.5000   -0.5000    0.0000
  band No.  band energies     occupation
    203      -0.4241      2.00000
    204      -0.3588      2.00000
    205      -0.3214      2.00000
    206      -0.2266      2.00000
    207      -0.0378      2.00000
    208       0.0325      2.00000
    209       1.9670      0.00000
    210       2.0070      0.00000
    211       2.1126      0.00000
    212       2.3074      0.00000
    213       2.3828      0.00000
    214       2.4144      0.00000
```

Pattern 2, forward: 12 cycles, energy −958.1331 eV, root mean square force 0.431 eV/Å.

```
 k-point     2 :       0.2500   -0.5000   -0.5000
  band No.  band energies     occupation
    203      -0.3712      2.00000
    204      -0.3275      2.00000
    205      -0.2893      2.00000
    206      -0.1986      2.00000
    207      -0.1667      2.00000
    208       0.1149      2.00000
    209       2.0511      0.00000
    210       2.1551      0.00000
    211       2.2585      0.00000
    212       2.3110      0.00000
    213       2.3615      0.00000
    214       2.3899      0.00000
 k-point     3 :      -0.5000   -0.5000    0.0000
  band No.  band energies     occupation
    203      -0.3761      2.00000
    204      -0.3679      2.00000
    205      -0.2793      2.00000
    206      -0.2430      2.00000
    207      -0.1444      2.00000
    208      -0.0156      2.00000
    209       2.0801      0.00000
    210       2.2008      0.00000
    211       2.2317      0.00000
    212       2.3409      0.00000
    213       2.3738      0.00000
    214       2.4216      0.00000
```

Pattern 2, reversed: 14 cycles, energy −958.1952 eV, root mean square force 0.406 eV/Å.

```
 k-point     2 :       0.2500   -0.5000   -0.5000
  band No.  band energies     occupation
    203      -0.3841      2.00000
    204      -0.3440      2.00000
    205      -0.2885      2.00000
    206      -0.2495      2.00000
    207      -0.1891      2.00000
    208       0.0064      2.00000
    209       1.8077      0.00000
    210       1.9433      0.00000
    211       2.1453      0.00000
    212       2.2371      0.00000
    213       2.3363      0.00000
    214       2.4241      0.00000
 k-point     3 :      -0.5000   -0.5000    0.0000
  band No.  band energies     occupation
    203      -0.4088      2.00000
    204      -0.3611      2.00000
    205      -0.3087      2.00000
    206      -0.2792      2.00000
    207      -0.2415      2.00000
    208      -0.0732      2.00000
    209       1.7371      0.00000
    210       1.9890      0.00000
    211       2.0994      0.00000
    212       2.3087      0.00000
    213       2.3426      0.00000
    214       2.4250      0.00000
```

Pattern 3, forward: 13 cycles, energy −958.1363 eV, root mean square force 0.424 eV/Å.

```
 k-point     2 :       0.2500   -0.5000   -0.5000
  band No.  band energies     occupation
    203      -0.4518      2.00000
    204      -0.3881      2.00000
    205      -0.3495      2.00000
    206      -0.2190      2.00000
    207      -0.1912      2.00000
    208      -0.0922      2.00000
    209       1.9408      0.00000
    210       2.1293      0.00000
    211       2.3058      0.00000
    212       2.3711      0.00000
    213       2.4372      0.00000
    214       2.4685      0.00000
 k-point     3 :      -0.5000   -0.5000    0.0000
  band No.  band energies     occupation
    203      -0.4692      2.00000
    204      -0.4389      2.00000
    205      -0.4247      2.00000
    206      -0.2965      2.00000
    207      -0.2456      2.00000
    208      -0.1927      2.00000
    209       1.9694      0.00000
    210       2.1019      0.00000
    211       2.3203      0.00000
    212       2.4180      0.00000
    213       2.4649      0.00000
    214       2.5177      0.00000
```

Pattern 3, reversed: 14 cycles, energy −958.3271 eV, root mean square force 0.434 eV/Å.

```
 k-point     2 :       0.2500   -0.5000   -0.5000
  band No.  band energies     occupation
    203      -0.3013      2.00000
    204      -0.2020      2.00000
    205      -0.1545      2.00000
    206      -0.1007      2.00000
    207      -0.0564      2.00000
    208       0.0670      2.00000
    209       2.0840      0.00000
    210       2.1599      0.00000
    211       2.2610      0.00000
    212       2.3525      0.00000
    213       2.3888      0.00000
    214       2.4287      0.00000
 k-point     3 :      -0.5000   -0.5000    0.0000
  band No.  band energies     occupation
    203      -0.2811      2.00000
    204      -0.2586      2.00000
    205      -0.2002      2.00000
    206      -0.1654      2.00000
    207      -0.1516      2.00000
    208       0.0371      2.00000
    209       2.0583      0.00000
    210       2.1786      0.00000
    211       2.3393      0.00000
    212       2.4045      0.00000
    213       2.4738      0.00000
    214       2.4912      0.00000
```

| Pattern | Separation, forward (eV) | Reversed (eV) | Their mean (eV) | Less that at rest (meV) | Valence edge's shift (meV) | Conduction edge's shift (meV) |
| --- | --- | --- | --- | --- | --- | --- |
| 1 | 2.2325 | 1.8147 | 2.0236 | −238.0 | +156.4 | −81.7 |
| 2 | 1.9652 | 1.7307 | 1.8479 | −413.7 | +192.9 | −220.8 |
| 3 | 2.0616 | 1.9913 | 2.0265 | −235.1 | +119.6 | −115.5 |

The mean shift of the gap is −295.6 meV, with a standard error of 59.0 meV over the 3 patterns.

### Wider groups of levels

Displacements also make the edge's levels repel those a little further out. That narrows the gap in the real crystal too, but a supercell holds only a few of those levels, and one that happens to lie close can push far too hard. In a flat band the outermost level is also just that of the site which the displacements favour most. The mean of a wider group, cut off at the widest spacing between 0.15 and 0.35 eV from the edge, has none of these effects among its own levels, real or not, though it keeps those with deeper ones, and may take in other bands that move differently. Its difference from the edge's own shift is counted as an error. In the main supercell the wide groups have 2 and 2 of the valence and conduction levels, whose means lie 2.3309 eV apart at rest.

| Supercell | T (K) | Pattern | Separation, forward (eV) | Reversed (eV) | Their mean less that at rest (meV) |
| --- | --- | --- | --- | --- | --- |
| Main | 0 | 1 | 2.4102 | 2.1749 | −38.3 |
| Main | 0 | 2 | 2.3429 | 2.2140 | −52.4 |
| Main | 0 | 3 | 2.2973 | 2.2951 | −34.7 |
| Main | 150 | 1 | 2.3841 | 2.0431 | −117.2 |
| Main | 150 | 2 | 2.2787 | 2.1220 | −130.5 |
| Main | 150 | 3 | 2.2602 | 2.2239 | −88.8 |
| Main | 300 | 1 | 2.3132 | 1.8715 | −238.5 |
| Main | 300 | 2 | 2.1663 | 1.9544 | −270.5 |
| Main | 300 | 3 | 2.1774 | 2.1132 | −185.6 |

### The amplitudes against DFT's forces

The displaced supercells also test the amplitudes. DFT's forces F do the work W = −F·u against the displacements u, which for harmonic motion is twice the energy E above rest. So 2E − W/2 is the quadratic part of DFT's energy, which should equal the potential's harmonic energy, and W/2 − E is the quartic part.

| T (K) | Pattern | Potential's harmonic energy (eV) | E, mean of the pair (eV) | W, mean of the pair (eV) | Quadratic part (eV) | Quartic part (eV) |
| --- | --- | --- | --- | --- | --- | --- |
| 0 | 1 | 0.558 | 0.634 | 1.269 | 0.634 | 0.001 |
| 0 | 2 | 0.558 | 0.638 | 1.275 | 0.638 | 0.000 |
| 0 | 3 | 0.558 | 0.646 | 1.293 | 0.645 | 0.000 |
| 150 | 1 | 1.228 | 1.425 | 2.894 | 1.403 | 0.022 |
| 150 | 2 | 1.228 | 1.468 | 3.002 | 1.436 | 0.033 |
| 150 | 3 | 1.228 | 1.455 | 2.943 | 1.439 | 0.016 |
| 300 | 1 | 2.274 | 2.691 | 5.572 | 2.597 | 0.094 |
| 300 | 2 | 2.274 | 2.803 | 5.900 | 2.656 | 0.147 |
| 300 | 3 | 2.274 | 2.735 | 5.598 | 2.671 | 0.064 |

The mean work over twice the potential's mean harmonic energy is r = 1.147 at 0 K, r = 1.199 at 150 K and r = 1.251 at 300 K. A ratio above 1, from either part, means that DFT's own amplitudes would be smaller. Their squares, and with them the shift, go as 1/√r at 0 K and nearer to 1/r when warm.

### Along molecular dynamics at 300 K

Harmonic displacements can strain bonds that real motion would keep, both because they run in straight lines and because the potential's modes are laid on DFT's positions, which aren't quite its own. As a check, the main supercell was also run by classical Langevin dynamics in PET-MAD at the static lattice, in steps of 3 fs. Every atom was given a mass of 30 u, which leaves classical averages over positions unchanged. This has the potential's full anharmonicity, and no zero-point motion. The shifts are measured from the potential's own structure at rest, which cancels part of its error in the structure. In DFT that structure lies +0.219 eV from the one used above, with a root mean square force of 0.110 eV/Å, and its levels were:

```
 k-point     2 :       0.2500   -0.5000   -0.5000
  band No.  band energies     occupation
    203      -0.4396      2.00000
    204      -0.4231      2.00000
    205      -0.3354      2.00000
    206      -0.2912      2.00000
    207      -0.0945      2.00000
    208      -0.0512      2.00000
    209       2.2853      0.00000
    210       2.3106      0.00000
    211       2.3941      0.00000
    212       2.4144      0.00000
    213       2.6422      0.00000
    214       2.6712      0.00000
 k-point     3 :      -0.5000   -0.5000    0.0000
  band No.  band energies     occupation
    203      -0.4414      2.00000
    204      -0.3548      2.00000
    205      -0.3005      2.00000
    206      -0.2579      2.00000
    207      -0.2529      2.00000
    208      -0.2020      2.00000
    209       2.2457      0.00000
    210       2.3386      0.00000
    211       2.4402      0.00000
    212       2.4687      0.00000
    213       2.6042      0.00000
    214       2.6451      0.00000
```

Its gap is 2.2969 eV, +35.3 meV from that of DFT's structure. As above, the valence edge is the mean of 1 and the conduction edge of 1 of its levels, and their separation is 2.2457 − (−0.0512) = 2.2969 eV.

Snapshot 1, at 3 ps:

```
 k-point     2 :       0.2500   -0.5000   -0.5000
  band No.  band energies     occupation
    203      -0.1369      2.00000
    204      -0.0823      2.00000
    205      -0.0637      2.00000
    206       0.0052      2.00000
    207       0.0817      2.00000
    208       0.2880      2.00000
    209       2.0213      0.00000
    210       2.0961      0.00000
    211       2.1303      0.00000
    212       2.3373      0.00000
    213       2.4118      0.00000
    214       2.5037      0.00000
 k-point     3 :      -0.5000   -0.5000    0.0000
  band No.  band energies     occupation
    203      -0.1856      2.00000
    204      -0.1122      2.00000
    205      -0.0954      2.00000
    206      -0.0229      2.00000
    207      -0.0022      2.00000
    208       0.1788      2.00000
    209       1.9567      0.00000
    210       2.1231      0.00000
    211       2.1883      0.00000
    212       2.3686      0.00000
    213       2.4182      0.00000
    214       2.4859      0.00000
```

Snapshot 2, at 4.2 ps:

```
 k-point     2 :       0.2500   -0.5000   -0.5000
  band No.  band energies     occupation
    203      -0.1486      2.00000
    204      -0.1249      2.00000
    205      -0.0202      2.00000
    206       0.0253      2.00000
    207       0.1121      2.00000
    208       0.1888      2.00000
    209       1.7678      0.00000
    210       1.9707      0.00000
    211       2.2946      0.00000
    212       2.3631      0.00000
    213       2.3955      0.00000
    214       2.4417      0.00000
 k-point     3 :      -0.5000   -0.5000    0.0000
  band No.  band energies     occupation
    203      -0.1676      2.00000
    204      -0.1152      2.00000
    205      -0.0697      2.00000
    206       0.0055      2.00000
    207       0.0437      2.00000
    208       0.1019      2.00000
    209       1.8106      0.00000
    210       2.0545      0.00000
    211       2.1994      0.00000
    212       2.3507      0.00000
    213       2.4051      0.00000
    214       2.4965      0.00000
```

Snapshot 3, at 5.4 ps:

```
 k-point     2 :       0.2500   -0.5000   -0.5000
  band No.  band energies     occupation
    203      -0.2486      2.00000
    204      -0.1860      2.00000
    205      -0.1045      2.00000
    206      -0.0291      2.00000
    207       0.0268      2.00000
    208       0.1419      2.00000
    209       2.0914      0.00000
    210       2.2589      0.00000
    211       2.4375      0.00000
    212       2.4775      0.00000
    213       2.5337      0.00000
    214       2.5613      0.00000
 k-point     3 :      -0.5000   -0.5000    0.0000
  band No.  band energies     occupation
    203      -0.2528      2.00000
    204      -0.1660      2.00000
    205      -0.1195      2.00000
    206      -0.0561      2.00000
    207      -0.0105      2.00000
    208       0.1076      2.00000
    209       2.1384      0.00000
    210       2.2841      0.00000
    211       2.3723      0.00000
    212       2.4707      0.00000
    213       2.5104      0.00000
    214       2.5663      0.00000
```

Snapshot 4, at 6.6 ps:

```
 k-point     2 :       0.2500   -0.5000   -0.5000
  band No.  band energies     occupation
    203      -0.3448      2.00000
    204      -0.2914      2.00000
    205      -0.2197      2.00000
    206      -0.1721      2.00000
    207      -0.1241      2.00000
    208      -0.0356      2.00000
    209       2.1619      0.00000
    210       2.2820      0.00000
    211       2.3287      0.00000
    212       2.3921      0.00000
    213       2.4809      0.00000
    214       2.5133      0.00000
 k-point     3 :      -0.5000   -0.5000    0.0000
  band No.  band energies     occupation
    203      -0.3944      2.00000
    204      -0.2837      2.00000
    205      -0.2539      2.00000
    206      -0.2379      2.00000
    207      -0.1911      2.00000
    208      -0.1274      2.00000
    209       2.1279      0.00000
    210       2.2775      0.00000
    211       2.3100      0.00000
    212       2.3720      0.00000
    213       2.4782      0.00000
    214       2.4869      0.00000
```

Snapshot 5, at 7.8 ps:

```
 k-point     2 :       0.2500   -0.5000   -0.5000
  band No.  band energies     occupation
    203      -0.4051      2.00000
    204      -0.3508      2.00000
    205      -0.2811      2.00000
    206      -0.2378      2.00000
    207      -0.1677      2.00000
    208      -0.0561      2.00000
    209       1.8932      0.00000
    210       2.0860      0.00000
    211       2.1297      0.00000
    212       2.2488      0.00000
    213       2.3767      0.00000
    214       2.4615      0.00000
 k-point     3 :      -0.5000   -0.5000    0.0000
  band No.  band energies     occupation
    203      -0.4283      2.00000
    204      -0.3450      2.00000
    205      -0.3197      2.00000
    206      -0.2641      2.00000
    207      -0.2429      2.00000
    208      -0.1952      2.00000
    209       1.8525      0.00000
    210       2.1296      0.00000
    211       2.1596      0.00000
    212       2.2814      0.00000
    213       2.3726      0.00000
    214       2.4277      0.00000
```

Snapshot 6, at 9 ps:

```
 k-point     2 :       0.2500   -0.5000   -0.5000
  band No.  band energies     occupation
    203      -0.2307      2.00000
    204      -0.1977      2.00000
    205      -0.1443      2.00000
    206      -0.1242      2.00000
    207      -0.0521      2.00000
    208       0.2175      2.00000
    209       1.9677      0.00000
    210       2.0163      0.00000
    211       2.2289      0.00000
    212       2.3349      0.00000
    213       2.3654      0.00000
    214       2.4742      0.00000
 k-point     3 :      -0.5000   -0.5000    0.0000
  band No.  band energies     occupation
    203      -0.2654      2.00000
    204      -0.2465      2.00000
    205      -0.1793      2.00000
    206      -0.1528      2.00000
    207      -0.0879      2.00000
    208       0.0173      2.00000
    209       1.9762      0.00000
    210       2.0450      0.00000
    211       2.2817      0.00000
    212       2.3189      0.00000
    213       2.3825      0.00000
    214       2.4605      0.00000
```

Snapshot 7, at 10.2 ps:

```
 k-point     2 :       0.2500   -0.5000   -0.5000
  band No.  band energies     occupation
    203      -0.2197      2.00000
    204      -0.1858      2.00000
    205      -0.0842      2.00000
    206      -0.0083      2.00000
    207       0.0524      2.00000
    208       0.1376      2.00000
    209       1.9319      0.00000
    210       2.1567      0.00000
    211       2.2487      0.00000
    212       2.4511      0.00000
    213       2.5124      0.00000
    214       2.5684      0.00000
 k-point     3 :      -0.5000   -0.5000    0.0000
  band No.  band energies     occupation
    203      -0.2480      2.00000
    204      -0.1729      2.00000
    205      -0.1085      2.00000
    206      -0.0306      2.00000
    207       0.0249      2.00000
    208       0.0986      2.00000
    209       1.9108      0.00000
    210       2.1761      0.00000
    211       2.2570      0.00000
    212       2.4896      0.00000
    213       2.5583      0.00000
    214       2.5978      0.00000
```

Snapshot 8, at 11.4 ps:

```
 k-point     2 :       0.2500   -0.5000   -0.5000
  band No.  band energies     occupation
    203      -0.2784      2.00000
    204      -0.2108      2.00000
    205      -0.1213      2.00000
    206      -0.0972      2.00000
    207       0.0246      2.00000
    208       0.3084      2.00000
    209       2.0284      0.00000
    210       2.1719      0.00000
    211       2.2132      0.00000
    212       2.3175      0.00000
    213       2.3868      0.00000
    214       2.5196      0.00000
 k-point     3 :      -0.5000   -0.5000    0.0000
  band No.  band energies     occupation
    203      -0.2824      2.00000
    204      -0.2277      2.00000
    205      -0.1334      2.00000
    206      -0.0837      2.00000
    207      -0.0183      2.00000
    208       0.1565      2.00000
    209       2.1419      0.00000
    210       2.1973      0.00000
    211       2.3164      0.00000
    212       2.3451      0.00000
    213       2.4398      0.00000
    214       2.5237      0.00000
```

| Snapshot | Potential's energy above rest (eV) | DFT's (eV) | Valence edge (eV) | Conduction edge (eV) | Shift of their separation (meV) | The same by the wide groups (meV) |
| --- | --- | --- | --- | --- | --- | --- |
| 1 | 2.124 | 2.363 | 0.2880 | 1.9567 | −628.2 | −509.9 |
| 2 | 2.180 | 2.589 | 0.1888 | 1.8106 | −675.1 | −582.9 |
| 3 | 2.313 | 2.915 | 0.1419 | 2.1384 | −300.4 | −238.1 |
| 4 | 2.237 | 2.507 | −0.0356 | 2.1279 | −133.4 | −82.4 |
| 5 | 1.825 | 1.764 | −0.0561 | 1.8525 | −388.3 | −262.0 |
| 6 | 2.735 | 3.059 | 0.2175 | 1.9762 | −538.2 | −437.1 |
| 7 | 2.103 | 2.464 | 0.1376 | 1.9108 | −523.7 | −416.5 |
| 8 | 2.139 | 2.525 | 0.3084 | 2.1419 | −463.4 | −361.9 |

The mean shift is −456.3 meV, with a standard error of 63.0 meV over the 8 snapshots. The wide groups, of 2 and 2 levels, give −361.4 meV, and that difference, the standard error and the difference between the two gaps at rest make an error bar of 119.3 meV in quadrature. DFT's mean energy above rest is 1.14 times the potential's. In the snapshots the root mean square displacements along one axis are 19.6 pm for Cl, 32.0 pm for K, 24.8 pm for Br, 17.8 pm for Te and 15.8 pm for Er, and the farthest that any atom lies from its site is 1.54 Å.

### Polar waves longer than the supercell

A periodic supercell holds no wave longer than itself, and so misses the long-range field of those longitudinal optical phonons, which binds a free electron and a free hole. That part is added by Fröhlich's model, to lowest order, over a sphere of wave vectors with the volume of the supercell's zone. Its radius is q = (6π²/1962)^(1/3) = 0.3113 Å⁻¹. A phonon of energy ħω and strength s moves an edge of mass m into the gap by s (e²k/π) [(n + 1) arctan(q/k) + (n/2) ln|(q − k)/(q + k)|], where k = √(2mω/ħ), n is its Bose occupation and e² = 14.400 eV Å. The second term, for absorption, works against the first, so this part need not grow on warming. Its singularity at q = k is rounded off over a tenth of k.

The phonons and strengths are the poles of the inverse of the direction-averaged permittivity, from this structure's Born charges, modes at Γ and electronic permittivity, ε∞ = 3.828. Those three are taken from the calculation of the permittivity and Born charges, by perturbation theory and finite displacements. The strengths add up to 0.1377, which is 1/ε∞ less the inverse of the static permittivity. The bands' curvatures are second differences of VASP's r²SCAN levels in the relaxed structure, at each edge and 0.05 Å⁻¹ to either side of it:

| Inverse mass (1/mₑ) | Along x | Along y | Along z |
| --- | --- | --- | --- |
| Holes | 0.835 | 0.068 | 0.073 |
| Electrons | 0.567 | 0.063 | 0.483 |

The masses are the inverses of these, and are capped at 50 electron masses. An inverse mass under 0.1 means that the level moves by under 1 meV over that step, or the wrong way, so it shows little more than that the band is flat there. The formula is averaged over 400 directions d, along each of which the inverse mass is the sum of d²/m over x, y and z.

| Phonon (meV) | Strength s | Hole at 0 K (meV) | Electron at 0 K (meV) | Hole at 150 K (meV) | Electron at 150 K (meV) | Hole at 300 K (meV) | Electron at 300 K (meV) |
| --- | --- | --- | --- | --- | --- | --- | --- |
| 1.34 | 0.0001 | 0.0 | 0.0 | 0.4 | 0.3 | 0.7 | 0.6 |
| 1.40 | 0.0002 | 0.1 | 0.0 | 0.5 | 0.4 | 0.9 | 0.8 |
| 2.19 | 0.0006 | 0.2 | 0.2 | 1.1 | 1.0 | 2.2 | 1.9 |
| 2.31 | 0.0002 | 0.1 | 0.1 | 0.4 | 0.3 | 0.7 | 0.6 |
| 2.44 | 0.0002 | 0.1 | 0.1 | 0.4 | 0.4 | 0.8 | 0.7 |
| 2.65 | 0.0001 | 0.0 | 0.0 | 0.2 | 0.2 | 0.4 | 0.3 |
| 2.71 | 0.0001 | 0.1 | 0.0 | 0.2 | 0.2 | 0.4 | 0.4 |
| 2.95 | 0.0001 | 0.1 | 0.0 | 0.2 | 0.2 | 0.4 | 0.4 |
| 3.24 | 0.0010 | 0.4 | 0.3 | 1.6 | 1.4 | 2.9 | 2.6 |
| 3.47 | 0.0038 | 1.5 | 1.3 | 5.6 | 5.0 | 10.2 | 9.2 |
| 3.70 | 0.0001 | 0.0 | 0.0 | 0.1 | 0.1 | 0.3 | 0.2 |
| 3.74 | 0.0003 | 0.1 | 0.1 | 0.4 | 0.3 | 0.7 | 0.6 |
| 3.90 | 0.0001 | 0.0 | 0.0 | 0.1 | 0.1 | 0.3 | 0.2 |
| 4.07 | 0.0007 | 0.3 | 0.3 | 1.0 | 0.9 | 1.7 | 1.6 |
| 4.20 | 0.0002 | 0.1 | 0.1 | 0.3 | 0.2 | 0.5 | 0.4 |
| 4.27 | 0.0001 | 0.1 | 0.1 | 0.2 | 0.2 | 0.4 | 0.3 |
| 4.43 | 0.0003 | 0.1 | 0.1 | 0.4 | 0.3 | 0.6 | 0.6 |
| 4.63 | 0.0002 | 0.1 | 0.1 | 0.3 | 0.3 | 0.5 | 0.4 |
| 4.88 | 0.0007 | 0.3 | 0.3 | 0.8 | 0.7 | 1.4 | 1.3 |
| 5.07 | 0.0003 | 0.2 | 0.1 | 0.4 | 0.4 | 0.7 | 0.6 |
| 5.19 | 0.0002 | 0.1 | 0.1 | 0.2 | 0.2 | 0.3 | 0.3 |
| 5.36 | 0.0001 | 0.1 | 0.1 | 0.2 | 0.1 | 0.3 | 0.2 |
| 5.54 | 0.0002 | 0.1 | 0.1 | 0.2 | 0.2 | 0.3 | 0.3 |
| 5.98 | 0.0006 | 0.3 | 0.3 | 0.7 | 0.6 | 1.1 | 1.0 |
| 6.03 | 0.0005 | 0.3 | 0.2 | 0.6 | 0.5 | 1.0 | 0.9 |
| 6.47 | 0.0003 | 0.2 | 0.1 | 0.3 | 0.3 | 0.6 | 0.5 |
| 6.53 | 0.0002 | 0.1 | 0.1 | 0.2 | 0.2 | 0.4 | 0.4 |
| 6.72 | 0.0001 | 0.1 | 0.1 | 0.1 | 0.1 | 0.2 | 0.2 |
| 6.89 | 0.0012 | 0.6 | 0.5 | 1.3 | 1.2 | 2.1 | 2.0 |
| 6.95 | 0.0006 | 0.3 | 0.3 | 0.6 | 0.6 | 1.0 | 1.0 |
| 7.03 | 0.0007 | 0.4 | 0.3 | 0.8 | 0.7 | 1.3 | 1.2 |
| 7.16 | 0.0001 | 0.1 | 0.1 | 0.2 | 0.1 | 0.2 | 0.2 |
| 7.35 | 0.0002 | 0.1 | 0.1 | 0.2 | 0.2 | 0.3 | 0.3 |
| 7.37 | 0.0003 | 0.1 | 0.1 | 0.3 | 0.2 | 0.4 | 0.4 |
| 7.64 | 0.0007 | 0.4 | 0.3 | 0.7 | 0.6 | 1.1 | 1.0 |
| 7.68 | 0.0003 | 0.2 | 0.1 | 0.3 | 0.3 | 0.5 | 0.4 |
| 7.94 | 0.0005 | 0.3 | 0.2 | 0.5 | 0.4 | 0.7 | 0.7 |
| 7.99 | 0.0003 | 0.2 | 0.2 | 0.3 | 0.3 | 0.5 | 0.5 |
| 8.08 | 0.0002 | 0.1 | 0.1 | 0.2 | 0.2 | 0.3 | 0.3 |
| 8.25 | 0.0001 | 0.1 | 0.1 | 0.1 | 0.1 | 0.2 | 0.2 |
| 8.33 | 0.0002 | 0.1 | 0.1 | 0.2 | 0.2 | 0.3 | 0.3 |
| 8.38 | 0.0002 | 0.1 | 0.1 | 0.2 | 0.2 | 0.3 | 0.3 |
| 8.61 | 0.0002 | 0.1 | 0.1 | 0.2 | 0.1 | 0.3 | 0.2 |
| 8.67 | 0.0003 | 0.2 | 0.2 | 0.3 | 0.3 | 0.5 | 0.5 |
| 8.72 | 0.0009 | 0.5 | 0.5 | 0.9 | 0.8 | 1.4 | 1.3 |
| 8.89 | 0.0007 | 0.4 | 0.3 | 0.6 | 0.6 | 1.0 | 0.9 |
| 8.98 | 0.0004 | 0.2 | 0.2 | 0.4 | 0.4 | 0.6 | 0.6 |
| 9.09 | 0.0002 | 0.1 | 0.1 | 0.2 | 0.2 | 0.4 | 0.3 |
| 9.30 | 0.0003 | 0.2 | 0.2 | 0.3 | 0.3 | 0.5 | 0.4 |
| 9.34 | 0.0002 | 0.1 | 0.1 | 0.2 | 0.2 | 0.3 | 0.3 |
| 9.41 | 0.0003 | 0.2 | 0.2 | 0.3 | 0.3 | 0.4 | 0.4 |
| 9.71 | 0.0009 | 0.5 | 0.5 | 0.8 | 0.8 | 1.2 | 1.2 |
| 9.82 | 0.0006 | 0.4 | 0.3 | 0.5 | 0.5 | 0.8 | 0.8 |
| 9.92 | 0.0004 | 0.2 | 0.2 | 0.4 | 0.4 | 0.6 | 0.6 |
| 10.28 | 0.0005 | 0.3 | 0.3 | 0.5 | 0.4 | 0.7 | 0.7 |
| 10.40 | 0.0004 | 0.2 | 0.2 | 0.3 | 0.3 | 0.5 | 0.5 |
| 10.66 | 0.0010 | 0.6 | 0.6 | 0.9 | 0.9 | 1.4 | 1.3 |
| 10.80 | 0.0002 | 0.1 | 0.1 | 0.2 | 0.2 | 0.3 | 0.3 |
| 10.90 | 0.0001 | 0.1 | 0.1 | 0.1 | 0.1 | 0.2 | 0.2 |
| 10.93 | 0.0008 | 0.5 | 0.4 | 0.7 | 0.7 | 1.1 | 1.1 |
| 11.07 | 0.0004 | 0.2 | 0.2 | 0.4 | 0.3 | 0.5 | 0.5 |
| 11.23 | 0.0009 | 0.6 | 0.5 | 0.8 | 0.7 | 1.2 | 1.1 |
| 11.31 | 0.0003 | 0.2 | 0.1 | 0.2 | 0.2 | 0.3 | 0.3 |
| 11.55 | 0.0016 | 1.0 | 0.9 | 1.5 | 1.4 | 2.1 | 2.1 |
| 11.71 | 0.0007 | 0.4 | 0.4 | 0.6 | 0.6 | 0.9 | 0.9 |
| 11.85 | 0.0004 | 0.3 | 0.2 | 0.4 | 0.3 | 0.5 | 0.5 |
| 12.10 | 0.0006 | 0.4 | 0.4 | 0.6 | 0.5 | 0.8 | 0.8 |
| 12.26 | 0.0005 | 0.3 | 0.3 | 0.4 | 0.4 | 0.6 | 0.6 |
| 12.53 | 0.0006 | 0.4 | 0.3 | 0.5 | 0.5 | 0.7 | 0.7 |
| 12.61 | 0.0006 | 0.4 | 0.4 | 0.5 | 0.5 | 0.7 | 0.7 |
| 13.02 | 0.0012 | 0.8 | 0.7 | 1.1 | 1.0 | 1.5 | 1.5 |
| 13.15 | 0.0005 | 0.3 | 0.3 | 0.4 | 0.4 | 0.6 | 0.6 |
| 13.40 | 0.0014 | 0.9 | 0.8 | 1.2 | 1.1 | 1.6 | 1.6 |
| 13.64 | 0.0005 | 0.4 | 0.3 | 0.5 | 0.4 | 0.6 | 0.6 |
| 13.80 | 0.0001 | 0.1 | 0.1 | 0.1 | 0.1 | 0.1 | 0.1 |
| 13.89 | 0.0003 | 0.2 | 0.2 | 0.3 | 0.3 | 0.4 | 0.4 |
| 14.17 | 0.0001 | 0.1 | 0.1 | 0.1 | 0.1 | 0.2 | 0.2 |
| 14.25 | 0.0026 | 1.8 | 1.6 | 2.2 | 2.1 | 2.9 | 2.9 |
| 14.78 | 0.0020 | 1.4 | 1.2 | 1.7 | 1.6 | 2.3 | 2.3 |
| 14.94 | 0.0023 | 1.6 | 1.4 | 1.9 | 1.8 | 2.5 | 2.6 |
| 15.17 | 0.0035 | 2.4 | 2.2 | 3.0 | 2.8 | 3.9 | 3.9 |
| 15.48 | 0.0001 | 0.1 | 0.1 | 0.1 | 0.1 | 0.1 | 0.1 |
| 15.53 | 0.0024 | 1.7 | 1.5 | 2.0 | 1.9 | 2.6 | 2.7 |
| 15.70 | 0.0030 | 2.1 | 1.9 | 2.5 | 2.4 | 3.3 | 3.3 |
| 16.45 | 0.0010 | 0.7 | 0.6 | 0.8 | 0.8 | 1.0 | 1.0 |
| 16.95 | 0.0003 | 0.2 | 0.2 | 0.2 | 0.2 | 0.3 | 0.3 |
| 17.55 | 0.0007 | 0.5 | 0.4 | 0.6 | 0.5 | 0.7 | 0.7 |
| 17.73 | 0.0001 | 0.1 | 0.1 | 0.1 | 0.1 | 0.1 | 0.1 |
| 18.07 | 0.0003 | 0.2 | 0.2 | 0.2 | 0.2 | 0.3 | 0.3 |
| 18.19 | 0.0006 | 0.5 | 0.4 | 0.5 | 0.5 | 0.6 | 0.7 |
| 18.63 | 0.0018 | 1.4 | 1.2 | 1.5 | 1.5 | 1.8 | 1.9 |
| 18.74 | 0.0002 | 0.1 | 0.1 | 0.2 | 0.1 | 0.2 | 0.2 |
| 18.96 | 0.0017 | 1.3 | 1.2 | 1.4 | 1.3 | 1.7 | 1.8 |
| 19.27 | 0.0001 | 0.1 | 0.1 | 0.1 | 0.1 | 0.1 | 0.1 |
| 19.73 | 0.0003 | 0.2 | 0.2 | 0.2 | 0.2 | 0.3 | 0.3 |
| 19.85 | 0.0008 | 0.6 | 0.5 | 0.7 | 0.6 | 0.8 | 0.8 |
| 20.06 | 0.0008 | 0.6 | 0.6 | 0.7 | 0.6 | 0.8 | 0.8 |
| 20.24 | 0.0011 | 0.8 | 0.7 | 0.9 | 0.8 | 1.0 | 1.1 |
| 20.54 | 0.0004 | 0.3 | 0.3 | 0.3 | 0.3 | 0.4 | 0.4 |
| 20.67 | 0.0002 | 0.1 | 0.1 | 0.1 | 0.1 | 0.2 | 0.2 |
| 20.80 | 0.0005 | 0.4 | 0.4 | 0.4 | 0.4 | 0.5 | 0.5 |
| 20.94 | 0.0009 | 0.7 | 0.6 | 0.7 | 0.7 | 0.8 | 0.9 |
| 21.00 | 0.0005 | 0.4 | 0.4 | 0.4 | 0.4 | 0.5 | 0.5 |
| 21.29 | 0.0008 | 0.6 | 0.6 | 0.7 | 0.6 | 0.7 | 0.8 |
| 21.36 | 0.0011 | 0.8 | 0.7 | 0.9 | 0.8 | 1.0 | 1.1 |
| 21.81 | 0.0012 | 1.0 | 0.9 | 1.0 | 1.0 | 1.2 | 1.2 |
| 22.36 | 0.0014 | 1.1 | 1.0 | 1.1 | 1.1 | 1.3 | 1.3 |
| 22.74 | 0.0006 | 0.5 | 0.4 | 0.5 | 0.5 | 0.6 | 0.6 |
| 24.01 | 0.0011 | 0.9 | 0.8 | 0.9 | 0.9 | 1.0 | 1.0 |
| 24.25 | 0.0008 | 0.7 | 0.6 | 0.7 | 0.6 | 0.7 | 0.8 |
| 24.57 | 0.0006 | 0.5 | 0.5 | 0.5 | 0.5 | 0.6 | 0.6 |
| 24.93 | 0.0045 | 3.7 | 3.3 | 3.8 | 3.6 | 4.0 | 4.3 |
| 25.44 | 0.0006 | 0.5 | 0.4 | 0.5 | 0.5 | 0.5 | 0.6 |
| 25.81 | 0.0016 | 1.3 | 1.2 | 1.3 | 1.2 | 1.4 | 1.5 |
| 26.51 | 0.0020 | 1.6 | 1.5 | 1.6 | 1.6 | 1.7 | 1.8 |
| 26.96 | 0.0034 | 2.8 | 2.5 | 2.8 | 2.7 | 3.0 | 3.1 |
| 27.27 | 0.0005 | 0.4 | 0.4 | 0.4 | 0.4 | 0.4 | 0.5 |
| 27.52 | 0.0002 | 0.1 | 0.1 | 0.1 | 0.1 | 0.1 | 0.1 |
| 27.56 | 0.0005 | 0.4 | 0.4 | 0.5 | 0.4 | 0.5 | 0.5 |
| 27.67 | 0.0003 | 0.3 | 0.3 | 0.3 | 0.3 | 0.3 | 0.3 |
| 27.97 | 0.0030 | 2.5 | 2.3 | 2.5 | 2.4 | 2.6 | 2.8 |
| 28.46 | 0.0016 | 1.4 | 1.2 | 1.4 | 1.3 | 1.4 | 1.5 |
| 28.78 | 0.0022 | 1.9 | 1.7 | 1.9 | 1.8 | 1.9 | 2.0 |
| 28.90 | 0.0003 | 0.3 | 0.2 | 0.3 | 0.3 | 0.3 | 0.3 |
| 29.07 | 0.0037 | 3.2 | 2.9 | 3.2 | 3.0 | 3.3 | 3.4 |
| 29.38 | 0.0012 | 1.0 | 0.9 | 1.0 | 1.0 | 1.0 | 1.1 |
| 29.60 | 0.0001 | 0.1 | 0.1 | 0.1 | 0.1 | 0.1 | 0.1 |
| 30.00 | 0.0060 | 5.1 | 4.7 | 5.1 | 4.9 | 5.2 | 5.5 |
| 30.16 | 0.0030 | 2.6 | 2.4 | 2.6 | 2.5 | 2.6 | 2.8 |
| 30.36 | 0.0012 | 1.0 | 0.9 | 1.0 | 1.0 | 1.0 | 1.1 |
| 30.61 | 0.0005 | 0.4 | 0.4 | 0.4 | 0.4 | 0.4 | 0.5 |
| 30.74 | 0.0123 | 10.6 | 9.7 | 10.6 | 10.0 | 10.7 | 11.2 |
| 31.14 | 0.0023 | 2.0 | 1.8 | 2.0 | 1.9 | 2.0 | 2.1 |
| 31.58 | 0.0005 | 0.4 | 0.4 | 0.4 | 0.4 | 0.4 | 0.4 |
| 31.77 | 0.0057 | 5.0 | 4.5 | 5.0 | 4.7 | 5.0 | 5.2 |
| 32.39 | 0.0052 | 4.6 | 4.2 | 4.6 | 4.3 | 4.6 | 4.8 |
| 32.97 | 0.0004 | 0.4 | 0.3 | 0.4 | 0.3 | 0.4 | 0.4 |
| 33.26 | 0.0028 | 2.5 | 2.3 | 2.5 | 2.3 | 2.4 | 2.5 |
| Sum | 0.1377 | 102.3 | 92.0 | 126.2 | 118.3 | 159.5 | 159.5 |

Both edges move into the gap, so its shift is minus their sum. A band isn't parabolic over the whole sphere, so the sum is repeated with every mass halved and doubled, and the larger change is its error bar.

| T (K) | Shift of the gap (meV) | With the masses halved | Doubled | Error bar |
| --- | --- | --- | --- | --- |
| 0 | −194.2 | −153.1 | −237.8 | 43.6 |
| 150 | −244.4 | −200.5 | −280.3 | 43.9 |
| 300 | −318.9 | −278.0 | −333.6 | 40.9 |

Fröhlich's coupling constant, the sum of s e²k/2ħω averaged over directions, is 8.78 for holes and 7.21 for electrons with these masses. The carriers' calculation uses its own bands' thermally averaged masses and one effective phonon, so its constants differ.

### Thermal expansion

The supercells keep the static lattice. In the calculation of compression and biaxial strain, VASP's relaxations under pressure changed this polymorph's gap by dE/d ln V = 1.01 eV. The calculation of thermal expansion and heat capacity works to first order in the phonons' Grüneisen tensors, in the structure search's learned potential, which isn't PET-MAD. It gave the volume's expansion coefficient, in 10⁻⁶/K, as 104.5 at 100 K, 112.2 at 200 K and 114.0 at 300 K. That is joined by straight lines from zero at 0 K and integrated. This leaves out the expansion by zero-point motion, and takes the cell to swell in the shape in which it shrinks under pressure.

| T (K) | ΔV/V | Shift of the gap (meV) |
| --- | --- | --- |
| 150 | 0.01055 | 1.01 eV × 0.01055 = +10.7 |
| 300 | 0.02737 | 1.01 eV × 0.02737 = +27.7 |

### Error bars and the sum

The sampling error is the standard error over the patterns. The error from the choice of levels is the difference from the wide groups' mean shifts, of −41.8 meV at 0 K, −112.2 meV at 150 K and −231.5 meV at 300 K. The error from the amplitudes is the shift times |1/√r − 1| at 0 K, and times |1/r − 1| above.

| T (K) | Sampling (meV) | Choice of levels (meV) | Supercell's size, by the wider groups (meV) | Amplitudes (meV) | In quadrature (meV) | DFT's restoring work over the harmonic one |
| --- | --- | --- | --- | --- | --- | --- |
| 0 | 23.3 | 21.7 | not tested | 4.2 | 32.1 | 1.15 |
| 150 | 38.9 | 43.4 | not tested | 25.8 | 63.8 | 1.20 |
| 300 | 59.0 | 64.1 | not tested | 59.3 | 105.4 | 1.25 |

The parts add up as follows, and their bars in quadrature.

| T (K) | In the supercell (meV) | By longer polar waves (meV) | By expansion (meV) | In all (meV) |
| --- | --- | --- | --- | --- |
| 0 | −63 ± 32 | −194 ± 44 | 0 | −257 ± 54 |
| 150 | −156 ± 64 | −244 ± 44 | +11 | −389 ± 77 |
| 300 | −296 ± 105 | −319 ± 41 | +28 | −587 ± 113 |
| 300, by classical dynamics | −456 ± 119 | −319 ± 41 | +28 | −747 ± 126 |

Between 150 and 300 K the slope is (−587 − (−389))/150 = −1.320 meV/K. The patterns' own slopes in the supercell are −0.804, −1.202 and −0.795 meV/K, with a standard error of 0.134. The errors from the levels, the size and the amplitudes change between those temperatures by 0.138, 0.000 and 0.223 meV/K, and all four in quadrature give ±0.295 meV/K.

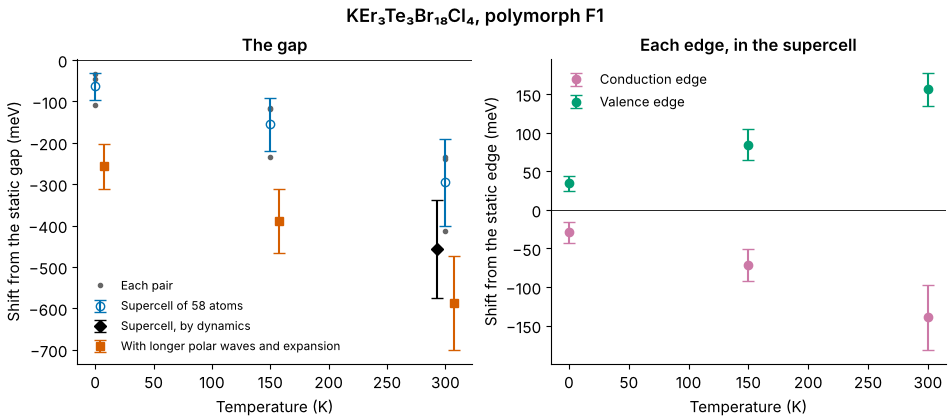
The gap's shift from its value with the atoms at rest, with its error bars (left), and each edge's shift in the main supercell, with its standard error (right). Points of one temperature are set a little apart. The diamond is measured from the potential's own structure at rest.

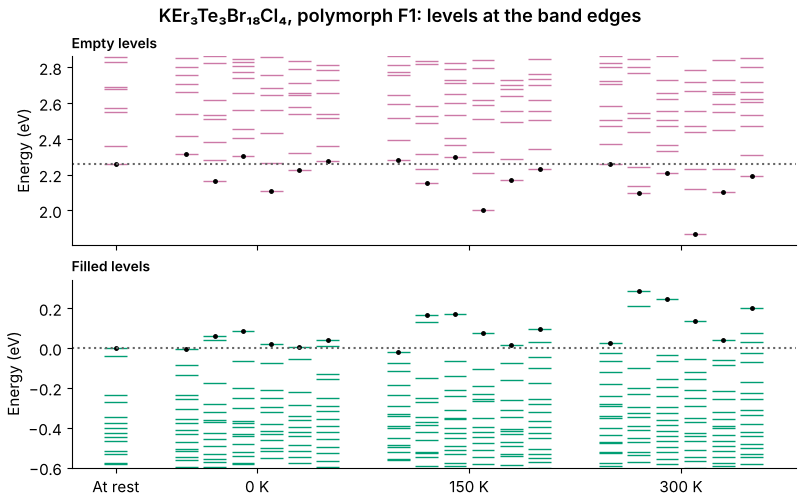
The levels at each band edge's wave vector in the main supercell, at rest and in each displaced arrangement that is used, measured from the highest filled level at rest. Black dots are the means that stand for the edges, and the dotted lines are those at rest.

### Limits

No bar covers the functional's error in the coupling, or the error of the expansion's part. Self-trapping and spin–orbit coupling are left out. Each edge is followed at one wave vector, and another may pass it.

The phonons are those of the potential's own structure, whose atoms lie up to 0.21 Å from DFT's.

At 300 K DFT's restoring work is over 1.25 times the harmonic one. The amplitudes' error is then one-sided, towards a smaller shift.

The row by dynamics has 8 snapshots of the potential's anharmonic motion, in which DFT's energy above rest is 1.14 times the potential's and atoms lie up to 1.54 Å from their sites. It is measured from the potential's own structure, whose gap is 2.297 eV and on which DFT's root mean square force is 0.11 eV/Å. Its bar covers that gap's difference from DFT's structure's, sampling and the choice of levels. It lacks the supercell's zero-point motion, so it can't be set against the row at 0 K.

Fröhlich's coupling constant is 8.8 for holes and 7.2 for electrons, from the masses at the very edges and summed over all polar phonons (thermally averaged masses and one effective phonon, as used for mobility, give other values). The longer polar waves are taken only to lowest order, which no bar covers.

The longer polar waves' part is for a free electron and a free hole, and would be smaller for a bound pair. Its bar is from halving and doubling the masses.

The expansion by zero-point motion is left out.

Harmonic motion would pass 25 pm at 600 K, so no harmonic displacements were made above 300 K.

Of the two rows at 300 K the harmonic one is the main result, as it has the zero-point motion, and the one by dynamics is a check on it.

### Wall time and hardware

Phonons by finite displacements in PET-MAD, supercells of 58 atoms: 72 s of wall time on 16 virtual x86-64 CPUs (AMD EPYC), loading included
Molecular dynamics in PET-MAD, 58 atoms, 3800 steps: 477 s of wall time on 16 virtual x86-64 CPUs (AMD EPYC), loading included

## Absorption with the atoms in motion, of KEr3Te3Br18Cl4 in polymorph F1

Structure: F1-117 (P1), 58 atoms, which stands for 59% of the polymorph's weight at 300 K; these results are for that ordering alone

Displacing a supercell's atoms lets light drive transitions that the static crystal forbids, by momentum or by symmetry, and it shifts and smears the allowed ones. So the independent-particle spectrum of the main supercell of 58 atoms, from the calculation of the gap against temperature, is compared at rest and as displaced for 300 K. Each is VASP's, in r²SCAN+rVV10 at the held density, on a 5×2×2 mesh of 10 distinct wave vectors, with Gaussians of 0.1 eV. It is used up to 6.27 eV, within which the empty bands cover every transition. The density comes from one wave vector and the mesh need not have the crystal's symmetry, so directions that should be alike can differ a little.

### At rest

The least gap on the mesh is 2.2715 eV. VASP printed these diagonal components:

```
  frequency dependent IMAGINARY DIELECTRIC FUNCTION (independent particle, no local field effects) density-density
     E(ev)      X         Y         Z
    1.500000    0.000000    0.000000    0.000000
    1.600000    0.000000    0.000000    0.000000
    1.700000    0.000000    0.000000    0.000000
    1.800000    0.000000    0.000000    0.000000
    1.900000    0.000000    0.000000    0.000000
    2.000000    0.000001    0.000000    0.000001
    2.100000    0.000313    0.000148    0.000153
    2.200000    0.019092    0.007957    0.007129
    2.300000    0.235383    0.082281    0.065446
    2.400000    0.731449    0.199774    0.178394
    2.500000    1.027972    0.240042    0.358152
    2.600000    1.844964    0.335891    0.553917
    2.700000    2.928366    0.657567    0.841235
    2.800000    3.231137    1.037786    1.254894
    2.900000    3.632822    1.459618    1.980473
    3.000000    3.432626    1.932233    3.078684
    3.100000    2.886839    2.887831    4.841903
    3.200000    3.059916    4.299916    6.535681
    3.300000    3.653243    5.596600    6.962772
    3.400000    4.203764    5.700916    6.697862
    3.500000    4.375436    5.292014    6.387712
    3.600000    4.009322    4.824510    5.530264
    3.700000    4.669588    4.535154    5.306309
    3.800000    6.124908    4.609647    4.983160
    3.900000    5.710678    4.331574    4.377963
    4.000000    5.992120    4.518584    4.093105
    4.100000    5.477230    4.297549    4.304028
    4.200000    5.736528    4.110923    4.595064
    4.300000    5.310066    3.726170    4.606827
    4.400000    4.521975    3.513684    4.318491
    4.500000    4.172151    3.398740    4.012471
    4.600000    4.148850    3.289681    3.896100
    4.700000    4.256560    3.189464    3.838252
    4.800000    4.156073    2.901251    3.499014
    4.900000    4.046458    2.683483    2.987315
    5.000000    3.531512    2.423237    2.550630
    5.100000    3.078213    2.288604    2.217200
    5.200000    2.695067    2.195756    2.040560
    5.300000    2.366964    2.111531    2.014962
    5.400000    2.258117    2.118123    2.029739
    5.500000    2.154713    2.096312    2.116668
    5.600000    2.049860    2.002418    2.220414
    5.700000    1.867076    1.896476    2.192199
    5.800000    1.813924    1.940726    1.977429
    5.900000    1.802056    2.004688    1.799928
    6.000000    1.768199    1.853084    1.656701
    6.100000    1.721915    1.660249    1.482191
    6.200000    1.678382    1.669672    1.387855
```

### At 300 K, pattern 1, forward

The least gap on the mesh is 2.1942 eV. VASP printed these diagonal components:

```
  frequency dependent IMAGINARY DIELECTRIC FUNCTION (independent particle, no local field effects) density-density
     E(ev)      X         Y         Z
    1.500000    0.000000    0.000000    0.000000
    1.600000    0.000000    0.000000    0.000000
    1.700000    0.000000    0.000000    0.000000
    1.800000    0.000000    0.000000    0.000000
    1.900000    0.000012    0.000002    0.000004
    2.000000    0.001751    0.000312    0.000562
    2.100000    0.039878    0.007212    0.014342
    2.200000    0.245006    0.047667    0.106666
    2.300000    0.783574    0.168687    0.330559
    2.400000    1.400767    0.395041    0.518637
    2.500000    1.596467    0.896105    0.764852
    2.600000    2.205877    1.650231    1.467092
    2.700000    3.558117    2.518138    2.709024
    2.800000    4.672793    3.104970    3.675995
    2.900000    4.942670    3.456782    3.711623
    3.000000    4.149382    4.403957    4.316332
    3.100000    3.770844    5.119679    5.814245
    3.200000    3.884915    5.376293    6.804444
    3.300000    4.658584    5.380661    6.485936
    3.400000    5.110945    4.557663    5.966891
    3.500000    5.187518    4.188077    5.831454
    3.600000    5.949774    4.481301    5.289767
    3.700000    6.021706    4.519155    4.613378
    3.800000    5.544860    4.594060    4.274582
    3.900000    5.500899    4.748822    4.136389
    4.000000    5.054086    4.489275    4.190257
    4.100000    4.786706    4.243737    4.220559
    4.200000    4.454185    3.867097    3.981887
    4.300000    4.383288    3.663199    3.782464
    4.400000    4.308268    3.493969    3.680158
    4.500000    4.120275    3.205904    3.663039
    4.600000    4.096338    2.995076    3.655361
    4.700000    4.015910    2.899175    3.264257
    4.800000    3.837989    2.781802    2.961956
    4.900000    3.627541    2.534030    2.650172
    5.000000    3.357880    2.289380    2.291018
    5.100000    2.826941    2.129989    2.117586
    5.200000    2.606067    2.079393    2.029795
    5.300000    2.724364    2.048759    1.940132
    5.400000    2.472756    1.880674    1.837305
    5.500000    1.945966    1.731923    1.741934
    5.600000    1.692282    1.648544    1.663318
    5.700000    1.619031    1.547656    1.681904
    5.800000    1.502364    1.462805    1.513311
    5.900000    1.487091    1.493680    1.517339
    6.000000    1.525499    1.543506    1.711782
    6.100000    1.450442    1.508204    1.669812
    6.200000    1.349004    1.512162    1.569450
```

### At 300 K, pattern 1, reversed

The least gap on the mesh is 1.6973 eV. VASP printed these diagonal components:

```
  frequency dependent IMAGINARY DIELECTRIC FUNCTION (independent particle, no local field effects) density-density
     E(ev)      X         Y         Z
    1.500000    0.000015    0.000013    0.000012
    1.600000    0.000766    0.000679    0.000571
    1.700000    0.015303    0.007677    0.005310
    1.800000    0.164658    0.035873    0.021184
    1.900000    0.472829    0.076687    0.042545
    2.000000    0.472350    0.076698    0.048238
    2.100000    0.532642    0.110983    0.142014
    2.200000    0.914645    0.318012    0.464406
    2.300000    1.581427    0.641502    0.814055
    2.400000    1.917552    0.730037    1.078949
    2.500000    2.008963    0.587666    1.302870
    2.600000    2.130632    0.662585    1.438563
    2.700000    2.500230    1.061562    1.488550
    2.800000    2.683843    1.543501    1.775432
    2.900000    2.446379    1.888764    3.043785
    3.000000    2.566779    2.513643    4.829345
    3.100000    2.882116    3.019912    5.274794
    3.200000    3.615992    4.304810    5.234792
    3.300000    4.005324    6.018969    5.084133
    3.400000    4.086520    5.606400    5.193095
    3.500000    4.764290    4.795226    5.287720
    3.600000    5.741739    4.471429    5.683967
    3.700000    5.055300    4.309900    5.801292
    3.800000    4.568156    4.023818    5.103130
    3.900000    4.787387    3.909353    4.812716
    4.000000    5.625594    4.176529    5.187233
    4.100000    5.849709    4.716890    5.263899
    4.200000    5.754624    4.572598    5.090869
    4.300000    4.899160    3.925645    4.627650
    4.400000    4.504613    3.507472    3.997594
    4.500000    4.142932    3.088022    3.868978
    4.600000    3.942218    2.901174    3.681540
    4.700000    4.016173    2.864466    3.546650
    4.800000    3.319931    2.685630    3.354540
    4.900000    2.871196    2.575676    3.005232
    5.000000    3.099158    2.504343    2.786302
    5.100000    3.207357    2.455778    2.573365
    5.200000    2.809925    2.505727    2.245378
    5.300000    2.514628    2.510345    2.050239
    5.400000    2.441156    2.273268    1.906782
    5.500000    2.345286    2.217040    1.810564
    5.600000    2.170182    2.157391    1.735051
    5.700000    2.100254    2.058066    1.727864
    5.800000    2.119966    2.258413    1.826723
    5.900000    2.129300    2.753765    1.777245
    6.000000    2.051051    2.436051    1.655424
    6.100000    1.970960    2.303231    1.502391
    6.200000    1.871602    2.393457    1.400903
```

### At 300 K, pattern 2, forward

The least gap on the mesh is 1.8687 eV. VASP printed these diagonal components:

```
  frequency dependent IMAGINARY DIELECTRIC FUNCTION (independent particle, no local field effects) density-density
     E(ev)      X         Y         Z
    1.500000    0.000000    0.000000    0.000000
    1.600000    0.000000    0.000000    0.000001
    1.700000    0.000085    0.000074    0.000159
    1.800000    0.002684    0.002036    0.004413
    1.900000    0.016122    0.010561    0.018702
    2.000000    0.049791    0.026381    0.027554
    2.100000    0.154748    0.050644    0.072991
    2.200000    0.342370    0.108454    0.180501
    2.300000    0.720899    0.193405    0.323888
    2.400000    1.605254    0.438190    0.749588
    2.500000    3.158877    0.959581    1.303021
    2.600000    4.707881    1.913057    1.604309
    2.700000    4.800966    3.134288    1.978506
    2.800000    3.905683    3.955229    2.310265
    2.900000    3.492558    4.376611    2.715302
    3.000000    4.033813    4.231965    3.460505
    3.100000    4.325541    4.004807    5.035027
    3.200000    4.005847    3.827793    6.534771
    3.300000    3.722568    3.526232    6.069883
    3.400000    3.935905    3.524150    5.305149
    3.500000    4.195524    4.113942    5.100136
    3.600000    4.858387    4.725945    5.422645
    3.700000    5.828117    4.499462    5.461475
    3.800000    5.901919    4.196087    4.744235
    3.900000    5.962051    4.556550    4.568645
    4.000000    6.018644    4.650805    4.787812
    4.100000    5.814901    4.329618    4.656695
    4.200000    5.312382    3.961747    4.514666
    4.300000    4.336444    3.307010    4.425867
    4.400000    3.666008    2.875001    4.143767
    4.500000    3.380192    2.696108    3.919378
    4.600000    3.433543    2.668132    3.798949
    4.700000    3.282734    2.652397    3.472003
    4.800000    3.009180    2.658140    3.025057
    4.900000    3.140145    2.557039    2.770561
    5.000000    3.090635    2.300092    2.551139
    5.100000    2.598124    2.102568    2.624008
    5.200000    2.100798    1.858014    2.543332
    5.300000    1.857450    1.588197    2.380462
    5.400000    1.863994    1.482035    2.406648
    5.500000    1.902598    1.488041    2.222567
    5.600000    1.917617    1.589969    2.081443
    5.700000    1.795671    1.621905    1.968302
    5.800000    1.675946    1.707231    1.711943
    5.900000    1.668828    1.721959    1.618921
    6.000000    1.698331    1.650616    1.614835
    6.100000    1.672506    1.686516    1.690616
    6.200000    1.559152    1.719331    1.607675
```

### At 300 K, pattern 2, reversed

The least gap on the mesh is 1.7422 eV. VASP printed these diagonal components:

```
  frequency dependent IMAGINARY DIELECTRIC FUNCTION (independent particle, no local field effects) density-density
     E(ev)      X         Y         Z
    1.500000    0.000011    0.000001    0.000004
    1.600000    0.001552    0.000141    0.000578
    1.700000    0.031023    0.003414    0.013363
    1.800000    0.124848    0.020152    0.060903
    1.900000    0.449176    0.114726    0.202865
    2.000000    0.968294    0.291065    0.452060
    2.100000    1.107024    0.464239    0.539340
    2.200000    1.003585    0.557999    0.645700
    2.300000    1.134368    0.492735    0.699921
    2.400000    1.423864    0.528773    0.727046
    2.500000    1.788443    0.735124    1.232485
    2.600000    2.456777    1.056048    2.230220
    2.700000    3.328281    1.666481    3.266476
    2.800000    3.466078    2.363719    4.578662
    2.900000    3.001665    2.831681    6.634052
    3.000000    2.754652    3.226367    7.390950
    3.100000    2.972679    3.738910    6.942228
    3.200000    2.980317    4.154103    6.117039
    3.300000    3.246124    5.079209    5.458936
    3.400000    4.199662    6.138583    5.629893
    3.500000    4.913124    5.651874    5.640594
    3.600000    5.645316    5.275129    5.338442
    3.700000    5.864874    5.235650    4.796188
    3.800000    5.880314    5.044211    4.451325
    3.900000    5.680848    4.664189    4.219139
    4.000000    5.646824    4.240167    4.254713
    4.100000    5.282261    3.850692    4.176061
    4.200000    4.660065    3.387570    3.976982
    4.300000    4.095962    3.045729    3.673160
    4.400000    3.949340    2.980298    3.406670
    4.500000    3.797409    2.989378    3.078377
    4.600000    3.727054    2.923467    2.852056
    4.700000    3.735521    2.812661    2.728206
    4.800000    3.942998    2.894259    2.700950
    4.900000    3.911160    2.814639    2.596505
    5.000000    3.434315    2.600406    2.362321
    5.100000    3.198552    2.432340    2.151179
    5.200000    3.137894    2.356855    1.976342
    5.300000    2.809439    2.177121    1.780202
    5.400000    2.503362    2.115469    1.651407
    5.500000    2.431858    2.110828    1.545425
    5.600000    2.215230    2.057059    1.532399
    5.700000    2.029217    2.065267    1.475138
    5.800000    1.924312    2.002483    1.652964
    5.900000    1.934500    1.995248    1.792188
    6.000000    2.008420    2.130280    1.606424
    6.100000    2.254410    2.742686    1.537758
    6.200000    2.037251    2.828600    1.567080
```

### The onset and the weight

VASP's data file has the same curves more finely. Averaged over the three directions, over steps of 0.02 eV, and over each pair of arrangements, they are:

```
E (eV), at rest, pattern 1, pattern 2
1.56 0.0000 0.0001 0.0001
1.58 0.0000 0.0002 0.0002
1.60 0.0000 0.0004 0.0004
1.62 0.0000 0.0006 0.0008
1.64 0.0000 0.0011 0.0016
1.66 0.0000 0.0018 0.0030
1.68 0.0000 0.0030 0.0051
1.70 0.0000 0.0048 0.0081
1.72 0.0000 0.0076 0.0119
1.74 0.0000 0.0118 0.0166
1.76 0.0000 0.0179 0.0220
1.78 0.0000 0.0263 0.0283
1.80 0.0000 0.0371 0.0360
1.82 0.0000 0.0498 0.0461
1.84 0.0000 0.0637 0.0600
1.86 0.0000 0.0775 0.0792
1.88 0.0000 0.0894 0.1044
1.90 0.0000 0.0984 0.1356
1.92 0.0000 0.1037 0.1712
1.94 0.0000 0.1053 0.2083
1.96 0.0000 0.1042 0.2440
1.98 0.0000 0.1019 0.2756
2.00 0.0000 0.1001 0.3022
2.02 0.0000 0.1003 0.3242
2.04 0.0000 0.1037 0.3433
2.06 0.0000 0.1111 0.3614
2.08 0.0001 0.1235 0.3796
2.10 0.0002 0.1416 0.3981
2.12 0.0006 0.1666 0.4160
2.14 0.0013 0.1994 0.4324
2.16 0.0029 0.2408 0.4468
2.18 0.0060 0.2911 0.4599
2.20 0.0116 0.3499 0.4732
2.22 0.0213 0.4162 0.4885
2.24 0.0365 0.4887 0.5074
2.26 0.0588 0.5651 0.5309
2.28 0.0893 0.6431 0.5598
2.30 0.1282 0.7197 0.5946
2.32 0.1740 0.7921 0.6367
2.34 0.2244 0.8578 0.6877
2.36 0.2758 0.9154 0.7497
2.38 0.3251 0.9647 0.8245
2.40 0.3695 1.0065 0.9130
2.42 0.4082 1.0427 1.0147
2.44 0.4421 1.0762 1.1286
2.46 0.4735 1.1102 1.2532
2.48 0.5057 1.1482 1.3873
2.50 0.5426 1.1935 1.5301
2.52 0.5881 1.2484 1.6809
2.54 0.6458 1.3149 1.8384
2.56 0.7186 1.3940 2.0006
2.58 0.8078 1.4866 2.1648
2.60 0.9123 1.5934 2.3278
2.62 1.0282 1.7147 2.4866
2.64 1.1490 1.8498 2.6385
2.66 1.2675 1.9965 2.7811
2.68 1.3774 2.1503 2.9117
2.70 1.4749 2.3056 3.0282
2.72 1.5595 2.4558 3.1294
2.74 1.6334 2.5946 3.2161
2.76 1.7014 2.7175 3.2915
2.78 1.7689 2.8219 3.3609
2.80 1.8419 2.9085 3.4303
2.82 1.9252 2.9806 3.5043
2.84 2.0211 3.0440 3.5849
2.86 2.1287 3.1056 3.6706
2.88 2.2432 3.1723 3.7576
2.90 2.3571 3.2492 3.8416
2.92 2.4636 3.3390 3.9198
2.94 2.5590 3.4418 3.9914
2.96 2.6446 3.5553 4.0576
2.98 2.7270 3.6752 4.1208
3.00 2.8155 3.7963 4.1831
3.02 2.9185 3.9138 4.2463
3.04 3.0420 4.0240 4.3111
3.06 3.1877 4.1260 4.3770
3.08 3.3545 4.2212 4.4420
3.10 3.5398 4.3137 4.5026
3.12 3.7408 4.4087 4.5546
3.14 3.9547 4.5108 4.5932
3.16 4.1782 4.6228 4.6146
3.18 4.4060 4.7440 4.6172
3.20 4.6311 4.8700 4.6025
3.22 4.8440 4.9932 4.5759
3.24 5.0345 5.1034 4.5452
3.26 5.1937 5.1905 4.5201
3.28 5.3164 5.2471 4.5092
3.30 5.4022 5.2703 4.5186
3.32 5.4566 5.2626 4.5499
3.34 5.4888 5.2313 4.6003
3.36 5.5087 5.1859 4.6628
3.38 5.5231 5.1355 4.7284
3.40 5.5337 5.0874 4.7881
3.42 5.5368 5.0460 4.8359
3.44 5.5253 5.0144 4.8699
3.46 5.4925 4.9957 4.8934
3.48 5.4341 4.9932 4.9129
3.50 5.3504 5.0104 4.9366
3.52 5.2457 5.0480 4.9708
3.54 5.1274 5.1029 5.0187
3.56 5.0051 5.1664 5.0788
3.58 4.8890 5.2259 5.1454
3.60 4.7897 5.2678 5.2103
3.62 4.7176 5.2815 5.2645
3.64 4.6819 5.2620 5.3008
3.66 4.6897 5.2118 5.3152
3.68 4.7437 5.1387 5.3073
3.70 4.8388 5.0533 5.2801
3.72 4.9608 4.9653 5.2386
3.74 5.0865 4.8815 5.1886
3.76 5.1884 4.8057 5.1355
3.78 5.2424 4.7398 5.0838
3.80 5.2355 4.6857 5.0368
3.82 5.1714 4.6456 4.9972
3.84 5.0693 4.6220 4.9672
3.86 4.9576 4.6162 4.9480
3.88 4.8647 4.6268 4.9402
3.90 4.8095 4.6497 4.9423
3.92 4.7965 4.6794 4.9509
3.94 4.8156 4.7105 4.9602
3.96 4.8469 4.7394 4.9636
3.98 4.8687 4.7648 4.9553
4.00 4.8661 4.7870 4.9322
4.02 4.8361 4.8069 4.8952
4.04 4.7879 4.8245 4.8477
4.06 4.7382 4.8388 4.7948
4.08 4.7038 4.8472 4.7402
4.10 4.6946 4.8461 4.6849
4.12 4.7105 4.8322 4.6267
4.14 4.7430 4.8026 4.5619
4.16 4.7788 4.7564 4.4868
4.18 4.8052 4.6944 4.3996
4.20 4.8127 4.6197 4.3018
4.22 4.7973 4.5369 4.1974
4.24 4.7593 4.4512 4.0918
4.26 4.7019 4.3671 3.9906
4.28 4.6297 4.2876 3.8976
4.30 4.5473 4.2139 3.8146
4.32 4.4589 4.1460 3.7411
4.34 4.3682 4.0829 3.6752
4.36 4.2791 4.0238 3.6147
4.38 4.1950 3.9682 3.5577
4.40 4.1186 3.9155 3.5037
4.42 4.0515 3.8652 3.4532
4.44 3.9936 3.8167 3.4075
4.46 3.9434 3.7697 3.3680
4.48 3.8997 3.7244 3.3357
4.50 3.8615 3.6818 3.3105
4.52 3.8292 3.6434 3.2914
4.54 3.8041 3.6105 3.2762
4.56 3.7874 3.5838 3.2629
4.58 3.7793 3.5626 3.2492
4.60 3.7785 3.5454 3.2337
4.62 3.7821 3.5298 3.2152
4.64 3.7862 3.5132 3.1934
4.66 3.7865 3.4931 3.1685
4.68 3.7790 3.4672 3.1414
4.70 3.7607 3.4339 3.1140
4.72 3.7300 3.3921 3.0888
4.74 3.6876 3.3418 3.0679
4.76 3.6356 3.2844 3.0528
4.78 3.5780 3.2219 3.0436
4.80 3.5189 3.1570 3.0385
4.82 3.4615 3.0926 3.0344
4.84 3.4069 3.0310 3.0278
4.86 3.3538 2.9741 3.0153
4.88 3.2990 2.9228 2.9945
4.90 3.2385 2.8777 2.9644
4.92 3.1696 2.8386 2.9256
4.94 3.0917 2.8048 2.8795
4.96 3.0071 2.7751 2.8286
4.98 2.9201 2.7478 2.7756
5.00 2.8355 2.7213 2.7233
5.02 2.7576 2.6935 2.6739
5.04 2.6884 2.6631 2.6286
5.06 2.6282 2.6292 2.5880
5.08 2.5756 2.5917 2.5516
5.10 2.5282 2.5518 2.5179
5.12 2.4838 2.5110 2.4850
5.14 2.4404 2.4716 2.4509
5.16 2.3970 2.4356 2.4140
5.18 2.3535 2.4047 2.3733
5.20 2.3106 2.3797 2.3287
5.22 2.2701 2.3603 2.2809
5.24 2.2339 2.3448 2.2317
5.26 2.2038 2.3310 2.1834
5.28 2.1808 2.3161 2.1385
5.30 2.1649 2.2977 2.0993
5.32 2.1546 2.2742 2.0672
5.34 2.1482 2.2452 2.0428
5.36 2.1437 2.2113 2.0253
5.38 2.1396 2.1740 2.0130
5.40 2.1353 2.1354 2.0039
5.42 2.1309 2.0971 1.9957
5.44 2.1271 2.0606 1.9868
5.46 2.1243 2.0265 1.9761
5.48 2.1229 1.9949 1.9637
5.50 2.1226 1.9656 1.9502
5.52 2.1220 1.9380 1.9370
5.54 2.1199 1.9119 1.9250
5.56 2.1145 1.8874 1.9150
5.58 2.1048 1.8648 1.9067
5.60 2.0906 1.8447 1.8989
5.62 2.0724 1.8276 1.8900
5.64 2.0514 1.8139 1.8784
5.66 2.0289 1.8033 1.8634
5.68 2.0066 1.7953 1.8454
5.70 1.9854 1.7892 1.8260
5.72 1.9661 1.7843 1.8074
5.74 1.9489 1.7802 1.7923
5.76 1.9340 1.7775 1.7823
5.78 1.9214 1.7772 1.7783
5.80 1.9108 1.7809 1.7794
5.82 1.9022 1.7899 1.7838
5.84 1.8948 1.8044 1.7890
5.86 1.8877 1.8230 1.7926
5.88 1.8794 1.8426 1.7925
5.90 1.8687 1.8593 1.7884
5.92 1.8541 1.8691 1.7815
5.94 1.8354 1.8694 1.7743
5.96 1.8127 1.8600 1.7705
5.98 1.7869 1.8426 1.7734
6.00 1.7593 1.8205 1.7854
6.02 1.7310 1.7974 1.8070
6.04 1.7028 1.7763 1.8364
6.06 1.6749 1.7589 1.8701
6.08 1.6477 1.7453 1.9031
6.10 1.6216 1.7342 1.9301
6.12 1.5981 1.7243 1.9464
6.14 1.5795 1.7143 1.9494
6.16 1.5686 1.7037 1.9387
6.18 1.5680 1.6929 1.9164
6.20 1.5794 1.6829 1.8863
6.22 1.6028 1.6749 1.8530
6.24 1.6367 1.6696 1.8208
```

Each is summed from zero, a row standing for 0.01 eV on either side, and the table gives the photon energy by which the area reaches each value. Areas are used since the mesh leaves spikes in the curve itself.

| Area under ε₂ from zero (eV) | Reached at rest by (eV) | At 300 K, pattern 1 (eV) | At 300 K, pattern 2 (eV) | Shift (meV) |
| --- | --- | --- | --- | --- |
| 0.01 | 2.326 | 1.912 | 1.901 | −420 ± 5 |
| 0.03 | 2.398 | 2.098 | 1.993 | −353 ± 52 |
| 0.1 | 2.540 | 2.291 | 2.176 | −306 ± 57 |
| 0.3 | 2.722 | 2.497 | 2.459 | −244 ± 19 |
| 1 | 3.034 | 2.835 | 2.757 | −238 ± 39 |
| 3 | 3.458 | 3.313 | 3.243 | −180 ± 35 |

The area in each window, in eV, shows how the motion changes the absorption there.

| Window (eV) | At rest | At 300 K |
| --- | --- | --- |
| 1.5 to 2.0 | 0.0000 | 0.0257 ± 0.0065 |
| 2.0 to 2.5 | 0.0765 | 0.3045 ± 0.0201 |
| 2.5 to 3.0 | 0.8245 | 1.4020 ± 0.1498 |
| 3.0 to 3.5 | 2.3265 | 2.3485 ± 0.0498 |
| 3.5 to 4.0 | 2.4750 | 2.4992 ± 0.0435 |
| 4.0 to 4.5 | 2.2544 | 2.1138 ± 0.0716 |
| 4.5 to 5.0 | 1.7664 | 1.5795 ± 0.0415 |
| 5.0 to 5.5 | 1.1584 | 1.1490 ± 0.0219 |
| 5.5 to 6.0 | 0.9808 | 0.9157 ± 0.0009 |

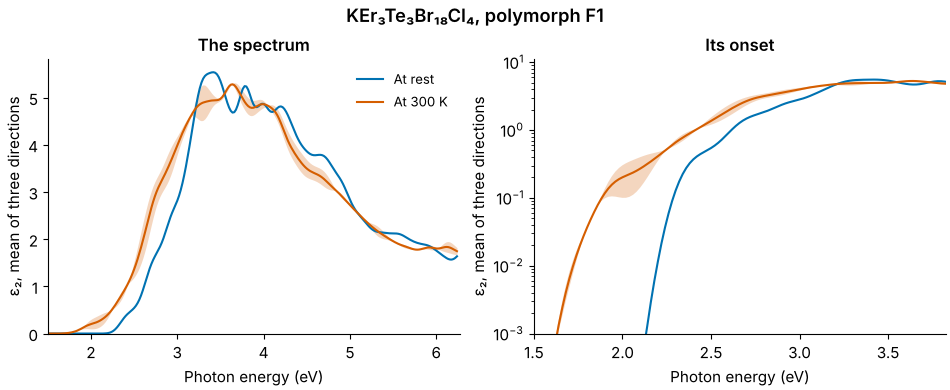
The imaginary part of the permittivity in a supercell of 58 atoms, at rest and displaced as at 300 K, on a linear and a logarithmic scale. The shading spans the two pairs of arrangements. Both curves have the same Gaussian smearing of 0.1 eV.

### Limits

The mesh's least gap at rest is 2.27 eV, against 2.26 eV at the wave vectors where the gap's shift is followed. A mesh this coarse can leave false peaks in either curve, and no finer one was tried.

The smallest areas can follow the smearing's tail and each arrangement's outermost levels, whose least gaps on the mesh are 2.19, 1.70, 1.87 and 1.74 eV. Those depend on the supercell's size, so these shifts aren't the gap's.

Electrons and holes don't interact, the gap is that of r²SCAN+rVV10, and spin–orbit coupling, thermal expansion and polar waves longer than the supercell are left out.

The bars are half the difference between two pairs of arrangements, and at least one in the last digit. They cover sampling alone, and two pairs can agree by chance.

The displacements are those of PET-MAD's harmonic phonons, and DFT's restoring work on them is 1.25 times the harmonic one.

### Wall time and hardware

